# Simulated properties of NaCr3Cl8O, polymorph F1 (part 1 of 2)

The nominal charges in NaCr3Cl8O are Na +1, Cr +3, Cl -1 and O -2. A structure search gave the polymorphs and their orderings their names. “The learned potential” is the interatomic potential of that search. PET-MAD and PET-OMat are open learned potentials, and are named wherever they're used. Our DFT code, like VASP, is a plane-wave DFT code. These logs supplement a report on the compound, whose other calculations supply the inputs that aren't derived here.

S1, one ordering of polymorph F1, as relaxed in r²SCAN+rVV10 with no U, in fractional coordinates:
P-1; a 5.989, b 6.013, c 15.310, α 101.3, β 91.8, γ 95.7
Na 2i 0.393 0.858 0.835
Cr 2i 0.021 0.458 0.387
Cr 2i 0.960 0.100 0.733
Cr 2i 0.980 0.215 0.936
Cl 2i 0.243 0.115 0.039
Cl 2i 0.206 0.896 0.638
Cl 2i 0.756 0.200 0.608
Cl 2i 0.193 0.440 0.726
Cl 2i 0.739 0.743 0.714
Cl 2i 0.779 0.623 0.491
Cl 2i 0.703 0.279 0.832
Cl 2i 0.208 0.562 0.944
O 2i 0.891 0.933 0.164
Na has 6 Cl/O at 2.21–2.99 Å; Cr has 6 Cl/O at 1.84–2.45 Å.
By those neighbours, no two Na share an anion; the Cr polyhedra share edges with one another and form sheets. All the bonds between cations and anions together form a three-dimensional network.

A calculation below may use another cell or other axes, or relax the structure again.

## Magnetism of NaCr3Cl8O, polymorph F1

The report has this polymorph's magnetic study, which fixed its Hubbard U as follows.

Our DFT code, linear response in r²SCAN+U, polymorph F1, in a first state, with U in = Cr 4.0 eV, cell repeated 2×1×1
Crystal: 52 atoms, lattice volume = 1074.569 Å³
Cr (atom 20 and its equivalents): n₀ = 4.3818, χ₀ = -0.2886 eV⁻¹, χ = -0.1427 eV⁻¹, U = 3.542 eV
Cr (atom 21 and its equivalents): n₀ = 4.3399, χ₀ = -0.2724 eV⁻¹, χ = -0.1391 eV⁻¹, U = 3.517 eV
Cr (atom 23 and its equivalents): n₀ = 4.3362, χ₀ = -0.2727 eV⁻¹, χ = -0.1393 eV⁻¹, U = 3.512 eV

Our DFT code, linear response in r²SCAN+U, polymorph F1, in the lowest state of that study, with U in = Cr 3.52 eV, cell repeated 2×1×1
Crystal: 52 atoms, lattice volume = 1074.569 Å³
Cr (atom 20 and its equivalents): n₀ = 4.3948, χ₀ = -0.2930 eV⁻¹, χ = -0.1441 eV⁻¹, U = 3.527 eV
Cr (atom 21 and its equivalents): n₀ = 4.3544, χ₀ = -0.2770 eV⁻¹, χ = -0.1405 eV⁻¹, U = 3.508 eV
Cr (atom 23 and its equivalents): n₀ = 4.3508, χ₀ = -0.2775 eV⁻¹, χ = -0.1406 eV⁻¹, U = 3.504 eV

U by element, polymorph F1. The U used comes from the state before the last search, as the mean over that element's sites, and the last column is how far it moves when recalculated in that search's lowest state
element  U used (eV)  from             change (eV)
Cr       3.52         linear response  -0.01

## The Hubbard U of NaCr3Cl8O, polymorph F1

Semilocal functionals spread the electrons of a partly filled d or f shell too far, because each electron partly repels itself. DFT+U adds a penalty on fractional occupations of that shell, and its strength U has to come from somewhere. Here it is calculated in two ways, in VASP 6.6.1 with r²SCAN.

The structure is state S1 of polymorph F1. These are its lattice vectors in Å, and its atoms with their fractional coordinates:

```
   5.9888   -0.0152   -0.0089
  -0.5868    5.9846   -0.0009
  -0.4536   -3.0514   14.9962
1 O 0.8912 0.9334 0.1636
2 O 0.1088 0.0666 0.8364
3 Na 0.3927 0.8581 0.8345
4 Na 0.6073 0.1419 0.1655
5 Cl 0.2431 0.1154 0.0386
6 Cl 0.2065 0.8962 0.6379
7 Cl 0.7561 0.1999 0.6075
8 Cl 0.1925 0.4399 0.7262
9 Cl 0.7394 0.7427 0.7136
10 Cl 0.7794 0.6235 0.4914
11 Cl 0.2206 0.3765 0.5086
12 Cl 0.7034 0.2786 0.8323
13 Cl 0.2082 0.5625 0.9437
14 Cl 0.7569 0.8846 0.9614
15 Cl 0.7935 0.1038 0.3621
16 Cl 0.2439 0.8001 0.3925
17 Cl 0.7918 0.4375 0.0563
18 Cl 0.2966 0.7214 0.1677
19 Cl 0.2606 0.2573 0.2864
20 Cl 0.8075 0.5601 0.2738
21 Cr 0.0209 0.4578 0.3871
22 Cr 0.9600 0.1000 0.7331
23 Cr 0.9791 0.5422 0.6129
24 Cr 0.9796 0.2150 0.9356
25 Cr 0.0400 0.9000 0.2669
26 Cr 0.0204 0.7850 0.0644
```

### The U that matches a hybrid functional

A hybrid functional removes part of the same self-interaction error as a U does, with no parameter for each element. So one way to fix U is to ask at which value r²SCAN+U leaves the same moment on the open shell as HSE06 does. That moment measures how far the shell's electrons are shared with its neighbours. All these runs have the cell of 26 atoms, a 2×2×1 k-mesh and a cutoff of 500 eV, so that they can be compared directly. The U has Dudarev's form, in which it stands for U − J. Every run starts from the orbitals at U = 4 eV, directly or through its neighbours in U, and is restarted if it doesn't settle, sometimes from free atoms. The inputs shown are excerpts, and the cycles shown are the last start's last. HSE06 has PRECFOCK = Fast. In the tables of moments, ion 21 is Cr, ion 22 is Cr, ion 23 is Cr, ion 24 is Cr, ion 25 is Cr, ion 26 is Cr.

#### r²SCAN+U at U = 0 eV

```
DAV:   9    -0.259704655960E+03    0.12977E-03   -0.62495E-04  4350   0.177E-01    0.556E-02
DAV:  10    -0.259704677241E+03   -0.21282E-04   -0.16818E-04  2970   0.826E-02
   1 F= -.25970468E+03 E0= -.25970468E+03  d E =-.144033E-18  mag=    18.0000

 magnetization (x)
# of ion       s       p       d       f       tot
   21        0.013   0.018   2.689   0.000   2.721
   22        0.013   0.016   2.644   0.001   2.674
   23        0.013   0.018   2.689   0.000   2.721
   24        0.012   0.015   2.641   0.001   2.669
   25        0.013   0.016   2.644   0.001   2.674
   26        0.012   0.015   2.641   0.001   2.669
```

| Spin | Highest filled level (eV) | Lowest empty level (eV) |
| --- | --- | --- |
| 1 | 3.0336 | 4.3113 |
| 2 | 1.2888 | 5.0742 |

The gap is 4.3113 − (3.0336) = 1.2777 eV.

#### r²SCAN+U at U = 2 eV

```
DAV:  10    -0.253369463958E+03    0.18556E-04   -0.30465E-04  3615   0.107E-01    0.388E-02
DAV:  11    -0.253369455830E+03    0.81277E-05   -0.17521E-05  1680   0.550E-02
   1 F= -.25336946E+03 E0= -.25336946E+03  d E =-.191005E-14  mag=    18.0000

 magnetization (x)
# of ion       s       p       d       f       tot
   21        0.014   0.019   2.739   0.000   2.772
   22        0.013   0.016   2.697   0.001   2.727
   23        0.014   0.019   2.739   0.000   2.772
   24        0.012   0.016   2.692   0.001   2.721
   25        0.013   0.016   2.697   0.001   2.727
   26        0.012   0.016   2.692   0.001   2.721
```

| Spin | Highest filled level (eV) | Lowest empty level (eV) |
| --- | --- | --- |
| 1 | 2.6740 | 4.5011 |
| 2 | 1.4009 | 5.5505 |

The gap is 4.5011 − (2.6740) = 1.8271 eV.

#### r²SCAN+U at U = 4 eV

```
ENCUT = 500
LASPH = True
LMAXMIX = 6
LREAL = False
EDIFF = 2.6e-05
ISMEAR = 0
SIGMA = 0.03
ISPIN = 2
LDAU = True
LDAUTYPE = 2
LDAUL = -1 -1 -1 2
LDAUU = 0 0 0 4
LDAUJ = 0 0 0 0
METAGGA = R2SCAN
ISTART = 0
ICHARG = 2
```

```
DAV:  18    -0.247482613674E+03   -0.52438E-04   -0.18204E-04  2625   0.969E-02    0.312E-02
DAV:  19    -0.247482631871E+03   -0.18197E-04   -0.21670E-05  1920   0.814E-02
   1 F= -.24748263E+03 E0= -.24748263E+03  d E =-.258272E-12  mag=    18.0006

 magnetization (x)
# of ion       s       p       d       f       tot
   21        0.014   0.019   2.778   0.000   2.810
   22        0.013   0.017   2.738   0.001   2.768
   23        0.014   0.019   2.778   0.000   2.810
   24        0.013   0.016   2.733   0.001   2.762
   25        0.013   0.017   2.738   0.001   2.768
   26        0.013   0.016   2.733   0.001   2.762
```

| Spin | Highest filled level (eV) | Lowest empty level (eV) |
| --- | --- | --- |
| 1 | 2.4454 | 4.7254 |
| 2 | 1.5037 | 6.0056 |

The gap is 4.7254 − (2.4454) = 2.2800 eV.

#### r²SCAN+U at U = 6 eV

```
DAV:   9    -0.242013949049E+03   -0.24130E-04   -0.36431E-04  2955   0.123E-01    0.330E-02
DAV:  10    -0.242013937514E+03    0.11535E-04   -0.72923E-05  2325   0.821E-02
   1 F= -.24201394E+03 E0= -.24201394E+03  d E =-.643305E-14  mag=    18.0000

 magnetization (x)
# of ion       s       p       d       f       tot
   21        0.014   0.019   2.804   0.000   2.837
   22        0.013   0.017   2.769   0.001   2.799
   23        0.014   0.019   2.804   0.000   2.837
   24        0.013   0.016   2.764   0.001   2.793
   25        0.013   0.017   2.769   0.001   2.799
   26        0.013   0.016   2.764   0.001   2.793
```

| Spin | Highest filled level (eV) | Lowest empty level (eV) |
| --- | --- | --- |
| 1 | 2.3323 | 4.9872 |
| 2 | 1.6081 | 6.4114 |

The gap is 4.9872 − (2.3323) = 2.6549 eV.

#### r²SCAN+U at U = 8 eV

```
DAV:  10    -0.236941798517E+03    0.37186E-04   -0.42913E-05  2445   0.781E-02    0.269E-02
DAV:  11    -0.236941773531E+03    0.24986E-04   -0.50448E-05  1890   0.629E-02
   1 F= -.23694177E+03 E0= -.23694177E+03  d E =-.565549E-12  mag=    18.0000

 magnetization (x)
# of ion       s       p       d       f       tot
   21        0.014   0.019   2.821   0.000   2.854
   22        0.013   0.017   2.790   0.001   2.821
   23        0.014   0.019   2.821   0.000   2.854
   24        0.013   0.016   2.786   0.001   2.816
   25        0.013   0.017   2.790   0.001   2.821
   26        0.013   0.016   2.786   0.001   2.816
```

| Spin | Highest filled level (eV) | Lowest empty level (eV) |
| --- | --- | --- |
| 1 | 2.2953 | 5.3001 |
| 2 | 1.7119 | 6.7873 |

The gap is 5.3001 − (2.2953) = 3.0048 eV.

#### r²SCAN+U at U = 10 eV

```
DAV:  10    -0.232249139528E+03    0.26411E-04   -0.30388E-05  2400   0.585E-02    0.262E-02
DAV:  11    -0.232249117492E+03    0.22036E-04   -0.44085E-05  1980   0.578E-02
   1 F= -.23224912E+03 E0= -.23224912E+03  d E =-.218016E-20  mag=    18.0000

 magnetization (x)
# of ion       s       p       d       f       tot
   21        0.014   0.019   2.829   0.000   2.863
   22        0.013   0.017   2.805   0.001   2.835
   23        0.014   0.019   2.829   0.000   2.863
   24        0.013   0.016   2.801   0.001   2.831
   25        0.013   0.017   2.805   0.001   2.835
   26        0.013   0.016   2.801   0.001   2.831
```

| Spin | Highest filled level (eV) | Lowest empty level (eV) |
| --- | --- | --- |
| 1 | 2.3047 | 5.6703 |
| 2 | 1.8180 | 7.1336 |

The gap is 5.6703 − (2.3047) = 3.3656 eV.

#### HSE06

```
ENCUT = 500
LASPH = True
LMAXMIX = 6
LREAL = False
EDIFF = 0.000104
ISMEAR = 0
SIGMA = 0.03
ISPIN = 2
GGA = PE
LHFCALC = True
HFSCREEN = 0.20787
ISTART = 1
ICHARG = 0
```

```
DAV:   9    -0.183398546770E+03    0.11143E-03   -0.28138E-04  2112   0.144E-01    0.402E-01
DAV:  10    -0.183398510566E+03    0.36204E-04   -0.18322E-04  1944   0.130E-01
   1 F= -.18339851E+03 E0= -.18339851E+03  d E =-.884998E-22  mag=    18.0000

 magnetization (x)
# of ion       s       p       d       f       tot
   21        0.012   0.018   2.745   0.000   2.775
   22        0.011   0.016   2.700   0.001   2.727
   23        0.012   0.018   2.745   0.000   2.775
   24        0.011   0.015   2.695   0.001   2.721
   25        0.011   0.016   2.700   0.001   2.727
   26        0.011   0.015   2.695   0.001   2.721
```

| Spin | Highest filled level (eV) | Lowest empty level (eV) |
| --- | --- | --- |
| 1 | 1.9048 | 4.7705 |
| 2 | 0.6842 | 5.7585 |

The gap is 4.7705 − (1.9048) = 2.8657 eV.

#### Matching

The gap matches HSE06's at U = 6 + 2 × (2.8657 − 2.6549) / (3.0048 − 2.6549) = 7.20 eV. Between those runs, 0.1 eV of gap is worth 0.57 eV of U.

The gap reaches half of HSE06's at U = 0 + 2 × (1.4328 − 1.2777) / (1.8271 − 1.2777) = 0.56 eV. No shell that gets a U is given a lower one, so that the crystal stays clearly an insulator, as it is in HSE06.

Cr's mean moment is 2.7133 μB in HSE06, and 2.7093 and 2.7497 at U = 2 and 4 eV. So U = 2 + 2 × (2.7133 − 2.7093) / (2.7497 − 2.7093) = 2.20 eV. Atom by atom the same working gives 2.31, 2.15, 2.31, 2.15, 2.15, 2.15, and those that match have a standard deviation of 0.08 eV. The moment changes by 0.0202 μB per eV there, so its last printed digit is worth 0.05 eV. In quadrature these give ± 0.09 eV, which is numerical only.

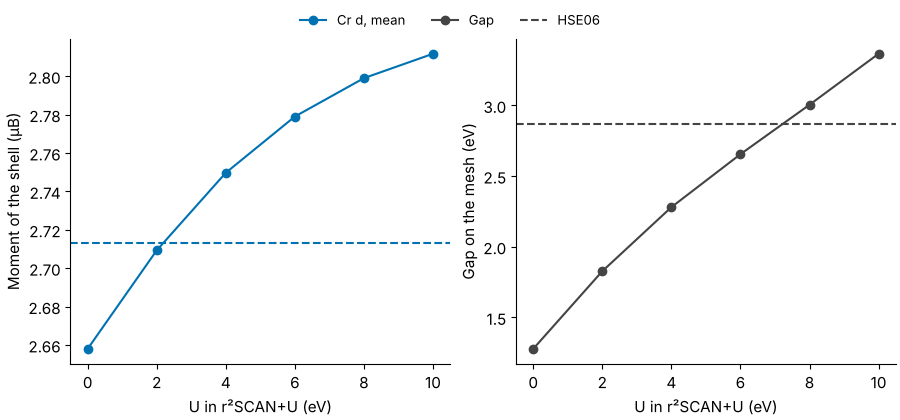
The open shell's moment (left) and the gap (right) in r²SCAN+U against U. The dashed lines are HSE06's values on the same cell and k-mesh.

### Linear response

The exact energy is straight between whole numbers of electrons, and a semilocal functional's is curved. DFT+U assumes that the same should hold for one shell. Linear response measures that curvature. The levels of one atom's shell are lowered by a small amount α, and the shell's electrons N are counted. With the density held the answer is χ₀ = dN/dα, which comes from the orbitals mixing anew, and in a metal also from their refilling. Once the density is self-consistent it is χ, which the electrons' repulsion has made smaller. Then U = 1/χ − 1/χ₀. In VASP the shift is LDAUTYPE = 3, whose LDAUU and LDAUJ lower the two spins' levels. It can't be joined with a U, so the state that answers is plain r²SCAN's. A meta-GGA's potential depends on the kinetic-energy density too, so that is held along with the density. The occupation matrices are held with them, which is why the bare count is read from the table of charges. Only the shifted atom's own answer is inverted, and not the matrix over all sites.

#### Cr (atom 21), in a cell of 26 atoms

The cell is the primitive one, which puts the shifted atom's nearest image 5.99 Å away, and the k-mesh is 3×3×1. The shifted atom is made a species of its own, so these outputs number the ions anew, with it as ion 1. Of the other Cr, ion 22 lies 5.96 Å from it, ion 23 lies 3.42 Å from it, ion 24 lies 6.77 Å from it, ion 25 lies 3.51 Å from it, ion 26 lies 5.66 Å from it.

The main lines of the ground state's input and its cycles, both from its last start if it needed several, the shell's occupation matrix for each spin, and the charges and moments:

```
ENCUT = 500
LASPH = True
LMAXMIX = 6
EDIFF = 5.2e-07
ISMEAR = 0
SIGMA = 0.03
ISPIN = 2
METAGGA = R2SCAN
LDAU = True
LDAUTYPE = 3
LDAUL = 2 -1 -1 -1 2
LDAUU = 0 0 0 0 0
LDAUJ = 0 0 0 0 0
ISTART = 0
ICHARG = 2
```

```
       N       E                     dE             d eps       ncg     rms          rms(c)
DAV:   1     0.422132492752E+04    0.42213E+04   -0.91993E+04  3390   0.158E+03
DAV:   2     0.664176925760E+03   -0.35571E+04   -0.33704E+04  4335   0.933E+02
DAV:   3    -0.186529678697E+03   -0.85071E+03   -0.79641E+03  5589   0.524E+02
DAV:   4    -0.335373432956E+03   -0.14884E+03   -0.14266E+03  5583   0.298E+02
DAV:   5    -0.351992463192E+03   -0.16619E+02   -0.15894E+02  5736   0.890E+01
DAV:   6    -0.354513850130E+03   -0.25214E+01   -0.24068E+01  5619   0.237E+01    0.450E+01
DAV:   7    -0.259923961117E+03    0.94590E+02   -0.89409E+01  5187   0.932E+01    0.227E+01
DAV:   8    -0.258535094830E+03    0.13889E+01   -0.36150E+01  5520   0.477E+01    0.185E+01
DAV:   9    -0.259337476711E+03   -0.80238E+00   -0.35570E+00  5304   0.192E+01    0.148E+01
DAV:  10    -0.259398165854E+03   -0.60689E-01   -0.34106E+00  5493   0.135E+01    0.380E+00
DAV:  11    -0.259718163542E+03   -0.32000E+00   -0.53015E-01  5358   0.792E+00    0.245E+00
DAV:  12    -0.259732794714E+03   -0.14631E-01   -0.14833E-01  5700   0.575E+00    0.966E-01
DAV:  13    -0.259735108034E+03   -0.23133E-02   -0.21612E-02  5358   0.940E-01    0.559E-01
DAV:  14    -0.259732655640E+03    0.24524E-02   -0.15599E-02  5340   0.603E-01    0.217E-01
DAV:  15    -0.259732835511E+03   -0.17987E-03   -0.25902E-03  5592   0.395E-01    0.134E-01
DAV:  16    -0.259732824317E+03    0.11194E-04   -0.51243E-04  5772   0.175E-01    0.101E-01
DAV:  17    -0.259732886554E+03   -0.62237E-04   -0.20998E-04  5250   0.114E-01    0.506E-02
DAV:  18    -0.259732898814E+03   -0.12260E-04   -0.11710E-04  5520   0.101E-01    0.270E-02
DAV:  19    -0.259732901166E+03   -0.23516E-05   -0.11120E-05  4827   0.280E-02    0.193E-02
DAV:  20    -0.259732902186E+03   -0.10204E-05   -0.89807E-06  4953   0.215E-02    0.681E-03
DAV:  21    -0.259732904433E+03   -0.22470E-05   -0.50911E-06  4521   0.142E-02    0.437E-03
DAV:  22    -0.259732904565E+03   -0.13191E-06   -0.66978E-07  2406   0.117E-02
   1 F= -.25973290E+03 E0= -.25973290E+03  d E =-.473107E-74  mag=    17.9999
```

```
spin component  1
  0.5367 -0.0561  0.2168 -0.0435  0.2000
 -0.0561  0.7064  0.0755  0.2573  0.0004
  0.2168  0.0755  0.7191 -0.0377 -0.1213
 -0.0435  0.2573 -0.0377  0.4160  0.0814
  0.2000  0.0004 -0.1213  0.0814  0.7451
spin component  2
  0.1040  0.0126 -0.0473  0.0062 -0.0423
  0.0126  0.0684 -0.0164 -0.0518 -0.0018
 -0.0473 -0.0164  0.0646  0.0094  0.0274
  0.0062 -0.0518  0.0094  0.1255 -0.0157
 -0.0423 -0.0018  0.0274 -0.0157  0.0588
```

```
 total charge
# of ion       s       p       d       f       tot
    1        2.079   6.088   3.520   0.013  11.700
   22        2.080   6.095   3.540   0.018  11.733
   23        2.079   6.088   3.520   0.013  11.700
   24        2.080   6.095   3.541   0.018  11.734
   25        2.080   6.095   3.540   0.018  11.733
   26        2.080   6.095   3.541   0.018  11.734

 magnetization (x)
# of ion       s       p       d       f       tot
    1        0.013   0.018   2.689   0.000   2.720
   22        0.013   0.016   2.644   0.001   2.673
   23        0.013   0.018   2.689   0.000   2.720
   24        0.012   0.015   2.640   0.001   2.669
   25        0.013   0.016   2.644   0.001   2.673
   26        0.012   0.015   2.640   0.001   2.669
```

The two traces add to 3.1233 + 0.4213 = 3.5446 d electrons. The table of charges is a slightly different projection, and has 3.520. A run with the density held has this input, and a self-consistent one ICHARG = 1 in place of 11:

```
ENCUT = 500
LASPH = True
LMAXMIX = 6
EDIFF = 5.2e-07
ISMEAR = 0
SIGMA = 0.03
ISPIN = 2
METAGGA = R2SCAN
LDAU = True
LDAUTYPE = 3
LDAUL = 2 -1 -1 -1 2
LDAUU = 0.4 0.0 0.0 0.0 0.0
LDAUJ = 0.4 0.0 0.0 0.0 0.0
ISTART = 1
ICHARG = 11
```

With the density held, and LDAUU = 0 and LDAUJ = 0, which should give back the ground state:

```
DAV:   5    -0.259732904708E+03   -0.24342E-07   -0.24240E-07  2100   0.574E-03
DAV:   6    -0.259732904727E+03   -0.18958E-07   -0.19154E-07  2100   0.623E-03
   1 F= -.25973290E+03 E0= -.25973290E+03  d E =-.661786E-63  mag=    17.9999

 total charge
# of ion       s       p       d       f       tot
    1        2.079   6.088   3.520   0.013  11.700
   22        2.080   6.095   3.540   0.018  11.733
   23        2.079   6.088   3.520   0.013  11.700
   24        2.080   6.095   3.541   0.018  11.734
   25        2.080   6.095   3.540   0.018  11.733
   26        2.080   6.095   3.541   0.018  11.734

 magnetization (x)
# of ion       s       p       d       f       tot
    1        0.013   0.018   2.689   0.000   2.720
   22        0.013   0.016   2.644   0.001   2.673
   23        0.013   0.018   2.689   0.000   2.720
   24        0.012   0.015   2.640   0.001   2.669
   25        0.013   0.016   2.644   0.001   2.673
   26        0.012   0.015   2.640   0.001   2.669
```

With the density held, and LDAUU = 0.4 and LDAUJ = 0.4:

```
DAV:   5    -0.261170856262E+03   -0.14059E-06   -0.14068E-06  2298   0.148E-02
DAV:   6    -0.261170856352E+03   -0.90396E-07   -0.90140E-07  2136   0.996E-03
   1 F= -.26117086E+03 E0= -.26117086E+03  d E =-.753864E-63  mag=    17.9999

 total charge
# of ion       s       p       d       f       tot
    1        2.079   6.088   3.621   0.013  11.801
   22        2.080   6.095   3.540   0.018  11.733
   23        2.079   6.088   3.519   0.013  11.698
   24        2.080   6.095   3.541   0.018  11.734
   25        2.080   6.095   3.538   0.018  11.730
   26        2.080   6.095   3.540   0.018  11.733

 magnetization (x)
# of ion       s       p       d       f       tot
    1        0.013   0.018   2.713   0.000   2.745
   22        0.013   0.016   2.644   0.001   2.673
   23        0.013   0.018   2.687   0.000   2.719
   24        0.012   0.015   2.640   0.001   2.669
   25        0.013   0.016   2.642   0.001   2.671
   26        0.012   0.015   2.640   0.001   2.668
```

With the density held, and LDAUU = -0.4 and LDAUJ = -0.4:

```
DAV:   5    -0.258333983886E+03   -0.14948E-06   -0.14921E-06  2505   0.146E-02
DAV:   6    -0.258333983979E+03   -0.93667E-07   -0.94023E-07  2208   0.104E-02
   1 F= -.25833398E+03 E0= -.25833398E+03  d E =-.530502E-63  mag=    17.9999

 total charge
# of ion       s       p       d       f       tot
    1        2.079   6.088   3.427   0.013  11.606
   22        2.080   6.095   3.540   0.018  11.733
   23        2.079   6.088   3.522   0.013  11.701
   24        2.080   6.095   3.541   0.018  11.734
   25        2.080   6.095   3.543   0.018  11.736
   26        2.080   6.095   3.541   0.018  11.734

 magnetization (x)
# of ion       s       p       d       f       tot
    1        0.013   0.018   2.664   0.000   2.695
   22        0.013   0.016   2.644   0.001   2.673
   23        0.013   0.018   2.690   0.000   2.722
   24        0.012   0.015   2.640   0.001   2.669
   25        0.013   0.016   2.646   0.001   2.675
   26        0.012   0.015   2.641   0.001   2.669
```

Self-consistent, with LDAUU = 0.4 and LDAUJ = 0.4:

```
DAV:  10    -0.261156750474E+03    0.42930E-05   -0.62152E-06  3801   0.129E-02    0.473E-03
DAV:  11    -0.261156750363E+03    0.11072E-06   -0.75963E-07  2631   0.132E-02
   1 F= -.26115675E+03 E0= -.26115675E+03  d E =-.356437E-51  mag=    18.0000

spin component  1
  0.5418 -0.0554  0.2143 -0.0430  0.1976
 -0.0554  0.7094  0.0746  0.2545  0.0003
  0.2143  0.0746  0.7222 -0.0373 -0.1199
 -0.0430  0.2545 -0.0373  0.4221  0.0805
  0.1976  0.0003 -0.1199  0.0805  0.7478
spin component  2
  0.1065  0.0129 -0.0484  0.0063 -0.0432
  0.0129  0.0701 -0.0167 -0.0530 -0.0018
 -0.0484 -0.0167  0.0662  0.0097  0.0280
  0.0063 -0.0530  0.0097  0.1285 -0.0161
 -0.0432 -0.0018  0.0280 -0.0161  0.0603
```

The traces are 3.1433 + 0.4316 = 3.5749.

Self-consistent, with LDAUU = -0.4 and LDAUJ = -0.4:

```
DAV:  10    -0.258321043571E+03   -0.55817E-05   -0.63973E-06  4089   0.122E-02    0.418E-03
DAV:  11    -0.258321043314E+03    0.25689E-06   -0.45558E-07  2190   0.116E-02
   1 F= -.25832104E+03 E0= -.25832104E+03  d E =-.675964E-39  mag=    18.0000

spin component  1
  0.5316 -0.0567  0.2192 -0.0440  0.2022
 -0.0567  0.7034  0.0763  0.2599  0.0004
  0.2192  0.0763  0.7161 -0.0381 -0.1226
 -0.0440  0.2599 -0.0381  0.4101  0.0822
  0.2022  0.0004 -0.1226  0.0822  0.7424
spin component  2
  0.1015  0.0123 -0.0462  0.0060 -0.0413
  0.0123  0.0668 -0.0160 -0.0507 -0.0017
 -0.0462 -0.0160  0.0631  0.0092  0.0268
  0.0060 -0.0507  0.0092  0.1226 -0.0153
 -0.0413 -0.0017  0.0268 -0.0153  0.0574
```

The traces are 3.1036 + 0.4114 = 3.5150.

With the density held, and LDAUU = 0.2 and LDAUJ = 0.2:

```
DAV:   5    -0.260446795232E+03   -0.80508E-07   -0.80665E-07  2100   0.109E-02
DAV:   6    -0.260446795286E+03   -0.54733E-07   -0.54683E-07  2100   0.809E-03
   1 F= -.26044680E+03 E0= -.26044680E+03  d E =-.715886E-63  mag=    17.9999

 total charge
# of ion       s       p       d       f       tot
    1        2.079   6.088   3.570   0.013  11.749
   22        2.080   6.095   3.540   0.018  11.733
   23        2.079   6.088   3.519   0.013  11.699
   24        2.080   6.095   3.541   0.018  11.734
   25        2.080   6.095   3.539   0.018  11.732
   26        2.080   6.095   3.541   0.018  11.733

 magnetization (x)
# of ion       s       p       d       f       tot
    1        0.013   0.018   2.701   0.000   2.733
   22        0.013   0.016   2.644   0.001   2.673
   23        0.013   0.018   2.688   0.000   2.720
   24        0.012   0.015   2.640   0.001   2.669
   25        0.013   0.016   2.643   0.001   2.672
   26        0.012   0.015   2.640   0.001   2.668
```

With the density held, and LDAUU = -0.2 and LDAUJ = -0.2:

```
DAV:   5    -0.259028763940E+03   -0.79024E-07   -0.78665E-07  2100   0.113E-02
DAV:   6    -0.259028763993E+03   -0.52845E-07   -0.52798E-07  2100   0.762E-03
   1 F= -.25902876E+03 E0= -.25902876E+03  d E =-.604004E-63  mag=    17.9999

 total charge
# of ion       s       p       d       f       tot
    1        2.079   6.088   3.473   0.013  11.652
   22        2.080   6.095   3.540   0.018  11.733
   23        2.079   6.088   3.521   0.013  11.700
   24        2.080   6.095   3.541   0.018  11.734
   25        2.080   6.095   3.542   0.018  11.734
   26        2.080   6.095   3.541   0.018  11.734

 magnetization (x)
# of ion       s       p       d       f       tot
    1        0.013   0.018   2.676   0.000   2.708
   22        0.013   0.016   2.644   0.001   2.673
   23        0.013   0.018   2.689   0.000   2.721
   24        0.012   0.015   2.640   0.001   2.669
   25        0.013   0.016   2.645   0.001   2.674
   26        0.012   0.015   2.641   0.001   2.669
```

Self-consistent, with LDAUU = 0.2 and LDAUJ = 0.2:

```
DAV:  10    -0.260443323445E+03    0.65763E-06   -0.91001E-07  2370   0.958E-03    0.168E-03
DAV:  11    -0.260443323377E+03    0.67230E-07   -0.33500E-07  2118   0.819E-03
   1 F= -.26044332E+03 E0= -.26044332E+03  d E =-.277033E-50  mag=    18.0000

spin component  1
  0.5393 -0.0558  0.2156 -0.0432  0.1988
 -0.0558  0.7079  0.0750  0.2559  0.0003
  0.2156  0.0750  0.7207 -0.0375 -0.1206
 -0.0432  0.2559 -0.0375  0.4190  0.0809
  0.1988  0.0003 -0.1206  0.0809  0.7464
spin component  2
  0.1052  0.0127 -0.0478  0.0062 -0.0427
  0.0127  0.0692 -0.0166 -0.0524 -0.0018
 -0.0478 -0.0166  0.0654  0.0095  0.0277
  0.0062 -0.0524  0.0095  0.1270 -0.0159
 -0.0427 -0.0018  0.0277 -0.0159  0.0596
```

The traces are 3.1333 + 0.4264 = 3.5597.

Self-consistent, with LDAUU = -0.2 and LDAUJ = -0.2:

```
DAV:  10    -0.259025481884E+03   -0.10316E-05   -0.95345E-07  2316   0.878E-03    0.138E-03
DAV:  11    -0.259025481787E+03    0.97360E-07   -0.35718E-07  2100   0.900E-03
   1 F= -.25902548E+03 E0= -.25902548E+03  d E =-.587082E-44  mag=    18.0000

spin component  1
  0.5341 -0.0564  0.2180 -0.0437  0.2011
 -0.0564  0.7049  0.0759  0.2586  0.0004
  0.2180  0.0759  0.7176 -0.0379 -0.1219
 -0.0437  0.2586 -0.0379  0.4131  0.0818
  0.2011  0.0004 -0.1219  0.0818  0.7437
spin component  2
  0.1028  0.0125 -0.0468  0.0061 -0.0418
  0.0125  0.0676 -0.0162 -0.0513 -0.0018
 -0.0468 -0.0162  0.0639  0.0093  0.0271
  0.0061 -0.0513  0.0093  0.1241 -0.0155
 -0.0418 -0.0018  0.0271 -0.0155  0.0581
```

The traces are 3.1134 + 0.4165 = 3.5299.

With the density held, and LDAUU = 0.4 and LDAUJ = -0.4:

```
DAV:   5    -0.260833147985E+03   -0.14389E-06   -0.14407E-06  2505   0.149E-02
DAV:   6    -0.260833148077E+03   -0.92274E-07   -0.92141E-07  2208   0.999E-03
   1 F= -.26083315E+03 E0= -.26083315E+03  d E =-.212452E-63  mag=    17.9999

 total charge
# of ion       s       p       d       f       tot
    1        2.079   6.088   3.549   0.013  11.728
   22        2.080   6.095   3.540   0.018  11.733
   23        2.079   6.088   3.519   0.013  11.698
   24        2.080   6.095   3.541   0.018  11.734
   25        2.080   6.095   3.538   0.018  11.731
   26        2.080   6.095   3.540   0.018  11.733

 magnetization (x)
# of ion       s       p       d       f       tot
    1        0.013   0.018   2.785   0.000   2.817
   22        0.013   0.016   2.644   0.001   2.673
   23        0.013   0.018   2.687   0.000   2.719
   24        0.012   0.015   2.640   0.001   2.669
   25        0.013   0.016   2.641   0.001   2.671
   26        0.012   0.015   2.640   0.001   2.668
```

With the density held, and LDAUU = -0.4 and LDAUJ = 0.4:

```
DAV:   5    -0.258671692163E+03   -0.14545E-06   -0.14582E-06  2298   0.145E-02
DAV:   6    -0.258671692255E+03   -0.92110E-07   -0.92020E-07  2136   0.103E-02
   1 F= -.25867169E+03 E0= -.25867169E+03  d E =-.187461E-62  mag=    17.9999

 total charge
# of ion       s       p       d       f       tot
    1        2.079   6.088   3.500   0.013  11.679
   22        2.080   6.095   3.540   0.018  11.733
   23        2.079   6.088   3.521   0.013  11.701
   24        2.080   6.095   3.541   0.018  11.734
   25        2.080   6.095   3.542   0.018  11.735
   26        2.080   6.095   3.541   0.018  11.734

 magnetization (x)
# of ion       s       p       d       f       tot
    1        0.013   0.018   2.591   0.000   2.623
   22        0.013   0.016   2.644   0.001   2.673
   23        0.013   0.018   2.690   0.000   2.722
   24        0.012   0.015   2.640   0.001   2.669
   25        0.013   0.016   2.646   0.001   2.676
   26        0.012   0.015   2.641   0.001   2.669
```

Self-consistent, with LDAUU = 0.4 and LDAUJ = -0.4:

```
DAV:   9    -0.260839573986E+03    0.99685E-06   -0.79908E-07  2721   0.935E-03    0.161E-03
DAV:  10    -0.260839573976E+03    0.99499E-08   -0.31157E-07  2226   0.747E-03
   1 F= -.26083957E+03 E0= -.26083957E+03  d E =-.520076E-53  mag=    18.0000

spin component  1
  0.5553 -0.0535  0.2070 -0.0415  0.1909
 -0.0535  0.7165  0.0721  0.2469  0.0001
  0.2070  0.0721  0.7295 -0.0362 -0.1158
 -0.0415  0.2469 -0.0362  0.4379  0.0780
  0.1909  0.0001 -0.1158  0.0780  0.7541
spin component  2
  0.0897  0.0110 -0.0408  0.0053 -0.0365
  0.0110  0.0592 -0.0142 -0.0449 -0.0015
 -0.0408 -0.0142  0.0559  0.0082  0.0236
  0.0053 -0.0449  0.0082  0.1083 -0.0135
 -0.0365 -0.0015  0.0236 -0.0135  0.0508
```

The traces are 3.1933 + 0.3639 = 3.5572.

Self-consistent, with LDAUU = -0.4 and LDAUJ = 0.4:

```
DAV:   9    -0.258679609365E+03   -0.17944E-05   -0.53091E-07  2406   0.937E-03    0.142E-03
DAV:  10    -0.258679609609E+03   -0.24393E-06   -0.30052E-07  2100   0.662E-03
   1 F= -.25867961E+03 E0= -.25867961E+03  d E =-.577077E-51  mag=    18.0000

spin component  1
  0.5176 -0.0587  0.2262 -0.0453  0.2087
 -0.0587  0.6956  0.0787  0.2673  0.0006
  0.2262  0.0787  0.7080 -0.0391 -0.1265
 -0.0453  0.2673 -0.0391  0.3937  0.0846
  0.2087  0.0006 -0.1265  0.0846  0.7353
spin component  2
  0.1204  0.0144 -0.0547  0.0071 -0.0489
  0.0144  0.0790 -0.0188 -0.0598 -0.0021
 -0.0547 -0.0188  0.0746  0.0109  0.0317
  0.0071 -0.0598  0.0109  0.1454 -0.0183
 -0.0489 -0.0021  0.0317 -0.0183  0.0682
```

The traces are 3.0502 + 0.4876 = 3.5378.

For shifts of ±0.4 eV, χ₀ = (3.621 − 3.427) / 0.8 = 0.24250 and χ = (3.5749 − 3.5150) / 0.8 = 0.07487 electrons per eV. So U = 1/χ − 1/χ₀ = 13.36 − 4.12 = 9.23 eV, which the rounding of the printed numbers leaves uncertain by 0.03.

The energy falls by Nα + χα²/2, so the last cycles' energies give the same quantities by another road: χ₀ = (2 × (-259.7329047) − (-261.1708564) − (-258.3339840)) / 0.4² = 0.24394, and χ = (2 × (-259.7329046) − (-261.1567504) − (-258.3210433)) / 0.4² = 0.07490. From these U = 9.25 eV.

For shifts of ±0.2 eV, χ₀ = (3.570 − 3.473) / 0.4 = 0.24250 and χ = (3.5597 − 3.5299) / 0.4 = 0.07450 electrons per eV. So U = 1/χ − 1/χ₀ = 13.42 − 4.12 = 9.30 eV, which the rounding of the printed numbers leaves uncertain by 0.06.

The energy falls by Nα + χα²/2, so the last cycles' energies give the same quantities by another road: χ₀ = (2 × (-259.7329047) − (-260.4467953) − (-259.0287640)) / 0.2² = 0.24375, and χ = (2 × (-259.7329046) − (-260.4433234) − (-259.0254818)) / 0.2² = 0.07490. From these U = 9.25 eV.

For Hund's J the two spins are counted apart. With the density held they are half the sum and half the difference of the charge and the moment.

| Run | Lowering of ↑ (eV) | Of ↓ (eV) | ↑ electrons | ↓ electrons |
| --- | --- | --- | --- | --- |
| bare | 0.4 | 0.4 | 3.1670 | 0.4540 |
| bare | -0.4 | -0.4 | 3.0455 | 0.3815 |
| bare | 0.4 | -0.4 | 3.1670 | 0.3820 |
| bare | -0.4 | 0.4 | 3.0455 | 0.4545 |
| screened | 0.4 | 0.4 | 3.1433 | 0.4316 |
| screened | -0.4 | -0.4 | 3.1036 | 0.4114 |
| screened | 0.4 | -0.4 | 3.1933 | 0.3639 |
| screened | -0.4 | 0.4 | 3.0502 | 0.4876 |

Half the sum of the two kinds of shift's slopes is the answer to ↑ alone, and half their difference that to ↓ alone. With a row for each spin that answers and a column for each that is shifted, χ₀ = [[0.1519, 0.0000], [0.0000, 0.0906]] and χ = [[0.1142, -0.0646], [-0.0647, 0.0899]]. Then f = χ⁻¹ − χ₀⁻¹ = [[8.17, 10.60], [10.61, 7.71]] eV, and J = (f↑↓ + f↓↑ − f↑↑ − f↓↓) / 4 = 1.33 eV. With no numerical error f↑↓ and f↓↑ would be equal. That formula weighs the two spins equally. Under opposite shifts they really change by a = 0.1789 and b = -0.1546 per eV, and with those weights J = −((f↑↑ − f↓↑)a + (f↑↓ − f↓↓)b) / (2(a − b)) = 1.33 eV. The latter is the one quoted, and moving the printed numbers at random by their rounding moves it by 0.010 eV.

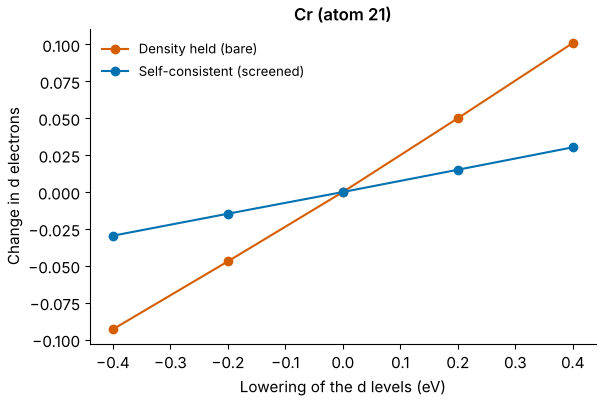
The electrons that one atom's shell gains as its levels are lowered, in the cell of 26 atoms. U is the inverse slope of the screened line less that of the bare one.

#### Results of the linear response

Cr (atom 21) has U = 9.23 eV in the cell of 26 atoms, from the counts. Its errors are 0.03 eV from the printed digits, 0.02 eV from the difference between counts and energies, 0.00 eV from halving the shift (by the energies), or 0.04 eV in quadrature. Its J is 1.33 ± 0.01 eV, with 0.01 from the printed digits, 0.01 from the weighting of the spins.

### The U that is adopted

All of this crystal's polymorphs share one U for each element, so that their results can be compared. It was fixed on polymorph F1, and is rounded to 0.1 eV. Cr takes the U that matches HSE06's moment, since a d shell's sharing of electrons with its neighbours sets bond lengths and magnetic couplings.

| Element | U (eV) | Fixed by |
| --- | --- | --- |
| Cr | 2.2 | HSE06's moment |


```
```

### Limits

The open shells' moments start parallel. That need not be the lowest spin order, so gaps in another order or on another k-mesh will differ. There is no spin–orbit coupling, and the atoms are held where r²SCAN+rVV10 put them. The runs leave out rVV10. A U belongs to the projectors on which it acts, here those of VASP's Cr_sv_GW, and doesn't carry over to another code or another PAW file. Only the atoms named were shifted. Any other kind of site may answer differently, which the errors leave out. A matched U is a fit to HSE06, and the linear response's is a curvature of r²SCAN's energy, so the two need not agree, and neither's error covers their difference. The response is from one cell only, whose size is untested, for Cr (atom 21).

## Charges and bonding of NaCr3Cl8O in polymorph F1

Values are for ordering S1 (P-1) alone. It stands for 100% of this polymorph's weight at 300 K, which includes any orderings that have no DFT of their own.

Bader's analysis divides space at the surfaces across which the electron density has no gradient, so that each nucleus has a basin. The basins were found in the density of all electrons, rebuilt from the projector-augmented waves, with the weights of Yu and Trinkle in critic2. The smooth valence density was then added up in them, since a grid can't resolve the cusps at the nuclei.

The cell has 26 atoms, and these vectors in Å, which fix the axes x, y and z and all fractional coordinates: a₁ = (5.9888, -0.0152, -0.0089); a₂ = (-0.5868, 5.9846, -0.0009); a₃ = (-0.4536, -3.0514, 14.9962). The density is that of r²SCAN+rVV10 in VASP at 600 eV, on a 4×4×2 mesh of k-points, and is tabulated on a grid of 100×108×256 points. A Hubbard U − J of 2.2 eV on the d shell of Cr is added, as calculated in VASP for this composition, chosen within the range tried to match HSE06's moment, and the structure is kept as it was relaxed, without a U and with the relaxation's own spins. The spins are in the lowest collinear order that was found for a cell of 26 atoms, with all parallel.

```
       N       E                     dE             d eps       ncg     rms          rms(c)
DAV:   1     0.432743126412E+04    0.43274E+04   -0.10311E+05 13410   0.179E+03
DAV:   2     0.575065775273E+03   -0.37524E+04   -0.35823E+04 18870   0.953E+02
DAV:   3    -0.217323709014E+03   -0.79239E+03   -0.75137E+03 21900   0.477E+02
DAV:   4    -0.323496053174E+03   -0.10617E+03   -0.10148E+03 22590   0.196E+02
DAV:   5    -0.335123494664E+03   -0.11627E+02   -0.10942E+02 23340   0.728E+01
DAV:   6    -0.336846981190E+03   -0.17235E+01   -0.16348E+01 22680   0.240E+01    0.443E+01
DAV:   7    -0.244810971882E+03    0.92036E+02   -0.92145E+01 20970   0.976E+01    0.232E+01
DAV:   8    -0.244710639688E+03    0.10033E+00   -0.35425E+01 22800   0.520E+01    0.190E+01
DAV:   9    -0.245758723219E+03   -0.10481E+01   -0.32193E+00 22320   0.148E+01    0.151E+01
DAV:  10    -0.246044131361E+03   -0.28541E+00   -0.33510E+00 22215   0.192E+01    0.404E+00
DAV:  11    -0.246349564568E+03   -0.30543E+00   -0.55864E-01 22575   0.720E+00    0.263E+00
DAV:  12    -0.246377854497E+03   -0.28290E-01   -0.12576E-01 22830   0.692E+00    0.105E+00
DAV:  13    -0.246380962421E+03   -0.31079E-02   -0.26468E-02 22320   0.974E-01    0.609E-01
DAV:  14    -0.246378375063E+03    0.25874E-02   -0.12060E-02 21765   0.617E-01    0.270E-01
DAV:  15    -0.246378465898E+03   -0.90835E-04   -0.28776E-03 22905   0.439E-01    0.152E-01
DAV:  16    -0.246378463584E+03    0.23141E-05   -0.44683E-04 22665   0.184E-01    0.942E-02
DAV:  17    -0.246378522569E+03   -0.58986E-04   -0.20835E-04 21915   0.142E-01    0.426E-02
DAV:  18    -0.246378536446E+03   -0.13877E-04   -0.26455E-05 13170   0.601E-02    0.244E-02
DAV:  19    -0.246378545357E+03   -0.89114E-05   -0.37996E-05 13395   0.508E-02    0.156E-02
DAV:  20    -0.246378546096E+03   -0.73843E-06   -0.15171E-05 11040   0.428E-02
   1 F= -.24637855E+03 E0= -.24637855E+03  d E =-.223944E-62  mag=    18.0000
```

This is critic2's table, with the atoms in order of atomic number. Volumes are in bohr³, each of 0.14818 Å³. The last column has the valence electrons in each basin, and the columns cp, ncp and mult, which label the sites, aren't used. Nor are Pop and Lap, the sums of the whole density and its Laplacian, which the cusps spoil.

```
* Integrated atomic properties
# Integrable properties 1 to 4
# Id   cp   ncp   Name  Z   mult     Volume            Pop             Lap          electrons
  1    1    1      O    8   --   1.00808475E+02  9.20271578E+00 -1.47177466E-01  7.15042684E+00
  2    2    1      O    8   --   1.00808475E+02  9.20271578E+00 -1.47177466E-01  7.15042684E+00
  3    3    2      Na   11  --   6.28174386E+01  1.00429213E+01  2.29821778E-01  6.10938081E+00
  4    4    2      Na   11  --   6.28174386E+01  1.00429213E+01  2.29821778E-01  6.10938081E+00
  5    5    3      Cl   17  --   1.81949733E+02  1.74570279E+01  8.04303929E-02  7.64776254E+00
  6    6    4      Cl   17  --   1.85347041E+02  1.73443301E+01 -4.63831237E-02  7.59311979E+00
  7    7    5      Cl   17  --   1.92967725E+02  1.71916082E+01 -1.10699868E-02  7.60002175E+00
  8    8    6      Cl   17  --   1.75002053E+02  1.74899119E+01  6.32200232E-02  7.61042109E+00
  9    9    7      Cl   17  --   1.80665964E+02  1.76285505E+01  8.73251740E-02  7.62282163E+00
  10   10   8      Cl   17  --   1.84696426E+02  1.76314253E+01  4.91307213E-02  7.55508672E+00
  11   11   8      Cl   17  --   1.84696426E+02  1.76314253E+01  4.91307213E-02  7.55508672E+00
  12   12   9      Cl   17  --   1.88846276E+02  1.78218660E+01 -2.17827462E-02  7.61794051E+00
  13   13   10     Cl   17  --   1.80643797E+02  1.75237649E+01 -4.38310041E-01  7.65191310E+00
  14   14   3      Cl   17  --   1.81949733E+02  1.74570279E+01  8.04303929E-02  7.64776254E+00
  15   15   4      Cl   17  --   1.85347041E+02  1.73443301E+01 -4.63831237E-02  7.59311979E+00
  16   16   5      Cl   17  --   1.92967725E+02  1.71916082E+01 -1.10699868E-02  7.60002175E+00
  17   17   10     Cl   17  --   1.80643797E+02  1.75237649E+01 -4.38310041E-01  7.65191310E+00
  18   18   9      Cl   17  --   1.88846276E+02  1.78218660E+01 -2.17827462E-02  7.61794051E+00
  19   19   7      Cl   17  --   1.80665964E+02  1.76285505E+01  8.73251740E-02  7.62282163E+00
  20   20   6      Cl   17  --   1.75002053E+02  1.74899119E+01  6.32200232E-02  7.61042109E+00
  21   21   11     Cr   24  --   6.02652424E+01  2.24692145E+01 -6.45856298E-02  1.23073888E+01
  22   22   12     Cr   24  --   5.95399767E+01  2.27657872E+01  1.29723778E-01  1.22694400E+01
  23   23   11     Cr   24  --   6.02652424E+01  2.24692145E+01 -6.45856298E-02  1.23073888E+01
  24   24   13     Cr   24  --   5.93345296E+01  2.18695444E+01  8.96571265E-02  1.22642754E+01
  25   25   12     Cr   24  --   5.95399767E+01  2.27657872E+01  1.29723778E-01  1.22694400E+01
  26   26   13     Cr   24  --   5.93345296E+01  2.18695444E+01  8.96571265E-02  1.22642754E+01
------------------------------------------------------------------------------------------------
  Sum                            3.62576936E+03  4.52877336E+02 -3.85046162E-12  2.21999998E+02
```

critic2 took 3.9 s, reading the grids included, with 16 threads (AMD EPYC).

The basins hold 222.000 of the cell's 222 valence electrons, and fill 537.28 of its 537.28 Å³. An atom's charge is the valence count that the calculation gives it, less the electrons N in its basin. Its radius is that of a sphere of the basin's volume.

The moments are sums of VASP's spin density in soft-edged spheres round the atoms, as large as can be without overlapping (radii Cr 0.83 Å). They miss the spin between the spheres, so they can lie below VASP's projected moments.

| Site | Atoms | Fractional position | Valence | N | Charge (e) | Volume (Å³) | Radius (Å) | Moment in a sphere (μB) |
| --- | --- | --- | --- | --- | --- | --- | --- | --- |
| Na | 2 | 0.393 0.858 0.835 | 7 | 6.109 | +0.891 | 9.31 | 1.30 | 0.00, 0.00 |
| Cr1 | 2 | 0.021 0.458 0.387 | 14 | 12.307 | +1.693 | 8.93 | 1.29 | +2.38, +2.38 |
| Cr2 | 2 | 0.960 0.100 0.733 | 14 | 12.269 | +1.731 | 8.82 | 1.28 | +2.34, +2.34 |
| Cr3 | 2 | 0.980 0.215 0.936 | 14 | 12.264 | +1.736 | 8.79 | 1.28 | +2.34, +2.34 |
| Cl1 | 2 | 0.243 0.115 0.039 | 7 | 7.648 | -0.648 | 26.96 | 1.86 | -0.02, -0.02 |
| Cl2 | 2 | 0.206 0.896 0.638 | 7 | 7.593 | -0.593 | 27.47 | 1.87 | -0.02, -0.02 |
| Cl3 | 2 | 0.756 0.200 0.608 | 7 | 7.600 | -0.600 | 28.59 | 1.90 | -0.01, -0.01 |
| Cl4 | 2 | 0.193 0.440 0.726 | 7 | 7.610 | -0.610 | 25.93 | 1.84 | -0.02, -0.02 |
| Cl5 | 2 | 0.739 0.743 0.714 | 7 | 7.623 | -0.623 | 26.77 | 1.86 | -0.02, -0.02 |
| Cl6 | 2 | 0.779 0.623 0.491 | 7 | 7.555 | -0.555 | 27.37 | 1.87 | -0.02, -0.02 |
| Cl7 | 2 | 0.703 0.279 0.832 | 7 | 7.618 | -0.618 | 27.98 | 1.88 | -0.01, -0.01 |
| Cl8 | 2 | 0.208 0.562 0.944 | 7 | 7.652 | -0.652 | 26.77 | 1.86 | -0.01, -0.01 |
| O | 2 | 0.891 0.933 0.164 | 6 | 7.150 | -1.150 | 14.94 | 1.53 | +0.08, +0.08 |

For an error bar the charges were found again in r²SCAN+U with lighter settings: 500 eV, a 2×2×1 mesh, a grid of 90×90×216 points and no rVV10.

```
* Integrated atomic properties
# Integrable properties 1 to 4
# Id   cp   ncp   Name  Z   mult     Volume            Pop             Lap          electrons
  1    1    1      O    8   --   1.00715614E+02  9.15275575E+00  1.29975374E-01  7.14536803E+00
  2    2    1      O    8   --   1.00715614E+02  9.15275575E+00  1.29975374E-01  7.14536803E+00
  3    3    2      Na   11  --   6.30592780E+01  1.00781376E+01  3.22726838E-01  6.10917124E+00
  4    4    2      Na   11  --   6.30592780E+01  1.00781376E+01  3.22726838E-01  6.10917124E+00
  5    5    3      Cl   17  --   1.81973523E+02  1.73722322E+01  1.48224136E-02  7.64845179E+00
  6    6    4      Cl   17  --   1.85350499E+02  1.72726665E+01 -5.25139247E-02  7.59391379E+00
  7    7    5      Cl   17  --   1.92985050E+02  1.87229283E+01 -1.49698723E-01  7.60121390E+00
  8    8    6      Cl   17  --   1.74978830E+02  1.73091695E+01 -2.53926222E-01  7.61101964E+00
  9    9    7      Cl   17  --   1.80742307E+02  1.75008455E+01 -3.89395503E-01  7.62411967E+00
  10   10   8      Cl   17  --   1.84830523E+02  1.89432868E+01  3.81088615E-01  7.55569728E+00
  11   11   8      Cl   17  --   1.84830523E+02  1.89432868E+01  3.81088615E-01  7.55569728E+00
  12   12   9      Cl   17  --   1.89040543E+02  1.77089263E+01 -5.49549929E-02  7.61942837E+00
  13   13   10     Cl   17  --   1.80549786E+02  1.75789858E+01 -3.87664913E-02  7.65260041E+00
  14   14   3      Cl   17  --   1.81973523E+02  1.73722322E+01  1.48224135E-02  7.64845179E+00
  15   15   4      Cl   17  --   1.85350499E+02  1.72726665E+01 -5.25139248E-02  7.59391379E+00
  16   16   5      Cl   17  --   1.92985050E+02  1.87229283E+01 -1.49698723E-01  7.60121390E+00
  17   17   10     Cl   17  --   1.80549786E+02  1.75789858E+01 -3.87664914E-02  7.65260041E+00
  18   18   9      Cl   17  --   1.89040543E+02  1.77089263E+01 -5.49549930E-02  7.61942837E+00
  19   19   7      Cl   17  --   1.80742307E+02  1.75008455E+01 -3.89395503E-01  7.62411967E+00
  20   20   6      Cl   17  --   1.74978830E+02  1.73091695E+01 -2.53926222E-01  7.61101964E+00
  21   21   11     Cr   24  --   6.00999423E+01  2.16880544E+01 -6.99425107E-02  1.23059760E+01
  22   22   12     Cr   24  --   5.93708593E+01  2.14851743E+01  1.96544606E-01  1.22689405E+01
  23   23   11     Cr   24  --   6.00999423E+01  2.16880544E+01 -6.99425107E-02  1.23059760E+01
  24   24   13     Cr   24  --   5.91879241E+01  2.27170125E+01 -3.59594793E-02  1.22641005E+01
  25   25   12     Cr   24  --   5.93708593E+01  2.14851743E+01  1.96544606E-01  1.22689405E+01
  26   26   13     Cr   24  --   5.91879241E+01  2.27170125E+01 -3.59594793E-02  1.22641005E+01
------------------------------------------------------------------------------------------------
  Sum                            3.62576936E+03  4.55060351E+02 -3.70700692E-12  2.22000002E+02
```

critic2 took 3.4 s, reading the grids included, with 16 threads (Intel(R) Xeon(R) Processor).

Then they were found with those settings in the hybrid HSE06, with no U.

```
       N       E                     dE             d eps       ncg     rms          rms(c)
DAV:   1    -0.183370791881E+03   -0.18337E+03   -0.36187E+00  3285   0.181E+01    0.293E+00
DAV:   2    -0.183403020991E+03   -0.32229E-01   -0.21020E-01  3960   0.352E+00    0.279E+00
DAV:   3    -0.183401885835E+03    0.11352E-02   -0.26302E-02  4080   0.161E+00    0.227E+00
DAV:   4    -0.183400315988E+03    0.15698E-02   -0.36942E-03  2925   0.602E-01    0.172E+00
DAV:   5    -0.183399251273E+03    0.10647E-02   -0.21352E-03  2085   0.345E-01    0.128E+00
DAV:   6    -0.183398712741E+03    0.53853E-03   -0.84227E-04  1545   0.382E-01    0.962E-01
DAV:   7    -0.183398489784E+03    0.22296E-03   -0.97718E-04  1590   0.328E-01    0.719E-01
DAV:   8    -0.183398413545E+03    0.76239E-04   -0.64072E-04  1440   0.379E-01    0.538E-01
DAV:   9    -0.183398403662E+03    0.98835E-05   -0.63146E-04  1440   0.322E-01    0.403E-01
DAV:  10    -0.183398429974E+03   -0.26312E-04   -0.57496E-04  1395   0.354E-01    0.302E-01
DAV:  11    -0.183398467734E+03   -0.37760E-04   -0.49737E-04  1395   0.301E-01    0.226E-01
DAV:  12    -0.183398509363E+03   -0.41629E-04   -0.43284E-04  1395   0.303E-01    0.169E-01
DAV:  13    -0.183398546487E+03   -0.37124E-04   -0.34927E-04  1395   0.259E-01    0.127E-01
DAV:  14    -0.183398579295E+03   -0.32807E-04   -0.29481E-04  1350   0.249E-01
   1 F= -.18339858E+03 E0= -.18339858E+03  d E =-.648251E-16  mag=    18.0000
```

```
* Integrated atomic properties
# Integrable properties 1 to 4
# Id   cp   ncp   Name  Z   mult     Volume            Pop             Lap          electrons
  1    1    1      O    8   --   1.00349323E+02  9.14717012E+00  1.45727393E-01  7.14097237E+00
  2    2    1      O    8   --   1.00349364E+02  9.14717029E+00  1.45723669E-01  7.14097135E+00
  3    3    2      Na   11  --   6.34070076E+01  1.00797888E+01  3.34506559E-01  6.11076899E+00
  4    4    2      Na   11  --   6.34070186E+01  1.00797886E+01  3.34506559E-01  6.11076879E+00
  5    5    3      Cl   17  --   1.81667356E+02  1.73635912E+01  2.31245576E-02  7.64118525E+00
  6    6    4      Cl   17  --   1.85048817E+02  1.72644507E+01 -9.24380288E-02  7.58508197E+00
  7    7    5      Cl   17  --   1.92706644E+02  1.87157226E+01 -1.16770270E-01  7.59323507E+00
  8    8    6      Cl   17  --   1.74634793E+02  1.73004640E+01 -2.43122289E-01  7.60190461E+00
  9    9    7      Cl   17  --   1.80372953E+02  1.74922010E+01 -3.93397861E-01  7.61502761E+00
  10   10   8      Cl   17  --   1.84478149E+02  1.89339865E+01  3.56279304E-01  7.54535255E+00
  11   11   8      Cl   17  --   1.84478076E+02  1.89339856E+01  3.56280710E-01  7.54535198E+00
  12   12   9      Cl   17  --   1.88814171E+02  1.77002998E+01 -7.53850333E-02  7.61135410E+00
  13   13   10     Cl   17  --   1.80285465E+02  1.75714112E+01 -3.00203306E-02  7.64633072E+00
  14   14   3      Cl   17  --   1.81667345E+02  1.73635907E+01  2.31311254E-02  7.64118487E+00
  15   15   4      Cl   17  --   1.85048950E+02  1.72644503E+01 -9.24202798E-02  7.58508240E+00
  16   16   5      Cl   17  --   1.92706676E+02  1.87157237E+01 -1.16749479E-01  7.59323613E+00
  17   17   10     Cl   17  --   1.80285547E+02  1.75714120E+01 -3.00178045E-02  7.64633204E+00
  18   18   9      Cl   17  --   1.88814124E+02  1.77002998E+01 -7.53909698E-02  7.61135472E+00
  19   19   7      Cl   17  --   1.80372974E+02  1.74922015E+01 -3.93389951E-01  7.61502856E+00
  20   20   6      Cl   17  --   1.74634859E+02  1.73004634E+01 -2.43122436E-01  7.60190524E+00
  21   21   11     Cr   24  --   6.09922943E+01  2.17147316E+01 -4.02982078E-02  1.23323933E+01
  22   22   12     Cr   24  --   6.01611710E+01  2.15076007E+01  1.60893079E-01  1.22908669E+01
  23   23   11     Cr   24  --   6.09923144E+01  2.17147342E+01 -4.02940642E-02  1.23323948E+01
  24   24   13     Cr   24  --   5.99664520E+01  2.27387368E+01 -2.91236191E-02  1.22855270E+01
  25   25   12     Cr   24  --   6.01610591E+01  2.15075928E+01  1.60892274E-01  1.22908650E+01
  26   26   13     Cr   24  --   5.99664520E+01  2.27387365E+01 -2.91246075E-02  1.22855258E+01
------------------------------------------------------------------------------------------------
  Sum                            3.62576936E+03  4.55060304E+02  1.21906651E-12  2.22000002E+02
```

The error bar is the root of the sum of the squares of the two changes in each element's mean. It covers the settings and the choice between these two functionals, and not the choice of how to divide space.

| Element | First run (e) | Lighter settings (e) | HSE06 (e) | ± |
| --- | --- | --- | --- | --- |
| Na | +0.891 | +0.891 | +0.889 | 0.002 |
| Cr | +1.720 | +1.720 | +1.697 | 0.023 |
| Cl | -0.612 | -0.613 | -0.605 | 0.008 |
| O | -1.150 | -1.145 | -1.141 | 0.007 |

Hirshfeld's rule divides space otherwise. It shares the density at each point among the atoms in proportion to their free, neutral densities, and usually gives smaller charges. Here it was applied to the smooth valence density of the first run.

```
* Integrated atomic properties
# Integrable properties 1 to 4
# Id   cp   ncp   Name  Z   mult     Volume            Pop             Lap          electrons
  1    1    1      O    8   --   6.59659768E+01  8.51837531E+00 -1.68941187E+00  6.46890338E+00
  2    2    1      O    8   --   6.59659768E+01  8.51837531E+00 -1.68941187E+00  6.46890338E+00
  3    3    2      Na   11  --   1.42334201E+02  1.07636510E+01  1.80251509E+00  6.82713880E+00
  4    4    2      Na   11  --   1.42334201E+02  1.07636510E+01  1.80251509E+00  6.82713880E+00
  5    5    3      Cl   17  --   1.45894452E+02  1.69247905E+01 -9.59949102E-01  7.12237857E+00
  6    6    4      Cl   17  --   1.57805955E+02  1.68785212E+01 -7.74194221E-01  7.13384679E+00
  7    7    5      Cl   17  --   1.66995752E+02  1.67620326E+01 -6.98034333E-01  7.17637843E+00
  8    8    6      Cl   17  --   1.45309598E+02  1.69960426E+01 -8.39514624E-01  7.12352041E+00
  9    9    7      Cl   17  --   1.48993344E+02  1.71309133E+01 -8.65962706E-01  7.13189721E+00
  10   10   8      Cl   17  --   1.62087181E+02  1.72065546E+01 -6.56335948E-01  7.13681981E+00
  11   11   8      Cl   17  --   1.62087181E+02  1.72065546E+01 -6.56335948E-01  7.13681981E+00
  12   12   9      Cl   17  --   1.54095008E+02  1.73144520E+01 -8.73135606E-01  7.11733893E+00
  13   13   10     Cl   17  --   1.47418707E+02  1.70186529E+01 -8.96873172E-01  7.15332950E+00
  14   14   3      Cl   17  --   1.45894452E+02  1.69247905E+01 -9.59949102E-01  7.12237857E+00
  15   15   4      Cl   17  --   1.57805955E+02  1.68785212E+01 -7.74194221E-01  7.13384679E+00
  16   16   5      Cl   17  --   1.66995752E+02  1.67620326E+01 -6.98034334E-01  7.17637843E+00
  17   17   10     Cl   17  --   1.47418707E+02  1.70186529E+01 -8.96873172E-01  7.15332950E+00
  18   18   9      Cl   17  --   1.54095008E+02  1.73144520E+01 -8.73135606E-01  7.11733893E+00
  19   19   7      Cl   17  --   1.48993344E+02  1.71309133E+01 -8.65962706E-01  7.13189721E+00
  20   20   6      Cl   17  --   1.45309598E+02  1.69960426E+01 -8.39514624E-01  7.12352041E+00
  21   21   11     Cr   24  --   1.27514133E+02  2.37302470E+01  1.94616396E+00  1.35490085E+01
  22   22   12     Cr   24  --   1.24649076E+02  2.40476270E+01  2.25474352E+00  1.35346487E+01
  23   23   11     Cr   24  --   1.27514133E+02  2.37302470E+01  1.94616396E+00  1.35490085E+01
  24   24   13     Cr   24  --   1.23821295E+02  2.31468082E+01  2.24998901E+00  1.35247899E+01
  25   25   12     Cr   24  --   1.24649076E+02  2.40476270E+01  2.25474352E+00  1.35346487E+01
  26   26   13     Cr   24  --   1.23821295E+02  2.31468082E+01  2.24998901E+00  1.35247899E+01
------------------------------------------------------------------------------------------------
  Sum                            3.62576936E+03  4.52877336E+02 -6.07869310E-12  2.21999998E+02
```

critic2 took 8.9 s, reading the grids included, with 16 threads (AMD EPYC).

| Element | Valence | Mean N | Hirshfeld charge (e) | Bader charge (e) |
| --- | --- | --- | --- | --- |
| Na | 7 | 6.827 | +0.173 | +0.891 |
| Cr | 14 | 13.536 | +0.464 | +1.720 |
| Cl | 7 | 7.137 | -0.137 | -0.612 |
| O | 6 | 6.469 | -0.469 | -1.150 |

The nominal charges are oxidation states that were assumed with the composition, and not calculated, so they need not be this structure's. Against them the mean Bader charges are Na +0.89 for +1 (89%), Cr +1.72 for +3 (57%), Cl -0.61 for -1 (61%) and O -1.15 for -2 (58%).

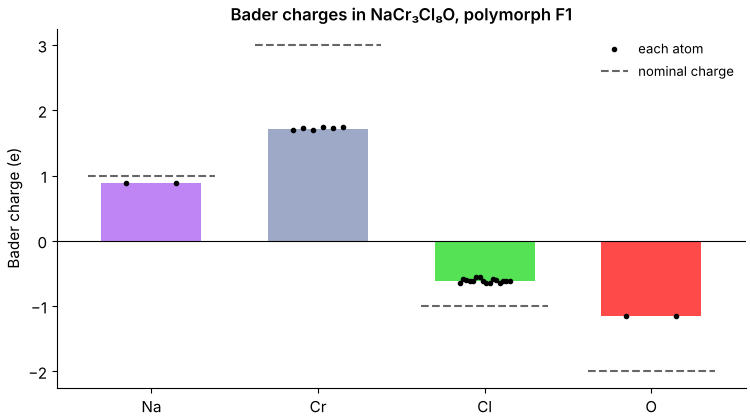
The Bader charge of each atom (dots) and each element's mean (bars), with the assumed nominal charges (dashed).

Neighbours are pairs with no third atom in the sphere that they span, and within 1.2 times either atom's nearest distance, with each distance scaled by the two covalent radii. A contact with under a fifth of the density of the densest one between the same elements is left out, as is one whose line dips twice. Along each pair's straight line the density of all electrons was interpolated, and its least value found. That lies close to the bond critical point of an unbent bond. It is low where closed shells touch, and higher where electrons are shared. Its place divides the distance into two radii.

| Pair | Distance (Å) | In the cell | Least density (e/Å³) | First radius (Å) | Second radius (Å) |
| --- | --- | --- | --- | --- | --- |
| Cr3–O | 1.840 | 2 | 0.919 | 0.92 | 0.92 |
| Cr2–O | 1.846 | 2 | 0.906 | 0.92 | 0.92 |
| Cr1–Cl3 | 2.325 | 2 | 0.466 | 1.02 | 1.30 |
| Cr1–Cl6 | 2.333 | 2 | 0.450 | 1.03 | 1.31 |
| Cr1–Cl4 | 2.336 | 2 | 0.444 | 1.03 | 1.31 |
| Cr1–Cl6 | 2.338 | 2 | 0.445 | 1.03 | 1.31 |
| Cr3–Cl8 | 2.361 | 2 | 0.409 | 1.04 | 1.32 |
| Cr3–Cl7 | 2.364 | 2 | 0.405 | 1.04 | 1.32 |
| Cr2–Cl2 | 2.366 | 2 | 0.406 | 1.04 | 1.32 |
| Cr1–Cl2 | 2.367 | 2 | 0.418 | 1.04 | 1.33 |
| Cr2–Cl5 | 2.368 | 2 | 0.402 | 1.04 | 1.33 |
| Cr1–Cl5 | 2.376 | 2 | 0.395 | 1.05 | 1.33 |
| Cr2–Cl7 | 2.378 | 2 | 0.392 | 1.05 | 1.33 |
| Cr2–Cl4 | 2.378 | 2 | 0.387 | 1.05 | 1.33 |
| Cr3–Cl1 | 2.385 | 2 | 0.387 | 1.05 | 1.34 |
| Cr3–Cl1 | 2.396 | 2 | 0.367 | 1.05 | 1.34 |
| Cr3–Cl8 | 2.435 | 2 | 0.347 | 1.07 | 1.36 |
| Cr2–Cl3 | 2.451 | 2 | 0.339 | 1.08 | 1.37 |
| Na–O | 2.209 | 2 | 0.190 | 0.99 | 1.21 |
| Na–Cl8 | 2.838 | 2 | 0.070 | 1.16 | 1.67 |
| Na–Cl1 | 2.847 | 2 | 0.067 | 1.17 | 1.68 |
| Na–Cl4 | 2.855 | 2 | 0.067 | 1.17 | 1.68 |
| Na–Cl5 | 2.871 | 2 | 0.062 | 1.18 | 1.69 |
| Na–Cl7 | 2.992 | 2 | 0.052 | 1.20 | 1.80 |

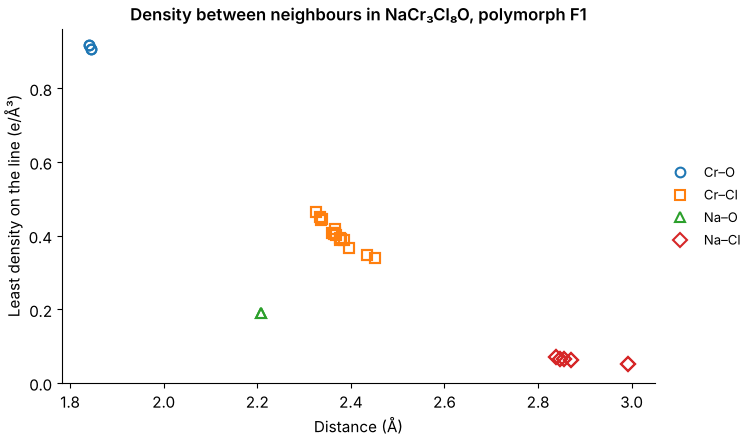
The least electron density on the straight line between each pair of neighbours, against their distance.

This is the density in e/Å³ along the densest contact of each pair of elements, against the share of the way from the first atom to the second.

| Share | Cr–O, 1.84 Å | Cr–Cl, 2.32 Å | Na–O, 2.21 Å | Na–Cl, 2.84 Å |
| --- | --- | --- | --- | --- |
| 0.15 | 17.8 | 13.5 | 12.8 | 6.29 |
| 0.20 | 12.3 | 7.72 | 5.55 | 2.06 |
| 0.25 | 7.81 | 3.57 | 2.32 | 0.683 |
| 0.30 | 4.35 | 1.59 | 0.982 | 0.243 |
| 0.35 | 2.38 | 0.792 | 0.444 | 0.105 |
| 0.40 | 1.41 | 0.515 | 0.242 | 0.0705 |
| 0.45 | 1.01 | 0.467 | 0.19 | 0.0812 |
| 0.50 | 0.919 | 0.531 | 0.221 | 0.122 |
| 0.55 | 1.03 | 0.672 | 0.322 | 0.2 |
| 0.60 | 1.32 | 0.891 | 0.509 | 0.337 |
| 0.65 | 1.81 | 1.2 | 0.843 | 0.57 |
| 0.70 | 2.56 | 1.58 | 1.43 | 0.938 |
| 0.75 | 3.64 | 1.96 | 2.39 | 1.45 |
| 0.80 | 5.07 | 2.6 | 3.92 | 1.98 |
| 0.85 | 6.91 | 7.46 | 6 | 3.24 |

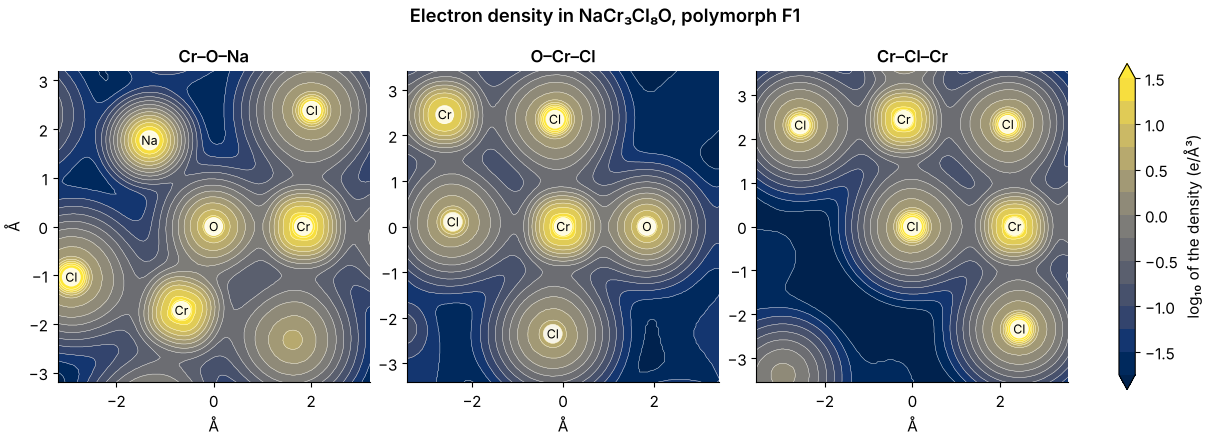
The density of all electrons in planes through Cr–O–Na, O–Cr–Cl and Cr–Cl–Cr, with contours a quarter of a decade apart. Atoms within 0.35 Å of a plane are labelled.

The electron localisation function, ELF, is near 1 where electrons pair, 0.5 in a uniform gas, and near 0 between closed shells. It was found from the smooth valence orbitals, as the mean of the two spins', on a grid of 36×36×96 points, so it is only qualitative near a nucleus, and means nothing inside the cores. These are its values along the same lines.

| Share | Cr–O | Cr–Cl | Na–O | Na–Cl |
| --- | --- | --- | --- | --- |
| 0.25 | 0.66 | 0.59 | 0.30 | 0.34 |
| 0.30 | 0.57 | 0.39 | 0.30 | 0.15 |
| 0.35 | 0.41 | 0.17 | 0.16 | 0.02 |
| 0.40 | 0.24 | 0.11 | 0.04 | 0.01 |
| 0.45 | 0.17 | 0.24 | 0.02 | 0.07 |
| 0.50 | 0.26 | 0.54 | 0.14 | 0.40 |
| 0.55 | 0.49 | 0.78 | 0.46 | 0.72 |
| 0.60 | 0.72 | 0.86 | 0.74 | 0.83 |
| 0.65 | 0.82 | 0.87 | 0.84 | 0.88 |
| 0.70 | 0.83 | 0.86 | 0.86 | 0.90 |
| 0.75 | 0.79 | 0.81 | 0.87 | 0.89 |

| Pair | Mean ELF where the density is least |
| --- | --- |
| Cr–O | 0.26 |
| Cr–Cl | 0.17 |
| Na–O | 0.02 |
| Na–Cl | 0.01 |

Its maxima above 0.6 that lie over 0.45 Å from every nucleus mark bonding pairs, lone pairs, or the closed outer shell of an anion or a cation. One this close to a heavy atom can lie inside its core. In a void with almost no density the function is unreliable. Those over 0.5 Å beyond the nearest atom's covalent radius aren't listed. This is the highest beside each site.

| Nearest site | ELF | Fractional position | Distance (Å) | Next nearest | Its distance (Å) |
| --- | --- | --- | --- | --- | --- |
| Cl6 | 0.92 | 0.222 0.250 0.510 | 0.77 | Cr1 | 2.69 |
| Cl2 | 0.91 | 0.778 0.056 0.406 | 0.79 | Cr2 | 2.76 |
| Cl3 | 0.91 | 0.750 0.111 0.562 | 0.78 | Cr1 | 2.76 |
| Cl7 | 0.91 | 0.306 0.583 0.167 | 0.83 | Cr3 | 2.80 |
| Cl4 | 0.91 | 0.694 0.611 0.292 | 0.80 | Cr2 | 2.65 |
| Cl5 | 0.91 | 0.250 0.306 0.240 | 0.83 | Na | 2.64 |
| Cl8 | 0.91 | 0.667 0.444 0.042 | 0.78 | Cr3 | 2.76 |
| Cl1 | 0.91 | 0.722 0.806 0.917 | 0.76 | Na | 2.39 |
| O | 0.87 | 0.139 0.972 0.833 | 0.61 | Na | 1.73 |
| Cr3 | 0.78 | 0.000 0.139 0.938 | 0.49 | O | 1.69 |
| Cr2 | 0.78 | 0.028 0.833 0.240 | 0.52 | O | 1.64 |
| Cr1 | 0.78 | 0.944 0.611 0.615 | 0.48 | Cl5 | 2.07 |

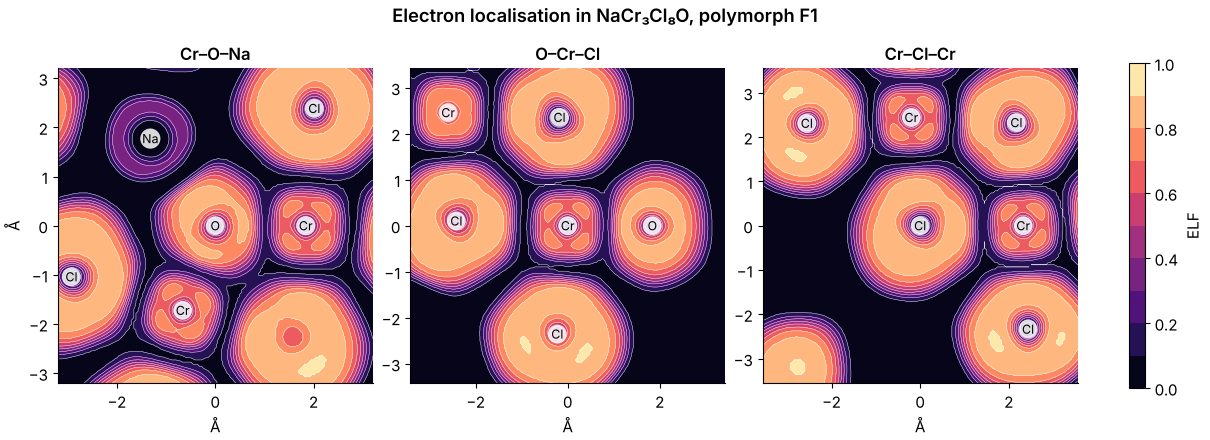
The electron localisation function of the valence electrons in planes through Cr–O–Na, O–Cr–Cl and Cr–Cl–Cr. Atoms within 0.35 Å of a plane are labelled, and values inside their cores mean nothing. Any specks or ragged edges where the density is low are numerical noise.

VASP averages an electron's electrostatic energy in the smooth density over a small sphere round each nucleus. Between atoms of one element, a lower energy tends to bind the core electrons more tightly. It isn't a core level, which also feels exchange and correlation, and the true shape of the atom's own shells inside its sphere. So calculated core levels can split by more or less. These are VASP's values in eV, with the atoms in order of atomic number.

```
 average (electrostatic) potential at core
       1-119.8793       2-119.8793       3 -50.0037       4 -50.0037       5-150.6943
       6-150.5865       7-150.2844       8-150.7519       9-150.7498      10-150.6615
      11-150.6615      12-150.7097      13-150.4223      14-150.6943      15-150.5865
      16-150.2844      17-150.4223      18-150.7097      19-150.7498      20-150.7519
      21-101.3669      22-100.8306      23-101.3669      24-100.8465      25-100.8306
      26-100.8465
```

| Site | Energy at the core (eV) | Below the element's mean (eV) | Madelung potential of the Bader charges (V) | Of the nominal charges (V) |
| --- | --- | --- | --- | --- |
| Na | -50.004 | 0.00 | -8.41 | -11.59 |
| Cr1 | -101.367 | +0.35 | -13.42 | -22.99 |
| Cr2 | -100.831 | -0.18 | -14.90 | -25.60 |
| Cr3 | -100.847 | -0.17 | -15.11 | -25.87 |
| Cl1 | -150.694 | +0.09 | +7.25 | +11.07 |
| Cl2 | -150.587 | -0.02 | +6.25 | +10.94 |
| Cl3 | -150.284 | -0.32 | +5.91 | +10.71 |
| Cl4 | -150.752 | +0.14 | +6.85 | +11.37 |
| Cl5 | -150.750 | +0.14 | +7.05 | +11.56 |
| Cl6 | -150.661 | +0.05 | +5.90 | +11.39 |
| Cl7 | -150.710 | +0.10 | +6.69 | +10.77 |
| Cl8 | -150.422 | -0.19 | +6.99 | +10.88 |
| O | -119.879 | 0.00 | +15.88 | +26.58 |

The Madelung potentials are Ewald sums over point charges at the other nuclei. A higher one binds electrons more tightly, but it leaves out the atom's own charge and the shapes of its neighbours, so it need not follow small shifts. Their energy, E = ½ Σ qV, is -5.11 eV per atom with the Bader charges and -14.49 with the nominal ones.

## Elastic constants of NaCr3Cl8O, polymorph F1

The elastic tensor says how hard the crystal is to deform in each way, and so whether it is mechanically stable, how stiff a polycrystal or a film of it would be, and how fast sound travels in it. It is found here by straining the cell a little, relaxing the atoms and reading the stress.

The values are for this polymorph's structure S1.

### The set-up

The calculations are in VASP, with the projector augmented-wave method, plane waves up to 600 eV and r²SCAN+rVV10 with a Hubbard U of 2.2 eV on Cr's d shell (fitted to HSE06's moment). The cell has 26 atoms, and its k-mesh is 3×3×2, centred on Γ. There is no spin–orbit coupling. Every distorted cell keeps that mesh and the same Fourier grids, of which the finer is 150×160×384, so that the errors of the grids cancel between cells. VASP calculates one fixed geometry at a time, which is called a point, and a quasi-Newton optimiser outside it moves the atoms between points, with a first guess at the curvatures that it corrects as it goes. The U comes from a separate calculation on this compound, and is held fixed as the cell is strained. No error bar here covers its uncertainty. The spins are in the lowest collinear order that was found for this structure. The cell's moment is 18.00 μB, and the moments within the atoms' spheres are 2.40, 2.36, 2.40, 2.36, 2.36, 2.36 μB on Cr.

The U and these settings move the minimum a little, so the cell was relaxed again, from where an earlier relaxation had ended, and then the atoms alone. The points' volumes were 537.28, 548.09, 543.44, 542.78, 542.78, 542.78, 542.78, 542.78, 542.78 and 542.78 Å³. The second is a deliberate change, which tests the stress against the energy. A soft crystal's stress depends strongly on where its atoms sit, so the limit on forces is 3 meV/Å, or 6 after eight points. VASP's input for the last of these points was:

```
ENCUT = 600
PREC = Normal
LASPH = True
GGA_COMPAT = False
LMAXMIX = 6
LREAL = False
ISIF = 2
ALGO = Normal
EDIFF = 1.3e-06
NELM = 100
NELMIN = 14
NBANDS = 143
ISMEAR = 0
SIGMA = 0.03
NGXF = 150
NGYF = 160
NGZF = 384
NGX = 40
NGY = 40
NGZ = 96
AMIX = 0.2
AMIX_MAG = 0.6
BMIX_MAG = 0.3
AMIN = 0.03
ISPIN = 2
MAGMOM = 0.0 0.0 0.0 0.0 0.0 0.0 0.0 0.0 0.0 0.0 0.0 0.0 0.0 0.0 0.0 0.0 0.0 0.0 0.0 0.0 2.715 2.668 2.715 2.664 2.668 2.664
LDAU = True
LDAUTYPE = 2
LDAUL = -1 -1 -1 2
LDAUU = 0.0 0.0 0.0 2.2
LDAUJ = 0 0 0 0
METAGGA = R2SCAN
LUSE_VDW = True
IVDW_NL = 2
BPARAM = 11.95
CPARAM = 0.0093
```

At the first point the electrons settled in these cycles, whose columns are the step, the energy in eV, its change, the change of the band energy, the number of evaluations, and the residuals of the orbitals and of the density:

```
DAV:   1     0.434259179702E+04    0.43426E+04   -0.10283E+05  6690   0.179E+03
DAV:   2     0.571931118627E+03   -0.37707E+04   -0.35981E+04  9405   0.955E+02
DAV:   3    -0.216561486460E+03   -0.78849E+03   -0.74836E+03 10890   0.480E+02
DAV:   4    -0.323351658131E+03   -0.10679E+03   -0.10214E+03 11265   0.202E+02
DAV:   5    -0.335351330682E+03   -0.12000E+02   -0.11285E+02 11745   0.754E+01
DAV:   6    -0.337089866767E+03   -0.17385E+01   -0.16490E+01 11265   0.239E+01    0.435E+01
DAV:   7    -0.244255494655E+03    0.92834E+02   -0.97097E+01 10425   0.989E+01    0.236E+01
DAV:   8    -0.244665735307E+03   -0.41024E+00   -0.35518E+01 11400   0.513E+01    0.192E+01
DAV:   9    -0.245758025789E+03   -0.10923E+01   -0.32027E+00 11145   0.153E+01    0.150E+01
DAV:  10    -0.246033638874E+03   -0.27561E+00   -0.32649E+00 11145   0.195E+01    0.446E+00
DAV:  11    -0.246356587831E+03   -0.32295E+00   -0.57679E-01 11280   0.760E+00    0.284E+00
DAV:  12    -0.246376362662E+03   -0.19775E-01   -0.14001E-01 11250   0.712E+00    0.107E+00
DAV:  13    -0.246379508098E+03   -0.31454E-02   -0.26363E-02 11130   0.108E+00    0.632E-01
DAV:  14    -0.246376857545E+03    0.26506E-02   -0.12654E-02 10755   0.600E-01    0.289E-01
DAV:  15    -0.246377010772E+03   -0.15323E-03   -0.32057E-03 11400   0.477E-01    0.161E-01
DAV:  16    -0.246376984730E+03    0.26042E-04   -0.47001E-04 11670   0.215E-01    0.978E-02
DAV:  17    -0.246377040427E+03   -0.55697E-04   -0.23687E-04 11040   0.143E-01    0.467E-02
DAV:  18    -0.246377058345E+03   -0.17918E-04   -0.65944E-05 11250   0.551E-02    0.268E-02
DAV:  19    -0.246377060958E+03   -0.26127E-05   -0.23547E-06  5790   0.360E-02    0.185E-02
DAV:  20    -0.246377066148E+03   -0.51907E-05   -0.11821E-05  8115   0.434E-02    0.864E-03
DAV:  21    -0.246377069959E+03   -0.38109E-05   -0.10641E-05  6675   0.327E-02    0.575E-03
DAV:  22    -0.246377070186E+03   -0.22697E-06   -0.75039E-06  7110   0.227E-02
```

For each point the next listing has VASP's last cycle, its energy in eV and its stress, and then the largest force. The stress is in kbar, in the order xx, yy, zz, xy, yz, zx, and is positive in compression. Below, stresses are multiplied by −0.1, to be in GPa and positive in tension, and are put in the order xx, yy, zz, yz, xz, xy.

```
point 1
DAV:  22    -0.246377070186E+03   -0.22697E-06   -0.75039E-06  7110   0.227E-02
   1 F= -.24637707E+03 E0= -.24637707E+03  d E =-.208067E-59  mag=    18.0001
  in kB       5.71153     6.68759     8.45510     0.42495    -0.03233    -0.23230
  largest force 247.7 meV/Å
point 2
DAV:  14    -0.246380671565E+03   -0.11142E-05   -0.25808E-06  5025   0.175E-02
   1 F= -.24638067E+03 E0= -.24638067E+03  d E =-.133231E-31  mag=    18.0000
  in kB       0.79186     1.12013     2.96934     0.31551    -0.18487    -0.00533
  largest force 248.1 meV/Å
point 3
DAV:  13    -0.246410751691E+03   -0.12846E-05   -0.14162E-06  5010   0.180E-02
   1 F= -.24641075E+03 E0= -.24641075E+03  d E =-.687483E-38  mag=    18.0000
  in kB      -4.17977    -3.96572    -3.96625     0.03751     0.11585    -0.12672
  largest force 21.3 meV/Å
point 4
DAV:  10    -0.246411048496E+03    0.37412E-06   -0.12336E-06  4950   0.180E-02
   1 F= -.24641105E+03 E0= -.24641105E+03  d E =-.104979E-35  mag=    18.0000
  in kB      -4.18618    -3.97050    -4.06527    -0.03580    -0.04777    -0.02286
  largest force 12.0 meV/Å
point 5
DAV:   5    -0.246411048106E+03    0.53922E-07   -0.59705E-07  3900   0.110E-02
   1 F= -.24641105E+03 E0= -.24641105E+03  d E =-.316415E-35  mag=    18.0000
  in kB      -4.15115    -3.94727    -4.04770    -0.03615    -0.05418    -0.02333
  largest force 12.6 meV/Å
point 6
DAV:   8    -0.246411110874E+03   -0.54571E-06   -0.11198E-05  7650   0.227E-02
   1 F= -.24641111E+03 E0= -.24641111E+03  d E =-.110804E-34  mag=    18.0000
  in kB      -4.06548    -3.94306    -3.99767     0.07053    -0.04465    -0.02780
  largest force 7.7 meV/Å
point 7
DAV:   8    -0.246411112745E+03   -0.49872E-06   -0.27853E-06  5415   0.150E-02
   1 F= -.24641111E+03 E0= -.24641111E+03  d E =-.318574E-34  mag=    18.0000
  in kB      -3.97854    -3.82903    -3.93717     0.06443    -0.04746    -0.00999
  largest force 5.4 meV/Å
point 8
DAV:   8    -0.246411131168E+03    0.64961E-06   -0.26442E-06  5385   0.144E-02
   1 F= -.24641113E+03 E0= -.24641113E+03  d E =-.233162E-34  mag=    18.0000
  in kB      -4.00083    -3.89299    -3.98532     0.02935    -0.04089    -0.04074
  largest force 5.0 meV/Å
point 9
DAV:  14    -0.246411139483E+03   -0.86438E-08   -0.16109E-07  3900   0.613E-03
   1 F= -.24641114E+03 E0= -.24641114E+03  d E =-.868760E-34  mag=    18.0000
  in kB      -3.98873    -3.84852    -3.96721     0.05374    -0.04264    -0.01175
  largest force 2.1 meV/Å
point 10
DAV:  14    -0.246411139571E+03   -0.21246E-08   -0.19121E-08  3900   0.194E-03
   1 F= -.24641114E+03 E0= -.24641114E+03  d E =-.150818E-33  mag=    18.0000
  in kB      -3.98717    -3.84571    -3.96533     0.05357    -0.04239    -0.01227
  largest force 1.5 meV/Å
```

The last point's cell, and its atoms' positions in Å and forces in eV/Å, follow. The atoms are in the order 2 O, 2 Na, 16 Cl and 6 Cr.

```
  volume of cell :      542.78
      direct lattice vectors                 reciprocal lattice vectors
     5.989278536  0.001402307 -0.006730061     0.166970974  0.016690839  0.008778316
    -0.600631530  6.008712293 -0.000275601    -0.000000868  0.166426478  0.033904869
    -0.485809329 -3.072736784 15.082917549     0.000074503  0.000010489  0.066304707

 POSITION                                       TOTAL-FORCE (eV/Angst)
 -----------------------------------------------------------------------------------
      4.69338      5.10396      2.46361         0.000130     -0.000143      0.000537
      0.20946     -2.16658     12.61231        -0.000130      0.000143     -0.000537
      1.42759      2.59350     12.58255         0.000331     -0.000102     -0.000248
      3.47525      0.34387      2.49337        -0.000331      0.000102      0.000248
      1.37875      0.57428      0.58465        -0.000554      0.000131      0.000592
      0.39320      3.43019      9.61363        -0.000598      0.000261     -0.000750
      4.10266     -0.66284      9.16093        -0.000220      0.000057     -0.000532
      0.54161      0.42169     10.95531        -0.001148      0.000880     -0.000246
      3.62053      2.27665     10.74615        -0.000247      0.000329     -0.000162
      4.04502      2.23993      7.40149        -0.000405     -0.000034     -0.000742
      0.85781      0.69744      7.67442         0.000405      0.000034      0.000742
      3.63104     -0.87944     12.54581         0.000122      0.000629     -0.000144
      0.45460      0.48817     14.23703        -0.000192      0.000386      0.000228
      3.52409      2.36310     14.49126         0.000554     -0.000131     -0.000592
      4.50964     -0.49281      5.46229         0.000598     -0.000261      0.000750
      0.80017      3.60021      5.91498         0.000220     -0.000057      0.000532
      4.44823      2.44921      0.83888         0.000192     -0.000386     -0.000228
      1.27180      3.81682      2.53010        -0.000122     -0.000629      0.000144
      1.28231      0.66073      4.32976         0.000247     -0.000329      0.000162
      4.36123      2.51569      4.12060         0.001148     -0.000880      0.000246
     -0.33602      1.55606      5.83895         0.000950     -0.000173      0.000765
      5.33156     -1.64485     11.04945        -0.000191      0.000103      0.000011
      5.23885      1.38132      9.23696        -0.000950      0.000173     -0.000765
      5.28456     -1.58175     14.10574         0.000168      0.000510     -0.000424
     -0.42872      4.58223      4.02647         0.000191     -0.000103     -0.000011
     -0.38172      4.51913      0.97017        -0.000168     -0.000510      0.000424
 -----------------------------------------------------------------------------------
    total drift:                                0.000000     -0.000000      0.000000
```

This is the unstrained structure of polymorph F1. Reduced by its symmetry, with the conventional cell in Å and degrees and one atom of each site, it is:

```
P-1; a 5.989, b 6.039, c 15.400, α 101.3, β 91.9, γ 95.7
Na 2i 0.392 0.858 0.834
Cr 2i 0.021 0.457 0.387
Cr 2i 0.960 0.101 0.733
Cr 2i 0.980 0.215 0.936
Cl 2i 0.245 0.115 0.039
Cl 2i 0.207 0.897 0.637
Cl 2i 0.754 0.200 0.608
Cl 2i 0.194 0.442 0.726
Cl 2i 0.737 0.743 0.713
Cl 2i 0.778 0.624 0.491
Cl 2i 0.702 0.279 0.832
Cl 2i 0.209 0.564 0.944
O 2i 0.890 0.933 0.164
Na has 6 Cl/O at 2.21–3.00 Å; Cr has 6 Cl/O at 1.85–2.46 Å.
```

Tensors and directions refer to the frame that has x along a and y in the plane of a and b. In it the conventional cell's vectors, in Å, are:

```
a = 5.9893 0.0014 -0.0067
b = -0.6006 6.0087 -0.0003
c = -0.4858 -3.0727 15.0829
```

### The strained cells

Hooke's law in Voigt's notation is σ = C ε, where the indices 1 to 6 stand for xx, yy, zz, yz, xz and xy, and a shear is the engineering strain, twice the tensor's entry. The symmetry of this cell leaves 21 independent constants. Each strain gives six stresses, and 6 strains fix them all. Each is taken with both signs, and half the difference of the two stresses is used, which cancels the stress at rest and the term of second order. In each run the first point has the atoms carried along by the strain, and the later ones relax them at a fixed cell. The last geometry is calculated again, from its own orbitals, since the stress settles later than the energy. The forces' change between such repeats is their noise, and can take them a little over the limit.

Strain 1 is ε₁ = 1%.

```
point 1
DAV:  22    -0.246394368767E+03   -0.79354E-06   -0.49718E-06  6165   0.237E-02
   1 F= -.24639437E+03 E0= -.24639437E+03  d E =-.218059E-39  mag=    18.0001
  in kB     -14.06239    -7.78408    -8.53665     0.75026    -0.14229     0.22333
  largest force 151.9 meV/Å
point 2
DAV:  11    -0.246405983737E+03   -0.72246E-06   -0.13877E-06  4890   0.138E-02
   1 F= -.24640598E+03 E0= -.24640598E+03  d E =-.547382E-34  mag=    18.0000
  in kB      -6.93911    -4.96829    -4.82145    -0.23851    -0.05483    -0.04166
  largest force 12.0 meV/Å
point 3
DAV:   8    -0.246406143506E+03   -0.11406E-05   -0.70827E-06  7140   0.185E-02
   1 F= -.24640614E+03 E0= -.24640614E+03  d E =-.486530E-33  mag=    18.0000
  in kB      -7.07912    -4.76867    -4.78394    -0.13540    -0.03201    -0.11112
  largest force 6.5 meV/Å
point 4
DAV:   7    -0.246406136003E+03    0.94452E-06   -0.52826E-06  7410   0.280E-02
   1 F= -.24640614E+03 E0= -.24640614E+03  d E =-.969097E-33  mag=    18.0000
  in kB      -7.28373    -4.98639    -4.91473    -0.10890    -0.02739    -0.12464
  largest force 3.4 meV/Å
point 5
DAV:  14    -0.246406158261E+03    0.39341E-07   -0.24928E-07  3900   0.700E-03
   1 F= -.24640616E+03 E0= -.24640616E+03  d E =-.324262E-32  mag=    18.0000
  in kB      -7.29046    -4.95410    -4.88910    -0.12786    -0.03977    -0.08985
  largest force 2.8 meV/Å
point 6
DAV:  14    -0.246406149386E+03    0.40218E-07   -0.21487E-07  3900   0.708E-03
   1 F= -.24640615E+03 E0= -.24640615E+03  d E =-.559881E-32  mag=    18.0000
  in kB      -7.27771    -4.93561    -4.87170    -0.11683    -0.03454    -0.11726
  largest force 2.9 meV/Å
point 7
DAV:  14    -0.246406155838E+03   -0.18314E-07   -0.15837E-07  3900   0.576E-03
   1 F= -.24640616E+03 E0= -.24640616E+03  d E =-.714362E-32  mag=    18.0000
  in kB      -7.28248    -4.93583    -4.86812    -0.11431    -0.03237    -0.10800
  largest force 1.9 meV/Å
point 8
DAV:  14    -0.246406159660E+03   -0.19889E-07   -0.11435E-07  3900   0.518E-03
   1 F= -.24640616E+03 E0= -.24640616E+03  d E =-.141277E-31  mag=    18.0000
  in kB      -7.27565    -4.94367    -4.88430    -0.13041    -0.03956    -0.10700
  largest force 1.0 meV/Å
point 9
DAV:  14    -0.246406159769E+03    0.13788E-08   -0.10415E-08  3900   0.163E-03
   1 F= -.24640616E+03 E0= -.24640616E+03  d E =-.186973E-31  mag=    18.0000
  in kB      -7.27632    -4.94402    -4.88447    -0.13026    -0.03910    -0.10703
  largest force 1.0 meV/Å
```

The last point's cell, positions and forces are:

```
  volume of cell :      548.21
      direct lattice vectors                 reciprocal lattice vectors
     6.049171300  0.001402300 -0.006730100     0.165317797  0.016690838  0.008778315
    -0.606637800  6.008712300 -0.000275600    -0.000000859  0.166426478  0.033904869
    -0.490667400 -3.072736800 15.082917500     0.000073766  0.000010489  0.066304707

 POSITION                                       TOTAL-FORCE (eV/Angst)
 -----------------------------------------------------------------------------------
      4.74515      5.10588      2.46258        -0.000059     -0.000256      0.000145
      0.20672     -2.16850     12.61333         0.000059      0.000256     -0.000145
      1.43407      2.60167     12.58216        -0.000199     -0.000897     -0.000362
      3.51780      0.33570      2.49375         0.000199      0.000897      0.000362
      1.38431      0.57421      0.58390        -0.000179     -0.000062      0.000453
      0.38513      3.43029      9.61739         0.000471      0.000014     -0.000152
      4.15659     -0.66472      9.16187         0.000406      0.000037      0.000119
      0.53353      0.42365     10.95795         0.000685     -0.000099     -0.000557
      3.66395      2.27664     10.74361         0.000757      0.000080      0.000154
      4.09673      2.23466      7.39856        -0.000027      0.000054      0.000254
      0.85513      0.70272      7.67735         0.000027     -0.000054     -0.000254
      3.68340     -0.88314     12.54675         0.000609      0.000023     -0.000217
      0.44726      0.49003     14.23748         0.000243      0.000052      0.000532
      3.56755      2.36317     14.49202         0.000179      0.000062     -0.000453
      4.56674     -0.49291      5.45852        -0.000471     -0.000014      0.000152
      0.79528      3.60210      5.91404        -0.000406     -0.000037     -0.000119
      4.50461      2.44735      0.83843        -0.000243     -0.000052     -0.000532
      1.26846      3.82052      2.52916        -0.000609     -0.000023      0.000217
      1.28792      0.66074      4.33230        -0.000757     -0.000080     -0.000154
      4.41834      2.51373      4.11796        -0.000685      0.000099      0.000557
     -0.33775      1.55597      5.83780         0.000496     -0.000178     -0.000094
      5.38611     -1.64705     11.05123        -0.000581      0.000181     -0.000341
      5.28961      1.38141      9.23811        -0.000496      0.000178      0.000094
      5.34017     -1.58368     14.10649         0.000047     -0.000148     -0.000101
     -0.43424      4.58443      4.02468         0.000581     -0.000181      0.000341
     -0.38831      4.52106      0.96942        -0.000047      0.000148      0.000101
 -----------------------------------------------------------------------------------
    total drift:                                0.000000     -0.000000      0.000000
```

Strain 1 reversed is ε₁ = −1%.

```
point 1
DAV:  22    -0.246392596398E+03   -0.73695E-07   -0.53478E-06  6555   0.223E-02
   1 F= -.24639260E+03 E0= -.24639260E+03  d E =-.644310E-64  mag=    18.0001
  in kB       6.58956     0.38431     0.92452    -0.75109     0.08115    -0.29956
  largest force 159.0 meV/Å
point 2
DAV:  11    -0.246403747776E+03    0.51028E-06   -0.11053E-06  4800   0.134E-02
   1 F= -.24640375E+03 E0= -.24640375E+03  d E =-.712234E-48  mag=    18.0000
  in kB      -0.30360    -2.50619    -2.74327     0.26396     0.01591    -0.01573
  largest force 10.2 meV/Å
point 3
DAV:   9    -0.246403876831E+03   -0.49344E-06   -0.32393E-06  5550   0.194E-02
   1 F= -.24640388E+03 E0= -.24640388E+03  d E =-.229562E-42  mag=    18.0000
  in kB      -0.34032    -2.64804    -2.91666     0.33996     0.00185    -0.00144
  largest force 5.3 meV/Å
point 4
DAV:   8    -0.246403848206E+03   -0.38997E-06   -0.10725E-05  7665   0.216E-02
   1 F= -.24640385E+03 E0= -.24640385E+03  d E =-.245716E-40  mag=    18.0000
  in kB      -0.29817    -2.51483    -2.85301     0.39400     0.00659     0.06669
  largest force 9.1 meV/Å
point 5
DAV:  14    -0.246403889901E+03   -0.23050E-07   -0.25583E-07  3900   0.747E-03
   1 F= -.24640389E+03 E0= -.24640389E+03  d E =-.313634E-38  mag=    18.0000
  in kB      -0.27885    -2.50888    -2.80836     0.36045     0.00318     0.02212
  largest force 3.5 meV/Å
point 6
DAV:  14    -0.246403896239E+03   -0.55719E-07   -0.15902E-07  3900   0.637E-03
   1 F= -.24640390E+03 E0= -.24640390E+03  d E =-.257500E-37  mag=    18.0000
  in kB      -0.28526    -2.53452    -2.85122     0.37099     0.00243     0.01180
  largest force 2.1 meV/Å
point 7
DAV:  14    -0.246403896597E+03    0.98225E-10   -0.13505E-07  3900   0.526E-03
   1 F= -.24640390E+03 E0= -.24640390E+03  d E =-.605727E-37  mag=    18.0000
  in kB      -0.27477    -2.55348    -2.83919     0.38668     0.00450     0.01572
  largest force 1.7 meV/Å
point 8
DAV:  14    -0.246403903313E+03   -0.36598E-08   -0.11974E-07  3900   0.527E-03
   1 F= -.24640390E+03 E0= -.24640390E+03  d E =-.892811E-37  mag=    18.0000
  in kB      -0.28598    -2.52685    -2.84375     0.37008     0.00167     0.01628
  largest force 1.6 meV/Å
point 9
DAV:  14    -0.246403903412E+03   -0.30377E-08   -0.12808E-08  3900   0.190E-03
   1 F= -.24640390E+03 E0= -.24640390E+03  d E =-.150096E-36  mag=    18.0000
  in kB      -0.28194    -2.52320    -2.83959     0.37007     0.00229     0.01632
  largest force 1.6 meV/Å
```

The last point's cell, positions and forces are:

```
  volume of cell :      537.35
      direct lattice vectors                 reciprocal lattice vectors
     5.929385700  0.001402300 -0.006730100     0.168657551  0.016690839  0.008778315
    -0.594625200  6.008712300 -0.000275600    -0.000000876  0.166426478  0.033904869
    -0.480951200 -3.072736800 15.082917500     0.000075256  0.000010489  0.066304707

 POSITION                                       TOTAL-FORCE (eV/Angst)
 -----------------------------------------------------------------------------------
      4.64126      5.10302      2.46547         0.000112      0.000626      0.000081
      0.21255     -2.16565     12.61044        -0.000112     -0.000626     -0.000081
      1.41580      2.57393     12.57646         0.001511      0.000345     -0.000231
      3.43801      0.36345      2.49945        -0.001511     -0.000345      0.000231
      1.37243      0.57475      0.58662         0.000129     -0.000091     -0.000414
      0.39898      3.42945      9.60827        -0.000068     -0.000198      0.000064
      4.04720     -0.66176      9.15930         0.000103     -0.000341     -0.000371
      0.54717      0.41837     10.95169        -0.000028     -0.000225     -0.000202
      3.57628      2.27548     10.74813        -0.000359     -0.000228     -0.000611
      3.99343      2.24573      7.40344        -0.000333     -0.000040     -0.000038
      0.86038      0.69165      7.67247         0.000333      0.000040      0.000038
      3.57854     -0.87739     12.54482        -0.000277     -0.000111     -0.000266
      0.46168      0.48587     14.23715        -0.000384      0.000119     -0.000486
      3.48138      2.36263     14.48930        -0.000129      0.000091      0.000414
      4.45483     -0.49207      5.46764         0.000068      0.000198     -0.000064
      0.80661      3.59913      5.91661        -0.000103      0.000341      0.000371
      4.39213      2.45151      0.83876         0.000384     -0.000119      0.000486
      1.27527      3.81477      2.53110         0.000277      0.000111      0.000266
      1.27753      0.66190      4.32778         0.000359      0.000228      0.000611
      4.30664      2.51901      4.12422         0.000028      0.000225      0.000202
     -0.33254      1.55698      5.84105        -0.000175     -0.000211      0.000296
      5.27576     -1.64402     11.04760        -0.000267      0.000343     -0.000628
      5.18635      1.38039      9.23487         0.000175      0.000211     -0.000296
      5.22944     -1.58073     14.10459        -0.000124     -0.000133     -0.000306
     -0.42195      4.58140      4.02832         0.000267     -0.000343      0.000628
     -0.37563      4.51811      0.97132         0.000124      0.000133      0.000306
 -----------------------------------------------------------------------------------
    total drift:                                0.000000     -0.000000      0.000000
```

Strain 2 is ε₂ = 1%.

```
point 1
DAV:  22    -0.246391573926E+03   -0.39862E-06   -0.44134E-06  6150   0.232E-02
   1 F= -.24639157E+03 E0= -.24639157E+03  d E =-.444828E-62  mag=    18.0001
  in kB      -7.93012   -15.77631    -7.22190    -1.61497    -0.14069    -0.07617
  largest force 118.5 meV/Å
point 2
DAV:  10    -0.246399723323E+03    0.15946E-06   -0.66734E-06  6975   0.194E-02
   1 F= -.24639972E+03 E0= -.24639972E+03  d E =-.973405E-37  mag=    18.0000
  in kB      -5.11170   -10.57823    -6.26577     0.24848    -0.03582     0.15307
  largest force 13.5 meV/Å
point 3
DAV:   9    -0.246399846046E+03   -0.27090E-06   -0.52150E-06  6120   0.219E-02
   1 F= -.24639985E+03 E0= -.24639985E+03  d E =-.287850E-29  mag=    18.0000
  in kB      -5.01702   -10.75130    -6.20682     0.41442    -0.03053     0.10730
  largest force 6.4 meV/Å
point 4
DAV:   9    -0.246399854189E+03   -0.11324E-05   -0.36934E-06  5100   0.216E-02
   1 F= -.24639985E+03 E0= -.24639985E+03  d E =-.171367E-26  mag=    18.0000
  in kB      -5.14983   -10.84514    -6.24543     0.40758    -0.03182     0.13806
  largest force 7.6 meV/Å
point 5
DAV:  14    -0.246399866654E+03   -0.19172E-07   -0.24823E-07  3900   0.718E-03
   1 F= -.24639987E+03 E0= -.24639987E+03  d E =-.127568E-24  mag=    18.0000
  in kB      -5.16018   -10.79883    -6.22706     0.34044    -0.03641     0.11163
  largest force 4.4 meV/Å
point 6
DAV:  14    -0.246399880745E+03   -0.25091E-07   -0.13882E-07  3900   0.569E-03
   1 F= -.24639988E+03 E0= -.24639988E+03  d E =-.217760E-23  mag=    18.0000
  in kB      -5.14326   -10.78976    -6.22878     0.39122    -0.03401     0.11990
  largest force 1.8 meV/Å
point 7
DAV:  14    -0.246399880244E+03   -0.12602E-07   -0.12250E-07  3900   0.507E-03
   1 F= -.24639988E+03 E0= -.24639988E+03  d E =-.336713E-23  mag=    18.0000
  in kB      -5.15362   -10.79184    -6.20921     0.41337    -0.03729     0.12113
  largest force 1.6 meV/Å
point 8
DAV:  14    -0.246399880287E+03   -0.28631E-08   -0.12203E-08  3900   0.178E-03
   1 F= -.24639988E+03 E0= -.24639988E+03  d E =-.660209E-23  mag=    18.0000
  in kB      -5.15697   -10.79567    -6.21336     0.41349    -0.03737     0.12088
  largest force 1.2 meV/Å
```

The last point's cell, positions and forces are:

```
  volume of cell :      548.21
      direct lattice vectors                 reciprocal lattice vectors
     5.989278500  0.001416300 -0.006730100     0.166970976  0.016525583  0.008778315
    -0.600631500  6.068799400 -0.000275600    -0.000000867  0.164778691  0.033904869
    -0.485809300 -3.103464200 15.082917500     0.000074504  0.000010385  0.066304707

 POSITION                                       TOTAL-FORCE (eV/Angst)
 -----------------------------------------------------------------------------------
      4.68496      5.14811      2.46115        -0.000514     -0.000695     -0.000290
      0.21787     -2.18136     12.61476         0.000514      0.000695      0.000290
      1.41524      2.59901     12.58418        -0.000511     -0.000766      0.000660
      3.48760      0.36774      2.49173         0.000511      0.000766     -0.000660
      1.37491      0.56668      0.58666         0.000405      0.000035     -0.000378
      0.39752      3.44811      9.61879         0.000209     -0.000411      0.000372
      4.11265     -0.66008      9.16489         0.000212     -0.000659      0.000085
      0.54832      0.41320     10.95133         0.000224     -0.000547      0.000174
      3.63268      2.30745     10.75314         0.000079     -0.000647      0.000321
      4.04690      2.25418      7.40733         0.000048     -0.000176      0.000272
      0.85594      0.71257      7.66858        -0.000048      0.000176     -0.000272
      3.64001     -0.89700     12.54351        -0.000015     -0.000385      0.000004
      0.45384      0.48297     14.24225        -0.000167     -0.000089     -0.000216
      3.52793      2.40007     14.48925        -0.000405     -0.000035      0.000378
      4.50532     -0.48136      5.45712        -0.000209      0.000411     -0.000372
      0.79019      3.62684      5.91102        -0.000212      0.000659     -0.000085
      4.44900      2.48378      0.83366         0.000167      0.000089      0.000216
      1.26283      3.86375      2.53240         0.000015      0.000385     -0.000004
      1.27016      0.65930      4.32277        -0.000079      0.000647     -0.000321
      4.35452      2.55355      4.12458        -0.000224      0.000547     -0.000174
     -0.34030      1.57481      5.83380         0.000140      0.000626      0.000164
      5.34066     -1.66374     11.04915        -0.000573     -0.000996     -0.000433
      5.24314      1.39194      9.24212        -0.000140     -0.000626     -0.000164
      5.28949     -1.59702     14.10754        -0.000228     -0.000295      0.000463
     -0.43782      4.63049      4.02677         0.000573      0.000996      0.000433
     -0.38665      4.56377      0.96837         0.000228      0.000295     -0.000463
 -----------------------------------------------------------------------------------
    total drift:                                0.000000      0.000000      0.000000
```

Strain 2 reversed is ε₂ = −1%.

```
point 1
DAV:  22    -0.246388436608E+03   -0.20781E-06   -0.51323E-06  6405   0.222E-02
   1 F= -.24638844E+03 E0= -.24638844E+03  d E =-.201310E-48  mag=    18.0001
  in kB       0.25054     8.98112    -0.53075     2.06175     0.09138     0.05823
  largest force 130.4 meV/Å
point 2
DAV:  22    -0.246388436608E+03   -0.20780E-06   -0.51323E-06  6405   0.222E-02
   1 F= -.24638844E+03 E0= -.24638844E+03  d E =-.201311E-48  mag=    18.0001
  in kB       0.25054     8.98112    -0.53075     2.06175     0.09138     0.05823
  largest force 130.4 meV/Å
point 3
DAV:  10    -0.246397093671E+03   -0.33833E-07   -0.28545E-06  5385   0.191E-02
   1 F= -.24639709E+03 E0= -.24639709E+03  d E =-.922365E-46  mag=    18.0000
  in kB      -2.60441     3.31411    -1.51377     0.08013    -0.02459    -0.19332
  largest force 18.0 meV/Å
point 4
DAV:  10    -0.246397354618E+03   -0.10170E-05   -0.11912E-06  4875   0.130E-02
   1 F= -.24639735E+03 E0= -.24639735E+03  d E =-.231147E-44  mag=    18.0000
  in kB      -2.87256     3.42261    -1.59422    -0.31294    -0.05925    -0.20566
  largest force 6.7 meV/Å
point 5
DAV:   7    -0.246397439933E+03    0.66721E-06   -0.39073E-06  6015   0.155E-02
   1 F= -.24639744E+03 E0= -.24639744E+03  d E =-.792174E-43  mag=    18.0000
  in kB      -2.73153     3.51405    -1.56980    -0.21608    -0.02644    -0.21509
  largest force 2.7 meV/Å
point 6
DAV:  14    -0.246397435729E+03   -0.17237E-07   -0.25428E-07  3900   0.760E-03
   1 F= -.24639744E+03 E0= -.24639744E+03  d E =-.241301E-41  mag=    18.0000
  in kB      -2.62455     3.54566    -1.53014    -0.17019    -0.02194    -0.23869
  largest force 3.2 meV/Å
point 7
DAV:  14    -0.246397448437E+03    0.13060E-08   -0.11228E-07  3900   0.500E-03
   1 F= -.24639745E+03 E0= -.24639745E+03  d E =-.675872E-41  mag=    18.0000
  in kB      -2.68404     3.49337    -1.54565    -0.19775    -0.02595    -0.24031
  largest force 1.2 meV/Å
point 8
DAV:  14    -0.246397448452E+03   -0.45475E-09   -0.11808E-08  3900   0.173E-03
   1 F= -.24639745E+03 E0= -.24639745E+03  d E =-.268701E-40  mag=    18.0000
  in kB      -2.68443     3.49220    -1.54622    -0.19794    -0.02587    -0.24022
  largest force 1.6 meV/Å
```

The last point's cell, positions and forces are:

```
  volume of cell :      537.35
      direct lattice vectors                 reciprocal lattice vectors
     5.989278500  0.001388300 -0.006730100     0.166970975  0.016859433  0.008778315
    -0.600631500  5.948625200 -0.000275600    -0.000000868  0.168107552  0.033904868
    -0.485809300 -3.042009400 15.082917500     0.000074504  0.000010595  0.066304707

 POSITION                                       TOTAL-FORCE (eV/Angst)
 -----------------------------------------------------------------------------------
      4.70446      5.06078      2.46761         0.000130     -0.000187      0.000045
      0.19838     -2.15278     12.60830        -0.000130      0.000187     -0.000045
      1.43365      2.58112     12.58147         0.000217     -0.000045      0.000014
      3.46918      0.32688      2.49444        -0.000217      0.000045     -0.000014
      1.38279      0.58192      0.58205         0.000149      0.000464      0.000226
      0.38402      3.41397      9.60689         0.000528      0.000280     -0.000204
      4.08851     -0.66404      9.15626        -0.000198     -0.000549      0.000001
      0.52856      0.43221     10.96046         0.000830     -0.000187     -0.000563
      3.60244      2.24795     10.73614         0.000094     -0.000823      0.000305
      4.04299      2.22493      7.39191        -0.000151      0.000302      0.000237
      0.85984      0.68307      7.68400         0.000151     -0.000302     -0.000237
      3.61991     -0.86167     12.54923        -0.000099      0.000363     -0.000482
      0.45507      0.49276     14.23183         0.000748      0.000105      0.000654
      3.52005      2.32608     14.49386        -0.000149     -0.000464     -0.000226
      4.51882     -0.50596      5.46902        -0.000528     -0.000280      0.000204
      0.81433      3.57204      5.91965         0.000198      0.000549     -0.000001
      4.44777      2.41524      0.84408        -0.000748     -0.000105     -0.000654
      1.28293      3.76967      2.52668         0.000099     -0.000363      0.000482
      1.30040      0.66005      4.33977        -0.000094      0.000823     -0.000305
      4.37428      2.47580      4.11546        -0.000830      0.000187      0.000563
     -0.32775      1.53607      5.84492         0.000176     -0.000150     -0.000480
      5.31852     -1.62540     11.04933        -0.001005      0.000313     -0.001120
      5.23058      1.37193      9.23099        -0.000176      0.000150      0.000480
      5.27875     -1.56690     14.10322        -0.000188     -0.000269      0.001522
     -0.41569      4.53341      4.02659         0.001005     -0.000313      0.001120
     -0.37591      4.47490      0.97269         0.000188      0.000269     -0.001522
 -----------------------------------------------------------------------------------
    total drift:                                0.000000     -0.000000      0.000000
```

Strain 3 is ε₃ = 1%.

```
point 1
DAV:  22    -0.246388292324E+03   -0.77448E-06   -0.46533E-06  6135   0.238E-02
   1 F= -.24638829E+03 E0= -.24638829E+03  d E =-.990428E-48  mag=    18.0001
  in kB      -8.50744    -7.06810   -17.61860     1.68719     0.15781    -0.07824
  largest force 208.8 meV/Å
point 2
DAV:  11    -0.246397279432E+03   -0.52527E-06   -0.76841E-07  4800   0.195E-02
   1 F= -.24639728E+03 E0= -.24639728E+03  d E =-.161180E-31  mag=    18.0000
  in kB      -4.96144    -6.16169   -12.15225     0.40085     0.05397     0.36849
  largest force 12.3 meV/Å
point 3
DAV:   8    -0.246397311073E+03    0.60679E-06   -0.16568E-06  4485   0.127E-02
   1 F= -.24639731E+03 E0= -.24639731E+03  d E =-.340306E-29  mag=    18.0000
  in kB      -4.90276    -6.18333   -12.36468     0.36079     0.03069     0.33811
  largest force 4.7 meV/Å
point 4
DAV:   7    -0.246397311706E+03    0.11315E-05   -0.48075E-06  7095   0.245E-02
   1 F= -.24639731E+03 E0= -.24639731E+03  d E =-.553887E-28  mag=    18.0000
  in kB      -4.94332    -6.23298   -12.43412     0.37649     0.04642     0.34319
  largest force 5.4 meV/Å
point 5
DAV:  14    -0.246397325062E+03   -0.22355E-07   -0.16647E-07  3900   0.545E-03
   1 F= -.24639733E+03 E0= -.24639733E+03  d E =-.117251E-26  mag=    18.0000
  in kB      -4.95590    -6.15747   -12.31303     0.39018     0.04658     0.35905
  largest force 4.5 meV/Å
point 6
DAV:  14    -0.246397327082E+03   -0.85056E-08   -0.16963E-07  3900   0.605E-03
   1 F= -.24639733E+03 E0= -.24639733E+03  d E =-.872744E-26  mag=    18.0000
  in kB      -4.91712    -6.19236   -12.32694     0.37341     0.04090     0.33895
  largest force 1.6 meV/Å
point 7
DAV:  14    -0.246397327163E+03   -0.38017E-08   -0.16532E-08  3900   0.206E-03
   1 F= -.24639733E+03 E0= -.24639733E+03  d E =-.450143E-25  mag=    18.0000
  in kB      -4.92419    -6.19711   -12.33085     0.37336     0.04049     0.33960
  largest force 1.6 meV/Å
```

The last point's cell, positions and forces are:

```
  volume of cell :      548.21
      direct lattice vectors                 reciprocal lattice vectors
     5.989278500  0.001402300 -0.006797400     0.166970975  0.016690839  0.008691401
    -0.600631500  6.008712300 -0.000278400    -0.000000868  0.166426478  0.033569177
    -0.485809300 -3.072736800 15.233746700     0.000074504  0.000010489  0.065648225

 POSITION                                       TOTAL-FORCE (eV/Angst)
 -----------------------------------------------------------------------------------
      4.69360      5.09836      2.48617        -0.000939      0.000005     -0.000238
      0.20924     -2.16098     12.74050         0.000939     -0.000005      0.000238
      1.42718      2.58979     12.70993         0.000126      0.000041      0.000100
      3.47566      0.34759      2.51674        -0.000126     -0.000041     -0.000100
      1.37580      0.57452      0.58594        -0.000254      0.000157      0.000608
      0.38866      3.43766      9.71854         0.000162      0.000142     -0.000330
      4.10563     -0.65919      9.27333        -0.000153      0.000059     -0.000054
      0.53724      0.43195     11.06310         0.000380     -0.000058      0.000075
      3.62305      2.28306     10.84829         0.000197     -0.000026      0.000214
      4.05225      2.23515      7.47595        -0.000131      0.000033      0.000293
      0.85059      0.70223      7.75072         0.000131     -0.000033     -0.000293
      3.63487     -0.88034     12.67735         0.000500     -0.000035     -0.000375
      0.44809      0.49281     14.38369         0.000437     -0.000198     -0.000117
      3.52703      2.36286     14.64073         0.000254     -0.000157     -0.000608
      4.51418     -0.50028      5.50813        -0.000162     -0.000142      0.000330
      0.79721      3.59657      5.95334         0.000153     -0.000059      0.000054
      4.45475      2.44457      0.84298        -0.000437      0.000198      0.000117
      1.26797      3.81772      2.54932        -0.000500      0.000035      0.000375
      1.27979      0.65432      4.37838        -0.000197      0.000026     -0.000214
      4.36559      2.50543      4.16357        -0.000380      0.000058     -0.000075
     -0.33659      1.55052      5.89801        -0.000711      0.000438     -0.000056
      5.33392     -1.64021     11.17244         0.000143     -0.000413     -0.001494
      5.23943      1.38686      9.32866         0.000711     -0.000438      0.000056
      5.28748     -1.58213     14.24182        -0.000075      0.000401      0.000515
     -0.43109      4.57759      4.05423        -0.000143      0.000413      0.001494
     -0.38464      4.51951      0.98485         0.000075     -0.000401     -0.000515
 -----------------------------------------------------------------------------------
    total drift:                               -0.000000      0.000000      0.000000
```

Strain 3 reversed is ε₃ = −1%.

```
point 1
DAV:  22    -0.246385730311E+03   -0.26411E-06   -0.61078E-06  6885   0.232E-02
   1 F= -.24638573E+03 E0= -.24638573E+03  d E =-.272562E-45  mag=    18.0001
  in kB       0.93562    -0.41417    10.68465    -1.80528    -0.26329     0.07361
  largest force 220.4 meV/Å
point 2
DAV:  10    -0.246395292597E+03    0.24622E-07   -0.50207E-06  6165   0.184E-02
   1 F= -.24639529E+03 E0= -.24639529E+03  d E =-.281793E-41  mag=    18.0000
  in kB      -2.79169    -1.42888     4.90605    -0.36873    -0.06643    -0.50762
  largest force 14.9 meV/Å
point 3
DAV:   8    -0.246395337673E+03   -0.66393E-08   -0.11720E-05  7410   0.211E-02
   1 F= -.24639534E+03 E0= -.24639534E+03  d E =-.304558E-38  mag=    18.0000
  in kB      -2.96188    -1.41462     4.97826    -0.32112    -0.07509    -0.41741
  largest force 5.7 meV/Å
point 4
DAV:   8    -0.246395363600E+03    0.59767E-06   -0.94730E-06  7395   0.189E-02
   1 F= -.24639536E+03 E0= -.24639536E+03  d E =-.991064E-37  mag=    18.0000
  in kB      -2.96942    -1.49417     4.97226    -0.33989    -0.10430    -0.44671
  largest force 5.7 meV/Å
point 5
DAV:  14    -0.246395374049E+03   -0.44256E-07   -0.28823E-07  3900   0.819E-03
   1 F= -.24639537E+03 E0= -.24639537E+03  d E =-.230610E-35  mag=    18.0000
  in kB      -2.89049    -1.44108     4.95015    -0.32701    -0.09473    -0.44808
  largest force 3.6 meV/Å
point 6
DAV:  14    -0.246395378729E+03   -0.18274E-07   -0.18692E-07  3900   0.699E-03
   1 F= -.24639538E+03 E0= -.24639538E+03  d E =-.521837E-35  mag=    18.0000
  in kB      -2.91603    -1.47225     4.95224    -0.31590    -0.07738    -0.45338
  largest force 3.2 meV/Å
point 7
DAV:  14    -0.246395375075E+03   -0.10969E-07   -0.10326E-07  3900   0.475E-03
   1 F= -.24639538E+03 E0= -.24639538E+03  d E =-.234450E-34  mag=    18.0000
  in kB      -2.93978    -1.44920     4.94521    -0.32776    -0.08910    -0.45600
  largest force 2.5 meV/Å
point 8
DAV:  14    -0.246395383125E+03   -0.12722E-07   -0.11009E-07  3900   0.519E-03
   1 F= -.24639538E+03 E0= -.24639538E+03  d E =-.290275E-34  mag=    18.0000
  in kB      -2.91393    -1.45065     4.94889    -0.32651    -0.09432    -0.45044
  largest force 1.5 meV/Å
point 9
DAV:  14    -0.246395383153E+03    0.54570E-09   -0.94434E-09  3900   0.162E-03
   1 F= -.24639538E+03 E0= -.24639538E+03  d E =-.413764E-34  mag=    18.0000
  in kB      -2.91412    -1.45109     4.94846    -0.32642    -0.09436    -0.45092
  largest force 1.4 meV/Å
```

The last point's cell, positions and forces are:

```
  volume of cell :      537.35
      direct lattice vectors                 reciprocal lattice vectors
     5.989278500  0.001402300 -0.006662800     0.166970975  0.016690838  0.008866985
    -0.600631500  6.008712300 -0.000272800    -0.000000868  0.166426477  0.034247342
    -0.485809300 -3.072736800 14.932088300     0.000074504  0.000010488  0.066974451

 POSITION                                       TOTAL-FORCE (eV/Angst)
 -----------------------------------------------------------------------------------
      4.69593      5.10941      2.44198        -0.000279     -0.000259      0.000049
      0.20691     -2.17203     12.48317         0.000279      0.000259     -0.000049
      1.42662      2.59977     12.45420         0.000671     -0.000750     -0.001025
      3.47622      0.33761      2.47095        -0.000671      0.000750      0.001025
      1.38203      0.57389      0.58240        -0.000075     -0.000047      0.000260
      0.39406      3.42476      9.50832        -0.000072      0.000091     -0.000254
      4.09613     -0.66442      9.04867        -0.000220      0.000077      0.000021
      0.54109      0.41378     10.84869         0.000008     -0.000076     -0.000301
      3.61354      2.27270     10.64185        -0.000092      0.000053     -0.000157
      4.03782      2.24475      7.32407        -0.000147      0.000120     -0.000104
      0.86502      0.69263      7.60108         0.000147     -0.000120      0.000104
      3.62500     -0.87719     12.41539        -0.000087     -0.000028     -0.000049
      0.46147      0.48301     14.09045        -0.000421      0.000271     -0.000333
      3.52081      2.36348     14.34275         0.000075      0.000047     -0.000260
      4.50878     -0.48739      5.41683         0.000072     -0.000091      0.000254
      0.80670      3.60180      5.87648         0.000220     -0.000077     -0.000021
      4.44137      2.45436      0.83470         0.000421     -0.000271      0.000333
      1.27784      3.81456      2.50976         0.000087      0.000028      0.000049
      1.28930      0.66468      4.28330         0.000092     -0.000053      0.000157
      4.36175      2.52360      4.07647        -0.000008      0.000076      0.000301
     -0.33237      1.55999      5.78021         0.000149      0.000196      0.000156
      5.32578     -1.64790     10.92637        -0.000440     -0.000351     -0.000600
      5.23521      1.37739      9.14494        -0.000149     -0.000196     -0.000156
      5.28066     -1.58112     13.96968         0.000027     -0.000359      0.000027
     -0.42295      4.58528      3.99878         0.000440      0.000351      0.000600
     -0.37782      4.51849      0.95547        -0.000027      0.000359     -0.000027
 -----------------------------------------------------------------------------------
    total drift:                                0.000000     -0.000000      0.000000
```

Strain 4 is ε₄ = 1.5%.

```
point 1
DAV:  22    -0.246396189635E+03   -0.32886E-06   -0.29371E-06  5550   0.233E-02
   1 F= -.24639619E+03 E0= -.24639619E+03  d E =-.731366E-14  mag=    18.0001
  in kB      -4.07324    -3.89793    -3.57068    -0.05963    -5.84635     2.55628
  largest force 163.2 meV/Å
point 2
DAV:  10    -0.246400939826E+03    0.72577E-06   -0.12125E-05  8235   0.203E-02
   1 F= -.24640094E+03 E0= -.24640094E+03  d E =-.131427E-63  mag=    18.0000
  in kB      -4.01111    -3.87312    -3.80572     0.20238    -3.77058     0.38050
  largest force 11.3 meV/Å
point 3
DAV:   9    -0.246401073613E+03   -0.46252E-06   -0.95438E-07  4560   0.136E-02
   1 F= -.24640107E+03 E0= -.24640107E+03  d E =-.109655E-57  mag=    18.0000
  in kB      -3.91953    -3.78429    -3.83050     0.14873    -3.94977     0.29105
  largest force 6.5 meV/Å
point 4
DAV:   7    -0.246401090884E+03   -0.34589E-06   -0.35228E-06  6135   0.267E-02
   1 F= -.24640109E+03 E0= -.24640109E+03  d E =-.506853E-54  mag=    18.0000
  in kB      -3.93123    -3.86374    -3.84623     0.16453    -3.95901     0.33495
  largest force 4.9 meV/Å
point 5
DAV:  14    -0.246401078623E+03    0.86220E-08   -0.28740E-07  3900   0.756E-03
   1 F= -.24640108E+03 E0= -.24640108E+03  d E =-.148354E-49  mag=    18.0000
  in kB      -3.96698    -3.82590    -3.80511     0.19814    -3.92468     0.37216
  largest force 4.4 meV/Å
point 6
DAV:  14    -0.246401102844E+03    0.23974E-08   -0.13403E-07  3900   0.510E-03
   1 F= -.24640110E+03 E0= -.24640110E+03  d E =-.822836E-46  mag=    18.0000
  in kB      -3.93231    -3.82512    -3.81881     0.17788    -3.93013     0.30566
  largest force 2.2 meV/Å
point 7
DAV:  14    -0.246401102879E+03   -0.12660E-08   -0.13588E-08  3900   0.186E-03
   1 F= -.24640110E+03 E0= -.24640110E+03  d E =-.584603E-43  mag=    18.0000
  in kB      -3.93969    -3.83155    -3.82491     0.17770    -3.93009     0.30556
  largest force 1.3 meV/Å
```

The last point's cell, positions and forces are:

```
  volume of cell :      542.75
      direct lattice vectors                 reciprocal lattice vectors
     5.989278500  0.001351800 -0.006719600     0.166970976  0.016625937  0.008653621
    -0.600631500  6.008710200  0.044789700    -0.000000867  0.166181540  0.032658507
    -0.485809300 -2.959614900 15.059872000     0.000074504 -0.000486824  0.066308358

 POSITION                                       TOTAL-FORCE (eV/Angst)
 -----------------------------------------------------------------------------------
      4.69490      5.12076      2.49474        -0.000344      0.000336      0.000154
      0.20794     -2.07032     12.60320         0.000344     -0.000336     -0.000154
      1.42703      2.69242     12.59019        -0.000294     -0.000068     -0.000002
      3.47581      0.35803      2.50775         0.000294      0.000068      0.000002
      1.38326      0.57398      0.58466         0.000040     -0.000137      0.000142
      0.38776      3.51177      9.63628         0.000529     -0.000082     -0.000304
      4.09580     -0.58032      9.15935         0.000090     -0.000144      0.000253
      0.54195      0.50154     10.96012         0.000970      0.000070     -0.000092
      3.62250      2.35831     10.76614         0.000297      0.000139     -0.000119
      4.04657      2.29928      7.40576        -0.000029      0.000058      0.000743
      0.85627      0.75117      7.69218         0.000029     -0.000058     -0.000743
      3.62956     -0.78378     12.53169         0.000340     -0.000130      0.000166
      0.44983      0.60269     14.23914        -0.000314      0.000160     -0.000569
      3.51957      2.47647     14.51328        -0.000040      0.000137     -0.000142
      4.51508     -0.46133      5.46166        -0.000529      0.000082      0.000304
      0.80704      3.63076      5.93859        -0.000090      0.000144     -0.000253
      4.45301      2.44775      0.85880         0.000314     -0.000160      0.000569
      1.27328      3.83423      2.56625        -0.000340      0.000130     -0.000166
      1.28034      0.69214      4.33180        -0.000297     -0.000139      0.000119
      4.36088      2.54890      4.13782        -0.000970     -0.000070      0.000092
     -0.33427      1.59006      5.84980        -0.000023      0.000336      0.000713
      5.32950     -1.56149     11.03801        -0.000242      0.001183     -0.000530
      5.23710      1.46039      9.24814         0.000023     -0.000336     -0.000713
      5.28438     -1.47229     14.09400         0.000409     -0.000603      0.000180
     -0.42667      4.61193      4.05993         0.000242     -0.001183      0.000530
     -0.38155      4.52274      1.00394        -0.000409      0.000603     -0.000180
 -----------------------------------------------------------------------------------
    total drift:                               -0.000000     -0.000000      0.000000
```

Strain 4 reversed is ε₄ = −1.5%.

```
point 1
DAV:  22    -0.246396746514E+03    0.16549E-06   -0.60951E-06  6360   0.222E-02
   1 F= -.24639675E+03 E0= -.24639675E+03  d E =-.182091E-43  mag=    18.0001
  in kB      -3.72800    -3.54153    -4.18620     0.08635     5.77324    -2.57197
  largest force 161.6 meV/Å
point 2
DAV:  10    -0.246401294628E+03    0.60368E-06   -0.10985E-05  7695   0.213E-02
   1 F= -.24640129E+03 E0= -.24640129E+03  d E =-.319772E-33  mag=    18.0000
  in kB      -3.92145    -3.84204    -3.95600    -0.14532     3.76552    -0.50930
  largest force 9.1 meV/Å
point 3
DAV:   8    -0.246401415724E+03   -0.11687E-05   -0.24962E-06  5490   0.173E-02
   1 F= -.24640142E+03 E0= -.24640142E+03  d E =-.107612E-30  mag=    18.0000
  in kB      -3.94493    -3.81564    -4.00258    -0.15153     3.89151    -0.38466
  largest force 7.5 meV/Å
point 4
DAV:   7    -0.246401410551E+03    0.57192E-06   -0.23277E-06  5625   0.185E-02
   1 F= -.24640141E+03 E0= -.24640141E+03  d E =-.112771E-29  mag=    18.0000
  in kB      -3.94788    -3.85127    -4.01309    -0.12985     3.91673    -0.45952
  largest force 3.8 meV/Å
point 5
DAV:  14    -0.246401412490E+03    0.25491E-07   -0.28414E-07  3900   0.772E-03
   1 F= -.24640141E+03 E0= -.24640141E+03  d E =-.164250E-28  mag=    18.0000
  in kB      -3.97037    -3.82253    -4.01180    -0.11788     3.90558    -0.47264
  largest force 3.9 meV/Å
point 6
DAV:  14    -0.246401419817E+03   -0.10008E-07   -0.18951E-07  3900   0.621E-03
   1 F= -.24640142E+03 E0= -.24640142E+03  d E =-.234491E-28  mag=    18.0000
  in kB      -3.94948    -3.84092    -3.99760    -0.12350     3.91589    -0.44240
  largest force 1.7 meV/Å
point 7
DAV:  14    -0.246401423985E+03   -0.14388E-07   -0.15465E-07  3900   0.572E-03
   1 F= -.24640142E+03 E0= -.24640142E+03  d E =-.218776E-28  mag=    18.0000
  in kB      -3.96755    -3.83973    -4.01414    -0.12594     3.92134    -0.43638
  largest force 1.4 meV/Å
point 8
DAV:  14    -0.246401425426E+03   -0.26350E-07   -0.12609E-07  3900   0.537E-03
   1 F= -.24640143E+03 E0= -.24640143E+03  d E =-.321257E-28  mag=    18.0000
  in kB      -3.95971    -3.83805    -4.02119    -0.12868     3.91951    -0.45247
  largest force 1.0 meV/Å
point 9
DAV:  14    -0.246401425453E+03    0.32160E-08   -0.12466E-08  3900   0.177E-03
   1 F= -.24640143E+03 E0= -.24640143E+03  d E =-.349776E-28  mag=    18.0000
  in kB      -3.96149    -3.83917    -4.02187    -0.12904     3.91987    -0.45238
  largest force 0.6 meV/Å
```

The last point's cell, positions and forces are:

```
  volume of cell :      542.75
      direct lattice vectors                 reciprocal lattice vectors
     5.989278500  0.001452800 -0.006740600     0.166970975  0.016757618  0.008903998
    -0.600631500  6.008714400 -0.045340900    -0.000000868  0.166690139  0.035155045
    -0.485809300 -3.185858700 15.105963000     0.000074503  0.000507802  0.066308515

 POSITION                                       TOTAL-FORCE (eV/Angst)
 -----------------------------------------------------------------------------------
      4.69581      5.08694      2.43392        -0.000029     -0.000207      0.000167
      0.20702     -2.26263     12.61997         0.000029      0.000207     -0.000167
      1.42680      2.49947     12.57099         0.000196     -0.000119      0.000192
      3.47604      0.32484      2.48289        -0.000196      0.000119     -0.000192
      1.37461      0.57477      0.58360        -0.000193     -0.000060      0.000100
      0.39330      3.35148      9.58998         0.000142      0.000129     -0.000165
      4.10476     -0.74312      9.16192        -0.000083      0.000259      0.000203
      0.53389      0.34506     10.95232         0.000438      0.000074     -0.000287
      3.61213      2.19786     10.72264         0.000497      0.000037      0.000380
      4.04344      2.18021      7.39295        -0.000004      0.000202      0.000168
      0.85940      0.64410      7.66093         0.000004     -0.000202     -0.000168
      3.62913     -0.97378     12.56132         0.000123     -0.000034      0.000156
      0.45919      0.37364     14.23427        -0.000502      0.000335     -0.000211
      3.52823      2.24954     14.47028         0.000193      0.000060     -0.000100
      4.50954     -0.52717      5.46390        -0.000142     -0.000129      0.000165
      0.79808      3.56743      5.89196         0.000083     -0.000259     -0.000203
      4.44365      2.45067      0.81961         0.000502     -0.000335      0.000211
      1.27371      3.79808      2.49256        -0.000123      0.000034     -0.000156
      1.29071      0.62645      4.33124        -0.000497     -0.000037     -0.000380
      4.36895      2.47925      4.10156        -0.000438     -0.000074      0.000287
     -0.33355      1.52010      5.82886        -0.000270      0.000192      0.000060
      5.32860     -1.72643     11.06069         0.000230      0.000363      0.000086
      5.23639      1.30421      9.22502         0.000270     -0.000192     -0.000060
      5.28327     -1.69086     14.11750         0.000056     -0.000462      0.000068
     -0.42576      4.55074      3.99320        -0.000230     -0.000363     -0.000086
     -0.38043      4.51517      0.93638        -0.000056      0.000462     -0.000068
 -----------------------------------------------------------------------------------
    total drift:                               -0.000000     -0.000000     -0.000000
```

Strain 5 is ε₅ = 1.5%.

```
point 1
DAV:  22    -0.246391011022E+03   -0.21883E-06   -0.71100E-06  6765   0.231E-02
   1 F= -.24639101E+03 E0= -.24639101E+03  d E =-.498823E-46  mag=    18.0001
  in kB      -3.36564    -3.84596    -3.80587    -0.22236     2.53524    -7.94736
  largest force 244.0 meV/Å
point 2
DAV:  11    -0.246409080452E+03   -0.11367E-05   -0.12771E-06  5145   0.177E-02
   1 F= -.24640908E+03 E0= -.24640908E+03  d E =-.867197E-44  mag=    18.0000
  in kB      -3.79725    -3.57546    -3.16497     0.07064     0.42898    -0.82155
  largest force 13.7 meV/Å
point 3
DAV:   7    -0.246409214461E+03   -0.91734E-06   -0.40230E-06  6720   0.239E-02
   1 F= -.24640921E+03 E0= -.24640921E+03  d E =-.408530E-41  mag=    18.0000
  in kB      -4.00096    -3.64294    -3.39922     0.15636     0.32481    -0.69953
  largest force 4.7 meV/Å
point 4
DAV:   8    -0.246409226214E+03   -0.11726E-06   -0.87684E-07  3900   0.132E-02
   1 F= -.24640923E+03 E0= -.24640923E+03  d E =-.260994E-39  mag=    18.0000
  in kB      -4.01568    -3.60610    -3.35851     0.18524     0.35561    -0.73546
  largest force 3.4 meV/Å
point 5
DAV:  14    -0.246409219462E+03   -0.40018E-07   -0.12603E-07  3900   0.505E-03
   1 F= -.24640922E+03 E0= -.24640922E+03  d E =-.192980E-37  mag=    18.0000
  in kB      -4.00013    -3.58306    -3.34271     0.18995     0.37085    -0.76144
  largest force 5.3 meV/Å
point 6
DAV:  14    -0.246409226448E+03   -0.58310E-07   -0.10018E-07  3900   0.493E-03
   1 F= -.24640923E+03 E0= -.24640923E+03  d E =-.132248E-36  mag=    18.0000
  in kB      -3.98451    -3.59153    -3.34274     0.17911     0.36351    -0.76081
  largest force 3.9 meV/Å
point 7
DAV:  14    -0.246409217888E+03   -0.39494E-07   -0.14582E-07  3900   0.546E-03
   1 F= -.24640922E+03 E0= -.24640922E+03  d E =-.272832E-36  mag=    18.0000
  in kB      -3.97153    -3.58934    -3.35145     0.16005     0.33194    -0.72194
  largest force 5.0 meV/Å
point 8
DAV:  14    -0.246409228755E+03   -0.23716E-07   -0.10947E-07  3900   0.503E-03
   1 F= -.24640923E+03 E0= -.24640923E+03  d E =-.458093E-36  mag=    18.0000
  in kB      -3.98542    -3.58677    -3.35160     0.17752     0.35138    -0.74932
  largest force 0.7 meV/Å
point 9
DAV:  14    -0.246409228710E+03   -0.21682E-08   -0.89141E-09  3900   0.146E-03
   1 F= -.24640923E+03 E0= -.24640923E+03  d E =-.614804E-36  mag=    18.0000
  in kB      -3.98891    -3.58969    -3.35432     0.17758     0.35181    -0.74966
  largest force 0.4 meV/Å
```

The last point's cell, positions and forces are:

```
  volume of cell :      542.75
      direct lattice vectors                 reciprocal lattice vectors
     5.989228000  0.001402300  0.038189500     0.166914528  0.016690839  0.007526456
    -0.600633600  6.008712300 -0.004780300    -0.000255169  0.166426477  0.033906783
    -0.372687400 -3.072736800 15.079273900    -0.000422806  0.000010488  0.066307878

 POSITION                                       TOTAL-FORCE (eV/Angst)
 -----------------------------------------------------------------------------------
      4.70484      5.10195      2.50782        -0.000105     -0.000067     -0.000075
      0.31107     -2.16457     12.60487         0.000105      0.000067      0.000075
      1.52583      2.59376     12.59958         0.000014      0.000107     -0.000015
      3.49008      0.34362      2.51310        -0.000014     -0.000107      0.000015
      1.38131      0.57509      0.57900        -0.000087      0.000022     -0.000091
      0.47523      3.43055      9.59598         0.000120      0.000044     -0.000092
      4.17965     -0.66137      9.21332         0.000191     -0.000017     -0.000252
      0.63266      0.42605     10.94394        -0.000152      0.000123      0.000096
      3.71000      2.28063     10.79725        -0.000113      0.000059     -0.000164
      4.09990      2.24149      7.45684        -0.000178     -0.000154     -0.000061
      0.91601      0.69589      7.65584         0.000178      0.000154      0.000061
      3.73200     -0.87670     12.59586        -0.000027     -0.000119     -0.000121
      0.56621      0.48574     14.22731        -0.000182      0.000125     -0.000158
      3.63460      2.36229     14.53368         0.000087     -0.000022      0.000091
      4.54068     -0.49318      5.51670        -0.000120     -0.000044      0.000092
      0.83625      3.59875      5.89936        -0.000191      0.000017      0.000252
      4.44969      2.45164      0.88537         0.000182     -0.000125      0.000158
      1.28391      3.81408      2.51683         0.000027      0.000119      0.000121
      1.30591      0.65675      4.31543         0.000113     -0.000059      0.000164
      4.38324      2.51133      4.16874         0.000152     -0.000123     -0.000096
     -0.30001      1.55456      5.83421        -0.000270     -0.000007      0.000128
      5.42553     -1.64106     11.09167         0.000172      0.000006     -0.000388
      5.31592      1.38282      9.27848         0.000270      0.000007     -0.000128
      5.39195     -1.58238     14.14717        -0.000028     -0.000037     -0.000167
     -0.40962      4.57843      4.02101        -0.000172     -0.000006      0.000388
     -0.37604      4.51976      0.96551         0.000028      0.000037      0.000167
 -----------------------------------------------------------------------------------
    total drift:                               -0.000000     -0.000000      0.000000
```

Strain 5 reversed is ε₅ = −1.5%.

```
point 1
DAV:  22    -0.246391171273E+03    0.31847E-07   -0.22819E-06  5415   0.220E-02
   1 F= -.24639117E+03 E0= -.24639117E+03  d E =-.429613E-11  mag=    18.0001
  in kB      -4.15929    -3.66013    -3.58863     0.11375    -2.59860     7.90026
  largest force 245.7 meV/Å
point 2
DAV:  13    -0.246409485227E+03   -0.33480E-06   -0.13566E-06  4665   0.188E-02
   1 F= -.24640949E+03 E0= -.24640949E+03  d E =-.151835E-52  mag=    18.0000
  in kB      -3.68728    -4.09144    -4.42460    -0.23737    -0.47647     0.82775
  largest force 10.7 meV/Å
point 3
DAV:   9    -0.246409564662E+03   -0.32893E-06   -0.18669E-06  4305   0.156E-02
   1 F= -.24640956E+03 E0= -.24640956E+03  d E =-.100007E-49  mag=    18.0000
  in kB      -3.86356    -4.09106    -4.51081    -0.13614    -0.38690     0.76107
  largest force 5.7 meV/Å
point 4
DAV:   9    -0.246409518947E+03   -0.45259E-06   -0.17084E-06  4575   0.197E-02
   1 F= -.24640952E+03 E0= -.24640952E+03  d E =-.498525E-47  mag=    18.0000
  in kB      -3.89534    -4.16792    -4.58667    -0.10797    -0.36926     0.65693
  largest force 12.6 meV/Å
point 5
DAV:  14    -0.246409568947E+03   -0.98516E-08   -0.28420E-07  3900   0.702E-03
   1 F= -.24640957E+03 E0= -.24640957E+03  d E =-.503628E-44  mag=    18.0000
  in kB      -3.79724    -4.12573    -4.53395    -0.17221    -0.42982     0.70590
  largest force 3.7 meV/Å
point 6
DAV:  14    -0.246409580582E+03    0.30632E-08   -0.12247E-07  3900   0.490E-03
   1 F= -.24640958E+03 E0= -.24640958E+03  d E =-.944012E-42  mag=    18.0000
  in kB      -3.80209    -4.11433    -4.51883    -0.15747    -0.39323     0.68889
  largest force 1.6 meV/Å
point 7
DAV:  14    -0.246409580636E+03   -0.13744E-07   -0.12466E-08  3900   0.162E-03
   1 F= -.24640958E+03 E0= -.24640958E+03  d E =-.181473E-39  mag=    18.0000
  in kB      -3.80655    -4.11918    -4.52384    -0.15756    -0.39313     0.68906
  largest force 1.0 meV/Å
```

The last point's cell, positions and forces are:

```
  volume of cell :      542.75
      direct lattice vectors                 reciprocal lattice vectors
     5.989329000  0.001402300 -0.051649700     0.167046209  0.016690838  0.010031162
    -0.600629400  6.008712300  0.004229100     0.000253433  0.166426478  0.033906770
    -0.598931200 -3.072736800 15.086561100     0.000571821  0.000010489  0.066308995

 POSITION                                       TOTAL-FORCE (eV/Angst)
 -----------------------------------------------------------------------------------
      4.68454      5.10498      2.42095        -0.000612      0.000191     -0.000274
      0.10523     -2.16760     12.61819         0.000612     -0.000191      0.000274
      1.32631      2.59604     12.56183         0.000297     -0.000233     -0.000031
      3.46346      0.34134      2.47731        -0.000297      0.000233      0.000031
      1.37606      0.57366      0.58994        -0.000072     -0.000131      0.000102
      0.30683      3.43250      9.62922         0.000839     -0.000183      0.000115
      4.02221     -0.66233      9.10816         0.000914     -0.000348     -0.000137
      0.44540      0.42014     10.96740         0.000393     -0.000095      0.000340
      3.52713      2.27513     10.69227         0.000397     -0.000152     -0.000028
      3.99020      2.23813      7.34315         0.000028     -0.000004      0.000424
      0.79957      0.69925      7.69599        -0.000028      0.000004     -0.000424
      3.52813     -0.88085     12.49674         0.000163      0.000059     -0.000494
      0.34257      0.49082     14.24629         0.000394     -0.000233     -0.000031
      3.41370      2.36372     14.44921         0.000072      0.000131     -0.000102
      4.48293     -0.49512      5.40992        -0.000839      0.000183     -0.000115
      0.76756      3.59971      5.93098        -0.000914      0.000348      0.000137
      4.44720      2.44656      0.79285        -0.000394      0.000233      0.000031
      1.26164      3.81822      2.54240        -0.000163     -0.000059      0.000494
      1.26263      0.66225      4.34687        -0.000397      0.000152      0.000028
      4.34437      2.51724      4.07174        -0.000393      0.000095     -0.000340
     -0.36907      1.55583      5.84460         0.000175      0.000190      0.000040
      5.23413     -1.64672     11.00659        -0.000658      0.000029      0.000210
      5.15884      1.38155      9.19454        -0.000175     -0.000190     -0.000040
      5.17633     -1.58078     14.06419        -0.000494     -0.000213     -0.000214
     -0.44437      4.58409      4.03255         0.000658     -0.000029     -0.000210
     -0.38656      4.51815      0.97495         0.000494      0.000213      0.000214
 -----------------------------------------------------------------------------------
    total drift:                               -0.000000      0.000000      0.000000
```

Strain 6 is ε₆ = 1.5%.

```
point 1
DAV:  22    -0.246393353131E+03   -0.30973E-06   -0.59119E-06  6465   0.222E-02
   1 F= -.24639335E+03 E0= -.24639335E+03  d E =-.482263E-11  mag=    18.0001
  in kB      -2.67826    -6.39206    -1.26766    -7.03115    -0.09953    -0.18366
  largest force 112.8 meV/Å
point 2
DAV:  13    -0.246407940573E+03   -0.10712E-05   -0.83474E-07  4080   0.233E-02
   1 F= -.24640794E+03 E0= -.24640794E+03  d E =-.629556E-44  mag=    18.0000
  in kB      -4.10179    -3.53777    -3.37708    -1.00851     0.20257     0.11136
  largest force 28.8 meV/Å
point 3
DAV:  10    -0.246408120531E+03   -0.76958E-06   -0.91873E-07  4530   0.137E-02
   1 F= -.24640812E+03 E0= -.24640812E+03  d E =-.813270E-40  mag=    18.0000
  in kB      -4.39419    -3.14988    -3.41565    -1.03065     0.14254     0.13199
  largest force 15.1 meV/Å
point 4
DAV:   7    -0.246408239369E+03    0.44693E-06   -0.40495E-06  6405   0.233E-02
   1 F= -.24640824E+03 E0= -.24640824E+03  d E =-.136085E-38  mag=    18.0000
  in kB      -4.34029    -3.40103    -3.42132    -1.11917     0.15338     0.14104
  largest force 2.8 meV/Å
point 5
DAV:  14    -0.246408233842E+03   -0.52209E-07   -0.27621E-07  3900   0.834E-03
   1 F= -.24640823E+03 E0= -.24640823E+03  d E =-.126700E-37  mag=    18.0000
  in kB      -4.33266    -3.36436    -3.39843    -1.05838     0.14536     0.15735
  largest force 3.9 meV/Å
point 6
DAV:  14    -0.246408246333E+03    0.36089E-08   -0.18959E-07  3900   0.716E-03
   1 F= -.24640825E+03 E0= -.24640825E+03  d E =-.535083E-37  mag=    18.0000
  in kB      -4.33296    -3.34636    -3.39032    -1.03894     0.14770     0.14208
  largest force 2.3 meV/Å
point 7
DAV:  14    -0.246408248210E+03   -0.11423E-07   -0.20852E-07  3900   0.667E-03
   1 F= -.24640825E+03 E0= -.24640825E+03  d E =-.111394E-36  mag=    18.0000
  in kB      -4.33736    -3.33805    -3.39758    -1.06394     0.14799     0.15484
  largest force 2.9 meV/Å
point 8
DAV:  14    -0.246408244039E+03   -0.18601E-07   -0.16207E-07  3900   0.595E-03
   1 F= -.24640824E+03 E0= -.24640824E+03  d E =-.178347E-36  mag=    18.0000
  in kB      -4.32322    -3.35494    -3.40098    -1.06737     0.14549     0.14640
  largest force 2.2 meV/Å
point 9
DAV:  14    -0.246408250103E+03   -0.24003E-07   -0.12914E-07  3900   0.531E-03
   1 F= -.24640825E+03 E0= -.24640825E+03  d E =-.170194E-36  mag=    18.0000
  in kB      -4.34327    -3.35144    -3.39288    -1.03653     0.14871     0.15201
  largest force 1.1 meV/Å
point 10
DAV:  14    -0.246408250252E+03   -0.23065E-08   -0.15728E-08  3855   0.195E-03
   1 F= -.24640825E+03 E0= -.24640825E+03  d E =-.208889E-36  mag=    18.0000
  in kB      -4.34076    -3.34944    -3.39148    -1.03644     0.14864     0.15194
  largest force 0.9 meV/Å
```

The last point's cell, positions and forces are:

```
  volume of cell :      542.75
      direct lattice vectors                 reciprocal lattice vectors
     5.989289000  0.046321900 -0.006730100     0.166855180  0.015439426  0.008778315
    -0.555566200  6.004207600 -0.000275600    -0.001249137  0.166435845  0.033904869
    -0.508854800 -3.076380400 15.082917500     0.000074429  0.000009930  0.066304707

 POSITION                                       TOTAL-FORCE (eV/Angst)
 -----------------------------------------------------------------------------------
      4.72673      5.14776      2.46402         0.000406     -0.000767     -0.000140
      0.19814     -2.17361     12.61189        -0.000406      0.000767      0.000140
      1.45472      2.57319     12.58185        -0.000086      0.000862     -0.000096
      3.47015      0.40096      2.49406         0.000086     -0.000862      0.000096
      1.37996      0.56712      0.58843         0.000477     -0.000049     -0.000468
      0.41941      3.41862      9.60887         0.000172     -0.000025      0.000183
      4.09968     -0.61332      9.16161         0.000615     -0.000121     -0.000179
      0.54907      0.41247     10.95433         0.000169      0.000002      0.000700
      3.64204      2.32402     10.74742        -0.000374      0.000021     -0.000251
      4.05832      2.28803      7.40360        -0.000267     -0.000480      0.000131
      0.86655      0.68612      7.67231         0.000267      0.000480     -0.000131
      3.62510     -0.83074     12.54530        -0.000214     -0.000102     -0.000117
      0.46059      0.47621     14.23847        -0.000307     -0.000097     -0.000680
      3.54491      2.40703     14.48748        -0.000477      0.000049      0.000468
      4.50546     -0.44448      5.46704        -0.000172      0.000025     -0.000183
      0.82519      3.58747      5.91430        -0.000615      0.000121      0.000179
      4.46428      2.49794      0.83744         0.000307      0.000097      0.000680
      1.29977      3.80489      2.53061         0.000214      0.000102      0.000117
      1.28283      0.65013      4.32849         0.000374     -0.000021      0.000251
      4.37580      2.56168      4.12158        -0.000169     -0.000002     -0.000700
     -0.32682      1.55196      5.84034         0.000140      0.000367     -0.000178
      5.32217     -1.60033     11.05001        -0.000487     -0.000585     -0.000014
      5.25169      1.42219      9.23557        -0.000140     -0.000367      0.000178
      5.27379     -1.53978     14.10434        -0.000257     -0.000268     -0.000204
     -0.39730      4.57448      4.02590         0.000487      0.000585      0.000014
     -0.34893      4.51393      0.97157         0.000257      0.000268      0.000204
 -----------------------------------------------------------------------------------
    total drift:                                0.000000     -0.000000     -0.000000
```

Strain 6 reversed is ε₆ = −1.5%.

```
point 1
DAV:  22    -0.246391820935E+03   -0.92710E-06   -0.58588E-06  6450   0.243E-02
   1 F= -.24639182E+03 E0= -.24639182E+03  d E =-.894124E-43  mag=    18.0001
  in kB      -4.91124    -0.86268    -6.49094     7.28574     0.04386     0.15121
  largest force 121.4 meV/Å
point 2
DAV:  10    -0.246406477044E+03    0.46884E-06   -0.81716E-06  7080   0.245E-02
   1 F= -.24640648E+03 E0= -.24640648E+03  d E =-.321328E-36  mag=    18.0000
  in kB      -3.41561    -3.94313    -4.53595     1.48353    -0.19411    -0.15897
  largest force 13.0 meV/Å
point 3
DAV:   7    -0.246406592237E+03    0.82811E-06   -0.47271E-06  6930   0.187E-02
   1 F= -.24640659E+03 E0= -.24640659E+03  d E =-.721236E-33  mag=    18.0000
  in kB      -3.46457    -4.30902    -4.44000     1.41030    -0.17649    -0.19654
  largest force 6.4 meV/Å
point 4
DAV:   8    -0.246406616412E+03    0.44831E-06   -0.14321E-06  4350   0.120E-02
   1 F= -.24640662E+03 E0= -.24640662E+03  d E =-.361498E-31  mag=    18.0000
  in kB      -3.50871    -4.30446    -4.48230     1.43447    -0.17833    -0.22672
  largest force 5.0 meV/Å
point 5
DAV:  14    -0.246406626305E+03   -0.41782E-07   -0.26862E-07  3900   0.746E-03
   1 F= -.24640663E+03 E0= -.24640663E+03  d E =-.428861E-30  mag=    18.0000
  in kB      -3.52841    -4.23792    -4.46955     1.47969    -0.17038    -0.20554
  largest force 3.8 meV/Å
point 6
DAV:  14    -0.246406620941E+03   -0.54897E-08   -0.14772E-07  3900   0.607E-03
   1 F= -.24640662E+03 E0= -.24640662E+03  d E =-.328595E-29  mag=    18.0000
  in kB      -3.53912    -4.25390    -4.45841     1.49646    -0.16958    -0.21461
  largest force 1.5 meV/Å
point 7
DAV:  14    -0.246406628298E+03   -0.64174E-07   -0.21456E-07  3900   0.772E-03
   1 F= -.24640663E+03 E0= -.24640663E+03  d E =-.110393E-28  mag=    18.0000
  in kB      -3.55102    -4.22562    -4.45337     1.49700    -0.16904    -0.20871
  largest force 2.1 meV/Å
point 8
DAV:  14    -0.246406626230E+03   -0.28012E-08   -0.13835E-07  3900   0.527E-03
   1 F= -.24640663E+03 E0= -.24640663E+03  d E =-.113805E-28  mag=    18.0000
  in kB      -3.53865    -4.23200    -4.45039     1.49830    -0.16879    -0.21453
  largest force 1.4 meV/Å
point 9
DAV:  14    -0.246406626253E+03   -0.58571E-09   -0.15992E-08  3900   0.191E-03
   1 F= -.24640663E+03 E0= -.24640663E+03  d E =-.182129E-28  mag=    18.0000
  in kB      -3.54360    -4.23664    -4.45393     1.49813    -0.16879    -0.21458
  largest force 0.9 meV/Å
```

The last point's cell, positions and forces are:

```
  volume of cell :      542.75
      direct lattice vectors                 reciprocal lattice vectors
     5.989268000 -0.043517300 -0.006730100     0.167105556  0.017944129  0.008778315
    -0.645696800  6.013217000 -0.000275600     0.001247401  0.166435834  0.033904869
    -0.462763800 -3.069093200 15.082917500     0.000074586  0.000011048  0.066304707

 POSITION                                       TOTAL-FORCE (eV/Angst)
 -----------------------------------------------------------------------------------
      4.65599      5.06067      2.46355         0.000150      0.000131     -0.000145
      0.22481     -2.16007     12.61237        -0.000150     -0.000131      0.000145
      1.40098      2.60263     12.57736         0.000341      0.000035     -0.000065
      3.47982      0.29797      2.49855        -0.000341     -0.000035      0.000065
      1.37629      0.58072      0.58380        -0.000055     -0.000029      0.000137
      0.36746      3.44147      9.61643         0.000524     -0.000480      0.000048
      4.10627     -0.71222      9.16065         0.000253     -0.000222      0.000058
      0.53511      0.43067     10.95494         0.000563     -0.000283     -0.000170
      3.60068      2.23002     10.74513         0.000176     -0.000204      0.000093
      4.03155      2.19216      7.39939        -0.000087     -0.000011      0.000437
      0.84926      0.70845      7.67652         0.000087      0.000011     -0.000437
      3.64142     -0.92596     12.54580         0.000342     -0.000170     -0.000198
      0.44957      0.50012     14.23761        -0.000212      0.000013     -0.000025
      3.50452      2.31988     14.49211         0.000055      0.000029     -0.000137
      4.51335     -0.54086      5.45948        -0.000524      0.000480     -0.000048
      0.77454      3.61283      5.91526        -0.000253      0.000222     -0.000058
      4.43124      2.40048      0.83830         0.000212     -0.000013      0.000025
      1.23939      3.82656      2.53011        -0.000342      0.000170      0.000198
      1.28013      0.67059      4.33079        -0.000176      0.000204     -0.000093
      4.34570      2.46993      4.12098        -0.000563      0.000283      0.000170
     -0.34524      1.56009      5.83819        -0.000045      0.000812     -0.000268
      5.34361     -1.68959     11.04918         0.000535     -0.000405      0.000084
      5.22605      1.34052      9.23772         0.000045     -0.000812      0.000268
      5.29821     -1.62411     14.10670        -0.000087     -0.000216     -0.000577
     -0.46280      4.59020      4.02673        -0.000535      0.000405     -0.000084
     -0.41740      4.52472      0.96922         0.000087      0.000216      0.000577
 -----------------------------------------------------------------------------------
    total drift:                               -0.000000     -0.000000      0.000000
```

### From the stresses to their changes

With a finite basis, VASP's normal stresses carry an offset, which its energies don't, and which falls as one over the volume. It can be read from any strain that changes the volume, provided that both its cells settled and stayed in the same state. Between the two signs, Simpson's rule gives the work per volume as (σ₊ + 4σ₀ + σ₋)·ε/3, and the excess of that over the rise in energy per volume, divided by the change in relative volume, is the offset.

| strain | work (MPa) | rise in energy (MPa) | change in relative volume | offset (GPa) |
| --- | --- | --- | --- | --- |
| 1 | 7.84 | -0.67 | 0.020 | 0.425 |
| 2 | 7.56 | -0.72 | 0.020 | 0.414 |
| 3 | 7.75 | -0.57 | 0.020 | 0.416 |

Their median, 0.416 GPa, times the unstrained volume over the cell's own, is taken off every normal stress from here on. The values span 0.011 GPa. That leaves the unstrained cell with a stress of -0.017 -0.032 -0.020 0.004 0.001 -0.005 GPa.

Strain 1. Less the offset, the relaxed stress is 0.316 0.082 0.076 0.004 0.011 0.013 GPa, and the opposite strain's -0.392 -0.168 -0.136 0.000 -0.002 -0.037. Half their difference is 0.354 0.125 0.106 0.002 0.006 0.025 GPa. From the first points, with the atoms clamped, it is 1.037 0.413 0.477 0.011 -0.026 -0.075 GPa. The atoms relaxed away from where the strain put them. Taking half the difference between the two signs, the root mean square and the largest shift of each element are, in mÅ: O 5.4 and 5.4; Na 15.1 and 15.1; Cl 12.2 and 16.4; Cr 2.7 and 3.1.

Strain 2. Less the offset, the relaxed stress is 0.104 0.668 0.209 0.004 -0.012 -0.041 GPa, and the opposite strain's -0.152 -0.770 -0.266 0.003 0.024 0.020. Half their difference is 0.128 0.719 0.238 0.001 -0.018 -0.031 GPa. From the first points, with the atoms clamped, it is 0.413 1.242 0.339 0.012 0.007 0.184 GPa. The atoms relaxed away from where the strain put them. Taking half the difference between the two signs, the root mean square and the largest shift of each element are, in mÅ: O 12.6 and 12.6; Na 19.4 and 19.4; Cl 15.4 and 19.4; Cr 9.1 and 11.4.

Strain 3. Less the offset, the relaxed stress is 0.080 0.208 0.821 -0.004 -0.034 -0.037 GPa, and the opposite strain's -0.129 -0.275 -0.915 0.009 0.045 0.033. Half their difference is 0.105 0.241 0.868 -0.007 -0.040 -0.035 GPa. From the first points, with the atoms clamped, it is 0.476 0.337 1.419 -0.021 0.008 -0.175 GPa. The atoms relaxed away from where the strain put them. Taking half the difference between the two signs, the root mean square and the largest shift of each element are, in mÅ: O 6.2 and 6.2; Na 5.4 and 5.4; Cl 11.2 and 21.4; Cr 9.2 and 13.7.

Strain 4. Less the offset, the relaxed stress is -0.022 -0.033 -0.034 0.393 -0.031 -0.018 GPa, and the opposite strain's -0.020 -0.032 -0.014 -0.392 0.045 0.013. Half their difference is -0.001 0.000 -0.010 0.392 -0.038 -0.015 GPa. From the first points, with the atoms clamped, it is 0.017 0.018 -0.031 0.581 -0.256 0.007 GPa. The atoms relaxed away from where the strain put them. Taking half the difference between the two signs, the root mean square and the largest shift of each element are, in mÅ: O 8.0 and 8.0; Na 10.1 and 10.1; Cl 9.3 and 14.0; Cr 5.6 and 8.9.

Strain 5. Less the offset, the relaxed stress is -0.017 -0.057 -0.081 -0.035 0.075 -0.018 GPa, and the opposite strain's -0.035 -0.004 0.036 0.039 -0.069 0.016. Half their difference is 0.009 -0.026 -0.058 -0.037 0.072 -0.017 GPa. From the first points, with the atoms clamped, it is -0.040 0.009 0.011 -0.257 0.792 0.017 GPa. The atoms relaxed away from where the strain put them. Taking half the difference between the two signs, the root mean square and the largest shift of each element are, in mÅ: O 11.8 and 11.8; Na 9.9 and 9.9; Cl 22.3 and 27.7; Cr 9.7 and 13.4.

Strain 6. Less the offset, the relaxed stress is 0.018 -0.081 -0.077 -0.015 -0.015 0.104 GPa, and the opposite strain's -0.062 0.008 0.029 0.017 0.021 -0.150. Half their difference is 0.040 -0.044 -0.053 -0.016 -0.018 0.127 GPa. From the first points, with the atoms clamped, it is -0.112 0.276 -0.261 0.007 0.017 0.716 GPa. The atoms relaxed away from where the strain put them. Taking half the difference between the two signs, the root mean square and the largest shift of each element are, in mÅ: O 8.8 and 8.8; Na 26.6 and 26.6; Cl 17.5 and 20.4; Cr 3.7 and 4.9.

### Checks

The energies give a second estimate of each strain's stiffness, ε·Cε/|ε|², which owes nothing to the stresses. It can be much noisier, since the number of plane waves changes in steps with the cell, and so is only a check against gross errors. The sag is the work done on a cell, by the trapezoid rule, less its rise in energy, as a mean over the two signs. It is near zero if the response is linear, and large if the atoms or electrons fell into another state.

| strain | stiffness from the stresses (GPa) | from the energies (GPa) | mean sag (meV/atom) | largest shift of an atom (mÅ) | largest stress that the fit misses (GPa) |
| --- | --- | --- | --- | --- | --- |
| 1 | 35.4 | 36.1 | -0.004 | 20.6 | 0.002 |
| 2 | 71.9 | 73.6 | -0.012 | 23.9 | 0.002 |
| 3 | 86.8 | 87.3 | -0.003 | 21.7 | 0.002 |
| 4 | 26.2 | 25.9 | 0.004 | 15.8 | 0.001 |
| 5 | 4.8 | 4.6 | 0.004 | 29.7 | 0.001 |
| 6 | 8.4 | 9.7 | -0.019 | 32.0 | 0.001 |

To test the k-mesh, strain 1's relaxed cells were calculated again on a 5×5×2 mesh, without relaxing further. Less the offset, the stress came out, in GPa, as:

```
strain 1          0.3167 0.0817 0.0778 0.0033 0.0107 0.0139
strain 1 reversed -0.3928 -0.1697 -0.1362 -0.0006 -0.0018 -0.0361
```

Divided by the strain's smallest component, 1%, the change in half their difference moves a constant by at most 0.09 GPa.

To test the strain's size, strain 6 was repeated at half of it.

For ε₆ = 0.75%, the points were:

```
point 1
DAV:  22    -0.246406813208E+03   -0.53873E-06   -0.60461E-06  6660   0.230E-02
   1 F= -.24640681E+03 E0= -.24640681E+03  d E =-.494190E-41  mag=    18.0001
  in kB      -3.37326    -5.16224    -2.64175    -3.51136    -0.07107    -0.09711
  largest force 57.1 meV/Å
point 2
DAV:  10    -0.246410360226E+03    0.12132E-05   -0.27682E-06  5430   0.160E-02
   1 F= -.24641036E+03 E0= -.24641036E+03  d E =-.204312E-37  mag=    18.0000
  in kB      -4.11934    -3.81150    -3.66275    -0.53230     0.06501     0.05009
  largest force 12.1 meV/Å
point 3
DAV:   8    -0.246410425280E+03    0.47061E-06   -0.41848E-06  6105   0.142E-02
   1 F= -.24641043E+03 E0= -.24641043E+03  d E =-.154347E-36  mag=    18.0000
  in kB      -4.15493    -3.66587    -3.72260    -0.54341     0.06824     0.03225
  largest force 5.4 meV/Å
point 4
DAV:   7    -0.246410425986E+03   -0.12528E-05   -0.35768E-06  7065   0.209E-02
   1 F= -.24641043E+03 E0= -.24641043E+03  d E =-.140777E-36  mag=    18.0000
  in kB      -4.16861    -3.71218    -3.67300    -0.56849     0.07524     0.05508
  largest force 3.4 meV/Å
point 5
DAV:  14    -0.246410429208E+03   -0.31745E-07   -0.15640E-07  3900   0.585E-03
   1 F= -.24641043E+03 E0= -.24641043E+03  d E =-.603723E-36  mag=    18.0000
  in kB      -4.15318    -3.74340    -3.67745    -0.57116     0.06191     0.05225
  largest force 2.8 meV/Å
point 6
DAV:  14    -0.246410433445E+03   -0.27285E-08   -0.11271E-07  3900   0.543E-03
   1 F= -.24641043E+03 E0= -.24641043E+03  d E =-.850894E-36  mag=    18.0000
  in kB      -4.15344    -3.71996    -3.68772    -0.56669     0.06564     0.04591
  largest force 1.6 meV/Å
point 7
DAV:  14    -0.246410433482E+03   -0.30814E-08   -0.12513E-08  3900   0.177E-03
   1 F= -.24641043E+03 E0= -.24641043E+03  d E =-.145045E-35  mag=    18.0000
  in kB      -4.15244    -3.71945    -3.68766    -0.56604     0.06508     0.04635
  largest force 1.2 meV/Å
```

For ε₆ = −0.75%, the points were:

```
point 1
DAV:  22    -0.246406150396E+03   -0.95028E-07   -0.41073E-06  6000   0.229E-02
   1 F= -.24640615E+03 E0= -.24640615E+03  d E =-.203424E-49  mag=    18.0001
  in kB      -4.50449    -2.40914    -5.26168     3.64899     0.00131     0.07001
  largest force 59.9 meV/Å
point 2
DAV:  10    -0.246409784145E+03   -0.49051E-06   -0.35635E-06  5655   0.138E-02
   1 F= -.24640978E+03 E0= -.24640978E+03  d E =-.149207E-40  mag=    18.0000
  in kB      -3.75034    -3.93450    -4.22822     0.71240    -0.11401    -0.08645
  largest force 15.7 meV/Å
point 3
DAV:   8    -0.246409845480E+03   -0.83763E-06   -0.70410E-06  7095   0.181E-02
   1 F= -.24640985E+03 E0= -.24640985E+03  d E =-.193460E-36  mag=    18.0000
  in kB      -3.81173    -4.00378    -4.12402     0.74958    -0.08269    -0.10791
  largest force 10.5 meV/Å
point 4
DAV:   8    -0.246409884985E+03    0.59289E-06   -0.74740E-06  7245   0.180E-02
   1 F= -.24640988E+03 E0= -.24640988E+03  d E =-.557172E-35  mag=    18.0000
  in kB      -3.88145    -4.15169    -4.27650     0.81274    -0.08802    -0.13755
  largest force 4.0 meV/Å
point 5
DAV:  14    -0.246409904423E+03    0.39290E-08   -0.28615E-07  3900   0.782E-03
   1 F= -.24640990E+03 E0= -.24640990E+03  d E =-.203861E-33  mag=    18.0000
  in kB      -3.79118    -4.03213    -4.25402     0.76421    -0.10897    -0.10597
  largest force 5.0 meV/Å
point 6
DAV:  14    -0.246409905326E+03   -0.37398E-08   -0.13968E-07  3900   0.558E-03
   1 F= -.24640991E+03 E0= -.24640991E+03  d E =-.338127E-32  mag=    18.0000
  in kB      -3.80155    -4.05616    -4.21407     0.76236    -0.09652    -0.12758
  largest force 1.6 meV/Å
point 7
DAV:  14    -0.246409905390E+03   -0.30304E-08   -0.13318E-08  3900   0.189E-03
   1 F= -.24640991E+03 E0= -.24640991E+03  d E =-.149099E-31  mag=    18.0000
  in kB      -3.80663    -4.06076    -4.21866     0.76204    -0.09705    -0.12697
  largest force 1.5 meV/Å
```

Less the offset, the relaxed stress is -0.001 -0.044 -0.047 -0.007 -0.005 0.057 GPa, and the opposite strain's -0.035 -0.010 0.006 0.010 0.013 -0.076. Half their difference is 0.017 -0.017 -0.027 -0.008 -0.009 0.066 GPa. Doubled, that is 0.035 -0.034 -0.053 -0.016 -0.017 0.133 GPa, against the whole strain's 0.040 -0.044 -0.053 -0.016 -0.018 0.127. The difference has a part of 0.0017 GPa that is common to the three normal stresses, and at most 0.0086 GPa besides. The first is read as noise in the pressure, which any strain would have, and over a normal strain of 1% it is 0.17 GPa in a constant. The second holds noise as well as any curvature, and over the whole strain's smallest component, 1.5%, it is 0.57 GPa.

### The tensor

A least-squares fit of a tensor with the crystal's symmetry to all these stresses has 15 to spare. It leaves at most 0.20 GPa unexplained in a constant, and a standard deviation of 0.12 GPa. With the atoms relaxed it is, in GPa:

```
    35.4     12.6     10.6      0.0      0.6      2.6
    12.6     71.9     23.9      0.0     -1.8     -3.0
    10.6     23.9     86.8     -0.7     -3.9     -3.5
     0.0      0.0     -0.7     26.2     -2.5     -1.0
     0.6     -1.8     -3.9     -2.5      4.8     -1.2
     2.6     -3.0     -3.5     -1.0     -1.2      8.4
```

With the atoms clamped it is:

```
   103.7     41.3     47.7      1.1     -2.6     -7.5
    41.3    124.2     33.8      1.2      0.6     18.4
    47.7     33.8    141.9     -2.1      0.7    -17.4
     1.1      1.2     -2.1     38.7    -17.1      0.5
    -2.6      0.6      0.7    -17.1     52.8      1.1
    -7.5     18.4    -17.4      0.5      1.1     47.7
```

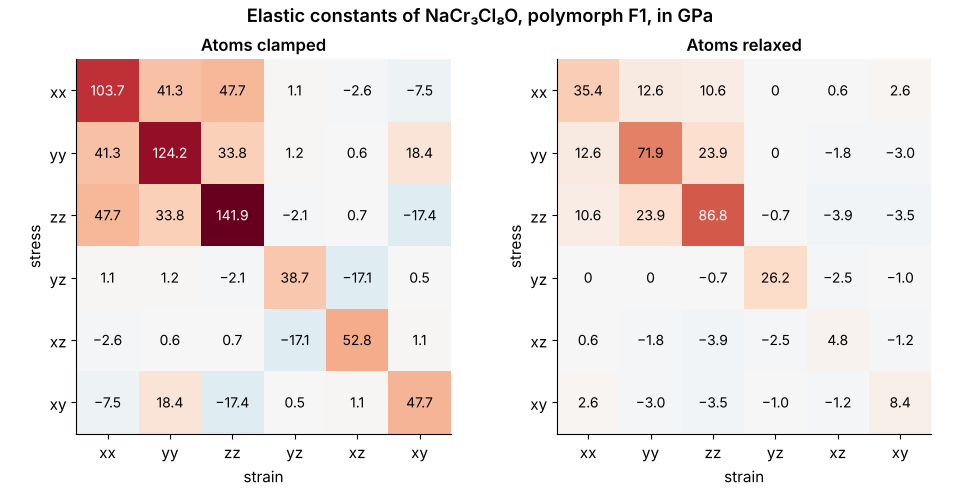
The elastic constants of polymorph F1 in GPa, with the atoms carried along by the strain (left) and after they relax (right). The atoms' own relaxation lowers the six diagonal constants by 32 to 91%.

The error bar of a constant is taken as the root of the summed squares of the fit's scatter, the change with the mesh and the change with the size of the strain, which is √(0.12² + 0.09² + 0.57²) = 0.59 GPa. A constant with an index of 1, 2 or 3 also has the noise in the pressure, which makes √(0.59² + 0.17²) = 0.61 GPa. It covers those alone, as far as the runs here test them. It leaves out the cutoff, the Fourier grids, the limit on forces, the stress left in the unstrained cell, the functional's error and the effect of temperature.

A crystal is mechanically stable if every strain costs energy, which needs all six eigenvalues to be positive in Kelvin's form, where each shear's row and column is multiplied by √2. They are 7.2, 16.4, 32.8, 52.9, 55.0 and 108.6 GPa. It is mechanically stable, since the tensor's least eigenvalue is 7.2 GPa, for a strain in the proportions ε₁ = −0.1, ε₃ = 0.07, ε₄ = 0.13, ε₅ = 1, ε₆ = 0.4. This tests uniform strains only. The atoms relax within each strained cell's own size and symmetry, so an unstable vibration need not show.

### A polycrystal's moduli

The compliance is the tensor's inverse. In 1/TPa it is:

```
   32.78    -5.53    -3.76    -2.11   -14.27   -15.89
   -5.53    16.44    -3.28     0.80     6.27     7.12
   -3.76    -3.28    13.83     1.96    13.49     7.88
   -2.11     0.80     1.96    41.19    26.23    10.46
  -14.27     6.27    13.49    26.23   249.58    50.04
  -15.89     7.12     7.88    10.46    50.04   137.29
```

Voigt's bound gives every grain the same strain. With A = C₁₁ + C₂₂ + C₃₃ = 194.1, B = C₁₂ + C₁₃ + C₂₃ = 47.2 and D = C₄₄ + C₅₅ + C₆₆ = 39.4 GPa, the bulk modulus is (A + 2B)/9 = 32.0 GPa and the shear modulus (A − B + 3D)/15 = 17.7 GPa. Reuss's bound gives every grain the same stress. The same sums of the compliance are A′ = 63.04, B′ = -12.58 and D′ = 428.06 per TPa, so the bulk modulus is 1/(A′ + 2B′) = 26.4 GPa and the shear modulus 15/(4A′ − 4B′ + 3D′) = 9.5 GPa.

Hill's means of the two bounds are K = 29.2 GPa and G = 13.6 GPa. Young's modulus is then 9KG/(3K + G) = 35.2 GPa, and Poisson's ratio (3K − 2G)/(6K + 2G) = 0.299. The universal index of anisotropy comes from the ratios of the bounds, as 5 × 17.676/9.454 + 32.040/26.397 − 6 = 4.56, where an isotropic solid has 0. The bounds are so far apart that the means are only a rough guide.

Pugh's ratio K/G is 2.15. The larger it is, the more easily the crystal shears for its resistance to compression.

### How it depends on direction

Written with four indices, C_ijkl is the entry of Voigt's matrix, and S_ijkl is that of the compliance above, halved for each of its two pairs of indices that is a shear. Along a unit vector n, Young's modulus is 1/(S_ijkl n_i n_j n_k n_l), and the linear compressibility, by which a pressure shortens that direction, is S_ijkk n_i n_j. The shear modulus and Poisson's ratio also depend on a second direction at right angles, so the table has their ranges. The squares of the three sound speeds are the eigenvalues of C_ijkl n_j n_l over the density. The directions are those of the conventional cell.

| direction | Young's modulus (GPa) | linear compressibility (1/TPa) | shear modulus (GPa) | Poisson's ratio | sound speeds (km/s) |
| --- | --- | --- | --- | --- | --- |
| [1 0 0] | 30.5 | 23.48 | 3.7 to 8.5 | 0.10 to 0.18 | 1.23, 1.71, 3.49 |
| [0 1 0] | 62.5 | 7.87 | 7.0 to 26.5 | 0.22 to 0.29 | 1.63, 3.01, 4.97 |
| [0 0 1] | 76.2 | 6.53 | 4.4 to 26.4 | 0.06 to 0.45 | 1.32, 3.01, 5.44 |
| [1 1 0] | 25.3 | 14.25 | 6.2 to 18.2 | -0.05 to 0.69 | 2.19, 2.52, 3.93 |
| [1 −1 0] | 20.0 | 16.72 | 7.7 to 18.1 | 0.03 to 0.64 | 2.31, 2.43, 3.91 |
| [1 0 1] | 27.8 | 10.35 | 6.7 to 18.3 | -0.10 to 0.81 | 1.68, 2.83, 5.10 |
| [1 0 −1] | 28.3 | 7.22 | 6.4 to 20.9 | 0.02 to 0.77 | 1.75, 2.88, 5.12 |
| [0 1 1] | 75.9 | 6.65 | 3.7 to 26.7 | 0.08 to 0.42 | 1.13, 3.02, 5.44 |
| [0 1 −1] | 71.9 | 6.75 | 5.7 to 26.6 | 0.14 to 0.37 | 1.51, 3.03, 5.32 |
| [1 1 1] | 23.1 | 9.97 | 6.2 to 21.0 | 0.06 to 0.71 | 1.63, 2.90, 5.07 |
| [1 1 −1] | 35.8 | 6.84 | 7.3 to 22.2 | -0.04 to 0.79 | 1.82, 2.96, 5.08 |
| [1 −1 1] | 37.7 | 10.11 | 7.4 to 17.5 | -0.17 to 0.79 | 1.71, 2.87, 5.07 |
| [1 −1 −1] | 26.4 | 7.84 | 5.5 to 19.9 | 0.10 to 0.69 | 1.60, 2.86, 5.13 |

Over all directions, given as Cartesian unit vectors, Young's modulus runs from 12.4 GPa along (0.66, 0.31, 0.68) to 77.0 GPa along (-0.06, -0.01, 1.00), and the linear compressibility runs from 6.23 per TPa along (-0.16, -0.27, 0.95) to 23.93 per TPa along (0.99, -0.02, 0.16). The shear modulus runs from 3.6 to 27.4 GPa, and Poisson's ratio from -0.20 to 0.87. For some directions of pull it widens sideways, with a negative Poisson's ratio.

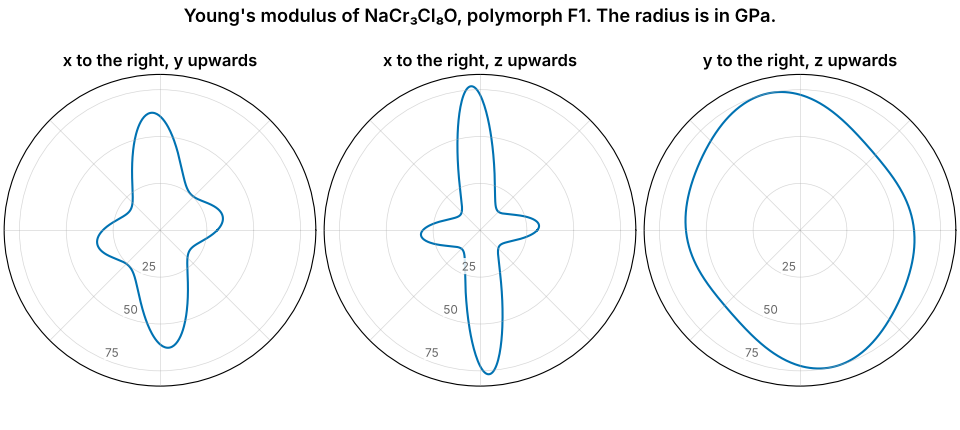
Young's modulus of polymorph F1 along each direction in the three Cartesian planes. An isotropic solid would give three equal circles. Over all directions, in these planes or not, it runs from 12.4 to 77.0 GPa.

### Sound and the Debye temperature

With the standard atomic masses, the cell's 957.15 u in 542.78 Å³ make a density ρ of 2.928 g/cm³. In a polycrystal the longitudinal speed is √((K + 4G/3)/ρ) = 4.019 km/s and the transverse √(G/ρ) = 2.152 km/s. With these as v_l and v_t, Debye's mean speed is v = [(2/v_t³ + 1/v_l³)/3]^(−1/3) = 2.404 km/s. Averaging the single crystal's own 1/v³ over directions gives 2.225 km/s instead. With 26 atoms in the cell, Debye's wave number is k_D = (6π² N/V)^(1/3) = 1.4156 per Å, and the Debye temperature is ħ k_D v/k_B = 260 K. It governs the lattice's heat capacity at low temperatures, and ignores the optical branches.

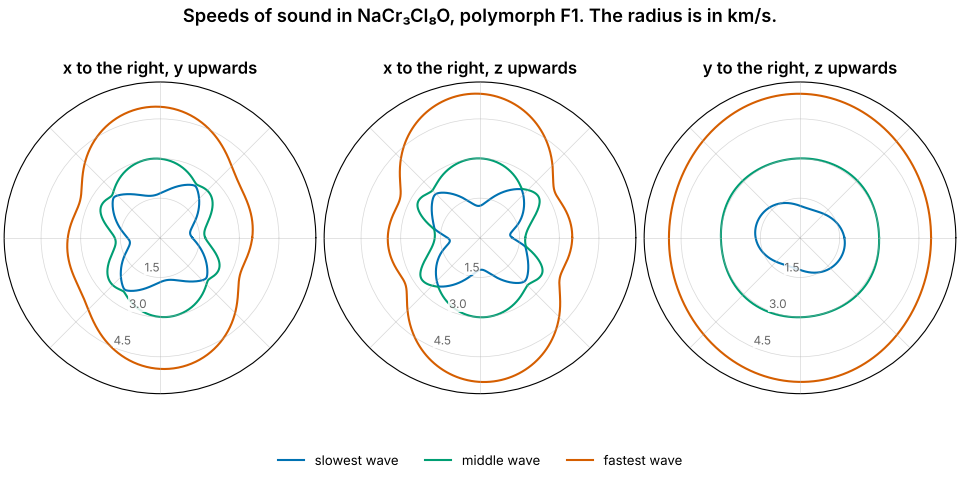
The phase speeds of the three sound waves of polymorph F1 along each direction in the three Cartesian planes. In these planes the slowest falls to 1.15 km/s, and the fastest reaches 5.46 km/s.

For error bars, the working above was repeated on 1,000 tensors. In each, every independent constant was shifted by a Gaussian draw with a standard deviation of 0.59 GPa. The noise in the pressure, 0.17 GPa, was drawn once for all the constants whose indices are both at most 3, and separately for each that has one such index. Half the range that holds the middle 68% of the results gives K = 29.2 ± 0.3 GPa, G = 13.6 ± 0.5 GPa, a Young's modulus of 35.2 ± 1.2 GPa, a Poisson's ratio of 0.299 ± 0.007, a longitudinal speed of 4.02 ± 0.03 km/s, a transverse speed of 2.15 ± 0.04 km/s and a Debye temperature of 260 ± 5 K. These leave out the uncertainty of Hill's mean itself, which the bounds put within ±2.8 GPa for K and ±4.1 GPa for G.

### Films

A film that is held to a substrate has an equal strain e in its plane and no stress on its faces. Its energy per volume is M e², where M is the plane's biaxial modulus, and its strain along the normal is proportional to e. The tensor gives these for the low-index planes:

| plane | biaxial modulus (GPa) | normal strain over e | energy at a misfit of 2% (meV/atom) |
| --- | --- | --- | --- |
| (1 0 0) | 97.5 | -0.61 | 5.1 |
| (0 1 0) | 62.2 | -0.51 | 3.2 |
| (0 0 1) | 59.4 | -0.40 | 3.1 |
| (1 1 0) | 59.4 | -0.92 | 3.1 |
| (1 0 1) | 54.4 | -1.17 | 2.8 |
| (1 0 −1) | 50.4 | -1.13 | 2.6 |
| (1 −1 0) | 51.5 | -1.13 | 2.7 |
| (0 1 1) | 60.1 | -0.53 | 3.1 |
| (0 1 −1) | 61.6 | -0.51 | 3.2 |
| (1 1 1) | 51.0 | -1.08 | 2.7 |
| (1 1 −1) | 61.6 | -0.82 | 3.2 |
| (1 −1 1) | 54.7 | -1.06 | 2.9 |
| (1 −1 −1) | 48.0 | -1.15 | 2.5 |

### How far to trust it

These are the constants of a perfect crystal at 0 K without vibrations. Warming usually softens a crystal, and pores soften a polycrystal much more. No error bar here covers the functional's own error.

## Compression and biaxial strain of NaCr3Cl8O, polymorph F1

The elastic constants hold for small strains. These calculations go further, to see how the crystal stiffens under pressure, which of its bonds give way, and what it would cost to hold it to a substrate. They also follow its gap.

The values are for this polymorph's structure S1.

### The set-up

The settings and the unstrained structure are those of the elastic constants: VASP with plane waves up to 600 eV and r²SCAN+rVV10 with a Hubbard U of 2.2 eV on Cr's d shell (fitted to HSE06's moment), in a cell of 26 atoms with a 3×3×2 k-mesh. There is no spin–orbit coupling. The spins are in the lowest collinear order that was found for this structure. Normal stresses first have the finite basis's offset taken off, which the strained cells put at 0.416 GPa, with tension positive, times the unstrained volume over the cell's own. The unstrained cell keeps a stress of -0.017 -0.032 -0.020 0.004 0.001 -0.005 GPa, with tension positive and in the order xx, yy, zz, yz, xz, xy. All pressures, stresses and energies here are counted from the unstrained cell's. A gap is the least over the k-mesh and the two k-points at which an earlier k-mesh had its band edges, so an edge that moved elsewhere, or to another k-point that was equivalent before the strain, would be missed. That earlier run had no U, so the true gap may be smaller even at rest. The k-points are in the calculated cell's reciprocal vectors. A relaxation starts from a guess in the open learned potential PET-OMat, as far as that stays near the start, and DFT takes it to forces under 10 meV/Å, or 20 after eight points. One that doesn't get there may end by repeating its best geometry. For each point the listings have VASP's last cycle, its energy in eV and its stress, and then the largest force. The stress is in kbar, in the order xx, yy, zz, xy, yz, zx, and is positive in compression, so a tenth of the mean of the first three is a pressure in GPa. The unstrained cell's last point was:

```
DAV:  14    -0.246411139571E+03   -0.21246E-08   -0.19121E-08  3900   0.194E-03
   1 F= -.24641114E+03 E0= -.24641114E+03  d E =-.150818E-33  mag=    18.0000
  in kB      -3.98717    -3.84571    -3.96533     0.05357    -0.04239    -0.01227
```

The levels, in eV, are:

```
on the mesh  k = 0.0000 0.0000 0.5000  spin 1  highest filled 2.5074  lowest empty 4.3821
on the mesh  k = -0.3333 0.3333 0.0000  spin 1  highest filled 2.4616  lowest empty 4.3489
at an edge   k = 0.0000 0.0000 0.5000  spin 1  highest filled 2.5075  lowest empty 4.3819
at an edge   k = 0.5000 0.5000 0.5000  spin 1  highest filled 2.4445  lowest empty 4.3342
at an edge   k = 0.0000 0.0000 0.5000  spin 2  highest filled 1.2901  lowest empty 5.4475
at an edge   k = 0.5000 0.5000 0.5000  spin 2  highest filled 1.2765  lowest empty 5.5116
```

The gap is 4.3342 − 2.5075 = 1.8267 eV.

### Under pressure

At each pressure the cell and the atoms relax to the least enthalpy, E + PV. The cell keeps its atoms and whatever symmetry it has, so a transition that needs a larger or less symmetric one would not show. Space groups are those found within 0.01 Å.

At a target of -0.75 GPa the points were:

```
point 1
DAV:  22    -0.246381806908E+03   -0.12872E-05   -0.35175E-06  5760   0.226E-02
   1 F= -.24638181E+03 E0= -.24638181E+03  d E =-.829695E-45  mag=    18.0001
  in kB     -10.21016   -10.34160   -10.13068    -0.18004    -0.20234     0.14421
  largest force 24.5 meV/Å
point 2
DAV:  13    -0.246372474943E+03   -0.44094E-06   -0.58111E-07  3945   0.110E-02
   1 F= -.24637247E+03 E0= -.24637247E+03  d E =-.879724E-31  mag=    18.0000
  in kB     -11.10223   -11.13060   -11.11622     0.04900    -0.05664     0.04267
  largest force 9.6 meV/Å
point 3
DAV:   9    -0.246367141295E+03    0.96571E-06   -0.22699E-06  5010   0.224E-02
   1 F= -.24636714E+03 E0= -.24636714E+03  d E =-.686951E-28  mag=    18.0000
  in kB     -11.42854   -11.36198   -11.49481     0.08839    -0.02692    -0.03228
  largest force 6.3 meV/Å
```

The last point's cell, positions and forces are:

```
  volume of cell :      561.25
      direct lattice vectors                 reciprocal lattice vectors
     6.121493384 -0.001657774  0.008420977     0.163351908  0.016671582  0.008314098
    -0.616927844  6.045031942 -0.000469437    -0.000001528  0.165427557  0.033677470
    -0.456811612 -3.087577390 15.166509999    -0.000090699 -0.000004136  0.065931173

 POSITION                                       TOTAL-FORCE (eV/Angst)
 -----------------------------------------------------------------------------------
      4.79916      5.12608      2.48638         0.003306     -0.003734      0.003372
      0.24859     -2.17028     12.68808        -0.003306      0.003734     -0.003372
      1.47559      2.62924     12.66682        -0.002167     -0.005098      0.000823
      3.57216      0.32656      2.50764         0.002167      0.005098     -0.000823
      1.38571      0.57005      0.58471         0.002067     -0.000947     -0.000506
      0.40858      3.44865      9.67987         0.000723     -0.000697      0.001939
      4.26307     -0.66380      9.24726         0.000966     -0.001565      0.003690
      0.56512      0.43159     11.01566        -0.000081     -0.001185     -0.001463
      3.76451      2.29867     10.82451        -0.000896      0.001641     -0.000316
      4.18239      2.23398      7.46458         0.000655     -0.001308      0.000284
      0.86536      0.72182      7.70988        -0.000655      0.001308     -0.000284
      3.79549     -0.89483     12.63568        -0.002824     -0.003110     -0.000593
      0.47189      0.49655     14.32152         0.000837     -0.000422      0.000802
      3.66204      2.38575     14.58975        -0.002067      0.000947      0.000506
      4.63918     -0.49285      5.49459        -0.000723      0.000697     -0.001939
      0.78468      3.61959      5.92720        -0.000966      0.001565     -0.003690
      4.57587      2.45925      0.85295        -0.000837      0.000422     -0.000802
      1.25226      3.85062      2.53879         0.002824      0.003110      0.000593
      1.28324      0.65713      4.34995         0.000896     -0.001641      0.000316
      4.48264      2.52420      4.15880         0.000081      0.001185      0.001463
     -0.33799      1.56459      5.86437         0.000205      0.000751      0.000452
      5.49892     -1.65648     11.13686         0.002725     -0.002623      0.005026
      5.38574      1.39120      9.31009        -0.000205     -0.000751     -0.000452
      5.45098     -1.59373     14.19968         0.002183     -0.001302     -0.001841
     -0.45116      4.61227      4.03760        -0.002725      0.002623     -0.005026
     -0.40322      4.54953      0.97478        -0.002183      0.001302      0.001841
 -----------------------------------------------------------------------------------
    total drift:                                0.000000      0.000000      0.000000
```

The levels, in eV, are:

```
on the mesh  k = 0.0000 0.0000 0.5000  spin 1  highest filled 2.1959  lowest empty 4.0666
on the mesh  k = -0.3333 0.3333 0.0000  spin 1  highest filled 2.1509  lowest empty 4.0286
at an edge   k = 0.0000 0.0000 0.5000  spin 1  highest filled 2.1955  lowest empty 4.0669
at an edge   k = 0.5000 0.5000 0.5000  spin 1  highest filled 2.1328  lowest empty 4.0136
at an edge   k = 0.0000 0.0000 0.5000  spin 2  highest filled 0.9839  lowest empty 5.1664
at an edge   k = 0.5000 0.5000 0.5000  spin 2  highest filled 0.9695  lowest empty 5.2389
```

The gap is 4.0136 − 2.1959 = 1.8177 eV.

At a target of 0.75 GPa the points were:

```
point 1
DAV:  22    -0.246382659421E+03    0.41888E-06   -0.57115E-06  6330   0.214E-02
   1 F= -.24638266E+03 E0= -.24638266E+03  d E =-.363479E-59  mag=    18.0000
  in kB       2.69755     2.66836     2.39688     0.27400     0.04636     0.10074
  largest force 15.6 meV/Å
point 2
DAV:  13    -0.246378849676E+03   -0.34912E-06   -0.18852E-06  4905   0.182E-02
   1 F= -.24637885E+03 E0= -.24637885E+03  d E =-.211372E-49  mag=    18.0000
  in kB       3.18853     3.54704     3.37900     0.12717    -0.02311     0.07214
  largest force 15.9 meV/Å
point 3
DAV:  10    -0.246377356191E+03   -0.79986E-06   -0.15949E-06  4485   0.168E-02
   1 F= -.24637736E+03 E0= -.24637736E+03  d E =-.579629E-46  mag=    18.0000
  in kB       3.50736     3.63515     3.54331     0.05970    -0.06238     0.02523
  largest force 5.7 meV/Å
```

The last point's cell, positions and forces are:

```
  volume of cell :      528.87
      direct lattice vectors                 reciprocal lattice vectors
     5.898406810  0.000879644 -0.024037464     0.169572758  0.016799594  0.009314163
    -0.591904417  5.974821464 -0.000398112     0.000114118  0.167382597  0.034128004
    -0.521301805 -3.060096428 15.010147684     0.000271559  0.000031343  0.066637417

 POSITION                                       TOTAL-FORCE (eV/Angst)
 -----------------------------------------------------------------------------------
      4.62341      5.08230      2.43963        -0.005419     -0.000971      0.001573
      0.16179     -2.16670     12.54608         0.005419      0.000971     -0.001573
      1.37129      2.56027     12.50625        -0.001343      0.001819      0.000991
      3.41391      0.35533      2.47947         0.001343     -0.001819     -0.000991
      1.37358      0.57886      0.58280        -0.001613      0.001740      0.000600
      0.36199      3.41370      9.55680         0.001144     -0.000088     -0.001615
      3.97565     -0.66777      9.07937         0.001155      0.000289     -0.001126
      0.50345      0.41294     10.90476        -0.000449     -0.000041     -0.000015
      3.50134      2.25036     10.66991        -0.000233     -0.000794     -0.001200
      3.94152      2.23851      7.33749        -0.000371      0.000548     -0.000453
      0.84368      0.67710      7.64823         0.000371     -0.000548      0.000453
      3.49897     -0.87205     12.46432         0.001107      0.001464     -0.000621
      0.42464      0.48040     14.16237         0.000623     -0.000485      0.000529
      3.41162      2.33675     14.40291         0.001613     -0.001740     -0.000600
      4.42321     -0.49809      5.42891        -0.001144      0.000088      0.001615
      0.80955      3.58338      5.90634        -0.001155     -0.000289      0.001126
      4.36056      2.43520      0.82335        -0.000623      0.000485     -0.000529
      1.28623      3.78766      2.52139        -0.001107     -0.001464      0.000621
      1.28386      0.66524      4.31581         0.000233      0.000794      0.001200
      4.28175      2.50266      4.08096         0.000449      0.000041      0.000015
     -0.33575      1.54777      5.81742         0.001762      0.000092      0.000233
      5.19587     -1.63999     10.96947        -0.002993     -0.002215     -0.002727
      5.12095      1.36784      9.16829        -0.001762     -0.000092     -0.000233
      5.15202     -1.57645     14.01992        -0.004480     -0.000439      0.001098
     -0.41067      4.55559      4.01624         0.002993      0.002215      0.002727
     -0.36682      4.49206      0.96580         0.004480      0.000439     -0.001098
 -----------------------------------------------------------------------------------
    total drift:                               -0.000000     -0.000000      0.000000
```

The levels, in eV, are:

```
on the mesh  k = 0.0000 0.0000 0.5000  spin 1  highest filled 2.7605  lowest empty 4.6388
on the mesh  k = -0.3333 0.3333 0.0000  spin 1  highest filled 2.7139  lowest empty 4.6118
at an edge   k = 0.0000 0.0000 0.5000  spin 1  highest filled 2.7604  lowest empty 4.6390
at an edge   k = 0.5000 0.5000 0.5000  spin 1  highest filled 2.6967  lowest empty 4.5992
at an edge   k = 0.0000 0.0000 0.5000  spin 2  highest filled 1.5391  lowest empty 5.6752
at an edge   k = 0.5000 0.5000 0.5000  spin 2  highest filled 1.5247  lowest empty 5.7282
```

The gap is 4.5992 − 2.7605 = 1.8387 eV.

At a target of 2.00 GPa the points were:

```
point 1
DAV:  19    -0.246251723037E+03    0.50724E-06   -0.33479E-06  6210   0.382E-02
   1 F= -.24625172E+03 E0= -.24625172E+03  d E =-.330676E-22  mag=    17.9997
  in kB      14.12629    13.98849    13.57717     0.49119     0.07736     0.04557
  largest force 31.4 meV/Å
point 2
DAV:  11    -0.246228844334E+03   -0.99960E-06   -0.11625E-06  4860   0.265E-02
   1 F= -.24622884E+03 E0= -.24622884E+03  d E =-.236600E-18  mag=    18.0000
  in kB      15.41876    15.80548    15.55830     0.16199     0.07398     0.09977
  largest force 30.2 meV/Å
point 3
DAV:  10    -0.246220643932E+03    0.79039E-06   -0.17289E-06  5010   0.187E-02
   1 F= -.24622064E+03 E0= -.24622064E+03  d E =-.436634E-13  mag=    18.0000
  in kB      16.02861    16.08868    16.09667     0.06588    -0.01956     0.06160
  largest force 9.3 meV/Å
point 4
DAV:   9    -0.246223710978E+03    0.73879E-06   -0.13277E-06  4395   0.180E-02
   1 F= -.24622371E+03 E0= -.24622371E+03  d E =-.172299E-11  mag=    18.0000
  in kB      15.84001    15.90098    15.85691     0.09336    -0.02515     0.05640
  largest force 6.8 meV/Å
```

The last point's cell, positions and forces are:

```
  volume of cell :      511.01
      direct lattice vectors                 reciprocal lattice vectors
     5.790467473 -0.006354123 -0.046811437     0.172797886  0.017152271  0.010073432
    -0.588222147  5.927257274 -0.002221663     0.000464216  0.168771102  0.034513747
    -0.566254616 -3.045206725 14.898578334     0.000543001  0.000079060  0.067157296

 POSITION                                       TOTAL-FORCE (eV/Angst)
 -----------------------------------------------------------------------------------
      4.53652      5.04503      2.40477        -0.003624     -0.005467     -0.000233
      0.09947     -2.16933     12.44477         0.003624      0.005467      0.000233
      1.29111      2.51732     12.38888         0.001216     -0.003773     -0.001078
      3.34488      0.35838      2.46067        -0.001216      0.003773      0.001078
      1.36533      0.58713      0.58034         0.000807      0.000518     -0.001238
      0.31637      3.38658      9.47059        -0.002845      0.000844      0.001009
      3.82377     -0.68844      8.95635        -0.003624      0.000051      0.000402
      0.44952      0.39687     10.82615        -0.003106     -0.000584      0.001757
      3.35135      2.19998     10.55550        -0.001896      0.002181      0.002195
      3.81240      2.22533      7.24479         0.001772      0.001533     -0.000496
      0.82359      0.65036      7.60475        -0.001772     -0.001533      0.000496
      3.33736     -0.87264     12.34133        -0.003232     -0.001447      0.003244
      0.38223      0.46726     14.04775        -0.001102     -0.001695     -0.002421
      3.27066      2.28856     14.26921        -0.000807     -0.000518      0.001238
      4.31962     -0.51088      5.37895         0.002845     -0.000844     -0.001009
      0.81222      3.56414      5.89320         0.003624     -0.000051     -0.000402
      4.25376      2.40843      0.80180         0.001102      0.001695      0.002421
      1.29863      3.74833      2.50822         0.003232      0.001447     -0.003244
      1.28464      0.67572      4.29405         0.001896     -0.002181     -0.002195
      4.18647      2.47883      4.02339         0.003106      0.000584     -0.001757
     -0.33865      1.53755      5.78285         0.001916      0.000281      0.000602
      5.02886     -1.64535     10.84996        -0.006653     -0.001547     -0.000329
      4.97464      1.33815      9.06670        -0.001916     -0.000281     -0.000602
      4.98811     -1.57911     13.89184        -0.002758     -0.002037     -0.001704
     -0.39287      4.52105      3.99959         0.006653      0.001547      0.000329
     -0.35212      4.45481      0.95771         0.002758      0.002037      0.001704
 -----------------------------------------------------------------------------------
    total drift:                               -0.000000     -0.000000      0.000000
```

The levels, in eV, are:

```
on the mesh  k = 0.0000 0.0000 0.5000  spin 1  highest filled 3.1100  lowest empty 4.9954
on the mesh  k = -0.3333 0.3333 0.0000  spin 1  highest filled 3.0621  lowest empty 4.9797
at an edge   k = 0.0000 0.0000 0.5000  spin 1  highest filled 3.1103  lowest empty 4.9952
at an edge   k = 0.5000 0.5000 0.5000  spin 1  highest filled 3.0453  lowest empty 4.9703
at an edge   k = 0.0000 0.0000 0.5000  spin 2  highest filled 1.8948  lowest empty 5.9882
at an edge   k = 0.5000 0.5000 0.5000  spin 2  highest filled 1.8679  lowest empty 6.0182
```

The gap is 4.9703 − 3.1103 = 1.8600 eV.

At a target of 3.00 GPa the points were:

```
point 1
DAV:  20    -0.246088965415E+03    0.43459E-07   -0.93113E-06  7530   0.501E-02
   1 F= -.24608897E+03 E0= -.24608897E+03  d E =-.293982E-26  mag=    17.9998
  in kB      23.21051    23.06825    22.40048     0.60398     0.01238     0.03964
  largest force 41.8 meV/Å
point 2
DAV:  13    -0.246046635177E+03   -0.11088E-05   -0.24463E-06  5175   0.190E-02
   1 F= -.24604664E+03 E0= -.24604664E+03  d E =-.694875E-13  mag=    18.0000
  in kB      25.43978    26.02586    25.72709     0.13665     0.04145     0.08104
  largest force 31.1 meV/Å
point 3
DAV:  10    -0.246042343434E+03    0.47764E-06   -0.10580E-06  4830   0.147E-02
   1 F= -.24604234E+03 E0= -.24604234E+03  d E =-.141703E-78  mag=    18.0000
  in kB      25.82286    25.93041    25.88479     0.07660    -0.02699     0.09253
  largest force 6.2 meV/Å
point 4
DAV:   7    -0.246046028775E+03   -0.37947E-06   -0.12607E-05  7125   0.263E-02
   1 F= -.24604603E+03 E0= -.24604603E+03  d E =-.199455E-19  mag=    18.0000
  in kB      25.48133    25.58880    25.48034     0.07446    -0.04370     0.00784
  largest force 4.6 meV/Å
```

The last point's cell, positions and forces are:

```
  volume of cell :      499.63
      direct lattice vectors                 reciprocal lattice vectors
     5.722587564 -0.003147103 -0.044799545     0.174834440  0.017157262  0.010075885
    -0.578087944  5.892688396 -0.003246829     0.000365075  0.169756768  0.034708641
    -0.557063420 -3.030070226 14.825653764     0.000528387  0.000089022  0.067488699

 POSITION                                       TOTAL-FORCE (eV/Angst)
 -----------------------------------------------------------------------------------
      4.48454      5.02372      2.39849        -0.003261     -0.002416     -0.001057
      0.10290     -2.16425     12.37912         0.003261      0.002416      0.001057
      1.29064      2.49125     12.32568         0.000799      0.000003     -0.001506
      3.29680      0.36822      2.45193        -0.000799     -0.000003      0.001506
      1.35927      0.59131      0.57943         0.000508     -0.000113      0.000080
      0.32920      3.36894      9.40924         0.000042      0.000736      0.000462
      3.76159     -0.68884      8.90001        -0.000370     -0.000049      0.000702
      0.45865      0.39053     10.77118         0.000780      0.000098      0.001560
      3.30420      2.17894     10.50706         0.001579      0.000997      0.001786
      3.75441      2.22937      7.21191         0.001259      0.000517      0.000877
      0.83303      0.63010      7.56570        -0.001259     -0.000517     -0.000877
      3.27788     -0.85914     12.27958         0.000693     -0.000296      0.000609
      0.39699      0.46186     13.97277         0.000265      0.000103      0.000253
      3.22817      2.26816     14.19818        -0.000508      0.000113     -0.000080
      4.25824     -0.50947      5.36837        -0.000042     -0.000736     -0.000462
      0.82584      3.54831      5.87760         0.000370      0.000049     -0.000702
      4.19045      2.39761      0.80484        -0.000265     -0.000103     -0.000253
      1.30955      3.71861      2.49803        -0.000693      0.000296     -0.000609
      1.28324      0.68053      4.27055        -0.001579     -0.000997     -0.001786
      4.12878      2.46894      4.00643        -0.000780     -0.000098     -0.001560
     -0.33159      1.53003      5.75949         0.001616     -0.000381      0.000858
      4.96461     -1.63471     10.79005        -0.003938      0.001257     -0.001957
      4.91902      1.32944      9.01812        -0.001616      0.000381     -0.000858
      4.92547     -1.56797     13.82476        -0.002386     -0.000644      0.001395
     -0.37717      4.49418      3.98756         0.003938     -0.001257      0.001957
     -0.33803      4.42745      0.95284         0.002386      0.000644     -0.001395
 -----------------------------------------------------------------------------------
    total drift:                                0.000000     -0.000000      0.000000
```

The levels, in eV, are:

```
on the mesh  k = 0.0000 0.0000 0.5000  spin 1  highest filled 3.3455  lowest empty 5.2382
on the mesh  k = -0.3333 0.3333 0.0000  spin 1  highest filled 3.2964  lowest empty 5.2311
at an edge   k = 0.0000 0.0000 0.5000  spin 1  highest filled 3.3455  lowest empty 5.2382
at an edge   k = 0.5000 0.5000 0.5000  spin 1  highest filled 3.2794  lowest empty 5.2259
at an edge   k = 0.0000 0.0000 0.5000  spin 2  highest filled 2.1368  lowest empty 6.1984
at an edge   k = 0.5000 0.5000 0.5000  spin 2  highest filled 2.0986  lowest empty 6.2170
```

The gap is 5.2259 − 3.3455 = 1.8804 eV.

At a target of 5.00 GPa the points were:

```
point 1
DAV:  22    -0.245658963307E+03   -0.61824E-07   -0.62291E-06  6105   0.221E-02
   1 F= -.24565896E+03 E0= -.24565896E+03  d E =-.192345E-23  mag=    18.0001
  in kB      42.14535    41.71705    41.06484     0.75168     0.20879    -0.05104
  largest force 66.7 meV/Å
point 2
DAV:  13    -0.245582695367E+03   -0.10258E-05   -0.82330E-07  4800   0.204E-02
   1 F= -.24558270E+03 E0= -.24558270E+03  d E =-.858245E-24  mag=    18.0000
  in kB      44.95949    46.16999    45.50940     0.14474     0.01040     0.15726
  largest force 45.8 meV/Å
point 3
DAV:  10    -0.245579233822E+03   -0.96220E-06   -0.46632E-06  6570   0.170E-02
   1 F= -.24557923E+03 E0= -.24557923E+03  d E =-.322644E-21  mag=    18.0000
  in kB      45.70529    45.72923    45.74711     0.06583    -0.04389     0.10069
  largest force 8.6 meV/Å
point 4
DAV:   9    -0.245587709094E+03    0.69475E-06   -0.14181E-06  4035   0.181E-02
   1 F= -.24558771E+03 E0= -.24558771E+03  d E =-.127303E-19  mag=    18.0000
  in kB      45.28287    45.43638    45.31003     0.07426    -0.04771     0.00959
  largest force 5.7 meV/Å
```

The last point's cell, positions and forces are:

```
  volume of cell :      481.14
      direct lattice vectors                 reciprocal lattice vectors
     5.623661148 -0.006756116 -0.050974447     0.177935251  0.017460348  0.010389344
    -0.571694291  5.829997969 -0.006663199     0.000524899  0.171618306  0.035162307
    -0.562478755 -3.007680272 14.688121572     0.000617754  0.000138449  0.068134232

 POSITION                                       TOTAL-FORCE (eV/Angst)
 -----------------------------------------------------------------------------------
      4.41008      4.97737      2.37406        -0.001544     -0.001736      0.000932
      0.07941     -2.16181     12.25642         0.001544      0.001736     -0.000932
      1.25785      2.45312     12.20239         0.001761     -0.000466      0.000519
      3.23164      0.36245      2.42809        -0.001761      0.000466     -0.000519
      1.35048      0.60017      0.57435         0.001316     -0.001582     -0.001576
      0.32065      3.33461      9.30159        -0.001552      0.002501      0.000165
      3.65263     -0.70532      8.78063        -0.000698      0.002723      0.002044
      0.44234      0.37679     10.67282        -0.000406      0.003218      0.000356
      3.20541      2.12508     10.39866        -0.002233      0.004725     -0.002194
      3.65565      2.21833      7.13130         0.000304     -0.000828     -0.001993
      0.83384      0.59723      7.49918        -0.000304      0.000828      0.001993
      3.16581     -0.85083     12.15382        -0.001282      0.001200      0.003980
      0.39424      0.44787     13.82984         0.000042     -0.000015      0.000419
      3.13901      2.21539     14.05614        -0.001316      0.001582      0.001576
      4.16884     -0.51905      5.32890         0.001552     -0.002501     -0.000165
      0.83686      3.52089      5.84985         0.000698     -0.002723     -0.002044
      4.09525      2.36769      0.80065        -0.000042      0.000015     -0.000419
      1.32368      3.66639      2.47666         0.001282     -0.001200     -0.003980
      1.28408      0.69049      4.23183         0.002233     -0.004725      0.002194
      4.04715      2.43877      3.95766         0.000406     -0.003218     -0.000356
     -0.32594      1.51503      5.71345         0.000319     -0.001318     -0.000842
      4.84425     -1.63074     10.66790        -0.000620      0.002240      0.000488
      4.81543      1.30053      8.91703        -0.000319      0.001318      0.000842
      4.80878     -1.56271     13.68961         0.000066     -0.001719     -0.000066
     -0.35476      4.44630      3.96259         0.000620     -0.002240     -0.000488
     -0.31929      4.37827      0.94087        -0.000066      0.001719      0.000066
 -----------------------------------------------------------------------------------
    total drift:                                0.000000      0.000000     -0.000000
```

The levels, in eV, are:

```
on the mesh  k = 0.0000 0.0000 0.5000  spin 1  highest filled 3.7556  lowest empty 5.6641
at an edge   k = 0.0000 0.0000 0.5000  spin 1  highest filled 3.7556  lowest empty 5.6641
at an edge   k = 0.5000 0.5000 0.5000  spin 1  highest filled 3.6871  lowest empty 5.6749
at an edge   k = 0.0000 0.0000 0.5000  spin 2  highest filled 2.5586  lowest empty 6.5650
at an edge   k = 0.5000 0.5000 0.5000  spin 2  highest filled 2.4987  lowest empty 6.5537
```

The gap is 5.6641 − 3.7556 = 1.9085 eV.

Together, the points are:

| pressure (GPa) | volume (Å³/atom) | energy (meV/atom) | a, b, c (Å) | space group | gap (eV) | cell's moment (μB) | largest atom's moment (μB) | Cr–Cl (Å) | Cr–O (Å) | Na–Cl (Å) | Na–O (Å) |
| --- | --- | --- | --- | --- | --- | --- | --- | --- | --- | --- | --- |
| -0.763 | 21.586 | 1.69 | 6.1215, 6.0764, 15.4843 | P-1 | 1.818 | 18.00 | 2.40 | 2.3924 | 1.8568 | 2.9136 | 2.2253 |
| 0.000 | 20.876 | 0.00 | 5.9893, 6.0387, 15.4004 | P-1 | 1.827 | 18.00 | 2.40 | 2.3855 | 1.8535 | 2.8565 | 2.2063 |
| 0.760 | 20.341 | 1.30 | 5.8985, 6.0041, 15.3278 | P-1 | 1.839 | 18.00 | 2.39 | 2.3792 | 1.8506 | 2.8155 | 2.1917 |
| 2.006 | 19.654 | 7.21 | 5.7907, 5.9564, 15.2171 | P-1 | 1.860 | 18.00 | 2.38 | 2.3698 | 1.8466 | 2.7676 | 2.1702 |
| 2.981 | 19.217 | 14.04 | 5.7228, 5.9210, 15.1424 | P-1 | 1.880 | 18.00 | 2.37 | 2.3628 | 1.8440 | 2.7349 | 2.1567 |
| 4.981 | 18.505 | 31.67 | 5.6239, 5.8580, 15.0034 | P-1 | 1.909 | 18.00 | 2.36 | 2.3502 | 1.8385 | 2.6886 | 2.1311 |

By 4.98 GPa the crystal's lengths have changed by -3.94% on average, and its mean bond lengths by -1.48% for Cr–Cl, -0.81% for Cr–O, -5.88% for Na–Cl and -3.41% for Na–O. The columns of bonds follow the same pairs of atoms at every pressure, those that at rest are within 1.2 times an atom's nearest distance and under 1 Å longer than the sum of the covalent radii, or else under 1.1 times that sum, counting only a cation's distances to anions.

The Birch–Murnaghan equation of third order is P = (3K/2)(x⁷ − x⁵)[1 + (3/4)(K′ − 4)(x² − 1)], with x = (V₀/V)^(1/3). With V₀ held at 20.876 Å³/atom, a fit to 6 points gives K = 26.3 ± 0.1 GPa and K′ = 7.72 ± 0.11, where the error bars are the standard errors of the fit. It returns the pressures -0.773 0.000 0.755 1.997 2.982 4.983 GPa, and misses none by more than 0.010. The same equation fitted to the energies, with V₀ free, gives V₀ = 20.896 Å³/atom, K = 26.2 GPa and K′ = 7.72. A single crystal under pressure has the same stress everywhere, so K should equal Reuss's bound from the elastic tensor, which is 26.4 GPa.

The parabola through the three points nearest to zero pressure gives the gap a slope of +13.8 ± 2.6 meV/GPa. Against the logarithm of the volume the slope, which is the gap's deformation potential, is -0.38 ± 0.03 eV. The error bar is the largest change as further points join the fit.

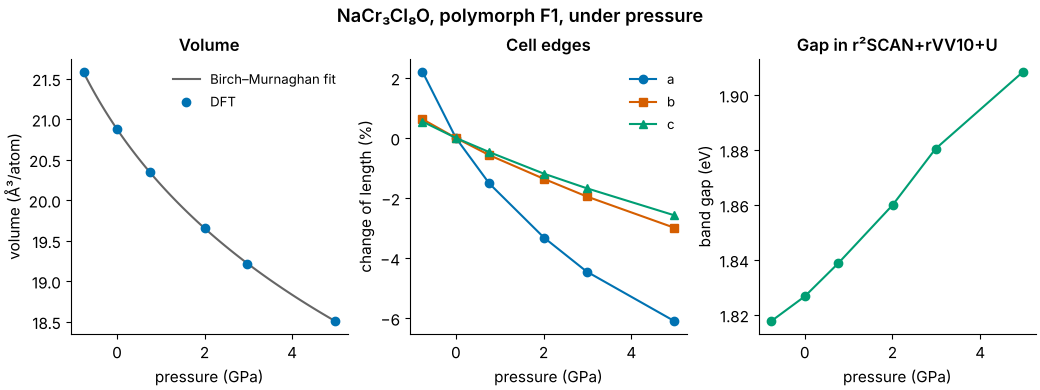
The volume of polymorph F1 against pressure (left), and the change in its cell's edges (middle) and its gap in DFT (right). That is the conventional P-1 cell of these runs, whose a, b and c at rest are 5.99, 6.04 and 15.40 Å. At 4.98 GPa the volume is 11.4% smaller than at rest.

### As a strained film

The (0 0 1) planes are the lattice's most widely spaced, with the normal (0.00, 0.00, 1.00), and are the one orientation tried for a film. That plane is stretched or squeezed equally in all directions, as a substrate would hold it, with a positive misfit for a stretch, while the atoms, the thickness and the tilt of the cell's third axis relax. The cell is bulk crystal, with no surface or interface.

At a misfit of -3.0% the points were:

```
point 1
DAV:  22    -0.246202658009E+03   -0.29650E-08   -0.48623E-06  6045   0.208E-02
   1 F= -.24620266E+03 E0= -.24620266E+03  d E =-.354432E-75  mag=    18.0000
  in kB      12.53274    19.67067    -7.34964     0.89287     0.05281    -0.01469
  largest force 51.7 meV/Å
point 2
DAV:  13    -0.246205923360E+03   -0.10644E-05   -0.52770E-06  5400   0.162E-02
   1 F= -.24620592E+03 E0= -.24620592E+03  d E =-.412791E-59  mag=    18.0000
  in kB      12.36759    21.84150    -4.13232     1.57622    -0.09304    -0.04794
  largest force 21.1 meV/Å
point 3
DAV:   9    -0.246206096962E+03   -0.48156E-06   -0.33746E-06  5985   0.195E-02
   1 F= -.24620610E+03 E0= -.24620610E+03  d E =-.270413E-53  mag=    18.0000
  in kB      12.54544    21.63227    -4.10718     1.58778    -0.02854    -0.05088
  largest force 8.3 meV/Å
```

The last point's cell, positions and forces are:

```
  volume of cell :      517.66
      direct lattice vectors                 reciprocal lattice vectors
     5.809576880  0.001364053  0.002882198     0.172121379  0.017206325  0.008378450
    -0.582609267  5.828450601 -0.000800305    -0.000056872  0.171571090  0.033435534
    -0.446324103 -2.979358895 15.287522368    -0.000032453  0.000005738  0.065412994

 POSITION                                       TOTAL-FORCE (eV/Angst)
 -----------------------------------------------------------------------------------
      4.57073      4.96700      2.51819        -0.003709     -0.007455      0.000161
      0.20992     -2.11654     12.77141         0.003709      0.007455     -0.000161
      1.44226      2.50158     12.76665        -0.000309     -0.000417      0.000283
      3.33838      0.34887      2.52295         0.000309      0.000417     -0.000283
      1.36762      0.59719      0.57999        -0.000531      0.001395      0.001360
      0.40564      3.38400      9.72120         0.001579      0.000573     -0.000361
      3.92806     -0.66095      9.30537        -0.000936     -0.000825      0.000810
      0.54597      0.45397     11.10440         0.001362     -0.000176     -0.001550
      3.46916      2.19338     10.87785         0.001155     -0.001412      0.000742
      3.90773      2.20677      7.50118         0.000184      0.000049      0.000790
      0.87292      0.64368      7.78842        -0.000184     -0.000049     -0.000790
      3.47466     -0.81910     12.73923         0.001445     -0.000067     -0.001668
      0.49221      0.50035     14.42110         0.001618      0.000033      0.002284
      3.41302      2.25326     14.70961         0.000531     -0.001395     -0.001360
      4.37501     -0.53354      5.56841        -0.001579     -0.000573      0.000361
      0.85259      3.51140      5.98423         0.000936      0.000825     -0.000810
      4.28843      2.35011      0.86851        -0.001618     -0.000033     -0.002284
      1.30599      3.66956      2.55037        -0.001445      0.000067      0.001668
      1.31149      0.65708      4.41175        -0.001155      0.001412     -0.000742
      4.23467      2.39649      4.18520        -0.001362      0.000176      0.001550
     -0.30328      1.49480      5.94018        -0.002138      0.001537     -0.000364
      5.15860     -1.57917     11.21936         0.000021     -0.002316     -0.000636
      5.08392      1.35565      9.34942         0.002138     -0.001537      0.000364
      5.12960     -1.53293     14.28865         0.000071      0.000371      0.001208
     -0.37795      4.42963      4.07025        -0.000021      0.002316      0.000636
     -0.34896      4.38339      1.00095        -0.000071     -0.000371     -0.001208
 -----------------------------------------------------------------------------------
    total drift:                                0.000000      0.000000     -0.000000
```

The levels, in eV, are:

```
on the mesh  k = 0.0000 0.0000 0.5000  spin 1  highest filled 2.9776  lowest empty 4.8634
on the mesh  k = -0.3333 0.3333 0.0000  spin 1  highest filled 2.9309  lowest empty 4.8378
at an edge   k = 0.0000 0.0000 0.5000  spin 1  highest filled 2.9776  lowest empty 4.8633
at an edge   k = 0.5000 0.5000 0.5000  spin 1  highest filled 2.9102  lowest empty 4.8364
at an edge   k = 0.0000 0.0000 0.5000  spin 2  highest filled 1.7545  lowest empty 5.8809
at an edge   k = 0.5000 0.5000 0.5000  spin 2  highest filled 1.7329  lowest empty 5.9142
```

The gap is 4.8364 − 2.9776 = 1.8588 eV.

At a misfit of -1.5% the points were:

```
point 1
DAV:  22    -0.246360560196E+03   -0.95210E-07   -0.66447E-06  6435   0.221E-02
   1 F= -.24636056E+03 E0= -.24636056E+03  d E =-.147529E-65  mag=    18.0001
  in kB       3.42710     7.20623    -5.63260     0.26762    -0.02653    -0.04477
  largest force 23.5 meV/Å
point 2
DAV:  11    -0.246361551834E+03   -0.68593E-06   -0.38282E-06  5940   0.205E-02
   1 F= -.24636155E+03 E0= -.24636155E+03  d E =-.483696E-45  mag=    18.0000
  in kB       3.17461     8.20977    -4.09679     0.57615    -0.04691    -0.03418
  largest force 13.0 meV/Å
point 3
DAV:   7    -0.246361635173E+03   -0.11914E-05   -0.54450E-06  6990   0.306E-02
   1 F= -.24636164E+03 E0= -.24636164E+03  d E =-.269350E-41  mag=    18.0000
  in kB       3.43560     8.15168    -3.92148     0.54683    -0.04473    -0.03047
  largest force 6.0 meV/Å
```

The last point's cell, positions and forces are:

```
  volume of cell :      529.94
      direct lattice vectors                 reciprocal lattice vectors
     5.899427898  0.001381296 -0.001592610     0.169506310  0.016944473  0.008575396
    -0.591621424  5.918581604 -0.000429410    -0.000030467  0.168958799  0.033681551
    -0.465382326 -3.025713986 15.177650861     0.000017786  0.000006558  0.065888202

 POSITION                                       TOTAL-FORCE (eV/Angst)
 -----------------------------------------------------------------------------------
      4.63355      5.03483      2.49056         0.000604     -0.003962      0.000287
      0.20888     -2.14058     12.68507        -0.000604      0.003962     -0.000287
      1.43384      2.54954     12.67134        -0.001759     -0.005687     -0.000601
      3.40859      0.34471      2.50429         0.001759      0.005687      0.000601
      1.37361      0.58626      0.58211        -0.000334      0.001012      0.000530
      0.39768      3.40931      9.66187         0.000974      0.000450     -0.000117
      4.01270     -0.66027      9.22884        -0.000478     -0.001182      0.000033
      0.54177      0.43987     11.02578         0.000515     -0.000016     -0.002231
      3.54167      2.23688     10.80658         0.000863     -0.001744      0.000268
      3.97605      2.22361      7.44584         0.000401     -0.000249      0.000497
      0.86637      0.67063      7.72979        -0.000401      0.000249     -0.000497
      3.55077     -0.84828     12.63783         0.001118     -0.000325     -0.001799
      0.47543      0.49419     14.32179        -0.000569      0.000325      0.001041
      3.46881      2.30799     14.59352         0.000334     -0.001012     -0.000530
      4.44474     -0.51506      5.51376        -0.000974     -0.000450      0.000117
      0.82973      3.55452      5.94678         0.000478      0.001182     -0.000033
      4.36700      2.40006      0.85384         0.000569     -0.000325     -0.001041
      1.29166      3.74253      2.53780        -0.001118      0.000325      0.001799
      1.30076      0.65737      4.36905        -0.000863      0.001744     -0.000268
      4.30065      2.45438      4.14985        -0.000515      0.000016      0.002231
     -0.31740      1.52409      5.88653        -0.000256      0.002040     -0.000050
      5.24301     -1.61037     11.12886         0.001811     -0.004779      0.001148
      5.15982      1.37016      9.28910         0.000256     -0.002040      0.000050
      5.20666     -1.55669     14.19078         0.000362     -0.000256     -0.000909
     -0.40059      4.50462      4.04677        -0.001811      0.004779     -0.001148
     -0.36424      4.45094      0.98484        -0.000362      0.000256      0.000909
 -----------------------------------------------------------------------------------
    total drift:                                0.000000      0.000000      0.000000
```

The levels, in eV, are:

```
on the mesh  k = 0.0000 0.0000 0.5000  spin 1  highest filled 2.7406  lowest empty 4.6221
on the mesh  k = -0.3333 0.3333 0.0000  spin 1  highest filled 2.6943  lowest empty 4.5932
at an edge   k = 0.0000 0.0000 0.5000  spin 1  highest filled 2.7408  lowest empty 4.6221
at an edge   k = 0.5000 0.5000 0.5000  spin 1  highest filled 2.6756  lowest empty 4.5847
at an edge   k = 0.0000 0.0000 0.5000  spin 2  highest filled 1.5208  lowest empty 5.6634
at an edge   k = 0.5000 0.5000 0.5000  spin 2  highest filled 1.5032  lowest empty 5.7119
```

The gap is 4.5847 − 2.7408 = 1.8439 eV.

At a misfit of +1.5% the points were:

```
point 1
DAV:  22    -0.246368870599E+03   -0.44321E-06   -0.27188E-06  5445   0.222E-02
   1 F= -.24636887E+03 E0= -.24636887E+03  d E =-.430761E-50  mag=    18.0001
  in kB      -9.65064   -13.69770    -2.19752     0.12229    -0.16924     0.09361
  largest force 20.3 meV/Å
point 2
DAV:  12    -0.246370120685E+03   -0.38891E-06   -0.28839E-06  4425   0.182E-02
   1 F= -.24637012E+03 E0= -.24637012E+03  d E =-.267919E-33  mag=    18.0000
  in kB      -9.55263   -14.52599    -3.86278    -0.07951     0.01415     0.02859
  largest force 8.3 meV/Å
```

The last point's cell, positions and forces are:

```
  volume of cell :      555.96
      direct lattice vectors                 reciprocal lattice vectors
     6.079069540  0.001423967 -0.016692046     0.164520013  0.016447115  0.009107411
    -0.609640380  6.098842737 -0.001133384     0.000055362  0.163977413  0.034150986
    -0.518005187 -3.123414357 14.998046591     0.000183106  0.000030696  0.066688066

 POSITION                                       TOTAL-FORCE (eV/Angst)
 -----------------------------------------------------------------------------------
      4.75796      5.17427      2.43277        -0.006620     -0.004551      0.001930
      0.19346     -2.19741     12.54745         0.006620      0.004551     -0.001930
      1.40737      2.63755     12.50750         0.001349     -0.007736     -0.000199
      3.54405      0.33931      2.47272        -0.001349      0.007736      0.000199
      1.38348      0.56192      0.58563        -0.000507     -0.000776     -0.002027
      0.37329      3.45190      9.57136         0.000968      0.000637     -0.000546
      4.17937     -0.66418      9.09516         0.004353      0.000036     -0.001981
      0.52531      0.40439     10.89413        -0.003003     -0.000212      0.000919
      3.68506      2.31761     10.68326        -0.001049      0.000242     -0.000702
      4.11018      2.25356      7.35146        -0.002506      0.001780     -0.000384
      0.84125      0.72330      7.62876         0.002506     -0.001780      0.000384
      3.69868     -0.91189     12.45978        -0.001278      0.001761     -0.002073
      0.41895      0.47877     14.15931         0.002880     -0.001595      0.004231
      3.56795      2.41493     14.39459         0.000507      0.000776      0.002027
      4.57813     -0.47505      5.40886        -0.000968     -0.000637      0.000546
      0.77205      3.64103      5.88506        -0.004353     -0.000036      0.001981
      4.53247      2.49808      0.82091        -0.002880      0.001595     -0.004231
      1.25274      3.88874      2.52044         0.001278     -0.001761      0.002073
      1.26636      0.65924      4.29697         0.001049     -0.000242      0.000702
      4.42611      2.57247      4.08609         0.003003      0.000212     -0.000919
     -0.35451      1.58447      5.79479         0.000158     -0.000342      0.001307
      5.40561     -1.67953     10.97320        -0.000511     -0.004849     -0.004516
      5.30593      1.39239      9.18543        -0.000158      0.000342     -0.001307
      5.34955     -1.61024     14.02501        -0.003621      0.002725     -0.002329
     -0.45419      4.65638      4.00702         0.000511      0.004849      0.004516
     -0.39813      4.58709      0.95521         0.003621     -0.002725      0.002329
 -----------------------------------------------------------------------------------
    total drift:                               -0.000000      0.000000     -0.000000
```

The levels, in eV, are:

```
on the mesh  k = 0.0000 0.0000 0.5000  spin 1  highest filled 2.2786  lowest empty 4.1508
on the mesh  k = -0.3333 0.3333 0.0000  spin 1  highest filled 2.2334  lowest empty 4.1128
at an edge   k = 0.0000 0.0000 0.5000  spin 1  highest filled 2.2785  lowest empty 4.1509
at an edge   k = 0.5000 0.5000 0.5000  spin 1  highest filled 2.2177  lowest empty 4.0936
at an edge   k = 0.0000 0.0000 0.5000  spin 2  highest filled 1.0635  lowest empty 5.2426
at an edge   k = 0.5000 0.5000 0.5000  spin 2  highest filled 1.0542  lowest empty 5.3211
```

The gap is 4.0936 − 2.2786 = 1.8150 eV.

At a misfit of +3.0% the points were:

```
point 1
DAV:  23    -0.246247311607E+03    0.34929E-06   -0.33389E-06  5415   0.188E-02
   1 F= -.24624731E+03 E0= -.24624731E+03  d E =-.205320E-41  mag=    18.0001
  in kB     -14.16545   -22.49799    -0.49557     0.45422    -0.08841     0.01249
  largest force 36.2 meV/Å
point 2
DAV:  12    -0.246251319146E+03   -0.78210E-06   -0.29142E-06  4875   0.180E-02
   1 F= -.24625132E+03 E0= -.24625132E+03  d E =-.536595E-26  mag=    18.0000
  in kB     -13.72114   -23.75721    -3.82550     0.15053    -0.04888     0.12191
  largest force 14.4 meV/Å
point 3
DAV:  10    -0.246251445316E+03    0.49804E-08   -0.94213E-07  3900   0.149E-02
   1 F= -.24625145E+03 E0= -.24625145E+03  d E =-.460173E-18  mag=    18.0000
  in kB     -13.87848   -23.61946    -3.75787     0.22179    -0.05367     0.00835
  largest force 6.4 meV/Å
```

The last point's cell, positions and forces are:

```
  volume of cell :      569.40
      direct lattice vectors                 reciprocal lattice vectors
     6.168804360  0.001438552 -0.036653966     0.162159744  0.016211615  0.009686685
    -0.618650607  6.188973480 -0.001345382     0.000166681  0.161601822  0.034394431
    -0.573835649 -3.174826867 14.919666972     0.000398402  0.000054400  0.067052524

 POSITION                                       TOTAL-FORCE (eV/Angst)
 -----------------------------------------------------------------------------------
      4.81290      5.24163      2.39360         0.002438      0.003622      0.000929
      0.16342     -2.22605     12.48806        -0.002438     -0.003622     -0.000929
      1.35922      2.66334     12.43538        -0.000799     -0.002367     -0.002310
      3.61710      0.35225      2.44628         0.000799      0.002367      0.002310
      1.38411      0.54824      0.59066         0.001556      0.000201     -0.001323
      0.34466      3.46775      9.53630        -0.002948      0.000326     -0.000556
      4.25204     -0.67154      9.01475         0.000395     -0.000918      0.000799
      0.49361      0.38270     10.83844        -0.000104      0.001398      0.000437
      3.73947      2.35316     10.61279         0.001073      0.001429      0.000594
      4.16262      2.26686      7.29652         0.000991     -0.003122      0.001304
      0.81370      0.74872      7.58514        -0.000991      0.003122     -0.001304
      3.75202     -0.94650     12.35974        -0.000111     -0.001521      0.003646
      0.36490      0.46674     14.09705        -0.003159     -0.000321     -0.005539
      3.59221      2.46734     14.29100        -0.001556     -0.000201      0.001323
      4.63166     -0.45217      5.34536         0.002948     -0.000326      0.000556
      0.72428      3.68712      5.86691        -0.000395      0.000918     -0.000799
      4.61142      2.54885      0.78462         0.003159      0.000321      0.005539
      1.22430      3.96209      2.52192         0.000111      0.001521     -0.003646
      1.23685      0.66242      4.26888        -0.001073     -0.001429     -0.000594
      4.48271      2.63288      4.04323         0.000104     -0.001398     -0.000437
     -0.38587      1.61576      5.75547        -0.000131     -0.001246     -0.000685
      5.46707     -1.71971     10.88879         0.000608      0.002631      0.002655
      5.36219      1.39983      9.12619         0.000131      0.001246      0.000685
      5.39359     -1.63887     13.93682         0.000617     -0.000732      0.000817
     -0.49075      4.73530      3.99287        -0.000608     -0.002631     -0.002655
     -0.41727      4.65446      0.94484        -0.000617      0.000732     -0.000817
 -----------------------------------------------------------------------------------
    total drift:                                0.000000     -0.000000     -0.000000
```

The levels, in eV, are:

```
on the mesh  k = 0.0000 0.0000 0.5000  spin 1  highest filled 2.0578  lowest empty 3.9284
on the mesh  k = -0.3333 0.3333 0.5000  spin 1  highest filled 2.0153  lowest empty 3.8850
at an edge   k = 0.0000 0.0000 0.5000  spin 1  highest filled 2.0578  lowest empty 3.9285
at an edge   k = 0.5000 0.5000 0.5000  spin 1  highest filled 1.9997  lowest empty 3.8633
at an edge   k = 0.0000 0.0000 0.5000  spin 2  highest filled 0.8446  lowest empty 5.0423
at an edge   k = 0.5000 0.5000 0.5000  spin 2  highest filled 0.8389  lowest empty 5.1331
```

The gap is 3.8633 − 2.0578 = 1.8055 eV.

The stress that the unstrained cell keeps does work on any strain, which would favour one sign. So the strain energy is the energy less V₀ σ₀:ε, where ε is the whole strain of the relaxed cell. Together, the points are:

| misfit (%) | energy (meV/atom) | strain energy (meV/atom) | from the elastic tensor (meV/atom) | mean tension in the plane (GPa) | strain along the normal (%) | space group | gap (eV) | cell's moment (μB) | largest atom's moment (μB) |
| --- | --- | --- | --- | --- | --- | --- | --- | --- | --- |
| -3.0 | 7.89 | 7.73 | 6.96 | -2.121 | 1.36 | P-1 | 1.859 | 18.00 | 2.39 |
| -1.5 | 1.90 | 1.82 | 1.74 | -0.981 | 0.63 | P-1 | 1.844 | 18.00 | 2.39 |
| 0.0 | 0.00 | 0.00 | 0.00 | 0.000 | 0.00 | P-1 | 1.827 | 18.00 | 2.40 |
| 1.5 | 1.58 | 1.66 | 1.74 | 0.822 | -0.58 | P-1 | 1.815 | 18.00 | 2.40 |
| 3.0 | 6.14 | 6.31 | 6.96 | 1.503 | -1.12 | P-1 | 1.806 | 18.00 | 2.40 |

The elastic tensor gives this plane a biaxial modulus M of 59.4 GPa, an energy of M e² per volume, and a strain along the normal of -0.40 e. The strain energies depart from that as the response stops being linear.

A strain can split a band edge or change which band it is, so the gap's slope is given for each side, from the unstrained point and the nearest other. For each 1% by which the misfit rises it is -11 ± 1 meV when squeezed and -8 ± 1 meV when stretched. The error bar is the change when the further point is used instead.

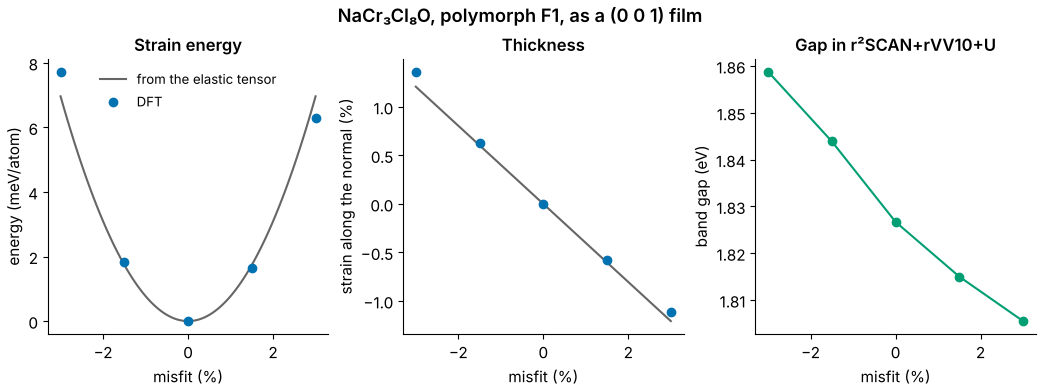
The strain energy of polymorph F1 when its (0 0 1) plane is stretched or squeezed equally in all directions (left), and its strain along the normal (middle) and its gap in DFT (right). The grey lines are what the elastic tensor predicts.

### How far to trust it

The error bars are those of the fits, and leave out the functional's error and the effect of temperature. These runs follow this polymorph alone, in its own cell and symmetry, so they would miss most transitions. These gaps are those of r²SCAN+rVV10+U, which are usually too small, so their changes mean more than their sizes.

## Ideal strength of NaCr3Cl8O, polymorph F1

The ideal strength is the highest stress that a perfect crystal bears before it gives way. A real one fails at its flaws far sooner, but the ideal strength sets the limit, and shows which bonds go first and whether shear or tension is the easier way to fail.

The values are for this polymorph's structure S1.

The settings and the unstrained structure are those of the elastic constants: VASP with plane waves up to 600 eV and r²SCAN+rVV10 with a Hubbard U of 2.2 eV on Cr's d shell (fitted to HSE06's moment), in a cell of 26 atoms with a 3×3×2 k-mesh. There is no spin–orbit coupling. The spins are in the lowest collinear order that was found for this structure. A load is applied in steps, each to the last one's relaxed cell. One strain is imposed, and the other five and the atoms relax until those stresses match the unstrained cell's, to forces under 10 meV/Å, or 20 after eight points. A relaxation starts from a guess in the open learned potential PET-OMat, where that stays near the start. That guess could break a bond too soon, so where the stress falls by over 3% straight after its highest, the step is done again without it. A load ends once its stress has fallen by about 2% from its highest, or after twelve steps, or at a step that doesn't settle. So only the first peak is found, which may be a slip or a change of structure rather than a fracture. The first pull is across the most widely spaced planes. The shear slides the most widely spaced planes along their shortest repeat, in one sense only. The cell keeps whatever symmetry the load leaves it, so a weaker way of failing that breaks that symmetry, or needs a larger cell, would be missed. The numbers of k-points and of points in the Fourier grids stay as they were, so along a stretch the k-mesh gets finer and the grids coarser.

For each point the listings have VASP's last cycle, its energy in eV and its stress, and then the largest force. The stress is in kbar, in the order xx, yy, zz, xy, yz, zx, and is positive in compression. In the tables it is multiplied by −0.1 and resolved on the load. It is the true stress, and the strain is the engineering one. Normal stresses first have the finite basis's offset taken off, which is 0.416 GPa, with tension positive, times the unstrained volume over the cell's own. The unstrained cell keeps a stress of -0.017 -0.032 -0.020 0.004 0.001 -0.005 GPa, with tension positive and in the order xx, yy, zz, yz, xz, xy. Indices are the conventional cell's, and Cartesian directions refer to the frame that has x along a and y in the plane of a and b. The unstrained cell's last point was:

```
DAV:  14    -0.246411139571E+03   -0.21246E-08   -0.19121E-08  3900   0.194E-03
   1 F= -.24641114E+03 E0= -.24641114E+03  d E =-.150818E-33  mag=    18.0000
  in kB      -3.98717    -3.84571    -3.96533     0.05357    -0.04239    -0.01227
```

Gaps are followed on the k-mesh alone, whose points are in the calculated cell's reciprocal vectors, so the true one may be smaller.

The levels, in eV, are:

```
on the mesh  k = 0.0000 0.0000 0.5000  spin 1  highest filled 2.5074  lowest empty 4.3821
on the mesh  k = -0.3333 0.3333 0.0000  spin 1  highest filled 2.4616  lowest empty 4.3489
```

The gap is 4.3489 − 2.5074 = 1.8415 eV.

### The pull across (0 0 1)

In Cartesian axes the pull is along (0.00, 0.00, 1.00). Each step adds a strain of 3% to the last cell.

Step 1:

```
point 1
DAV:  22    -0.246305959103E+03   -0.12619E-05   -0.22891E-06  5355   0.221E-02
   1 F= -.24630596E+03 E0= -.24630596E+03  d E =-.120852E-45  mag=    18.0001
  in kB      -2.52524    -3.30981   -23.40221    -0.73983    -0.18151    -0.30718
  largest force 55.2 meV/Å
point 2
DAV:  13    -0.246308499610E+03   -0.45696E-06   -0.31170E-06  4620   0.162E-02
   1 F= -.24630850E+03 E0= -.24630850E+03  d E =-.338694E-32  mag=    18.0000
  in kB      -3.85921    -3.80139   -24.25257     0.04786    -0.07867    -0.00700
  largest force 13.3 meV/Å
point 3
DAV:   9    -0.246308686948E+03   -0.82792E-06   -0.38481E-06  5940   0.232E-02
   1 F= -.24630869E+03 E0= -.24630869E+03  d E =-.200954E-27  mag=    18.0000
  in kB      -3.94036    -3.77116   -24.34009     0.09176    -0.02404    -0.03872
  largest force 7.1 meV/Å
```

The last point's cell, positions and forces are:

```
  volume of cell :      550.74
      direct lattice vectors                 reciprocal lattice vectors
     5.945187720  0.052951175  0.064991054     0.167995774  0.015342017  0.006481072
    -0.544363719  5.959862325  0.002236124    -0.001849920  0.167607886  0.032667385
    -0.322235161 -3.029053376 15.523039927    -0.000703089 -0.000088377  0.064388531

 POSITION                                       TOTAL-FORCE (eV/Angst)
 -----------------------------------------------------------------------------------
      4.70680      5.10748      2.60730         0.006513     -0.002125      0.001634
      0.37179     -2.12372     12.98297        -0.006513      0.002125     -0.001634
      1.63579      2.56021     13.01035        -0.000956     -0.006986      0.000610
      3.44280      0.42355      2.57991         0.000956      0.006986     -0.000610
      1.37299      0.57289      0.58692         0.000070     -0.000553      0.000231
      0.56069      3.43735      9.89401        -0.000116      0.000438     -0.000821
      4.19998     -0.58029      9.57912        -0.000868     -0.000584      0.000076
      0.70463      0.46375     11.25840         0.000089      0.000464     -0.001439
      3.77325      2.34643     11.14286         0.000980      0.000638     -0.000390
      4.13271      2.28970      7.72341         0.003113     -0.000366      0.001444
      0.94588      0.69406      7.86686        -0.003113      0.000366     -0.001444
      3.76792     -0.78747     13.01145         0.001855     -0.000936     -0.001631
      0.63607      0.51050     14.66512         0.000217     -0.000796      0.002218
      3.70560      2.41087     15.00335        -0.000070      0.000553     -0.000231
      4.51790     -0.45359      5.69626         0.000116     -0.000438      0.000821
      0.87861      3.56405      6.01115         0.000868      0.000584     -0.000076
      4.44252      2.47326      0.92515        -0.000217      0.000796     -0.002218
      1.31067      3.77123      2.57881        -0.001855      0.000936      0.001631
      1.30534      0.63733      4.44741        -0.000980     -0.000638      0.000390
      4.37396      2.52001      4.33187        -0.000089     -0.000464      0.001439
     -0.27289      1.53186      6.01445        -0.001406      0.000424     -0.000084
      5.45064     -1.54614     11.48223         0.006571      0.001260     -0.000346
      5.35148      1.45190      9.57581         0.001406     -0.000424      0.000084
      5.41846     -1.49914     14.57155         0.003438     -0.000673      0.001055
     -0.37205      4.52990      4.10803        -0.006571     -0.001260      0.000346
     -0.33987      4.48290      1.01872        -0.003438      0.000673     -0.001055
 -----------------------------------------------------------------------------------
    total drift:                                0.000000     -0.000000     -0.000000
```

The levels, in eV, are:

```
on the mesh  k = 0.0000 0.0000 0.5000  spin 1  highest filled 2.3554  lowest empty 4.1969
on the mesh  k = -0.3333 0.3333 0.0000  spin 1  highest filled 2.3115  lowest empty 4.1666
```

The gap is 4.1666 − 2.3554 = 1.8112 eV.

Step 2:

```
point 1
DAV:  23    -0.245951454704E+03   -0.26840E-06   -0.23977E-06  5250   0.147E-02
   1 F= -.24595145E+03 E0= -.24595145E+03  d E =-.257325E-32  mag=    18.0001
  in kB      -1.99634    -4.59986   -41.67246    -0.71910    -0.31044    -0.00202
  largest force 43.4 meV/Å
point 2
DAV:  16    -0.245964443721E+03   -0.66144E-06   -0.25533E-06  4785   0.131E-02
   1 F= -.24596444E+03 E0= -.24596444E+03  d E =-.462772E-22  mag=    18.0000
  in kB      -3.77892    -3.50943   -41.73724    -0.40767    -0.02950    -0.12045
  largest force 28.2 meV/Å
point 3
DAV:  14    -0.245967219099E+03   -0.66635E-06   -0.17221E-06  4215   0.211E-02
   1 F= -.24596722E+03 E0= -.24596722E+03  d E =-.754636E-17  mag=    18.0000
  in kB      -3.92243    -3.38642   -41.51480    -0.10074     0.01719    -0.05709
  largest force 22.9 meV/Å
point 4
DAV:  15    -0.245970896034E+03   -0.11864E-05   -0.47042E-06  4710   0.180E-02
   1 F= -.24597090E+03 E0= -.24597090E+03  d E =-.299349E-14  mag=    18.0000
  in kB      -3.62307    -3.18617   -41.18418     0.06313    -0.00978    -0.03598
  largest force 35.0 meV/Å
point 5
DAV:  16    -0.245975771049E+03   -0.12374E-05   -0.27382E-06  4665   0.168E-02
   1 F= -.24597577E+03 E0= -.24597577E+03  d E =-.231901E-13  mag=    18.0000
  in kB      -3.23502    -3.46897   -41.31966    -0.02375    -0.10638     0.00218
  largest force 34.1 meV/Å
point 6
DAV:  16    -0.245982043853E+03   -0.16608E-06   -0.78370E-07  3945   0.124E-02
   1 F= -.24598204E+03 E0= -.24598204E+03  d E =-.319401E-14  mag=    18.0000
  in kB      -3.08920    -3.62280   -41.86187    -0.26729    -0.06609     0.11571
  largest force 20.7 meV/Å
point 7
DAV:  16    -0.245989951283E+03   -0.33267E-06   -0.80077E-07  3990   0.125E-02
   1 F= -.24598995E+03 E0= -.24598995E+03  d E =-.770234E-15  mag=    18.0000
  in kB      -3.13745    -3.88696   -42.63557    -0.31861     0.07439     0.12496
  largest force 25.9 meV/Å
point 8
DAV:  16    -0.245997280676E+03   -0.93185E-06   -0.38156E-06  4890   0.159E-02
   1 F= -.24599728E+03 E0= -.24599728E+03  d E =-.347306E-15  mag=    18.0000
  in kB      -3.64765    -4.13840   -43.71793    -0.23650     0.16012     0.03580
  largest force 27.4 meV/Å
point 9
DAV:  16    -0.245996054430E+03   -0.51178E-06   -0.19214E-06  4410   0.134E-02
   1 F= -.24599605E+03 E0= -.24599605E+03  d E =-.562500E-22  mag=    18.0000
  in kB      -2.58502    -3.77719   -43.84286     0.30277     0.01506     0.13978
  largest force 30.1 meV/Å
point 10
DAV:  15    -0.245998760710E+03   -0.95913E-06   -0.42856E-06  4695   0.156E-02
   1 F= -.24599876E+03 E0= -.24599876E+03  d E =-.144565E-15  mag=    18.0000
  in kB      -4.12246    -3.91065   -43.91707    -0.07570     0.00176     0.05739
  largest force 17.8 meV/Å
point 11
DAV:  12    -0.245998459478E+03   -0.25476E-06   -0.76811E-06  6315   0.180E-02
   1 F= -.24599846E+03 E0= -.24599846E+03  d E =-.498804E-18  mag=    18.0000
  in kB      -4.00398    -3.64960   -44.01665     0.13075    -0.07128     0.08824
  largest force 13.0 meV/Å
```

The last point's cell, positions and forces are:

```
  volume of cell :      558.82
      direct lattice vectors                 reciprocal lattice vectors
     5.904170746  0.099062168  0.101349485     0.169044269  0.014083112  0.005314934
    -0.492533242  5.909675393  0.006265366    -0.003376714  0.168899076  0.031625093
    -0.252756573 -2.997480172 15.981554569    -0.001070696 -0.000155525  0.062526032

 POSITION                                       TOTAL-FORCE (eV/Angst)
 -----------------------------------------------------------------------------------
      4.70934      5.10880      2.71667        -0.003692     -0.001010     -0.000805
      0.44954     -2.09754     13.37250         0.003692      0.001010      0.000805
      1.75668      2.50602     13.43018        -0.011827      0.004067     -0.000640
      3.40220      0.50524      2.65899         0.011827     -0.004067      0.000640
      1.36449      0.57043      0.59682         0.005528     -0.003311      0.000263
      0.65837      3.42831     10.20006         0.003798     -0.001609      0.000413
      4.23671     -0.51818      9.96296        -0.002671      0.000528      0.000227
      0.79156      0.48489     11.57703         0.005424     -0.000185      0.000658
      3.85135      2.39143     11.50982        -0.002060     -0.000050     -0.002296
      4.17557      2.32477      8.00999        -0.000230      0.003720     -0.000780
      0.98331      0.68649      8.07918         0.000230     -0.003720      0.000780
      3.82714     -0.71487     13.44617         0.003630     -0.005226      0.001030
      0.72761      0.51808     15.12180         0.005005      0.001111      0.000170
      3.79439      2.44083     15.49235        -0.005528      0.003311     -0.000263
      4.50051     -0.41705      5.88911        -0.003798      0.001609     -0.000413
      0.92217      3.52944      6.12621         0.002671     -0.000528     -0.000227
      4.43127      2.49317      0.96737        -0.005005     -0.001111     -0.000170
      1.33174      3.72613      2.64299        -0.003630      0.005226     -0.001030
      1.30754      0.61982      4.57935         0.002060      0.000050      0.002296
      4.36732      2.52636      4.51214        -0.005424      0.000185     -0.000658
     -0.24083      1.50976      6.19903        -0.001076      0.001727     -0.000691
      5.49637     -1.47190     11.89252        -0.004637      0.005201      0.000711
      5.39971      1.50150      9.89014         0.001076     -0.001727      0.000691
      5.46767     -1.43588     15.01846        -0.002998      0.007414     -0.010221
     -0.33749      4.48315      4.19665         0.004637     -0.005201     -0.000711
     -0.30879      4.44713      1.07071         0.002998     -0.007414      0.010221
 -----------------------------------------------------------------------------------
    total drift:                               -0.000000      0.000000      0.000000
```

The levels, in eV, are:

```
on the mesh  k = 0.0000 0.0000 0.5000  spin 1  highest filled 2.2076  lowest empty 3.9655
on the mesh  k = -0.3333 0.3333 0.0000  spin 1  highest filled 2.1666  lowest empty 3.9438
```

The gap is 3.9438 − 2.2076 = 1.7362 eV.

Step 3:

```
point 1
DAV:  23    -0.245465716347E+03   -0.22378E-06   -0.19161E-06  5160   0.130E-02
   1 F= -.24546572E+03 E0= -.24546572E+03  d E =-.378346E-13  mag=    18.0001
  in kB      -2.37964    -4.50043   -60.76202    -0.72387    -0.37761     0.18616
  largest force 49.2 meV/Å
point 2
DAV:  16    -0.245476858853E+03   -0.10551E-05   -0.58578E-06  5310   0.144E-02
   1 F= -.24547686E+03 E0= -.24547686E+03  d E =-.142177E-76  mag=    18.0000
  in kB      -3.67181    -3.42808   -60.95189    -0.36988    -0.02556    -0.08523
  largest force 24.7 meV/Å
point 3
DAV:  14    -0.245480197377E+03   -0.11723E-05   -0.13924E-06  4320   0.209E-02
   1 F= -.24548020E+03 E0= -.24548020E+03  d E =-.687640E-76  mag=    18.0000
  in kB      -3.77360    -3.25216   -60.81181    -0.12276     0.02231    -0.12594
  largest force 16.4 meV/Å
point 4
DAV:  16    -0.245483012255E+03   -0.12760E-05   -0.23704E-06  4395   0.194E-02
   1 F= -.24548301E+03 E0= -.24548301E+03  d E =-.158980E-75  mag=    18.0000
  in kB      -3.39514    -3.33820   -60.76623     0.04803     0.07817    -0.12599
  largest force 23.8 meV/Å
point 5
DAV:  17    -0.245485135258E+03   -0.14765E-06   -0.11429E-06  4470   0.128E-02
   1 F= -.24548514E+03 E0= -.24548514E+03  d E =-.391612E-74  mag=    18.0000
  in kB      -3.24157    -3.47963   -61.14847     0.05281    -0.05729    -0.03949
  largest force 26.7 meV/Å
point 6
DAV:  16    -0.245486868988E+03   -0.97877E-06   -0.38994E-06  4905   0.137E-02
   1 F= -.24548687E+03 E0= -.24548687E+03  d E =-.576365E-19  mag=    18.0000
  in kB      -3.03871    -3.64796   -61.84296     0.01743    -0.06161     0.08949
  largest force 22.5 meV/Å
point 7
DAV:  12    -0.245487408533E+03   -0.73386E-06   -0.32434E-06  4875   0.154E-02
   1 F= -.24548741E+03 E0= -.24548741E+03  d E =-.121663E-17  mag=    18.0000
  in kB      -4.19503    -3.98071   -62.31376    -0.15833    -0.00960     0.01925
  largest force 19.7 meV/Å
point 8
DAV:  10    -0.245487663650E+03   -0.10105E-05   -0.32959E-06  5535   0.244E-02
   1 F= -.24548766E+03 E0= -.24548766E+03  d E =-.220491E-18  mag=    18.0000
  in kB      -3.74761    -3.83473   -62.12811     0.03581     0.01152    -0.00146
  largest force 7.3 meV/Å
```

The last point's cell, positions and forces are:

```
  volume of cell :      565.30
      direct lattice vectors                 reciprocal lattice vectors
     5.834505998  0.211021469  0.130106171     0.170900888  0.010916653  0.004412528
    -0.375126186  5.868804050  0.009450151    -0.006828177  0.169906698  0.030629457
    -0.234794989 -2.976144767 16.456827899    -0.001347206 -0.000183873  0.060712578

 POSITION                                       TOTAL-FORCE (eV/Angst)
 -----------------------------------------------------------------------------------
      4.70750      5.18658      2.82101         0.002613     -0.003171      0.001252
      0.51709     -2.08290     13.77538        -0.002613      0.003171     -0.001252
      1.88110      2.37662     13.83916        -0.005322      0.001662      0.004661
      3.34349      0.72706      2.75722         0.005322     -0.001662     -0.004661
      1.34937      0.54864      0.63323         0.003122     -0.000809      0.001127
      0.79859      3.39998     10.50887         0.001672     -0.002286     -0.002267
      4.24358     -0.38208     10.34759        -0.000661      0.002859     -0.001820
      0.90027      0.48065     11.89238         0.000576     -0.001986      0.001822
      3.93917      2.51537     11.88724        -0.002505      0.000726      0.001556
      4.20214      2.44147      8.30586        -0.000613     -0.002783      0.000127
      1.02244      0.66221      8.29053         0.000613      0.002783     -0.000127
      3.86759     -0.55313     13.87476         0.000429     -0.003552     -0.000266
      0.82558      0.50329     15.61651        -0.000650     -0.002631     -0.002507
      3.87522      2.55505     15.96315        -0.003122      0.000809     -0.001127
      4.42599     -0.29630      6.08751        -0.001672      0.002286      0.002267
      0.98100      3.48576      6.24879         0.000661     -0.002859      0.001820
      4.39900      2.60039      0.97988         0.000650      0.002631      0.002507
      1.35700      3.65681      2.72162        -0.000429      0.003552      0.000266
      1.28541      0.58831      4.70915         0.002505     -0.000726     -0.001556
      4.32432      2.62303      4.70400        -0.000576      0.001986     -0.001822
     -0.21123      1.49112      6.39216         0.000428      0.000751      0.001563
      5.50708     -1.33859     12.30548         0.001759      0.001124      0.002320
      5.43582      1.61256     10.20422        -0.000428     -0.000751     -0.001563
      5.47110     -1.31218     15.46735         0.002733      0.001245     -0.002970
     -0.28250      4.44227      4.29091        -0.001759     -0.001124     -0.002320
     -0.24651      4.41586      1.12904        -0.002733     -0.001245      0.002970
 -----------------------------------------------------------------------------------
    total drift:                                0.000000      0.000000     -0.000000
```

The levels, in eV, are:

```
on the mesh  k = 0.0000 0.0000 0.5000  spin 1  highest filled 2.0810  lowest empty 3.7284
on the mesh  k = -0.3333 0.3333 0.5000  spin 1  highest filled 2.0455  lowest empty 3.7087
```

The gap is 3.7087 − 2.0810 = 1.6277 eV.

Step 4:

```
point 1
DAV:  23    -0.244779781257E+03   -0.30754E-06   -0.20952E-06  5265   0.148E-02
   1 F= -.24477978E+03 E0= -.24477978E+03  d E =-.779359E-75  mag=    18.0001
  in kB      -2.61219    -4.03943   -78.84278    -0.65773    -0.07601    -0.30740
  largest force 36.4 meV/Å
point 2
DAV:  16    -0.244784167443E+03   -0.53681E-06   -0.31820E-06  4830   0.139E-02
   1 F= -.24478417E+03 E0= -.24478417E+03  d E =-.296970E-61  mag=    18.0000
  in kB      -3.60618    -3.53287   -79.37590    -0.28681    -0.14708    -0.21979
  largest force 15.5 meV/Å
point 3
DAV:  13    -0.244784792819E+03   -0.12988E-05   -0.37442E-06  4710   0.178E-02
   1 F= -.24478479E+03 E0= -.24478479E+03  d E =-.264086E-53  mag=    18.0000
  in kB      -3.78568    -3.37829   -79.43070     0.08461    -0.04983    -0.02557
  largest force 22.8 meV/Å
point 4
DAV:  11    -0.244785142587E+03   -0.11201E-05   -0.52287E-06  4995   0.200E-02
   1 F= -.24478514E+03 E0= -.24478514E+03  d E =-.422690E-51  mag=    18.0000
  in kB      -3.67919    -3.50176   -79.47487     0.11732    -0.01762     0.05123
  largest force 12.0 meV/Å
point 5
DAV:   9    -0.244785070300E+03   -0.45120E-06   -0.33353E-06  6000   0.211E-02
   1 F= -.24478507E+03 E0= -.24478507E+03  d E =-.347456E-49  mag=    18.0000
  in kB      -3.76706    -3.63577   -79.47828     0.06358    -0.02829    -0.02724
  largest force 8.8 meV/Å
```

The last point's cell, positions and forces are:

```
  volume of cell :      571.85
      direct lattice vectors                 reciprocal lattice vectors
     5.777015069  0.375702701  0.149626954     0.172608635  0.006029270  0.003823509
    -0.203665960  5.821996439  0.013629405    -0.011906166  0.171276525  0.029627345
    -0.272342774 -2.950452873 16.947207236    -0.001514387 -0.000190978  0.058949188

 POSITION                                       TOTAL-FORCE (eV/Angst)
 -----------------------------------------------------------------------------------
      4.75784      5.32657      2.92113        -0.000677     -0.000880      0.000018
      0.54317     -2.07933     14.18933         0.000677      0.000880     -0.000018
      2.02054      2.23155     14.26535        -0.007437      0.003012      0.003677
      3.28047      1.01570      2.84512         0.007437     -0.003012     -0.003677
      1.34053      0.51051      0.67608        -0.002383      0.001800     -0.001839
      0.94608      3.35363     10.82653        -0.001206     -0.000277     -0.000687
      4.23628     -0.18220     10.72433         0.001094      0.002009     -0.000399
      0.98417      0.46191     12.22371        -0.000674      0.001091     -0.001706
      4.03008      2.70236     12.26829         0.001854     -0.002352     -0.002279
      4.24148      2.61266      8.59173        -0.000251      0.001855     -0.000015
      1.05953      0.63459      8.51873         0.000251     -0.001855      0.000015
      3.89853     -0.31554     14.30496         0.000645      0.005789     -0.000724
      0.90141      0.47439     16.12428         0.000136      0.000603      0.000503
      3.96047      2.73673     16.43438         0.002383     -0.001800      0.001839
      4.35493     -0.10639      6.28393         0.001206      0.000277      0.000687
      1.06473      3.42944      6.38613        -0.001094     -0.002009      0.000399
      4.39959      2.77286      0.98618        -0.000136     -0.000603     -0.000503
      1.40247      3.56279      2.80550        -0.000645     -0.005789      0.000724
      1.27092      0.54489      4.84218        -0.001854      0.002352      0.002279
      4.31684      2.78534      4.88676         0.000674     -0.001091      0.001706
     -0.17057      1.47287      6.59212         0.001891      0.000102     -0.000846
      5.49519     -1.15625     12.71791        -0.003542      0.004366      0.000293
      5.47158      1.77437     10.51834        -0.001891     -0.000102      0.000846
      5.45388     -1.13655     15.91928        -0.002172      0.001672      0.001447
     -0.19418      4.40350      4.39255         0.003542     -0.004366     -0.000293
     -0.15287      4.38380      1.19118         0.002172     -0.001672     -0.001447
 -----------------------------------------------------------------------------------
    total drift:                               -0.000000     -0.000000      0.000000
```

The levels, in eV, are:

```
on the mesh  k = 0.0000 0.0000 0.5000  spin 1  highest filled 1.9446  lowest empty 3.4889
on the mesh  k = -0.3333 0.3333 0.5000  spin 1  highest filled 1.9143  lowest empty 3.4667
```

The gap is 3.4667 − 1.9446 = 1.5221 eV.

Step 5:

```
point 1
DAV:  24    -0.243885454682E+03    0.78879E-07   -0.74394E-07  4740   0.119E-02
   1 F= -.24388545E+03 E0= -.24388545E+03  d E =-.191206E-41  mag=    18.0000
  in kB      -3.12423    -3.14767   -95.96588    -0.39964     0.36186    -0.08664
  largest force 50.6 meV/Å
point 2
DAV:  13    -0.243887225260E+03   -0.50093E-06   -0.38964E-06  5415   0.162E-02
   1 F= -.24388723E+03 E0= -.24388723E+03  d E =-.126609E-36  mag=    18.0000
  in kB      -3.66594    -3.55875   -96.53297     0.09554    -0.08858    -0.10282
  largest force 6.9 meV/Å
```

The last point's cell, positions and forces are:

```
  volume of cell :      579.95
      direct lattice vectors                 reciprocal lattice vectors
     5.738389277  0.386851003  0.162285674     0.173786154  0.005646396  0.003469719
    -0.187877691  5.771803727  0.017480213    -0.012457604  0.172763729  0.028670173
    -0.253763961 -2.914678924 17.453313026    -0.001603434 -0.000225532  0.057234735

 POSITION                                       TOTAL-FORCE (eV/Angst)
 -----------------------------------------------------------------------------------
      4.72967      5.30307      3.02210         0.000481     -0.001120     -0.001606
      0.56708     -2.05909     14.61097        -0.000481      0.001120      0.001606
      2.05435      2.18295     14.70748        -0.004039     -0.003580      0.002407
      3.24240      1.06103      2.92560         0.004039      0.003580     -0.002407
      1.33104      0.50662      0.69477        -0.001636     -0.001446     -0.000604
      0.97585      3.33805     11.17239        -0.000745      0.000219     -0.002435
      4.22519     -0.16159     11.09145         0.001716      0.002387     -0.000888
      1.01009      0.47142     12.57915        -0.002257     -0.001502     -0.001143
      4.03262      2.69900     12.64130         0.000230      0.000194      0.000243
      4.24016      2.61692      8.86556         0.001367     -0.002257     -0.000123
      1.05659      0.62706      8.76752        -0.001367      0.002257      0.000123
      3.90912     -0.28253     14.74267        -0.000348     -0.001824     -0.001605
      0.93341      0.47508     16.61484        -0.002973      0.001188      0.000788
      3.96571      2.73735     16.93831         0.001636      0.001446      0.000604
      4.32090     -0.09408      6.46069         0.000745     -0.000219      0.002435
      1.07156      3.40557      6.54163        -0.001716     -0.002387      0.000888
      4.36334      2.76889      1.01824         0.002973     -0.001188     -0.000788
      1.38763      3.52650      2.89041         0.000348      0.001824      0.001605
      1.26412      0.54498      4.99178        -0.000230     -0.000194     -0.000243
      4.28666      2.77256      5.05393         0.002257      0.001502      0.001143
     -0.16363      1.46084      6.79624        -0.000792      0.003029      0.003851
      5.49157     -1.12882     13.13184         0.002668      0.005883     -0.002528
      5.46038      1.78314     10.83684         0.000792     -0.003029     -0.003851
      5.45412     -1.11081     16.37334         0.003522     -0.001031     -0.003910
     -0.19482      4.37279      4.50124        -0.002668     -0.005883      0.002528
     -0.15737      4.35479      1.25974        -0.003522      0.001031      0.003910
 -----------------------------------------------------------------------------------
    total drift:                               -0.000000      0.000000      0.000000
```

The levels, in eV, are:

```
on the mesh  k = 0.0000 0.0000 0.5000  spin 1  highest filled 1.7928  lowest empty 3.2122
on the mesh  k = -0.3333 0.3333 0.5000  spin 1  highest filled 1.7670  lowest empty 3.1855
```

The gap is 3.1855 − 1.7928 = 1.3927 eV.

Step 6:

```
point 1
DAV:  24    -0.242740114757E+03   -0.10114E-06   -0.82191E-07  4590   0.160E-02
   1 F= -.24274011E+03 E0= -.24274011E+03  d E =-.616735E-60  mag=    17.9999
  in kB     -11.88711   -12.27371  -120.85094     1.07839    -0.02391     0.08416
  largest force 538.0 meV/Å
point 2
DAV:  13    -0.242806900946E+03   -0.45510E-06   -0.76925E-06  7980   0.165E-02
   1 F= -.24280690E+03 E0= -.24280690E+03  d E =-.214508E-37  mag=    18.0000
  in kB      -4.01961    -3.74450  -108.66159    -0.23096     0.10321    -0.69040
  largest force 87.5 meV/Å
point 3
DAV:  11    -0.242815442149E+03    0.11298E-05   -0.57770E-06  7365   0.350E-02
   1 F= -.24281544E+03 E0= -.24281544E+03  d E =-.762619E-32  mag=    18.0000
  in kB      -4.24696    -4.36609  -107.67722    -0.58438     0.27182    -0.52535
  largest force 67.5 meV/Å
point 4
DAV:  17    -0.242864458671E+03   -0.10864E-05   -0.33748E-06  5250   0.194E-02
   1 F= -.24286446E+03 E0= -.24286446E+03  d E =-.449356E-26  mag=    18.0000
  in kB      -4.44198    -4.30182  -100.53477    -1.02184     1.28754    -0.48169
  largest force 234.9 meV/Å
point 5
DAV:  17    -0.242941336765E+03   -0.21821E-06   -0.24440E-06  4920   0.143E-02
   1 F= -.24294134E+03 E0= -.24294134E+03  d E =-.699067E-18  mag=    18.0000
  in kB      -3.57834    -3.18063   -92.21064    -0.68378     1.63774    -0.19894
  largest force 279.7 meV/Å
point 6
DAV:  17    -0.243035610726E+03   -0.51405E-06   -0.26935E-06  4995   0.173E-02
   1 F= -.24303561E+03 E0= -.24303561E+03  d E =-.303457E-11  mag=    18.0000
  in kB      -3.76137    -2.55467   -82.19968    -0.13013     1.03933    -0.32173
  largest force 105.7 meV/Å
point 7
DAV:  16    -0.243073717250E+03   -0.97913E-06   -0.37915E-06  5190   0.180E-02
   1 F= -.24307372E+03 E0= -.24307372E+03  d E =-.190131E-15  mag=    18.0000
  in kB      -2.83877    -0.02316   -75.16710     0.44221     1.16805     1.11347
  largest force 340.3 meV/Å
point 8
DAV:  16    -0.243076262651E+03   -0.12960E-05   -0.72991E-06  5925   0.156E-02
   1 F= -.24307626E+03 E0= -.24307626E+03  d E =-.450435E-11  mag=    18.0000
  in kB      -4.47735    -0.78816   -73.58043     1.25108    -0.10169     1.38857
  largest force 310.2 meV/Å
point 9
DAV:  15    -0.243103630789E+03   -0.21564E-06   -0.26269E-06  4710   0.195E-02
   1 F= -.24310363E+03 E0= -.24310363E+03  d E =-.173156E-15  mag=    18.0000
  in kB      -4.31470    -2.02613   -74.95691     0.14189     0.37649     0.59035
  largest force 111.1 meV/Å
point 10
DAV:  14    -0.243120264326E+03   -0.58530E-06   -0.23952E-06  5100   0.190E-02
   1 F= -.24312026E+03 E0= -.24312026E+03  d E =-.895839E-15  mag=    18.0000
  in kB      -4.67503    -2.13639   -72.44559     0.24884     0.12794     0.74427
  largest force 94.5 meV/Å
point 11
DAV:  14    -0.243138938613E+03   -0.74057E-06   -0.19905E-06  5190   0.198E-02
   1 F= -.24313894E+03 E0= -.24313894E+03  d E =-.855730E-15  mag=    18.0000
  in kB      -4.54802    -2.62883   -66.74454     0.26892    -0.11888     1.25767
  largest force 112.1 meV/Å
point 12
DAV:  15    -0.243173509226E+03   -0.69133E-06   -0.34290E-06  6120   0.313E-02
   1 F= -.24317351E+03 E0= -.24317351E+03  d E =-.828753E-15  mag=    18.0000
  in kB      -2.91096    -2.50342   -55.35108     0.26918    -0.88259     2.18443
  largest force 270.5 meV/Å
point 13
DAV:  15    -0.243208162920E+03   -0.12515E-05   -0.43631E-06  6405   0.286E-02
   1 F= -.24320816E+03 E0= -.24320816E+03  d E =-.926219E-75  mag=    18.0000
  in kB      -0.96076    -2.24313   -43.90430     0.46514    -1.91650     2.97388
  largest force 402.6 meV/Å
point 14
DAV:  18    -0.243265927812E+03   -0.92584E-06   -0.48074E-06  5040   0.171E-02
   1 F= -.24326593E+03 E0= -.24326593E+03  d E =-.265332E-13  mag=    18.0000
  in kB      -1.79873    -4.08124   -34.37321    -0.47678    -3.56833     2.68026
  largest force 272.5 meV/Å
point 15
DAV:  18    -0.243336707072E+03   -0.32196E-06   -0.24341E-06  5610   0.134E-02
   1 F= -.24333671E+03 E0= -.24333671E+03  d E =-.198067E-15  mag=    18.0000
  in kB      -2.38926    -7.32981   -27.63012    -2.02277    -4.53128    -0.00255
  largest force 393.1 meV/Å
point 16
DAV:  14    -0.243397491944E+03   -0.10181E-05   -0.12272E-05  8265   0.377E-02
   1 F= -.24339749E+03 E0= -.24339749E+03  d E =-.429886E-23  mag=    18.0000
  in kB       2.21306    -4.78634   -15.36388    -1.93839    -4.26671    -0.00346
  largest force 316.5 meV/Å
point 17
DAV:  17    -0.243437234533E+03   -0.12575E-05   -0.40171E-06  6030   0.261E-02
   1 F= -.24343723E+03 E0= -.24343723E+03  d E =-.166742E-16  mag=    18.0000
  in kB      -1.48618    -2.19685   -18.89033     0.55498    -1.94896     0.37699
  largest force 414.5 meV/Å
point 18
DAV:  17    -0.243475031286E+03   -0.42556E-06   -0.91668E-07  4035   0.148E-02
   1 F= -.24347503E+03 E0= -.24347503E+03  d E =-.665419E-25  mag=    18.0000
  in kB       0.40698    -3.72177   -15.83858     0.92423    -2.90428     0.90510
  largest force 238.8 meV/Å
```

The last point's cell, positions and forces are:

```
  volume of cell :      606.93
      direct lattice vectors                 reciprocal lattice vectors
     5.648555672  0.151788591 -0.090820619     0.176878044  0.012651074  0.011294409
    -0.441816941  5.971027749  0.230893382    -0.004119749  0.166329097  0.021759711
    -0.973099861 -2.364216159 17.887600344     0.000951240 -0.002082745  0.055681118

 POSITION                                       TOTAL-FORCE (eV/Angst)
 -----------------------------------------------------------------------------------
      4.42528     -0.23966      3.72947         0.124300      0.013525     -0.022871
     -0.19164      3.99826     14.29820        -0.124300     -0.013525      0.022871
      1.42731      2.40169     14.55510         0.006521      0.032391      0.009783
      2.80633      1.35691      3.47257        -0.006521     -0.032391     -0.009783
      0.87181      0.74440      1.54957         0.058519      0.078712      0.018665
      0.36956      3.67453     11.13965        -0.006889      0.023856     -0.006298
      3.66695     -0.21069     10.64158        -0.010071     -0.011998      0.016456
      0.51958      0.66019     12.45588         0.026014      0.000303     -0.013199
      3.36648      2.68435     12.36862        -0.038396      0.014788      0.043464
      3.56817      2.75982      8.95455         0.031986      0.018084     -0.117909
      0.66547      0.99878      9.07313        -0.031986     -0.018084      0.117909
      3.36544     -0.42735     14.01915         0.003908      0.010071      0.018880
      0.54064      0.42026     16.21371         0.008854     -0.084533     -0.006950
      3.36183      3.01420     16.47810        -0.058519     -0.078712     -0.018665
      3.86408      0.08407      6.88802         0.006889     -0.023856      0.006298
      0.56669      3.96929      7.38609         0.010071      0.011998     -0.016456
      3.69300      3.33834      1.81396        -0.008854      0.084533      0.006950
      0.86820      4.18595      4.00853        -0.003908     -0.010071     -0.018880
      0.86716      1.07425      5.65905         0.038396     -0.014788     -0.043464
      3.71406      3.09841      5.57180        -0.026014     -0.000303      0.013199
     -0.58419      1.94660      7.33197        -0.211787     -0.082709     -0.073180
     -0.66211     -1.40007     12.52846         0.019038     -0.010874     -0.021031
      4.81783      1.81200     10.69570         0.211787      0.082709      0.073180
     -0.67219     -1.36402     15.52513         0.113496      0.065322     -0.060951
      4.89574      5.15867      5.49921        -0.019038      0.010874      0.021031
      4.90583      5.12262      2.50254        -0.113496     -0.065322      0.060951
 -----------------------------------------------------------------------------------
    total drift:                               -0.000000      0.000000      0.000000
```

The levels, in eV, are:

```
on the mesh  k = 0.0000 0.0000 0.0000  spin 1  highest filled 1.7604  lowest empty 3.2361
on the mesh  k = -0.3333 0.3333 0.5000  spin 1  highest filled 1.7103  lowest empty 3.2277
```

The gap is 3.2277 − 1.7604 = 1.4673 eV.

The table follows the longest of each kind of bond that the unstrained crystal has, which are the contacts within 1.2 times an atom's nearest distance and under 1 Å longer than the sum of the covalent radii, or else under 1.1 times that sum, counting only a cation's distances to anions. Together, the steps are:

| strain (%) | stress (GPa) | energy (meV/atom) | volume (Å³/atom) | space group | gap on the mesh (eV) | cell's moment (μB) | largest atom's moment (μB) | longest Cr–Cl (Å) | longest Cr–O (Å) | longest Na–Cl (Å) | longest Na–O (Å) |
| --- | --- | --- | --- | --- | --- | --- | --- | --- | --- | --- | --- |
| 0.00 | -0.020 | 0.00 | 20.876 | P-1 | 1.841 | 18.00 | 2.40 | 2.458 | 1.856 | 2.878 | 2.206 |
| 2.99 | 2.024 | 3.94 | 21.182 | P-1 | 1.811 | 18.00 | 2.41 | 2.474 | 1.865 | 2.886 | 2.213 |
| 6.08 | 3.997 | 15.87 | 21.493 | P-1 | 1.736 | 18.00 | 2.42 | 2.501 | 1.874 | 2.907 | 2.224 |
| 9.27 | 5.813 | 35.52 | 21.742 | P-1 | 1.628 | 18.00 | 2.44 | 2.542 | 1.886 | 2.919 | 2.239 |
| 12.55 | 7.553 | 62.54 | 21.994 | P-1 | 1.522 | 18.00 | 2.46 | 2.595 | 1.899 | 2.954 | 2.261 |
| 15.93 | 9.264 | 97.07 | 22.306 | P-1 | 1.393 | 18.00 | 2.48 | 2.672 | 1.911 | 2.990 | 2.270 |
| 19.30 | 1.212 | 112.93 | 23.344 | P-1 | 1.467 | 18.00 | 2.37 | 5.299 | 1.878 | 2.936 | 2.288 |

At step 6 the atoms were still moving when the relaxation stopped, with a force of 239 meV/Å, so that row is no relaxed state. In the relaxed steps the other five stresses stay within 0.015 GPa of the unstrained cell's. The first step's rise in stress over its strain is 68.3 GPa, where the elastic tensor, calculated separately, gives 72.2 for a very small one. The work of a step is the mean of stress times volume at its two ends, times its logarithmic strain, summed over the components. Up to step 5 that comes to 96.8 meV per atom, against a rise in energy of 97.1.

The stress was at its highest in the last relaxed step, and the next step did not settle, so that stress, 9.26 GPa at a strain of 15.9%, is only a lower bound on this path's strength.

### The pull along [0 1 0]

In Cartesian axes the pull is along (-0.10, 1.00, 0.00). Each step adds a strain of 3% to the last cell.

Step 1:

```
point 1
DAV:  22    -0.246319496822E+03   -0.27370E-06   -0.52219E-06  6210   0.227E-02
   1 F= -.24631950E+03 E0= -.24631950E+03  d E =-.144401E-22  mag=    18.0001
  in kB      -3.22413   -20.35464    -2.99943     2.49453    -0.15790     0.04717
  largest force 22.3 meV/Å
point 2
DAV:  13    -0.246321314355E+03   -0.10908E-05   -0.36402E-06  4620   0.203E-02
   1 F= -.24632131E+03 E0= -.24632131E+03  d E =-.318107E-14  mag=    18.0000
  in kB      -3.93046   -21.52632    -3.84782     1.83208    -0.03833    -0.06288
  largest force 14.6 meV/Å
point 3
DAV:   9    -0.246321290108E+03    0.83221E-06   -0.20737E-06  5130   0.213E-02
   1 F= -.24632129E+03 E0= -.24632129E+03  d E =-.680166E-13  mag=    18.0000
  in kB      -4.12748   -21.55990    -3.92767     1.73647    -0.01665    -0.04623
  largest force 5.5 meV/Å
```

The last point's cell, positions and forces are:

```
  volume of cell :      550.82
      direct lattice vectors                 reciprocal lattice vectors
     5.948208862 -0.030669009 -0.003496057     0.168211154  0.017100662  0.008757136
    -0.628949428  6.187886318 -0.002357184     0.000853856  0.161705886  0.034196592
    -0.457897519 -3.164355335 14.974762859     0.000039406  0.000029447  0.066786448

 POSITION                                       TOTAL-FORCE (eV/Angst)
 -----------------------------------------------------------------------------------
      4.61257      5.20492      2.44294         0.001594      0.002739     -0.000327
      0.24879     -2.21205     12.52597        -0.001594     -0.002739      0.000327
      1.37140      2.61775     12.48809         0.003491      0.001428     -0.000957
      3.48996      0.37511      2.48082        -0.003491     -0.001428      0.000957
      1.36691      0.55730      0.58477         0.002292     -0.002441     -0.000337
      0.39879      3.47908      9.55379         0.003189     -0.000469     -0.001107
      4.09735     -0.69739      9.09178         0.000232      0.001284      0.002247
      0.56533      0.38919     10.86430         0.004419     -0.002741     -0.001902
      3.61122      2.32163     10.69628         0.003541      0.000404      0.002327
      4.00460      2.25162      7.36766         0.000513     -0.000758      0.002955
      0.85676      0.74124      7.60125        -0.000513      0.000758     -0.002955
      3.62639     -0.96987     12.44942         0.001448     -0.001333     -0.002848
      0.46306      0.47308     14.14110         0.003385     -0.000421     -0.000052
      3.49445      2.43556     14.38414        -0.002292      0.002441      0.000337
      4.46257     -0.48621      5.41512        -0.003189      0.000469      0.001107
      0.76401      3.69025      5.87713        -0.000232     -0.001284     -0.002247
      4.39830      2.51978      0.82781        -0.003385      0.000421      0.000052
      1.23497      3.96273      2.51949        -0.001448      0.001333      0.002848
      1.25014      0.67123      4.27263        -0.003541     -0.000404     -0.002327
      4.29603      2.60367      4.10461        -0.004419      0.002741      0.001902
     -0.34791      1.61974      5.78085         0.000214      0.000965     -0.000450
      5.32813     -1.74000     10.96201        -0.000087      0.002743     -0.000638
      5.20927      1.37312      9.18806        -0.000214     -0.000965      0.000450
      5.27301     -1.66007     14.01742         0.000564     -0.000836     -0.000402
     -0.46677      4.73286      4.00690         0.000087     -0.002743      0.000638
     -0.41164      4.65293      0.95149        -0.000564      0.000836      0.000402
 -----------------------------------------------------------------------------------
    total drift:                                0.000000      0.000001      0.000000
```

The levels, in eV, are:

```
on the mesh  k = 0.0000 0.0000 0.5000  spin 1  highest filled 2.3476  lowest empty 4.1879
on the mesh  k = -0.3333 0.3333 0.5000  spin 1  highest filled 2.3052  lowest empty 4.1538
```

The gap is 4.1538 − 2.3476 = 1.8062 eV.

Step 2:

```
point 1
DAV:  22    -0.246051655397E+03   -0.57285E-06   -0.34397E-06  5805   0.225E-02
   1 F= -.24605166E+03 E0= -.24605166E+03  d E =-.584402E-55  mag=    18.0001
  in kB      -3.63278   -37.64221    -3.24042     3.81882    -0.21825    -0.06504
  largest force 20.5 meV/Å
point 2
DAV:  12    -0.246052576761E+03   -0.31442E-06   -0.14290E-06  4200   0.139E-02
   1 F= -.24605258E+03 E0= -.24605258E+03  d E =-.612840E-37  mag=    18.0000
  in kB      -4.08454   -38.26093    -3.77337     3.53204    -0.00422     0.01120
  largest force 10.8 meV/Å
point 3
DAV:  10    -0.246052828287E+03   -0.42989E-06   -0.86825E-07  3900   0.150E-02
   1 F= -.24605283E+03 E0= -.24605283E+03  d E =-.726226E-30  mag=    18.0000
  in kB      -4.24082   -38.20803    -3.88459     3.44004    -0.01680    -0.04154
  largest force 2.9 meV/Å
```

The last point's cell, positions and forces are:

```
  volume of cell :      558.73
      direct lattice vectors                 reciprocal lattice vectors
     5.906689904 -0.068127214 -0.000753041     0.169504198  0.017645563  0.008751600
    -0.663071808  6.372026603 -0.005089514     0.001816983  0.157152581  0.034509962
    -0.428205209 -3.259458810 14.865574228     0.000009209  0.000054698  0.067281776

 POSITION                                       TOTAL-FORCE (eV/Angst)
 -----------------------------------------------------------------------------------
      4.52706      5.30074      2.42063        -0.001701      0.001242      0.001038
      0.28836     -2.25630     12.43910         0.001701     -0.001242     -0.001038
      1.30552      2.65877     12.39653        -0.000430      0.000148     -0.001789
      3.50989      0.38568      2.46320         0.000430     -0.000148      0.001789
      1.35663      0.53862      0.58416         0.000857     -0.001996     -0.001594
      0.40508      3.53074      9.49429        -0.000122      0.001341     -0.000669
      4.09055     -0.73453      9.02176        -0.000559      0.001391      0.001983
      0.59090      0.36037     10.77329         0.001131     -0.001506     -0.001914
      3.60135      2.36443     10.64753        -0.000653      0.000841     -0.001149
      3.96309      2.25649      7.33369        -0.001154      0.000288     -0.000349
      0.85232      0.78795      7.52604         0.001154     -0.000288      0.000349
      3.62391     -1.06773     12.35042        -0.001773     -0.000144     -0.001605
      0.47134      0.45921     14.04297         0.001871     -0.000921     -0.002033
      3.45878      2.50582     14.27557        -0.000857      0.001996      0.001594
      4.41033     -0.48630      5.36544         0.000122     -0.001341      0.000669
      0.72486      3.77897      5.83797         0.000559     -0.001391     -0.001983
      4.34407      2.58524      0.81676        -0.001871      0.000921      0.002033
      1.19150      4.11217      2.50931         0.001773      0.000144      0.001605
      1.21407      0.68001      4.21220         0.000653     -0.000841      0.001149
      4.22451      2.68407      4.08645        -0.001131      0.001506      0.001914
     -0.36348      1.68342      5.72075        -0.000765     -0.000754      0.000064
      5.32764     -1.84004     10.87230         0.000777      0.002313     -0.001120
      5.17889      1.36102      9.13898         0.000765      0.000754     -0.000064
      5.26177     -1.74424     13.92825         0.000695     -0.000485      0.000514
     -0.51223      4.88449      3.98743        -0.000777     -0.002313      0.001120
     -0.44635      4.78868      0.93148        -0.000695      0.000485     -0.000514
 -----------------------------------------------------------------------------------
    total drift:                                0.000000      0.000000     -0.000000
```

The levels, in eV, are:

```
on the mesh  k = 0.0000 0.0000 0.5000  spin 1  highest filled 2.1882  lowest empty 3.9937
on the mesh  k = -0.3333 0.3333 0.5000  spin 1  highest filled 2.1496  lowest empty 3.9544
```

The gap is 3.9544 − 2.1882 = 1.7662 eV.

Step 3:

```
point 1
DAV:  22    -0.245606529303E+03   -0.10359E-05   -0.24399E-06  5415   0.214E-02
   1 F= -.24560653E+03 E0= -.24560653E+03  d E =-.290580E-31  mag=    18.0001
  in kB      -3.57158   -53.61661    -2.75699     5.39806     0.22947    -0.18087
  largest force 33.6 meV/Å
point 2
DAV:  13    -0.245608067696E+03   -0.73537E-06   -0.93891E-07  4020   0.147E-02
   1 F= -.24560807E+03 E0= -.24560807E+03  d E =-.218951E-20  mag=    18.0000
  in kB      -4.13920   -54.29297    -3.69954     5.10136    -0.05567     0.01846
  largest force 14.4 meV/Å
point 3
DAV:   8    -0.245608216513E+03    0.40746E-06   -0.88282E-06  7110   0.272E-02
   1 F= -.24560822E+03 E0= -.24560822E+03  d E =-.126837E-18  mag=    18.0000
  in kB      -4.31766   -54.24398    -3.82159     5.03809    -0.07588     0.02086
  largest force 4.8 meV/Å
```

The last point's cell, positions and forces are:

```
  volume of cell :      566.96
      direct lattice vectors                 reciprocal lattice vectors
     5.864385476 -0.096977007 -0.000833828     0.170818065  0.017897323  0.008819002
    -0.687304712  6.562730356 -0.005810486     0.002529609  0.152671316  0.034775882
    -0.410488157 -3.355304075 14.760144829     0.000010646  0.000061112  0.067764201

 POSITION                                       TOTAL-FORCE (eV/Angst)
 -----------------------------------------------------------------------------------
      4.44798      5.41136      2.39970         0.001905      0.001033      0.000432
      0.31861     -2.30092     12.35380        -0.001905     -0.001033     -0.000432
      1.24194      2.70660     12.30265         0.001524      0.001944     -0.000787
      3.52465      0.40385      2.45085        -0.001524     -0.001944      0.000787
      1.34836      0.51662      0.58210         0.001666      0.001205     -0.000238
      0.40697      3.59015      9.43565        -0.000873     -0.000173      0.000561
      4.07041     -0.75353      8.95268        -0.002060      0.000400     -0.000755
      0.60458      0.33785     10.68860        -0.001395      0.000653      0.001456
      3.58421      2.42511     10.59571        -0.003260      0.002599     -0.002323
      3.92128      2.27398      7.29421        -0.000651     -0.001388     -0.001129
      0.84532      0.83647      7.45929         0.000651      0.001388      0.001129
      3.61107     -1.15753     12.25326        -0.001597     -0.001347      0.001313
      0.47142      0.44912     13.94727        -0.001218      0.000575     -0.000639
      3.41823      2.59383     14.17140        -0.001666     -0.001205      0.000238
      4.35962     -0.47970      5.31786         0.000873      0.000173     -0.000561
      0.69618      3.86398      5.80082         0.002060     -0.000400      0.000755
      4.29518      2.66133      0.80623         0.001218     -0.000575      0.000639
      1.15553      4.26798      2.50024         0.001597      0.001347     -0.001313
      1.18238      0.68534      4.15779         0.003260     -0.002599      0.002323
      4.16201      2.77260      4.06490         0.001395     -0.000653     -0.001456
     -0.37542      1.74760      5.66440         0.001709     -0.001540     -0.001310
      5.31577     -1.92971     10.78300        -0.000362      0.001146     -0.001055
      5.14201      1.36285      9.08910        -0.001709      0.001540      0.001310
      5.24179     -1.81877     13.83928        -0.000430      0.001521      0.001301
     -0.54918      5.04016      3.97050         0.000362     -0.001146      0.001055
     -0.47520      4.92922      0.91422         0.000430     -0.001521     -0.001301
 -----------------------------------------------------------------------------------
    total drift:                                0.000000     -0.000000      0.000000
```

The levels, in eV, are:

```
on the mesh  k = 0.0000 0.0000 0.5000  spin 1  highest filled 2.0229  lowest empty 3.7898
on the mesh  k = -0.3333 0.3333 0.5000  spin 1  highest filled 1.9884  lowest empty 3.7441
```

The gap is 3.7441 − 2.0229 = 1.7212 eV.

Step 4:

```
point 1
DAV:  23    -0.244988427350E+03    0.70329E-06   -0.19800E-06  5085   0.160E-02
   1 F= -.24498843E+03 E0= -.24498843E+03  d E =-.119600E-19  mag=    18.0001
  in kB      -3.75621   -69.30469    -2.95567     6.67107    -0.17457     0.08028
  largest force 18.4 meV/Å
point 2
DAV:   9    -0.244989565167E+03   -0.73050E-06   -0.39703E-06  6075   0.242E-02
   1 F= -.24498957E+03 E0= -.24498957E+03  d E =-.450567E-16  mag=    18.0000
  in kB      -4.11602   -69.27302    -3.45698     6.61675    -0.03343     0.02922
  largest force 6.7 meV/Å
```

The last point's cell, positions and forces are:

```
  volume of cell :      575.34
      direct lattice vectors                 reciprocal lattice vectors
     5.823594093 -0.130942126 -0.002274025     0.172129947  0.018287689  0.008933641
    -0.717633411  6.758694991 -0.008362882     0.003349464  0.148356614  0.035085766
    -0.393373457 -3.457422468 14.656914588     0.000028617  0.000087486  0.068248589

 POSITION                                       TOTAL-FORCE (eV/Angst)
 -----------------------------------------------------------------------------------
      4.36942      5.51802      2.37762        -0.000600     -0.003158     -0.002521
      0.34317     -2.34769     12.26866         0.000600      0.003158      0.002521
      1.16996      2.76903     12.21321        -0.003599      0.001999      0.001078
      3.54263      0.40130      2.43307         0.003599     -0.001999     -0.001078
      1.34117      0.49575      0.57910        -0.001111      0.000073      0.000781
      0.40007      3.65705      9.37648        -0.000242     -0.001005      0.000059
      4.04156     -0.77153      8.88513         0.001369      0.000398     -0.001018
      0.60875      0.32302     10.60883        -0.000599     -0.000457     -0.000552
      3.55592      2.48679     10.53774         0.000723      0.000063     -0.000520
      3.87859      2.28431      7.24835        -0.000117      0.000974      0.000309
      0.83400      0.88602      7.39792         0.000117     -0.000974     -0.000309
      3.59528     -1.25643     12.15967         0.000670     -0.001910     -0.004054
      0.46582      0.43986     13.85053        -0.001221     -0.000809      0.001561
      3.37141      2.67458     14.06718         0.001111     -0.000073     -0.000781
      4.31252     -0.48672      5.26980         0.000242      0.001005     -0.000059
      0.67102      3.94186      5.76114        -0.001369     -0.000398      0.001018
      4.24677      2.73047      0.79575         0.001221      0.000809     -0.001561
      1.11731      4.42676      2.48661        -0.000670      0.001910      0.004054
      1.15667      0.68354      4.10854        -0.000723     -0.000063      0.000520
      4.10384      2.84731      4.03744         0.000599      0.000457      0.000552
     -0.38684      1.80758      5.60776         0.000785      0.000537      0.002382
      5.30063     -2.02392     10.69360         0.002846     -0.005931     -0.001042
      5.09942      1.36275      9.03852        -0.000785     -0.000537     -0.002382
      5.22084     -1.90178     13.75101        -0.003105      0.002863     -0.001733
     -0.58804      5.19425      3.95268        -0.002846      0.005931      0.001042
     -0.50825      5.07211      0.89527         0.003105     -0.002863      0.001733
 -----------------------------------------------------------------------------------
    total drift:                               -0.000000      0.000000      0.000000
```

The levels, in eV, are:

```
on the mesh  k = 0.0000 0.0000 0.5000  spin 1  highest filled 1.8526  lowest empty 3.5778
on the mesh  k = -0.3333 0.3333 0.0000  spin 1  highest filled 1.8211  lowest empty 3.5287
```

The gap is 3.5287 − 1.8526 = 1.6761 eV.

Step 5:

```
point 1
DAV:  23    -0.244198434662E+03   -0.25633E-06   -0.22461E-06  5055   0.160E-02
   1 F= -.24419843E+03 E0= -.24419843E+03  d E =-.443465E-16  mag=    18.0001
  in kB      -3.47994   -83.79032    -2.67580     7.86753    -0.06101     0.14270
  largest force 24.5 meV/Å
point 2
DAV:  11    -0.244199483285E+03   -0.88664E-06   -0.20987E-06  4725   0.151E-02
   1 F= -.24419948E+03 E0= -.24419948E+03  d E =-.362735E-13  mag=    18.0000
  in kB      -4.27234   -83.79243    -3.44910     8.11234    -0.05242     0.02677
  largest force 4.9 meV/Å
```

The last point's cell, positions and forces are:

```
  volume of cell :      584.53
      direct lattice vectors                 reciprocal lattice vectors
     5.787681969 -0.162119507 -0.008853267     0.173314862  0.018565513  0.009202554
    -0.745100939  6.960911414 -0.010412983     0.004091951  0.144150298  0.035392308
    -0.391325021 -3.563476905 14.559026062     0.000108319  0.000114390  0.068716823

 POSITION                                       TOTAL-FORCE (eV/Angst)
 -----------------------------------------------------------------------------------
      4.29470      5.63141      2.35059         0.000954     -0.003450      0.002349
      0.35656     -2.39609     12.18917        -0.000954      0.003450     -0.002349
      1.09406      2.84075     12.13058        -0.000087      0.001520      0.000147
      3.55719      0.39457      2.40918         0.000087     -0.001520     -0.000147
      1.33529      0.47364      0.57509        -0.001024     -0.000952      0.001631
      0.38609      3.73089      9.32030        -0.001557     -0.000989     -0.000474
      4.00419     -0.77976      8.81610         0.000893      0.001230     -0.000573
      0.60073      0.31300     10.53519         0.000016      0.001035     -0.000236
      3.52272      2.55521     10.47615         0.001224     -0.002051      0.001211
      3.83529      2.29965      7.19746         0.000661      0.000901     -0.001286
      0.81597      0.93567      7.34230        -0.000661     -0.000901      0.001286
      3.57173     -1.35771     12.06256         0.002683     -0.000018     -0.000685
      0.44805      0.43138     13.76126        -0.002110      0.000536     -0.000785
      3.31596      2.76167     13.96467         0.001024      0.000952     -0.001631
      4.26517     -0.49558      5.21946         0.001557      0.000989      0.000474
      0.64706      4.01507      5.72366        -0.000893     -0.001230      0.000573
      4.20320      2.80394      0.77850         0.002110     -0.000536      0.000785
      1.07953      4.59303      2.47720        -0.002683      0.000018      0.000685
      1.12854      0.68011      4.06361        -0.001224      0.002051     -0.001211
      4.05052      2.92232      4.00457        -0.000016     -0.001035      0.000236
     -0.40183      1.86854      5.55495         0.002506      0.000984      0.002959
      5.28082     -2.11939     10.60363        -0.002580     -0.003541     -0.002170
      5.05308      1.36678      8.98481        -0.002506     -0.000984     -0.002959
      5.19072     -1.98296     13.66144        -0.003644      0.001281      0.002948
     -0.62956      5.35471      3.93613         0.002580      0.003541      0.002170
     -0.53947      5.21828      0.87832         0.003644     -0.001281     -0.002948
 -----------------------------------------------------------------------------------
    total drift:                               -0.000000     -0.000000      0.000000
```

The levels, in eV, are:

```
on the mesh  k = 0.0000 0.0000 0.5000  spin 1  highest filled 1.6650  lowest empty 3.3325
on the mesh  k = -0.3333 0.3333 0.0000  spin 1  highest filled 1.6381  lowest empty 3.2986
```

The gap is 3.2986 − 1.6650 = 1.6336 eV.

Step 6:

```
point 1
DAV:  23    -0.243243047533E+03   -0.12094E-05   -0.66632E-06  6495   0.155E-02
   1 F= -.24324305E+03 E0= -.24324305E+03  d E =-.799526E-13  mag=    18.0001
  in kB      -3.67953   -97.03970    -2.36111     8.92997    -0.15604     0.05246
  largest force 37.7 meV/Å
point 2
DAV:  12    -0.243244991383E+03   -0.12373E-05   -0.49789E-06  5715   0.180E-02
   1 F= -.24324499E+03 E0= -.24324499E+03  d E =-.100841E-18  mag=    18.0000
  in kB      -4.33737   -96.77333    -3.44772     9.52599    -0.01426     0.00685
  largest force 8.8 meV/Å
```

The last point's cell, positions and forces are:

```
  volume of cell :      594.79
      direct lattice vectors                 reciprocal lattice vectors
     5.759902806 -0.194876681 -0.016411183     0.174279671  0.018872328  0.009517180
    -0.775440144  7.169017094 -0.016032904     0.004841704  0.140092823  0.035763529
    -0.391576791 -3.679816178 14.467580431     0.000203058  0.000176658  0.069170487

 POSITION                                       TOTAL-FORCE (eV/Angst)
 -----------------------------------------------------------------------------------
      4.22695      5.74567      2.32004         0.004130     -0.007247      0.002773
      0.36594     -2.45135     12.11510        -0.004130      0.007247     -0.002773
      1.02465      2.92575     12.05677        -0.001786      0.001594      0.002768
      3.56824      0.36857      2.37836         0.001786     -0.001594     -0.002768
      1.33189      0.44994      0.56853         0.001215      0.000713      0.001493
      0.36751      3.81139      9.26552        -0.002372     -0.000828     -0.000447
      3.96175     -0.78188      8.75133         0.000785      0.002438     -0.002153
      0.58567      0.30584     10.46553         0.002014      0.006178      0.000787
      3.48954      2.62375     10.41277        -0.001150     -0.004353      0.002187
      3.79782      2.31146      7.14376         0.001618      0.001661     -0.001153
      0.79507      0.98286      7.29138        -0.001618     -0.001661      0.001153
      3.55211     -1.46972     11.97012         0.001512      0.000467     -0.000450
      0.42676      0.41734     13.67629        -0.000893      0.003594     -0.001058
      3.26100      2.84439     13.86660        -0.001215     -0.000713     -0.001493
      4.22537     -0.51707      5.16962         0.002372      0.000828      0.000447
      0.63114      4.07620      5.68380        -0.000785     -0.002438      0.002153
      4.16613      2.87699      0.75885         0.000893     -0.003594      0.001058
      1.04078      4.76404      2.46502        -0.001512     -0.000467      0.000450
      1.10334      0.67058      4.02236         0.001150      0.004353     -0.002187
      4.00721      2.98849      3.96961        -0.002014     -0.006178     -0.000787
     -0.41675      1.92765      5.50413        -0.000186      0.000763      0.001810
      5.26544     -2.22699     10.51820         0.001492     -0.006194      0.002854
      5.00963      1.36667      8.93100         0.000186     -0.000763     -0.001810
      5.16449     -2.07263     13.57620        -0.000901      0.001496     -0.000925
     -0.67256      5.52132      3.91694        -0.001492      0.006194     -0.002854
     -0.57160      5.36696      0.85894         0.000901     -0.001496      0.000925
 -----------------------------------------------------------------------------------
    total drift:                                0.000000      0.000000      0.000000
```

The levels, in eV, are:

```
on the mesh  k = 0.0000 0.0000 0.5000  spin 1  highest filled 1.4562  lowest empty 3.0701
on the mesh  k = -0.3333 0.3333 0.0000  spin 1  highest filled 1.4340  lowest empty 3.0534
```

The gap is 3.0534 − 1.4562 = 1.5972 eV.

Step 7:

```
point 1
DAV:  23    -0.242084532562E+03   -0.21810E-06   -0.37615E-06  5475   0.179E-02
   1 F= -.24208453E+03 E0= -.24208453E+03  d E =-.452917E-11  mag=    18.0000
  in kB     -12.83015  -115.21205   -10.54785    12.28823    -0.08429    -0.00548
  largest force 229.4 meV/Å
point 2
DAV:  16    -0.242135431730E+03   -0.96416E-06   -0.75807E-06  5385   0.199E-02
   1 F= -.24213543E+03 E0= -.24213543E+03  d E =-.637814E-12  mag=    18.0000
  in kB      -4.00552  -103.08943    -3.68931    11.50057    -0.23526    -0.09497
  largest force 141.7 meV/Å
point 3
DAV:  16    -0.242138511102E+03   -0.12141E-05   -0.29748E-06  4605   0.177E-02
   1 F= -.24213851E+03 E0= -.24213851E+03  d E =-.759823E-77  mag=    18.0000
  in kB      -3.14067  -105.64690    -2.03903     9.42213     0.26255    -0.09397
  largest force 108.2 meV/Å
point 4
DAV:  16    -0.242147485462E+03   -0.99517E-06   -0.53224E-06  5340   0.161E-02
   1 F= -.24214749E+03 E0= -.24214749E+03  d E =-.453105E-77  mag=    18.0000
  in kB      -4.36942  -105.12242    -3.38555    10.30053     0.11591    -0.21017
  largest force 38.6 meV/Å
point 5
DAV:  17    -0.242158478717E+03    0.55772E-06   -0.22754E-06  4485   0.194E-02
   1 F= -.24215848E+03 E0= -.24215848E+03  d E =-.817560E-13  mag=    18.0000
  in kB      -4.58860   -98.13597    -4.74851    11.98558     0.34297    -0.36525
  largest force 230.0 meV/Å
point 6
DAV:  17    -0.242176791980E+03    0.16451E-07   -0.72281E-07  3990   0.209E-02
   1 F= -.24217679E+03 E0= -.24217679E+03  d E =-.863952E-15  mag=    18.0000
  in kB      -4.83897   -91.21727    -5.88530    12.71177     0.88732    -0.50268
  largest force 373.5 meV/Å
point 7
DAV:  17    -0.242225364845E+03   -0.11783E-05   -0.15156E-06  4335   0.241E-02
   1 F= -.24222536E+03 E0= -.24222536E+03  d E =-.324047E-26  mag=    18.0000
  in kB      -5.60724   -87.46128    -6.24781    10.91780     1.10789    -0.87839
  largest force 245.4 meV/Å
point 8
DAV:  17    -0.242283847103E+03   -0.87575E-06   -0.10943E-06  4260   0.145E-02
   1 F= -.24228385E+03 E0= -.24228385E+03  d E =-.372331E-39  mag=    18.0000
  in kB      -4.00661   -85.49255    -4.31023     7.40777    -0.41760    -0.85504
  largest force 274.6 meV/Å
point 9
DAV:  16    -0.242356367112E+03   -0.12205E-05   -0.80038E-06  5490   0.178E-02
   1 F= -.24235637E+03 E0= -.24235637E+03  d E =-.105490E-35  mag=    18.0000
  in kB      -1.91531   -75.58652    -3.52500     7.11534    -0.25721    -0.43587
  largest force 88.0 meV/Å
point 10
DAV:  16    -0.242417377129E+03   -0.12753E-05   -0.63587E-06  4740   0.155E-02
   1 F= -.24241738E+03 E0= -.24241738E+03  d E =-.857620E-33  mag=    18.0000
  in kB      -3.20405   -67.94235    -5.31383     7.94931     0.59478    -0.74653
  largest force 113.1 meV/Å
point 11
DAV:  15    -0.242458845463E+03   -0.12575E-05   -0.19637E-06  5235   0.323E-02
   1 F= -.24245885E+03 E0= -.24245885E+03  d E =-.231700E-35  mag=    18.0000
  in kB      -3.53694   -63.96245    -4.47367     6.31792     0.79863    -0.50058
  largest force 121.2 meV/Å
point 12
DAV:  19    -0.242480127341E+03   -0.60057E-06   -0.25425E-06  4665   0.179E-02
   1 F= -.24248013E+03 E0= -.24248013E+03  d E =-.130936E-32  mag=    18.0000
  in kB      -3.30129   -58.28984    -4.80209     5.12869     0.83690    -0.75592
  largest force 178.5 meV/Å
point 13
DAV:  18    -0.242501556146E+03   -0.10640E-05   -0.60625E-06  6135   0.196E-02
   1 F= -.24250156E+03 E0= -.24250156E+03  d E =-.898202E-35  mag=    18.0000
  in kB      -1.47051   -55.52256    -1.88665     4.74352     0.73902     0.21949
  largest force 118.6 meV/Å
point 14
DAV:  16    -0.242479720342E+03   -0.67682E-06   -0.99688E-07  4455   0.182E-02
   1 F= -.24247972E+03 E0= -.24247972E+03  d E =-.173574E-13  mag=    18.0000
  in kB      -6.75211   -53.99065    -7.11397     4.45176    -0.41447    -0.86799
  largest force 244.4 meV/Å
point 15
DAV:  16    -0.242512047052E+03    0.11776E-06   -0.44586E-06  4770   0.175E-02
   1 F= -.24251205E+03 E0= -.24251205E+03  d E =-.318778E-19  mag=    18.0000
  in kB      -3.88654   -55.82510    -3.36197     4.14542    -0.01393     0.10099
  largest force 79.8 meV/Å
point 16
DAV:  19    -0.242518839642E+03   -0.50229E-06   -0.10613E-06  4365   0.191E-02
   1 F= -.24251884E+03 E0= -.24251884E+03  d E =-.173993E-16  mag=    18.0000
  in kB      -3.91885   -52.73714    -4.17875     4.17201     0.59792    -0.42757
  largest force 43.7 meV/Å
point 17
DAV:  19    -0.242524700931E+03   -0.93078E-06   -0.12362E-06  4575   0.182E-02
   1 F= -.24252470E+03 E0= -.24252470E+03  d E =-.941120E-12  mag=    18.0000
  in kB      -3.44099   -50.44434    -4.11913     3.57800     0.27078    -0.56223
  largest force 54.6 meV/Å
point 18
DAV:  20    -0.242535297812E+03   -0.52607E-06   -0.25784E-06  4530   0.147E-02
   1 F= -.24253530E+03 E0= -.24253530E+03  d E =-.196607E-19  mag=    18.0000
  in kB      -2.85428   -46.13634    -3.03953     3.33560     0.27183    -0.23610
  largest force 93.6 meV/Å
```

The last point's cell, positions and forces are:

```
  volume of cell :      636.73
      direct lattice vectors                 reciprocal lattice vectors
     6.136975200  0.238626036 -0.315443726     0.163682178  0.006028980  0.018869095
    -0.261480785  7.433694363 -0.106939278    -0.003226821  0.134974866  0.039327457
    -1.470678356 -4.137506518 14.079572079     0.003642685  0.001160257  0.071746342

 POSITION                                       TOTAL-FORCE (eV/Angst)
 -----------------------------------------------------------------------------------
      5.19750      6.31611      1.94188        -0.045461     -0.008720      0.006313
     -0.79269     -2.78130     11.71531         0.045461      0.008720     -0.006313
      0.94784      3.68266     11.52491        -0.022635      0.006437      0.005314
      3.45697     -0.14784      2.13228         0.022635     -0.006437     -0.005314
      1.37891      0.43137      0.47463         0.010267      0.010745      0.005162
     -0.37484      4.18172      8.62206         0.013677      0.026738     -0.006443
      3.98755     -0.10757      8.53229         0.048312     -0.027323      0.075417
      0.05172      1.44097     10.52365         0.042565     -0.029871      0.034702
      3.10476      3.21970      9.49485        -0.029178     -0.041987      0.026713
      3.80632      2.42175      6.31224        -0.003169      0.011507      0.005019
      0.59849      1.11307      7.34495         0.003169     -0.011507     -0.005019
      2.77410     -1.35270     11.42884        -0.010235     -0.010858     -0.018938
     -0.36225     -0.20362     13.19950         0.014846      0.017064     -0.012183
      3.02590      3.10344     13.18256        -0.010267     -0.010745     -0.005162
      4.77966     -0.64691      5.03513        -0.013677     -0.026738      0.006443
      0.41727      3.64239      5.12490        -0.048312      0.027323     -0.075417
      4.76707      3.73843      0.45769        -0.014846     -0.017064      0.012183
      1.63072      4.88751      2.22835         0.010235      0.010858      0.018938
      1.30005      0.31512      4.16234         0.029178      0.041987     -0.026713
      4.35309      2.09385      3.13354        -0.042565      0.029871     -0.034702
     -0.56460      1.42365      5.29286         0.033804      0.030316      0.049121
      4.40262     -2.16079      9.89095        -0.031513      0.051458     -0.049032
      4.96941      2.11117      8.36433        -0.033804     -0.030316     -0.049121
      4.51500     -1.97964     12.95587        -0.023174      0.015352      0.002619
      0.00219      5.69561      3.76624         0.031513     -0.051458      0.049032
     -0.11018      5.51445      0.70132         0.023174     -0.015352     -0.002619
 -----------------------------------------------------------------------------------
    total drift:                               -0.000000     -0.000000      0.000000
```

The levels, in eV, are:

```
on the mesh  k = 0.3333 0.3333 0.0000  spin 1  highest filled 0.8753  lowest empty 2.4130
on the mesh  k = -0.3333 0.3333 0.0000  spin 1  highest filled 0.8704  lowest empty 2.3801
```

The gap is 2.3801 − 0.8753 = 1.5048 eV.

The table follows the longest of each kind of bond that the unstrained crystal has, which are the contacts within 1.2 times an atom's nearest distance and under 1 Å longer than the sum of the covalent radii, or else under 1.1 times that sum, counting only a cation's distances to anions. Together, the steps are:

| strain (%) | stress (GPa) | energy (meV/atom) | volume (Å³/atom) | space group | gap on the mesh (eV) | cell's moment (μB) | largest atom's moment (μB) | longest Cr–Cl (Å) | longest Cr–O (Å) | longest Na–Cl (Å) | longest Na–O (Å) |
| --- | --- | --- | --- | --- | --- | --- | --- | --- | --- | --- | --- |
| 0.00 | -0.030 | 0.00 | 20.876 | P-1 | 1.841 | 18.00 | 2.40 | 2.458 | 1.856 | 2.878 | 2.206 |
| 3.00 | 1.763 | 3.46 | 21.186 | P-1 | 1.806 | 18.00 | 2.40 | 2.470 | 1.855 | 2.884 | 2.217 |
| 6.09 | 3.451 | 13.78 | 21.490 | P-1 | 1.766 | 18.00 | 2.40 | 2.485 | 1.855 | 2.903 | 2.224 |
| 9.27 | 5.076 | 30.88 | 21.806 | P-1 | 1.721 | 18.00 | 2.41 | 2.507 | 1.854 | 2.936 | 2.239 |
| 12.55 | 6.601 | 54.68 | 22.128 | P-1 | 1.676 | 18.00 | 2.42 | 2.535 | 1.852 | 2.979 | 2.255 |
| 15.93 | 8.075 | 85.06 | 22.482 | P-1 | 1.634 | 18.00 | 2.42 | 2.573 | 1.853 | 3.030 | 2.274 |
| 19.41 | 9.395 | 121.77 | 22.876 | P-1 | 1.597 | 18.00 | 2.43 | 2.629 | 1.854 | 3.097 | 2.296 |
| 22.92 | 4.282 | 149.07 | 24.489 | P-1 | 1.505 | 18.00 | 2.37 | 4.247 | 1.851 | 4.430 | 2.226 |

At step 7 the atoms were still moving when the relaxation stopped, with a force of 94 meV/Å, so that row is no relaxed state. In the relaxed steps the other five stresses stay within 0.029 GPa of the unstrained cell's. The first step's rise in stress over its strain is 59.8 GPa, where the elastic tensor, calculated separately, gives 62.5 for a very small one. The work of a step is the mean of stress times volume at its two ends, times its logarithmic strain, summed over the components. Up to step 6 that comes to 121.5 meV per atom, against a rise in energy of 121.8.

The stress was at its highest in the last relaxed step, and the next step did not settle, so that stress, 9.39 GPa at a strain of 19.4%, is only a lower bound on this path's strength.

### The pull along [1 0 0]

In Cartesian axes the pull is along (1.00, 0.00, 0.00). Each step adds a strain of 3% to the last cell. Step 3, where the stress falls, started without a guess.

Step 1:

```
point 1
DAV:  23    -0.246368192742E+03    0.26295E-06   -0.30585E-06  5340   0.203E-02
   1 F= -.24636819E+03 E0= -.24636819E+03  d E =-.148964E-32  mag=    18.0001
  in kB     -11.10244    -2.69857    -2.44622     0.07641     0.01558     0.24042
  largest force 36.0 meV/Å
point 2
DAV:  12    -0.246370876370E+03    0.29301E-06   -0.29949E-06  4965   0.197E-02
   1 F= -.24637088E+03 E0= -.24637088E+03  d E =-.113442E-25  mag=    18.0000
  in kB     -11.25834    -3.90072    -3.86502     0.16461    -0.04246     0.13362
  largest force 23.7 meV/Å
point 3
DAV:  10    -0.246371086344E+03   -0.73555E-06   -0.98665E-07  4800   0.170E-02
   1 F= -.24637109E+03 E0= -.24637109E+03  d E =-.181946E-24  mag=    18.0000
  in kB     -11.22766    -3.76266    -3.95198     0.05571    -0.06849     0.07030
  largest force 4.5 meV/Å
```

The last point's cell, positions and forces are:

```
  volume of cell :      554.51
      direct lattice vectors                 reciprocal lattice vectors
     6.168152358 -0.050896179 -0.076218466     0.162404900  0.018169059  0.010672380
    -0.669525659  5.986600402 -0.003433932     0.001804224  0.167261176  0.034319408
    -0.644074758 -3.079954292 15.044514340     0.000823187  0.000130226  0.066531312

 POSITION                                       TOTAL-FORCE (eV/Angst)
 -----------------------------------------------------------------------------------
      4.78718      5.03144      2.37810        -0.002061      0.002032      0.001288
      0.06738     -2.17569     12.58677         0.002061     -0.002032     -0.001288
      1.27175      2.62066     12.52506         0.001765      0.002429     -0.000484
      3.58280      0.23509      2.43980        -0.001765     -0.002429      0.000484
      1.38473      0.58492      0.59506         0.001493      0.001310      0.000744
      0.22503      3.42005      9.61025         0.000840     -0.000110     -0.000949
      4.15630     -0.74447      9.04535         0.000174      0.000797      0.002244
      0.37911      0.42177     10.94715         0.003483     -0.002027     -0.002086
      3.60004      2.18678     10.61931        -0.002197     -0.000521     -0.002242
      4.09888      2.14979      7.28133        -0.000819     -0.000879     -0.001119
      0.75567      0.70596      7.68353         0.000819      0.000879      0.001119
      3.64904     -0.95717     12.42942        -0.000336      0.000802     -0.000490
      0.26630      0.48732     14.20812         0.000722      0.000466     -0.001763
      3.46983      2.27083     14.36980        -0.001493     -0.001310     -0.000744
      4.62952     -0.56430      5.35461        -0.000840      0.000110      0.000949
      0.69826      3.60022      5.91951        -0.000174     -0.000797     -0.002244
      4.58825      2.36843      0.75674        -0.000722     -0.000466      0.001763
      1.20551      3.81292      2.53544         0.000336     -0.000802      0.000490
      1.25452      0.66897      4.34555         0.002197      0.000521      0.002242
      4.47544      2.43398      4.01771        -0.003483      0.002027      0.002086
     -0.41137      1.54339      5.82259         0.001425      0.000430     -0.001371
      5.37079     -1.71425     10.94975        -0.001063     -0.000297     -0.000302
      5.26592      1.31236      9.14227        -0.001425     -0.000430      0.001371
      5.30264     -1.65016     14.00172        -0.002843     -0.000003     -0.000671
     -0.51624      4.57000      4.01511         0.001063      0.000297      0.000302
     -0.44809      4.50591      0.96314         0.002843      0.000003      0.000671
 -----------------------------------------------------------------------------------
    total drift:                               -0.000000      0.000000      0.000000
```

The levels, in eV, are:

```
on the mesh  k = 0.0000 0.0000 0.5000  spin 1  highest filled 2.3220  lowest empty 4.2191
on the mesh  k = -0.3333 0.3333 0.0000  spin 1  highest filled 2.2758  lowest empty 4.1806
```

The gap is 4.1806 − 2.3220 = 1.8586 eV.

Step 2:

```
point 1
DAV:  23    -0.246209378200E+03    0.27138E-06   -0.14970E-06  5085   0.155E-02
   1 F= -.24620938E+03 E0= -.24620938E+03  d E =-.522955E-35  mag=    18.0001
  in kB      -4.45909    -3.87834    -4.77915    -0.20211    -0.22315     0.51292
  largest force 132.0 meV/Å
point 2
DAV:  16    -0.246244966873E+03   -0.86576E-06   -0.22954E-06  4860   0.162E-02
   1 F= -.24624497E+03 E0= -.24624497E+03  d E =-.385022E-20  mag=    18.0000
  in kB      -6.12743    -3.95906    -3.93882     1.61071     0.20016     0.80983
  largest force 104.3 meV/Å
point 3
DAV:  16    -0.246266257325E+03   -0.92389E-06   -0.42928E-06  4680   0.163E-02
   1 F= -.24626626E+03 E0= -.24626626E+03  d E =-.113552E-14  mag=    18.0000
  in kB      -8.03403    -3.21399    -3.47170     1.20625     0.20027     0.79212
  largest force 68.6 meV/Å
point 4
DAV:  12    -0.246281465841E+03   -0.10697E-05   -0.38084E-06  5700   0.341E-02
   1 F= -.24628147E+03 E0= -.24628147E+03  d E =-.497072E-12  mag=    18.0000
  in kB      -9.81592    -3.02616    -3.06912     0.33835     0.16431     0.39436
  largest force 33.3 meV/Å
point 5
DAV:  15    -0.246291439762E+03   -0.35864E-06   -0.26349E-06  4215   0.159E-02
   1 F= -.24629144E+03 E0= -.24629144E+03  d E =-.351144E-77  mag=    18.0000
  in kB     -11.61607    -3.64573    -3.57984    -0.07036    -0.03960     0.40024
  largest force 20.0 meV/Å
point 6
DAV:  15    -0.246298207101E+03   -0.12346E-05   -0.66043E-06  5310   0.159E-02
   1 F= -.24629821E+03 E0= -.24629821E+03  d E =-.800515E-77  mag=    18.0000
  in kB     -13.27821    -3.65637    -3.80758    -0.26128    -0.04830     0.22011
  largest force 17.4 meV/Å
point 7
DAV:  15    -0.246302604355E+03   -0.11977E-05   -0.10228E-05  6195   0.175E-02
   1 F= -.24630260E+03 E0= -.24630260E+03  d E =-.135381E-16  mag=    18.0000
  in kB     -14.35172    -3.28420    -3.40365    -0.51861     0.14483    -0.21750
  largest force 40.5 meV/Å
point 8
DAV:  15    -0.246305938478E+03   -0.12487E-05   -0.93501E-06  5700   0.175E-02
   1 F= -.24630594E+03 E0= -.24630594E+03  d E =-.184010E-26  mag=    18.0000
  in kB     -14.83629    -3.27578    -3.58676    -0.00842    -0.09116    -0.11376
  largest force 33.2 meV/Å
point 9
DAV:  15    -0.246307536821E+03   -0.12135E-05   -0.98843E-06  5805   0.176E-02
   1 F= -.24630754E+03 E0= -.24630754E+03  d E =-.116251E-30  mag=    18.0000
  in kB     -15.33622    -3.37519    -3.75130    -0.09682     0.00068    -0.37453
  largest force 28.5 meV/Å
point 10
DAV:  11    -0.246307479833E+03   -0.10209E-05   -0.29782E-06  5580   0.194E-02
   1 F= -.24630748E+03 E0= -.24630748E+03  d E =-.336896E-26  mag=    18.0000
  in kB     -15.60488    -3.76957    -3.90267    -0.27051     0.01371    -0.54516
  largest force 19.5 meV/Å
point 11
DAV:   9    -0.246307989940E+03   -0.88773E-06   -0.30115E-06  5355   0.213E-02
   1 F= -.24630799E+03 E0= -.24630799E+03  d E =-.489892E-25  mag=    18.0000
  in kB     -15.35363    -3.67730    -3.78020    -0.33970    -0.05774    -0.52285
  largest force 7.2 meV/Å
```

The last point's cell, positions and forces are:

```
  volume of cell :      563.75
      direct lattice vectors                 reciprocal lattice vectors
     6.286953610 -0.062411136 -0.029100980     0.159285801  0.018433714  0.009345843
    -0.690907628  5.973433095 -0.006503469     0.001822380  0.167655875  0.034144116
    -0.528502456 -3.056430843 15.036022984     0.000309073  0.000108192  0.066539804

 POSITION                                       TOTAL-FORCE (eV/Angst)
 -----------------------------------------------------------------------------------
      4.88825      5.01135      2.42118        -0.001068      0.002924      0.001102
      0.17930     -2.15676     12.57924         0.001068     -0.002924     -0.001102
      1.38923      2.65329     12.53784        -0.006811      0.002058     -0.000797
      3.67831      0.20130      2.46257         0.006811     -0.002058      0.000797
      1.39493      0.58994      0.59106        -0.002593      0.001760     -0.000243
      0.29804      3.42887      9.59401        -0.001463      0.001672      0.000171
      4.35350     -0.75138      9.09989         0.000790     -0.000107      0.002979
      0.47195      0.44280     10.93449         0.000416     -0.001093      0.000355
      3.79164      2.17846     10.67117         0.001860      0.001799      0.006470
      4.25661      2.13406      7.33737         0.000390      0.001815      0.001448
      0.81093      0.72053      7.66305        -0.000390     -0.001815     -0.001448
      3.86856     -0.95699     12.47667         0.002069     -0.000313      0.003580
      0.36941      0.50936     14.19435        -0.001822     -0.000195      0.003548
      3.67262      2.26465     14.40935         0.002593     -0.001760      0.000243
      4.76951     -0.57428      5.40641         0.001463     -0.001672     -0.000171
      0.71405      3.60597      5.90053        -0.000790      0.000107     -0.002979
      4.69814      2.34524      0.80607         0.001822      0.000195     -0.003548
      1.19898      3.81158      2.52375        -0.002069      0.000313     -0.003580
      1.27590      0.67613      4.32925        -0.001860     -0.001799     -0.006470
      4.59559      2.41179      4.06593        -0.000416      0.001093     -0.000355
     -0.38631      1.54492      5.81462        -0.002048     -0.002285     -0.003827
      5.58987     -1.71052     10.99391         0.004015      0.001331      0.001355
      5.45385      1.30967      9.18580         0.002048      0.002285      0.003827
      5.53171     -1.64677     14.04228         0.002746      0.004484      0.004340
     -0.52233      4.56511      4.00650        -0.004015     -0.001331     -0.001355
     -0.46416      4.50136      0.95814        -0.002746     -0.004484     -0.004340
 -----------------------------------------------------------------------------------
    total drift:                                0.000000     -0.000000      0.000000
```

The levels, in eV, are:

```
on the mesh  k = 0.0000 0.0000 0.5000  spin 1  highest filled 2.1806  lowest empty 4.0929
on the mesh  k = -0.3333 0.3333 0.0000  spin 1  highest filled 2.1347  lowest empty 4.0518
```

The gap is 4.0518 − 2.1806 = 1.8712 eV.

Step 3:

```
point 1
DAV:  23    -0.246043008452E+03   -0.10737E-05   -0.21190E-06  5085   0.175E-02
   1 F= -.24604301E+03 E0= -.24604301E+03  d E =-.190101E-20  mag=    18.0002
  in kB     -42.06026   -13.60688   -15.58606     1.30384    -0.38228     0.20841
  largest force 443.9 meV/Å
point 2
DAV:  14    -0.246173896150E+03   -0.63025E-06   -0.12072E-05  6480   0.296E-02
   1 F= -.24617390E+03 E0= -.24617390E+03  d E =-.336846E-11  mag=    18.0000
  in kB     -16.45454    -3.98108    -2.96675    -0.55997    -0.02344    -0.52599
  largest force 59.4 meV/Å
point 3
DAV:  14    -0.246181024726E+03   -0.12758E-05   -0.20980E-06  4395   0.250E-02
   1 F= -.24618102E+03 E0= -.24618102E+03  d E =-.265354E-63  mag=    18.0000
  in kB     -17.27497    -3.21231    -3.46870    -0.04261    -0.06910    -0.48968
  largest force 29.3 meV/Å
point 4
DAV:  15    -0.246189683982E+03   -0.75844E-06   -0.61929E-06  5205   0.185E-02
   1 F= -.24618968E+03 E0= -.24618968E+03  d E =-.436657E-65  mag=    18.0000
  in kB     -17.21691    -3.08882    -3.85904     0.35096    -0.14827    -0.28914
  largest force 44.1 meV/Å
point 5
DAV:  15    -0.246198744766E+03   -0.83213E-06   -0.76232E-06  5505   0.176E-02
   1 F= -.24619874E+03 E0= -.24619874E+03  d E =-.176932E-14  mag=    18.0000
  in kB     -16.82350    -3.32154    -4.12684     0.50811    -0.25548     0.00864
  largest force 46.0 meV/Å
point 6
DAV:  14    -0.246207947191E+03   -0.10428E-05   -0.15568E-06  4500   0.310E-02
   1 F= -.24620795E+03 E0= -.24620795E+03  d E =-.355906E-74  mag=    18.0000
  in kB     -15.53076    -3.68292    -4.12290     0.33571    -0.17538     0.21304
  largest force 26.4 meV/Å
point 7
DAV:  16    -0.246212219781E+03   -0.35495E-06   -0.77070E-07  3975   0.149E-02
   1 F= -.24621222E+03 E0= -.24621222E+03  d E =-.197624E-11  mag=    18.0000
  in kB     -12.95656    -3.18100    -3.63927     0.27244    -0.04404     0.37329
  largest force 28.5 meV/Å
point 8
DAV:  15    -0.246212784337E+03   -0.81680E-06   -0.44999E-06  5340   0.205E-02
   1 F= -.24621278E+03 E0= -.24621278E+03  d E =-.126976E-13  mag=    18.0000
  in kB     -11.24585    -3.74612    -3.42475     0.14123    -0.17427     0.49091
  largest force 25.7 meV/Å
point 9
DAV:  12    -0.246214215846E+03   -0.11723E-05   -0.66770E-06  5490   0.199E-02
   1 F= -.24621422E+03 E0= -.24621422E+03  d E =-.229599E-12  mag=    18.0000
  in kB     -12.54338    -3.73039    -3.72328     0.12481    -0.08771     0.20417
  largest force 16.8 meV/Å
```

The last point's cell, positions and forces are:

```
  volume of cell :      566.81
      direct lattice vectors                 reciprocal lattice vectors
     6.479208064 -0.323983939 -0.464605310     0.157063802  0.025257399  0.020374413
    -0.953222606  5.946829413 -0.023788644     0.011162739  0.170094363  0.037059129
    -1.433782183 -3.170299948 14.982950215     0.004888104  0.001053266  0.067433158

 POSITION                                       TOTAL-FORCE (eV/Angst)
 -----------------------------------------------------------------------------------
      4.68016      4.66450      1.91631         0.000335      0.000452     -0.004346
     -0.58795     -2.21196     12.57825        -0.000335     -0.000452      0.004346
      0.34240      2.59316     12.51171         0.011659     -0.011994      0.000910
      3.74980     -0.14061      1.98284        -0.011659      0.011994     -0.000910
      1.30957      0.64293      0.71196         0.000234     -0.000974     -0.001973
     -0.51343      3.38206      9.62855         0.003713      0.002299      0.001794
      3.95180     -1.15252      8.53362        -0.000257     -0.001166      0.001931
     -0.28738      0.38260     10.95064         0.002232      0.000833      0.004064
      3.17051      1.74524     10.07507         0.000498     -0.001331      0.000664
      3.84666      1.74000      6.77834        -0.005292     -0.000702     -0.001583
      0.24555      0.71254      7.71622         0.005292      0.000702      0.001583
      3.27169     -1.36243     11.87885        -0.002618      0.004073      0.002889
     -0.63732      0.45338     14.22836        -0.000373      0.001467      0.002959
      2.78263      1.80961     13.78260        -0.000234      0.000974      0.001973
      4.60563     -0.92951      4.86601        -0.003713     -0.002299     -0.001794
      0.14040      3.60507      5.96094         0.000257      0.001166     -0.001931
      4.72953      1.99917      0.26619         0.000373     -0.001467     -0.002959
      0.82051      3.81498      2.61571         0.002618     -0.004073     -0.002889
      0.92169      0.70731      4.41949        -0.000498      0.001331     -0.000664
      4.37958      2.06995      3.54392        -0.002232     -0.000833     -0.004064
     -0.85524      1.49352      5.79644         0.002183      0.001719     -0.003429
      5.09495     -2.07867     10.49405        -0.001765     -0.001254     -0.004790
      4.94744      0.95902      8.69811        -0.002183     -0.001719      0.003429
      4.83867     -2.01820     13.54060         0.001449      0.002061      0.002387
     -1.00275      4.53122      4.00051         0.001765      0.001254      0.004790
     -0.74647      4.47074      0.95395        -0.001449     -0.002061     -0.002387
 -----------------------------------------------------------------------------------
    total drift:                                0.000000     -0.000000      0.000000
```

The levels, in eV, are:

```
on the mesh  k = 0.0000 0.0000 0.5000  spin 1  highest filled 2.0875  lowest empty 4.1184
on the mesh  k = 0.3333 0.3333 0.0000  spin 1  highest filled 2.0269  lowest empty 4.0911
```

The gap is 4.0911 − 2.0875 = 2.0036 eV.

The table follows the longest of each kind of bond that the unstrained crystal has, which are the contacts within 1.2 times an atom's nearest distance and under 1 Å longer than the sum of the covalent radii, or else under 1.1 times that sum, counting only a cation's distances to anions. Together, the steps are:

| strain (%) | stress (GPa) | energy (meV/atom) | volume (Å³/atom) | space group | gap on the mesh (eV) | cell's moment (μB) | largest atom's moment (μB) | longest Cr–Cl (Å) | longest Cr–O (Å) | longest Na–Cl (Å) | longest Na–O (Å) |
| --- | --- | --- | --- | --- | --- | --- | --- | --- | --- | --- | --- |
| 0.00 | -0.017 | 0.00 | 20.876 | P-1 | 1.841 | 18.00 | 2.40 | 2.458 | 1.856 | 2.878 | 2.206 |
| 2.99 | 0.715 | 1.54 | 21.327 | P-1 | 1.859 | 18.00 | 2.40 | 2.458 | 1.856 | 3.040 | 2.221 |
| 4.97 | 1.135 | 3.97 | 21.683 | P-1 | 1.871 | 18.00 | 2.40 | 2.457 | 1.857 | 3.079 | 2.229 |
| 8.19 | 0.856 | 7.57 | 21.800 | P-1 | 2.004 | 18.00 | 2.39 | 2.453 | 1.862 | 3.828 | 2.203 |

In the relaxed steps the other five stresses stay within 0.052 GPa of the unstrained cell's. The first step's rise in stress over its strain is 24.5 GPa, where the elastic tensor, calculated separately, gives 30.5 for a very small one. The work of a step is the mean of stress times volume at its two ends, times its logarithmic strain, summed over the components. Up to step 2 that comes to 3.8 meV per atom, against a rise in energy of 4.0.

The highest stress is 1.13 GPa, at step 2, so the peak lies at a strain between 3.0 and 8.2%. If the curve bends downwards, no step rises by more than the one before it, so the peak is at most 2 × 1.135 − 0.715 = 1.55 GPa. The strength is then 1.13 to 1.55 GPa. At step 3 the bond that has stretched most in proportion, which need not be the longest, is Na–Cl, from 2.88 Å at rest to 3.83.

### The shear on (0 0 1) along [1 0 0]

In Cartesian axes the plane's normal is (0.00, 0.00, 1.00), and the side that it faces slides along (1.00, 0.00, 0.00). Each step adds a strain of 4% to the last cell. At step 4 the stress fell when the relaxation started from the guess, so that run is set aside, and from that step on the listings are of runs without one.

Step 1:

```
point 1
DAV:  22    -0.246399039484E+03   -0.10289E-05   -0.36625E-06  6150   0.238E-02
   1 F= -.24639904E+03 E0= -.24639904E+03  d E =-.955453E-48  mag=    18.0001
  in kB      -3.79534    -3.87562    -3.95158     0.04903    -0.12298    -1.22823
  largest force 19.0 meV/Å
point 2
DAV:  10    -0.246399799630E+03    0.31371E-06   -0.14349E-06  5310   0.152E-02
   1 F= -.24639980E+03 E0= -.24639980E+03  d E =-.214364E-41  mag=    18.0000
  in kB      -3.96310    -3.81654    -3.86038     0.07622    -0.04276    -1.60092
  largest force 9.0 meV/Å
```

The last point's cell, positions and forces are:

```
  volume of cell :      543.72
      direct lattice vectors                 reciprocal lattice vectors
     5.987931117  0.015346374 -0.006734477     0.166963163  0.016290200  0.002066028
    -0.586474869  6.009579732  0.010861785    -0.000388488  0.166302448  0.033543457
     0.110290088 -3.045543362 15.100535641     0.000074741 -0.000112356  0.066199610

 POSITION                                       TOTAL-FORCE (eV/Angst)
 -----------------------------------------------------------------------------------
      4.78017      5.11984      2.49641        -0.001181     -0.008590      0.002557
      0.73158     -2.14046     12.60825         0.001181      0.008590     -0.002557
      1.95925      2.62015     12.63528        -0.000066      0.001375     -0.000588
      3.55250      0.35923      2.46938         0.000066     -0.001375      0.000588
      1.39656      0.57461      0.54275         0.000952     -0.003087      0.001215
      0.81623      3.44953      9.58152        -0.002837      0.000789     -0.002456
      4.49802     -0.62373      9.23680        -0.001682      0.001553      0.000585
      1.01035      0.45279     10.93268         0.000476     -0.002462     -0.005635
      4.08802      2.32463     10.83143         0.004928     -0.002106     -0.000019
      4.34556      2.27211      7.48554         0.000201      0.001137      0.000421
      1.16618      0.70728      7.61912        -0.000201     -0.001137     -0.000421
      4.15350     -0.83338     12.62171         0.001240     -0.000713     -0.001607
      1.03541      0.50867     14.22606         0.000076      0.000146      0.001782
      4.11519      2.40477     14.56191        -0.000952      0.003087     -0.001215
      4.69552     -0.47015      5.52314         0.002837     -0.000789      0.002456
      1.01372      3.60311      5.86787         0.001682     -0.001553     -0.000585
      4.47634      2.47072      0.87861        -0.000076     -0.000146     -0.001782
      1.35824      3.81277      2.48295        -0.001240      0.000713      0.001607
      1.42373      0.65476      4.27324        -0.004928      0.002106      0.000019
      4.50140      2.52659      4.17198        -0.000476      0.002462      0.005635
     -0.12559      1.55988      5.84437        -0.001285      0.005357      0.003729
      5.80622     -1.60014     11.07250        -0.002786     -0.001598     -0.004567
      5.63734      1.41950      9.26029         0.001285     -0.005357     -0.003729
      5.85023     -1.54214     14.12772         0.002854     -0.002244      0.000500
     -0.29448      4.57953      4.03217         0.002786      0.001598      0.004567
     -0.33849      4.52152      0.97694        -0.002854      0.002244     -0.000500
 -----------------------------------------------------------------------------------
    total drift:                               -0.000000      0.000000     -0.000000
```

The levels, in eV, are:

```
on the mesh  k = 0.0000 0.0000 0.5000  spin 1  highest filled 2.4818  lowest empty 4.3690
on the mesh  k = -0.3333 0.3333 0.0000  spin 1  highest filled 2.4372  lowest empty 4.3362
```

The gap is 4.3362 − 2.4818 = 1.8544 eV.

Step 2:

```
point 1
DAV:  23    -0.246367143267E+03    0.23364E-06   -0.39990E-06  5685   0.170E-02
   1 F= -.24636714E+03 E0= -.24636714E+03  d E =-.147414E-53  mag=    18.0001
  in kB      -3.83337    -3.79638    -3.83997     0.02496    -0.35471    -2.67311
  largest force 34.2 meV/Å
point 2
DAV:  10    -0.246368132837E+03   -0.26928E-07   -0.24419E-06  5295   0.172E-02
   1 F= -.24636813E+03 E0= -.24636813E+03  d E =-.112877E-42  mag=    18.0000
  in kB      -3.84142    -3.85298    -3.89070     0.02827     0.00270    -3.02312
  largest force 12.0 meV/Å
point 3
DAV:   9    -0.246368133464E+03   -0.12743E-05   -0.83204E-06  7230   0.200E-02
   1 F= -.24636813E+03 E0= -.24636813E+03  d E =-.103040E-39  mag=    18.0000
  in kB      -3.99835    -3.83042    -3.95665     0.05649    -0.02271    -2.95439
  largest force 7.5 meV/Å
```

The last point's cell, positions and forces are:

```
  volume of cell :      545.53
      direct lattice vectors                 reciprocal lattice vectors
     6.005714767  0.005736617 -0.006723980     0.166487058  0.016559189 -0.004643377
    -0.597427396  6.012801876  0.022223484    -0.000121510  0.166176868  0.033245208
     0.721267319 -3.019156044 15.093950953     0.000074345 -0.000237293  0.066200689

 POSITION                                       TOTAL-FORCE (eV/Angst)
 -----------------------------------------------------------------------------------
      4.85735      5.10469      2.52756         0.000579      0.001851      0.003916
      1.27221     -2.10530     12.58189        -0.000579     -0.001851     -0.003916
      2.48293      2.66033     12.65677         0.000758      0.001567     -0.001123
      3.64662      0.33905      2.45268        -0.000758     -0.001567      0.001123
      1.41139      0.57721      0.50222         0.001929      0.000247     -0.003546
      1.23100      3.46997      9.53062        -0.001424     -0.000619      0.001116
      4.92677     -0.61839      9.29346        -0.002827      0.000321     -0.000478
      1.48803      0.48126     10.88110        -0.001761     -0.000204      0.000860
      4.58351      2.33722     10.90339        -0.002508      0.000280     -0.001644
      4.65906      2.27395      7.56515        -0.000149      0.000692     -0.001225
      1.47049      0.72544      7.54430         0.000149     -0.000692      0.001225
      4.71015     -0.81680     12.67149        -0.003720     -0.000778      0.001400
      1.61516      0.53556     14.19304         0.001170     -0.002570     -0.000261
      4.71817      2.42217     14.60723        -0.001929     -0.000247      0.003546
      4.89856     -0.47058      5.57883         0.001424      0.000619     -0.001116
      1.20278      3.61777      5.81599         0.002827     -0.000321      0.000478
      4.51439      2.46382      0.91641        -0.001170      0.002570      0.000261
      1.41940      3.81618      2.43796         0.003720      0.000778     -0.001400
      1.54605      0.66216      4.20606         0.002508     -0.000280      0.001644
      4.64152      2.51812      4.22835         0.001761      0.000204     -0.000860
      0.07288      1.56949      5.84399         0.001424      0.000033     -0.000673
      6.31587     -1.58333     11.07244        -0.006446     -0.002582      0.002930
      6.05668      1.42989      9.26546        -0.001424     -0.000033      0.000673
      6.44786     -1.52639     14.12640        -0.001756     -0.001208      0.001306
     -0.18632      4.58271      4.03701         0.006446      0.002582     -0.002930
     -0.31831      4.52577      0.98305         0.001756      0.001208     -0.001306
 -----------------------------------------------------------------------------------
    total drift:                               -0.000000     -0.000000      0.000000
```

The levels, in eV, are:

```
on the mesh  k = 0.0000 0.0000 0.5000  spin 1  highest filled 2.4432  lowest empty 4.3402
on the mesh  k = -0.3333 0.3333 0.0000  spin 1  highest filled 2.4002  lowest empty 4.3087
```

The gap is 4.3087 − 2.4432 = 1.8655 eV.

Step 3:

```
point 1
DAV:  23    -0.246319632436E+03    0.47857E-06   -0.33314E-06  5475   0.176E-02
   1 F= -.24631963E+03 E0= -.24631963E+03  d E =-.683854E-30  mag=    18.0001
  in kB      -3.80525    -3.47009    -3.59523     0.17484    -0.19066    -2.70710
  largest force 36.4 meV/Å
point 2
DAV:  10    -0.246322306990E+03    0.63344E-06   -0.93187E-06  7365   0.288E-02
   1 F= -.24632231E+03 E0= -.24632231E+03  d E =-.226451E-29  mag=    18.0000
  in kB      -3.82610    -3.85567    -3.74827     0.20935    -0.07058    -3.52476
  largest force 32.0 meV/Å
point 3
DAV:  11    -0.246322718269E+03   -0.10067E-05   -0.10083E-06  4350   0.166E-02
   1 F= -.24632272E+03 E0= -.24632272E+03  d E =-.346977E-27  mag=    18.0000
  in kB      -4.03261    -3.82571    -3.93828     0.08187    -0.08222    -3.48709
  largest force 6.8 meV/Å
```

The last point's cell, positions and forces are:

```
  volume of cell :      548.45
      direct lattice vectors                 reciprocal lattice vectors
     6.053049921 -0.038837055 -0.006725287     0.165307702  0.017824395 -0.011371278
    -0.645949144  6.014568216  0.037434078     0.001102756  0.166176677  0.032894147
     1.357949927 -2.989181665 15.055407496     0.000071101 -0.000405223  0.066334449

 POSITION                                       TOTAL-FORCE (eV/Angst)
 -----------------------------------------------------------------------------------
      4.94398      5.05671      2.55823         0.001968      0.004825      0.000339
      1.82107     -2.07017     12.52789        -0.001968     -0.004825     -0.000339
      2.99407      2.72298     12.64043        -0.000317      0.003766      0.002054
      3.77098      0.26357      2.44569         0.000317     -0.003766     -0.002054
      1.42816      0.58688      0.44896         0.001054     -0.002030      0.001995
      1.61849      3.49308      9.46555         0.000117      0.001207      0.000320
      5.39014     -0.66111      9.32705        -0.000941      0.000794      0.001026
      1.95577      0.51139     10.80458         0.001209     -0.001640      0.001559
      5.09277      2.29942     10.95670        -0.000397      0.000412      0.000467
      4.99469      2.22852      7.62936        -0.001899      0.001229     -0.001124
      1.77036      0.75803      7.45676         0.001899     -0.001229      0.001124
      5.30184     -0.84394     12.69933        -0.000626      0.004628      0.000761
      2.19219      0.57081     14.12386        -0.000009     -0.000478     -0.000699
      5.33689      2.39966     14.63716        -0.001054      0.002030     -0.001995
      5.14656     -0.50653      5.62056        -0.000117     -0.001207     -0.000320
      1.37491      3.64766      5.75907         0.000941     -0.000794     -0.001026
      4.57286      2.41574      0.96225         0.000009      0.000478      0.000699
      1.46321      3.83049      2.38679         0.000626     -0.004628     -0.000761
      1.67228      0.68713      4.12942         0.000397     -0.000412     -0.000467
      4.80928      2.47516      4.28154        -0.001209      0.001640     -0.001559
      0.27168      1.58508      5.83353         0.001465     -0.000834      0.000230
      6.85985     -1.60692     11.04883        -0.005736      0.002917     -0.002095
      6.49337      1.40147      9.25258        -0.001465      0.000834     -0.000230
      7.08767     -1.54568     14.09872        -0.001788      0.000761      0.000395
     -0.09480      4.59347      4.03729         0.005736     -0.002917      0.002095
     -0.32262      4.53223      0.98740         0.001788     -0.000761     -0.000395
 -----------------------------------------------------------------------------------
    total drift:                               -0.000000      0.000000      0.000000
```

The levels, in eV, are:

```
on the mesh  k = 0.0000 0.0000 0.5000  spin 1  highest filled 2.3878  lowest empty 4.2928
on the mesh  k = -0.3333 0.3333 0.0000  spin 1  highest filled 2.3467  lowest empty 4.2618
```

The gap is 4.2618 − 2.3878 = 1.8740 eV.

Step 4:

```
point 1
DAV:  23    -0.246132617447E+03    0.17701E-06   -0.33721E-06  5325   0.177E-02
   1 F= -.24613262E+03 E0= -.24613262E+03  d E =-.282993E-36  mag=    18.0001
  in kB      -4.32048    -3.00494    -1.02768     0.03328     6.61228   -24.33930
  largest force 640.5 meV/Å
point 2
DAV:  16    -0.246271944829E+03   -0.63274E-06   -0.53750E-06  6075   0.165E-02
   1 F= -.24627194E+03 E0= -.24627194E+03  d E =-.575682E-25  mag=    18.0000
  in kB      -1.98145    -3.44586    -2.92921    -0.66170     0.95820    -3.42447
  largest force 49.7 meV/Å
point 3
DAV:  10    -0.246274338098E+03   -0.19752E-06   -0.10448E-05  7590   0.328E-02
   1 F= -.24627434E+03 E0= -.24627434E+03  d E =-.416369E-17  mag=    18.0000
  in kB      -3.80257    -3.53047    -3.45489    -0.11798    -0.03006    -3.08884
  largest force 12.4 meV/Å
point 4
DAV:  10    -0.246274461459E+03   -0.20835E-06   -0.83546E-07  4395   0.153E-02
   1 F= -.24627446E+03 E0= -.24627446E+03  d E =-.495193E-15  mag=    18.0000
  in kB      -4.04346    -3.83675    -3.99519     0.09617    -0.08703    -3.19813
  largest force 17.4 meV/Å
point 5
DAV:   9    -0.246274562455E+03   -0.62759E-06   -0.15019E-06  4140   0.171E-02
   1 F= -.24627456E+03 E0= -.24627456E+03  d E =-.292576E-14  mag=    18.0000
  in kB      -3.95774    -3.81193    -3.98839     0.08279    -0.01556    -3.17797
  largest force 7.1 meV/Å
point 6
DAV:  10    -0.246274596883E+03   -0.75517E-07   -0.37058E-06  4590   0.186E-02
   1 F= -.24627460E+03 E0= -.24627460E+03  d E =-.139435E-13  mag=    18.0000
  in kB      -3.96131    -3.96348    -4.19199     0.20344    -0.01766    -3.28365
  largest force 10.3 meV/Å
point 7
DAV:   9    -0.246274598461E+03   -0.10419E-05   -0.13092E-06  4350   0.156E-02
   1 F= -.24627460E+03 E0= -.24627460E+03  d E =-.275520E-13  mag=    18.0000
  in kB      -3.97639    -3.79899    -3.94707     0.04542    -0.02554    -3.17341
  largest force 3.2 meV/Å
```

The last point's cell, positions and forces are:

```
  volume of cell :      551.70
      direct lattice vectors                 reciprocal lattice vectors
     6.123792005 -0.107364910 -0.006927161     0.163623637  0.019770113 -0.018116234
    -0.720062422  6.011912217  0.057238885     0.002953747  0.166381517  0.032422123
     2.016588060 -2.956328976 14.987359318     0.000064346 -0.000626297  0.066590697

 POSITION                                       TOTAL-FORCE (eV/Angst)
 -----------------------------------------------------------------------------------
      5.03882      4.97554      2.59274         0.001416      0.000919      0.000220
      2.38149     -2.02732     12.44493        -0.001416     -0.000919     -0.000220
      3.47690      2.77357     12.54221        -0.000599      0.000195     -0.000439
      3.94342      0.17465      2.49546         0.000599     -0.000195      0.000439
      1.44099      0.59946      0.39193        -0.000164      0.000656     -0.000403
      1.98682      3.52299      9.38163        -0.002588     -0.000045      0.000081
      5.88028     -0.73043      9.34326        -0.001840     -0.001078     -0.000649
      2.42403      0.54737     10.70007        -0.002627     -0.000997      0.001496
      5.62578      2.22881     10.99600        -0.002529     -0.001217     -0.000063
      5.35098      2.15068      7.68044        -0.000211     -0.000126     -0.001758
      2.06934      0.79753      7.35724         0.000211      0.000126      0.001758
      5.93023     -0.89340     12.70536        -0.001872     -0.001472      0.000632
      2.77505      0.61150     14.02619        -0.001674      0.000256     -0.001439
      5.97933      2.34876     14.64574         0.000164     -0.000656      0.000403
      5.43350     -0.57477      5.65604         0.002588      0.000045     -0.000081
      1.54004      3.67865      5.69441         0.001840      0.001078      0.000649
      4.64527      2.33671      1.01148         0.001674     -0.000256      0.001439
      1.49009      3.84162      2.33231         0.001872      0.001472     -0.000632
      1.79454      0.71941      4.04167         0.002529      0.001217      0.000063
      4.99629      2.40085      4.33761         0.002627      0.000997     -0.001496
      0.47205      1.59834      5.81599         0.000885      0.000206     -0.000451
      7.43325     -1.65061     11.00367        -0.000702     -0.000038     -0.000092
      6.94827      1.34988      9.22168        -0.000885     -0.000206      0.000451
      7.76688     -1.58848     14.04599        -0.000244      0.000383      0.000516
     -0.01294      4.59883      4.03400         0.000702      0.000038      0.000092
     -0.34657      4.53670      0.99168         0.000244     -0.000383     -0.000516
 -----------------------------------------------------------------------------------
    total drift:                               -0.000000     -0.000000      0.000000
```

The levels, in eV, are:

```
on the mesh  k = 0.0000 0.0000 0.5000  spin 1  highest filled 2.3360  lowest empty 4.2279
on the mesh  k = -0.3333 0.3333 0.0000  spin 1  highest filled 2.2977  lowest empty 4.1962
```

The gap is 4.1962 − 2.3360 = 1.8602 eV.

The table follows the longest of each kind of bond that the unstrained crystal has, which are the contacts within 1.2 times an atom's nearest distance and under 1 Å longer than the sum of the covalent radii, or else under 1.1 times that sum, counting only a cation's distances to anions. Together, the steps are:

| strain (%) | stress (GPa) | energy (meV/atom) | volume (Å³/atom) | space group | gap on the mesh (eV) | cell's moment (μB) | largest atom's moment (μB) | longest Cr–Cl (Å) | longest Cr–O (Å) | longest Na–Cl (Å) | longest Na–O (Å) |
| --- | --- | --- | --- | --- | --- | --- | --- | --- | --- | --- | --- |
| 0.00 | 0.001 | 0.00 | 20.876 | P-1 | 1.841 | 18.00 | 2.40 | 2.458 | 1.856 | 2.878 | 2.206 |
| 4.00 | 0.160 | 0.44 | 20.912 | P-1 | 1.854 | 18.00 | 2.39 | 2.457 | 1.857 | 2.915 | 2.203 |
| 8.03 | 0.295 | 1.65 | 20.982 | P-1 | 1.865 | 18.00 | 2.39 | 2.455 | 1.857 | 2.982 | 2.197 |
| 12.13 | 0.349 | 3.40 | 21.094 | P-1 | 1.874 | 18.00 | 2.39 | 2.453 | 1.857 | 3.095 | 2.192 |
| 16.31 | 0.317 | 5.25 | 21.219 | P-1 | 1.860 | 18.00 | 2.40 | 2.453 | 1.855 | 3.297 | 2.183 |

In the relaxed steps the other five stresses stay within 0.009 GPa of the unstrained cell's. The first step's rise in stress over its strain is 4.0 GPa, where the elastic tensor, calculated separately, gives 4.0 for a very small one. The work of a step is the mean of stress times volume at its two ends, times its logarithmic strain, summed over the components. Up to step 3 that comes to 3.3 meV per atom, against a rise in energy of 3.4.

The highest stress is 0.35 GPa, at step 3, so the peak lies at a strain between 8.0 and 16.3%. If the curve bends downwards, no step rises by more than the one before it, so the peak is at most 2 × 0.295 − 0.160 = 0.43 GPa. The strength is then 0.35 to 0.43 GPa. At step 4 the bond that has stretched most in proportion, which need not be the longest, is Na–Cl, from 2.84 Å at rest to 3.30.

### All the loads

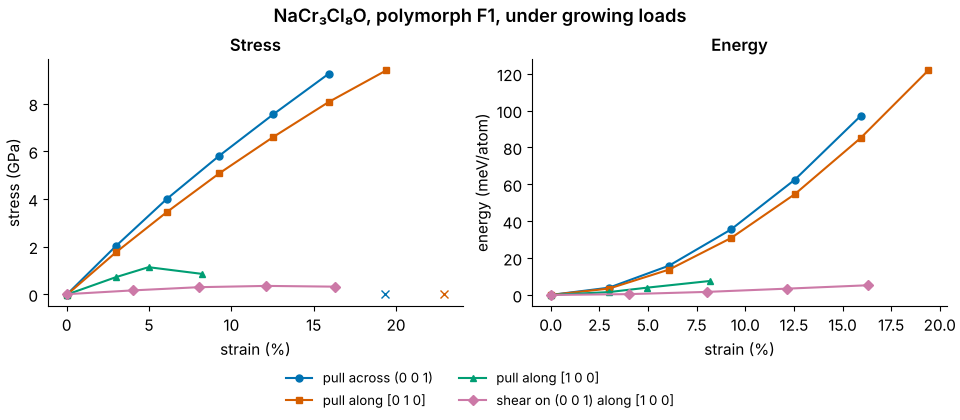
The stress (left) and the energy (right) of polymorph F1 along each load, with the other strains and the atoms relaxed at every step. A curve's peak, which lies near its highest point, is its ideal strength. A curve that ends without a peak gives only a lower bound on its strength. A cross at zero stress marks the strain of a further step, which isn't drawn since its atoms didn't settle.

In the pull across (0 0 1), the atoms were still moving when the last step stopped, with a force of 239 meV/Å. By then the volume had changed by +4.7% in that step, so the structure may have been changing into another. In the pull along [0 1 0], the atoms were still moving when the last step stopped, with a force of 94 meV/Å. By then the volume had changed by +7.1% in that step, so the structure may have been changing into another. These strengths are for a perfect crystal at 0 K, with its symmetry kept, and along these loads alone. The weakest direction may be another, and vibrations and flaws would lower them all. Their ranges come from the steps' size alone, and leave out the k-mesh and the functional's error.

## Vibrations at the zone centre, in DFT: polymorph F1 of NaCr3Cl8O

The state of this polymorph that was run is S1.

### The relaxed cell

A calculation with spin can converge on a state that isn't the lowest. With a U, here 3.52 eV on Cr, several fillings of a partly filled shell can each be self-consistent too. So a single point in r²SCAN+rVV10+U came before the relaxation, on a coarse k-mesh and with scf.lower_state_search set to standard. At that setting our DFT code can try other magnetic orders of the same cell and keep a lower one. It doesn't always try any, and no setting proves that a state is the lowest.

That run ended at an energy of -41756.8620 eV, with a net moment of 18.00 μB in its cell. The magnetic atoms kept the relative signs that they started with. The relaxed cell has a net moment of 18.00 μB, with parallel moments on 6 Cr. The table has each atom that was given a starting moment or ended either run with at least 0.3 μB. These moments needn't add up to the cell's.

| Atom | Start (μB) | After the single point (μB) | Relaxed (μB) |
|---|---:|---:|---:|
| Cr1 | 2.86 | 2.85 | 2.85 |
| Cr2 | 2.42 | 2.43 | 2.42 |
| Cr3 | 2.86 | 2.85 | 2.85 |
| Cr4 | 2.42 | 2.41 | 2.41 |
| Cr5 | 2.42 | 2.43 | 2.42 |
| Cr6 | 2.42 | 2.41 | 2.41 |

Frequencies are curvatures of the energy at its minimum, and a low one moves a lot with a small error in the structure. So the cell and the atoms were relaxed again with the settings that give the forces: r²SCAN+rVV10 with a Hubbard U of 3.52 eV on Cr in our DFT code, with projector-augmented waves up to 500 eV and a mesh of 5×5×2 k-points through Γ. All the runs here are without spin–orbit coupling. Our DFT code's steps follow, between which the energy can also shift slightly as the basis follows the cell. The aim was forces under 0.004 eV/Å and stresses under 0.01 GPa.

| Step | Energy above the lowest (meV/atom) | Largest force component (eV/Å) | Pressure (GPa) |
| --- | --- | --- | --- |
| 1 | 0.368 | 0.1142 | -0.229 |
| 2 | 0.084 | 0.0620 | -0.006 |
| 3 | 0.009 | 0.0397 | 0.000 |
| 4 | 0.003 | 0.0141 | 0.001 |
| 5 | 0.000 | 0.0023 | 0.000 |
| 6 | 0.053 | 0.0023 | -0.001 |

The volume went from 21.290 to 21.033 Å³ per atom. The total energy at rest is -1606.0335 eV per atom, which compares only with runs of the same build and settings and the same U. The space group is P-1 and the point group -1. The gap on this mesh is 1.57 eV. The primitive cell that it returned, averaged over that symmetry, has these vectors, as rows in Å. They fix the Cartesian axes x, y and z of every tensor below:

```
 5.9997  -0.0005  -0.0057
-0.6096   6.0309   0.0007
-0.5389  -3.0951  15.1143
```

| Atom | Fractional coordinates in the primitive cell | Moment (μB) |
| --- | --- | --- |
| O1 | 0.89243 0.93317 0.16365 | -0.02 |
| O2 | 0.10757 0.06683 0.83635 | -0.02 |
| Na1 | 0.38936 0.85877 0.83431 | 0.00 |
| Na2 | 0.61064 0.14123 0.16569 | 0.00 |
| Cl1 | 0.24550 0.11569 0.03888 | -0.04 |
| Cl2 | 0.20676 0.89685 0.63836 | -0.06 |
| Cl3 | 0.75362 0.19873 0.60681 | -0.04 |
| Cl4 | 0.19229 0.44095 0.72682 | -0.05 |
| Cl5 | 0.73567 0.74188 0.71284 | -0.05 |
| Cl6 | 0.77775 0.62331 0.49066 | -0.07 |
| Cl7 | 0.22225 0.37669 0.50934 | -0.07 |
| Cl8 | 0.69999 0.27761 0.83183 | -0.05 |
| Cl9 | 0.20858 0.56373 0.94378 | -0.03 |
| Cl10 | 0.75450 0.88431 0.96112 | -0.04 |
| Cl11 | 0.79324 0.10315 0.36164 | -0.06 |
| Cl12 | 0.24638 0.80127 0.39319 | -0.04 |
| Cl13 | 0.79142 0.43627 0.05622 | -0.03 |
| Cl14 | 0.30001 0.72239 0.16817 | -0.05 |
| Cl15 | 0.26433 0.25812 0.28716 | -0.05 |
| Cl16 | 0.80771 0.55905 0.27318 | -0.05 |
| Cr1 | 0.02180 0.45749 0.38709 | 2.85 |
| Cr2 | 0.95745 0.09996 0.73290 | 2.42 |
| Cr3 | 0.97820 0.54251 0.61291 | 2.85 |
| Cr4 | 0.97858 0.21489 0.93571 | 2.41 |
| Cr5 | 0.04255 0.90004 0.26710 | 2.42 |
| Cr6 | 0.02142 0.78511 0.06429 | 2.41 |

The spins are collinear and parallel, with 18.0 μB in the cell: parallel moments on 6 Cr; started from the lowest order of the magnetic calculations.

The U is the same as in the magnetic calculations, where it is calculated by linear response. A U belongs to its program's projectors, so this one is our DFT code's alone.

### Displaced cells and force constants

Each atom that symmetry doesn't relate to an earlier one was moved by 0.015 Å, in as many directions as its site's symmetry needs, and in both senses unless symmetry turns one into the other. That takes 78 cells, where there would be 156 without symmetry. Our DFT code returned these energies in eV (at zero smearing) and forces along x, y and z in eV/Å, with the shifts in Å:

```
at rest; energy -41756.871550
O1 -0.00081 -0.00001 -0.00230
O2 0.00081 0.00001 0.00230
Na1 -0.00090 -0.00135 -0.00096
Na2 0.00090 0.00135 0.00096
Cl1 0.00047 -0.00001 0.00006
Cl2 0.00096 -0.00009 -0.00017
Cl3 -0.00114 0.00126 -0.00004
Cl4 0.00051 0.00010 0.00047
Cl5 0.00005 -0.00005 -0.00057
Cl6 -0.00050 0.00139 -0.00103
Cl7 0.00050 -0.00139 0.00103
Cl8 0.00074 -0.00007 0.00036
Cl9 0.00060 0.00026 -0.00031
Cl10 -0.00047 0.00001 -0.00006
Cl11 -0.00096 0.00009 0.00017
Cl12 0.00114 -0.00126 0.00004
Cl13 -0.00060 -0.00026 0.00031
Cl14 -0.00074 0.00007 -0.00036
Cl15 -0.00005 0.00005 0.00057
Cl16 -0.00051 -0.00010 -0.00047
Cr1 0.00213 0.00054 -0.00041
Cr2 -0.00008 0.00070 -0.00042
Cr3 -0.00213 -0.00054 0.00041
Cr4 -0.00172 0.00062 -0.00178
Cr5 0.00008 -0.00070 0.00042
Cr6 0.00172 -0.00062 0.00178

O1 moved by 0.01500 0.00000 -0.00001; energy -41756.869940
O1 -0.21390 0.09973 0.00161
O2 -0.00012 -0.00036 0.00243
Na1 -0.00131 -0.00151 -0.00071
Na2 0.02720 -0.01706 0.00029
Cl1 0.00404 0.00313 -0.00412
Cl2 0.00087 -0.00012 -0.00013
Cl3 -0.00124 0.00126 -0.00021
Cl4 0.00028 0.00018 0.00007
Cl5 -0.00004 -0.00009 -0.00050
Cl6 -0.00066 0.00136 -0.00127
Cl7 -0.00007 -0.00146 0.00050
Cl8 0.00061 -0.00010 0.00039
Cl9 0.00045 -0.00276 -0.00605
Cl10 -0.00383 0.00037 0.00401
Cl11 -0.00474 0.00011 -0.00522
Cl12 0.00017 -0.00440 0.00526
Cl13 -0.00440 -0.00108 0.00409
Cl14 0.02294 -0.01201 0.00022
Cl15 0.00290 0.00326 0.00517
Cl16 -0.00419 -0.00087 -0.00414
Cr1 0.00634 0.00284 0.00162
Cr2 0.00020 0.00084 -0.00017
Cr3 -0.00172 -0.00059 0.00080
Cr4 0.00252 0.00273 -0.00370
Cr5 0.08011 -0.03361 0.07326
Cr6 0.08757 -0.03976 -0.07349

O1 moved by -0.01500 0.00000 0.00001; energy -41756.869965
O1 0.21219 -0.09806 -0.00579
O2 0.00173 0.00039 0.00216
Na1 -0.00050 -0.00118 -0.00121
Na2 -0.02742 0.02147 0.00167
Cl1 -0.00304 -0.00300 0.00413
Cl2 0.00104 -0.00006 -0.00021
Cl3 -0.00104 0.00125 0.00012
Cl4 0.00074 0.00003 0.00087
Cl5 0.00015 -0.00001 -0.00064
Cl6 -0.00035 0.00143 -0.00080
Cl7 0.00107 -0.00133 0.00156
Cl8 0.00086 -0.00004 0.00034
Cl9 0.00079 0.00323 0.00531
Cl10 0.00288 -0.00032 -0.00410
Cl11 0.00281 0.00008 0.00551
Cl12 0.00214 0.00185 -0.00508
Cl13 0.00322 0.00064 -0.00340
Cl14 -0.02379 0.01166 -0.00092
Cl15 -0.00297 -0.00304 -0.00392
Cl16 0.00317 0.00075 0.00312
Cr1 -0.00203 -0.00174 -0.00243
Cr2 -0.00036 0.00055 -0.00066
Cr3 -0.00253 -0.00050 0.00004
Cr4 -0.00591 -0.00148 0.00014
Cr5 -0.07952 0.03079 -0.06898
Cr6 -0.08336 0.03666 0.07317

O1 moved by -0.00151 0.01492 0.00000; energy -41756.870516
O1 0.11885 -0.12700 -0.00802
O2 0.00053 0.00054 0.00216
Na1 -0.00076 -0.00101 -0.00064
Na2 -0.02202 0.01691 0.00144
Cl1 0.00347 0.00022 -0.00626
Cl2 0.00103 -0.00007 -0.00020
Cl3 -0.00108 0.00128 0.00003
Cl4 0.00068 0.00008 0.00073
Cl5 0.00011 -0.00002 -0.00063
Cl6 -0.00066 0.00149 -0.00087
Cl7 0.00018 -0.00113 0.00091
Cl8 0.00059 0.00003 0.00029
Cl9 -0.00134 0.00050 0.00442
Cl10 0.00151 -0.00063 -0.00245
Cl11 0.00120 -0.00043 0.00374
Cl12 -0.00024 -0.00099 -0.00437
Cl13 -0.00166 0.00930 0.00609
Cl14 -0.01416 0.00298 -0.00082
Cl15 0.00324 0.00111 0.00780
Cl16 -0.00171 0.00860 -0.00684
Cr1 0.00441 -0.00271 -0.00183
Cr2 -0.00029 0.00055 -0.00039
Cr3 -0.00230 -0.00059 0.00027
Cr4 -0.00008 -0.00269 -0.00065
Cr5 -0.04289 0.04458 -0.04866
Cr6 -0.04661 0.04913 0.05476

O1 moved by 0.00151 -0.01492 0.00000; energy -41756.870523
O1 -0.12068 0.12511 0.00386
O2 0.00110 -0.00052 0.00242
Na1 -0.00104 -0.00168 -0.00129
Na2 0.02243 -0.01360 0.00051
Cl1 -0.00251 -0.00029 0.00636
Cl2 0.00089 -0.00010 -0.00014
Cl3 -0.00119 0.00123 -0.00012
Cl4 0.00034 0.00012 0.00022
Cl5 0.00000 -0.00008 -0.00051
Cl6 -0.00035 0.00129 -0.00118
Cl7 0.00083 -0.00166 0.00116
Cl8 0.00089 -0.00017 0.00043
Cl9 0.00256 -0.00001 -0.00507
Cl10 -0.00246 0.00063 0.00236
Cl11 -0.00314 0.00057 -0.00345
Cl12 0.00253 -0.00153 0.00447
Cl13 0.00046 -0.01007 -0.00571
Cl14 0.01295 -0.00280 0.00011
Cl15 -0.00329 -0.00104 -0.00663
Cl16 0.00069 -0.00905 0.00614
Cr1 -0.00020 0.00379 0.00098
Cr2 0.00014 0.00085 -0.00045
Cr3 -0.00197 -0.00049 0.00056
Cr4 -0.00342 0.00394 -0.00286
Cr5 0.04356 -0.04497 0.05060
Cr6 0.05090 -0.04945 -0.05277

O1 moved by -0.00052 -0.00301 0.01469; energy -41756.869209
O1 -0.01634 0.01840 -0.31415
O2 0.00106 -0.00019 0.01272
Na1 -0.00133 -0.00104 -0.00561
Na2 0.00324 -0.00020 0.01129
Cl1 -0.00555 -0.00517 0.00480
Cl2 -0.00018 0.00160 0.00237
Cl3 -0.00007 -0.00016 0.00307
Cl4 0.00185 -0.00144 0.00363
Cl5 -0.00184 0.00167 0.00250
Cl6 -0.00056 0.00102 0.00406
Cl7 -0.00018 -0.00167 0.00616
Cl8 0.00044 -0.00010 0.00417
Cl9 -0.00491 0.00587 0.00563
Cl10 0.00090 -0.00249 0.01164
Cl11 -0.00239 0.00309 0.01128
Cl12 0.00676 -0.00752 0.00717
Cl13 0.00091 0.00501 0.00079
Cl14 0.00145 -0.00045 -0.01759
Cl15 0.00459 0.00513 0.00237
Cl16 -0.00157 -0.01005 0.00396
Cr1 0.00164 0.00020 -0.00787
Cr2 0.00012 0.00154 -0.01234
Cr3 -0.00165 -0.00055 -0.01075
Cr4 -0.00189 0.00152 -0.01065
Cr5 0.06485 -0.04243 0.15353
Cr6 -0.04935 0.02841 0.12781

O1 moved by 0.00052 0.00301 -0.01469; energy -41756.869298
O1 0.00185 -0.01055 0.30611
O2 0.00056 0.00021 -0.00807
Na1 -0.00047 -0.00166 0.00367
Na2 -0.00142 0.00290 -0.00928
Cl1 0.00666 0.00532 -0.00468
Cl2 0.00209 -0.00176 -0.00270
Cl3 -0.00219 0.00267 -0.00315
Cl4 -0.00081 0.00164 -0.00268
Cl5 0.00194 -0.00176 -0.00363
Cl6 -0.00045 0.00177 -0.00611
Cl7 0.00118 -0.00112 -0.00409
Cl8 0.00104 -0.00004 -0.00342
Cl9 0.00627 -0.00554 -0.00646
Cl10 -0.00195 0.00256 -0.01215
Cl11 0.00032 -0.00282 -0.01056
Cl12 -0.00430 0.00477 -0.00681
Cl13 -0.00225 -0.00561 0.00000
Cl14 -0.00279 0.00063 0.01679
Cl15 -0.00463 -0.00493 -0.00138
Cl16 0.00037 0.00948 -0.00493
Cr1 0.00265 0.00094 0.00714
Cr2 -0.00028 -0.00014 0.01145
Cr3 -0.00261 -0.00053 0.01155
Cr4 -0.00149 -0.00026 0.00697
Cr5 -0.05758 0.03741 -0.14151
Cr6 0.05828 -0.03357 -0.13208

Na1 moved by 0.01500 0.00000 -0.00001; energy -41756.871165
O1 -0.00122 0.00009 -0.00273
O2 0.02713 -0.01876 0.00165
Na1 -0.05025 0.01600 -0.00175
Na2 0.00060 0.00150 0.00116
Cl1 -0.00006 -0.00056 0.00075
Cl2 0.00025 -0.00059 -0.00075
Cl3 -0.00174 0.00151 -0.00058
Cl4 -0.00047 0.00194 0.00168
Cl5 0.00143 -0.00117 -0.00345
Cl6 -0.00078 0.00150 -0.00107
Cl7 0.00001 -0.00120 0.00132
Cl8 -0.00082 0.00209 0.00030
Cl9 -0.00019 0.00203 -0.00175
Cl10 0.00169 -0.00127 0.00396
Cl11 -0.00095 0.00007 0.00016
Cl12 0.00108 -0.00123 -0.00006
Cl13 -0.00132 -0.00010 0.00090
Cl14 -0.00121 0.00025 -0.00060
Cl15 -0.00013 0.00005 0.00065
Cl16 -0.00052 -0.00009 -0.00048
Cr1 0.00229 0.00053 -0.00042
Cr2 0.00944 0.00046 0.00288
Cr3 0.00188 -0.00164 0.00045
Cr4 0.00802 0.00112 -0.00484
Cr5 0.00021 -0.00072 0.00066
Cr6 0.00564 -0.00182 0.00197

Na1 moved by -0.01500 0.00000 0.00001; energy -41756.871185
O1 -0.00040 -0.00011 -0.00187
O2 -0.02749 0.02042 0.00299
Na1 0.04990 -0.02046 -0.00027
Na2 0.00120 0.00119 0.00077
Cl1 0.00099 0.00053 -0.00062
Cl2 0.00165 0.00041 0.00041
Cl3 -0.00054 0.00101 0.00049
Cl4 0.00151 -0.00177 -0.00075
Cl5 -0.00110 0.00101 0.00207
Cl6 -0.00022 0.00128 -0.00099
Cl7 0.00099 -0.00158 0.00074
Cl8 0.00234 -0.00215 0.00042
Cl9 0.00138 -0.00156 0.00115
Cl10 -0.00238 0.00123 -0.00379
Cl11 -0.00096 0.00010 0.00018
Cl12 0.00119 -0.00128 0.00015
Cl13 0.00012 -0.00042 -0.00026
Cl14 -0.00027 -0.00011 -0.00013
Cl15 0.00002 0.00005 0.00049
Cl16 -0.00051 -0.00012 -0.00046
Cr1 0.00197 0.00055 -0.00041
Cr2 -0.00960 0.00108 -0.00376
Cr3 -0.00610 0.00054 0.00037
Cr4 -0.01146 0.00024 0.00132
Cr5 -0.00005 -0.00068 0.00018
Cr6 -0.00217 0.00057 0.00159

Na1 moved by -0.00151 0.01492 0.00000; energy -41756.871272
O1 -0.00093 0.00030 -0.00188
O2 -0.02176 0.01560 0.00284
Na1 0.02306 -0.03373 -0.00136
Na2 0.00109 0.00122 0.00111
Cl1 0.00069 0.00098 -0.00076
Cl2 0.00141 0.00133 0.00043
Cl3 -0.00125 0.00053 0.00043
Cl4 0.00054 0.00435 0.00432
Cl5 -0.00078 0.00010 0.00074
Cl6 -0.00058 0.00160 -0.00131
Cl7 0.00050 -0.00134 0.00085
Cl8 0.00047 0.00394 0.00021
Cl9 0.00089 0.00361 -0.00406
Cl10 -0.00137 0.00012 -0.00153
Cl11 -0.00098 0.00010 0.00021
Cl12 0.00117 -0.00126 0.00012
Cl13 -0.00067 -0.00097 -0.00015
Cl14 -0.00074 0.00014 -0.00021
Cl15 0.00002 0.00005 0.00049
Cl16 -0.00055 -0.00010 -0.00055
Cr1 0.00213 0.00047 -0.00032
Cr2 -0.00101 0.00399 -0.00690
Cr3 -0.00139 -0.00238 0.00234
Cr4 -0.00254 0.00421 0.00466
Cr5 0.00008 -0.00070 0.00036
Cr6 0.00253 -0.00218 -0.00008

Na1 moved by 0.00151 -0.01492 0.00000; energy -41756.871312
O1 -0.00069 -0.00032 -0.00272
O2 0.02204 -0.01497 0.00178
Na1 -0.02324 0.03069 -0.00055
Na2 0.00072 0.00147 0.00081
Cl1 0.00024 -0.00099 0.00089
Cl2 0.00049 -0.00149 -0.00077
Cl3 -0.00102 0.00198 -0.00051
Cl4 0.00035 -0.00443 -0.00360
Cl5 0.00089 -0.00018 -0.00189
Cl6 -0.00042 0.00118 -0.00074
Cl7 0.00050 -0.00145 0.00121
Cl8 0.00113 -0.00382 0.00051
Cl9 0.00016 -0.00335 0.00365
Cl10 0.00043 -0.00009 0.00140
Cl11 -0.00093 0.00007 0.00013
Cl12 0.00110 -0.00125 -0.00003
Cl13 -0.00052 0.00045 0.00077
Cl14 -0.00074 0.00000 -0.00051
Cl15 -0.00012 0.00005 0.00065
Cl16 -0.00047 -0.00011 -0.00039
Cr1 0.00213 0.00061 -0.00052
Cr2 0.00083 -0.00265 0.00602
Cr3 -0.00289 0.00134 -0.00151
Cr4 -0.00092 -0.00303 -0.00817
Cr5 0.00009 -0.00070 0.00048
Cr6 0.00089 0.00098 0.00363

Na1 moved by -0.00052 -0.00301 0.01469; energy -41756.871400
O1 -0.00053 0.00027 -0.00692
O2 0.00316 -0.00168 0.01259
Na1 -0.00376 0.00397 -0.01922
Na2 0.00108 0.00153 0.00289
Cl1 0.00223 -0.00005 -0.00011
Cl2 -0.00142 -0.00072 0.00027
Cl3 -0.00126 0.00057 0.00059
Cl4 0.00111 0.00223 0.00269
Cl5 -0.00295 0.00091 0.00139
Cl6 -0.00031 0.00128 -0.00313
Cl7 0.00076 -0.00133 -0.00130
Cl8 0.00084 -0.00098 0.00445
Cl9 -0.00024 -0.00351 0.00433
Cl10 0.00367 -0.00102 0.00349
Cl11 -0.00054 -0.00062 -0.00086
Cl12 0.00070 -0.00065 -0.00127
Cl13 -0.00059 0.00044 0.00093
Cl14 -0.00079 0.00010 -0.00221
Cl15 0.00071 -0.00066 -0.00068
Cl16 -0.00093 0.00052 -0.00160
Cr1 0.00193 0.00067 0.00405
Cr2 0.00308 -0.00194 -0.00794
Cr3 -0.00166 0.00292 0.00574
Cr4 -0.00472 0.00164 -0.01166
Cr5 -0.00003 -0.00117 0.00528
Cr6 0.00046 -0.00272 0.00824

Na1 moved by 0.00052 0.00301 -0.01469; energy -41756.871420
O1 -0.00109 -0.00029 0.00233
O2 -0.00132 0.00155 -0.00796
Na1 0.00153 -0.00606 0.01711
Na2 0.00073 0.00116 -0.00096
Cl1 -0.00128 0.00003 0.00027
Cl2 0.00333 0.00058 -0.00072
Cl3 -0.00102 0.00195 -0.00069
Cl4 -0.00013 -0.00209 -0.00175
Cl5 0.00326 -0.00107 -0.00265
Cl6 -0.00069 0.00151 0.00106
Cl7 0.00024 -0.00146 0.00336
Cl8 0.00066 0.00083 -0.00371
Cl9 0.00128 0.00372 -0.00478
Cl10 -0.00434 0.00100 -0.00344
Cl11 -0.00137 0.00079 0.00120
Cl12 0.00157 -0.00186 0.00135
Cl13 -0.00061 -0.00095 -0.00029
Cl14 -0.00068 0.00005 0.00149
Cl15 -0.00081 0.00076 0.00182
Cl16 -0.00010 -0.00073 0.00066
Cr1 0.00233 0.00041 -0.00488
Cr2 -0.00328 0.00337 0.00718
Cr3 -0.00262 -0.00405 -0.00489
Cr4 0.00126 -0.00040 0.00802
Cr5 0.00019 -0.00023 -0.00444
Cr6 0.00295 0.00147 -0.00469

Cl1 moved by 0.01500 0.00000 -0.00001; energy -41756.870871
O1 0.00273 0.00333 -0.00771
O2 -0.00253 0.00166 0.00401
Na1 -0.00142 -0.00117 0.00085
Na2 0.00303 0.00063 0.00511
Cl1 -0.09082 -0.01636 -0.03221
Cl2 0.00077 0.00020 0.00029
Cl3 -0.00113 0.00097 0.00060
Cl4 0.00057 -0.00021 0.00076
Cl5 -0.00019 0.00017 -0.00018
Cl6 -0.00068 0.00139 -0.00020
Cl7 0.00035 -0.00140 0.00182
Cl8 0.00315 -0.00201 0.00501
Cl9 -0.00237 -0.00147 -0.00201
Cl10 0.01888 0.00522 0.00529
Cl11 -0.00112 0.00022 0.00041
Cl12 0.00113 -0.00128 0.00028
Cl13 0.00886 0.00288 -0.00054
Cl14 -0.00360 -0.00417 0.00186
Cl15 -0.00138 0.00025 0.00178
Cl16 -0.00056 -0.00009 -0.00030
Cr1 0.00297 0.00011 -0.00218
Cr2 0.00064 0.00063 -0.00287
Cr3 -0.00190 -0.00053 -0.00110
Cr4 0.03350 -0.00744 0.01798
Cr5 0.00225 -0.00066 0.00034
Cr6 0.02888 0.01914 0.00291

Cl1 moved by -0.01500 0.00000 0.00001; energy -41756.870847
O1 -0.00435 -0.00341 0.00315
O2 0.00419 -0.00166 0.00068
Na1 -0.00037 -0.00152 -0.00277
Na2 -0.00104 0.00203 -0.00292
Cl1 0.09366 0.01680 0.03371
Cl2 0.00115 -0.00037 -0.00062
Cl3 -0.00114 0.00154 -0.00068
Cl4 0.00046 0.00042 0.00018
Cl5 0.00030 -0.00027 -0.00096
Cl6 -0.00032 0.00139 -0.00186
Cl7 0.00065 -0.00139 0.00024
Cl8 -0.00169 0.00191 -0.00434
Cl9 0.00358 0.00199 0.00145
Cl10 -0.02002 -0.00548 -0.00571
Cl11 -0.00079 -0.00005 -0.00008
Cl12 0.00114 -0.00123 -0.00019
Cl13 -0.01007 -0.00314 0.00116
Cl14 0.00209 0.00433 -0.00258
Cl15 0.00127 -0.00015 -0.00065
Cl16 -0.00046 -0.00011 -0.00064
Cr1 0.00129 0.00097 0.00134
Cr2 -0.00081 0.00077 0.00203
Cr3 -0.00236 -0.00055 0.00193
Cr4 -0.03835 0.00947 -0.02314
Cr5 -0.00208 -0.00076 0.00052
Cr6 -0.02595 -0.02153 0.00075

Cl1 moved by -0.00151 0.01492 0.00000; energy -41756.870873
O1 0.00192 0.00025 -0.00689
O2 0.00151 -0.00076 -0.00051
Na1 -0.00139 -0.00044 -0.00103
Na2 -0.00056 0.00140 -0.00052
Cl1 -0.00549 -0.09081 0.02230
Cl2 0.00118 -0.00048 -0.00071
Cl3 -0.00127 0.00167 -0.00082
Cl4 0.00044 0.00046 0.00003
Cl5 0.00022 -0.00039 -0.00097
Cl6 -0.00040 0.00145 -0.00202
Cl7 0.00058 -0.00133 0.00004
Cl8 -0.00229 -0.00044 -0.00318
Cl9 -0.00006 0.02286 -0.00061
Cl10 0.00295 -0.00059 0.00450
Cl11 -0.00080 -0.00025 -0.00036
Cl12 0.00099 -0.00088 -0.00056
Cl13 0.00124 0.01416 0.00123
Cl14 -0.00168 0.00718 -0.00424
Cl15 0.00019 -0.00023 0.00032
Cl16 -0.00055 0.00029 -0.00090
Cr1 0.00204 0.00060 0.00150
Cr2 -0.00049 0.00061 0.00266
Cr3 -0.00224 -0.00058 0.00232
Cr4 -0.01132 0.01324 -0.01161
Cr5 0.00027 -0.00143 0.00328
Cr6 0.01499 0.03445 -0.00324

Cl1 moved by 0.00151 -0.01492 0.00000; energy -41756.870862
O1 -0.00345 -0.00019 0.00223
O2 0.00015 0.00076 0.00516
Na1 -0.00041 -0.00226 -0.00092
Na2 0.00234 0.00130 0.00243
Cl1 0.00898 0.09358 -0.02211
Cl2 0.00074 0.00031 0.00037
Cl3 -0.00101 0.00084 0.00073
Cl4 0.00058 -0.00026 0.00091
Cl5 -0.00011 0.00029 -0.00017
Cl6 -0.00060 0.00134 -0.00004
Cl7 0.00042 -0.00146 0.00201
Cl8 0.00374 0.00027 0.00388
Cl9 0.00113 -0.02232 -0.00038
Cl10 -0.00380 0.00067 -0.00459
Cl11 -0.00112 0.00042 0.00070
Cl12 0.00128 -0.00163 0.00065
Cl13 -0.00260 -0.01475 -0.00066
Cl14 0.00021 -0.00714 0.00371
Cl15 -0.00030 0.00033 0.00080
Cl16 -0.00048 -0.00049 -0.00004
Cr1 0.00221 0.00049 -0.00233
Cr2 0.00033 0.00079 -0.00350
Cr3 -0.00202 -0.00050 -0.00148
Cr4 0.00737 -0.01170 0.00752
Cr5 -0.00010 0.00002 -0.00243
Cr6 -0.01350 -0.03871 0.00755

Cl1 moved by -0.00052 -0.00301 0.01469; energy -41756.871026
O1 -0.00564 -0.00691 0.00218
O2 0.00478 -0.00186 0.01426
Na1 -0.00010 -0.00229 -0.00140
Na2 0.00500 0.00030 0.00450
Cl1 -0.02444 0.03789 -0.06440
Cl2 0.00051 0.00059 0.00071
Cl3 -0.00076 0.00046 0.00137
Cl4 0.00066 -0.00056 0.00118
Cl5 -0.00033 0.00061 0.00019
Cl6 -0.00078 0.00133 0.00081
Cl7 0.00026 -0.00146 0.00287
Cl8 0.00553 -0.00173 0.00443
Cl9 0.00295 -0.00361 -0.00004
Cl10 0.00319 0.00487 -0.00235
Cl11 -0.00128 0.00052 0.00084
Cl12 0.00139 -0.00165 0.00088
Cl13 -0.00238 -0.00465 -0.00445
Cl14 -0.00172 -0.00630 0.00401
Cl15 -0.00168 0.00043 0.00421
Cl16 -0.00039 -0.00062 0.00008
Cr1 0.00308 -0.00001 -0.00408
Cr2 0.00026 0.00095 -0.00567
Cr3 -0.00183 -0.00048 -0.00309
Cr4 0.01369 -0.00806 0.02516
Cr5 0.00053 0.00017 -0.00330
Cr6 -0.00049 -0.00796 0.02108

Cl1 moved by 0.00052 0.00301 -0.01469; energy -41756.871019
O1 0.00390 0.00679 -0.00673
O2 -0.00328 0.00194 -0.00997
Na1 -0.00169 -0.00041 -0.00058
Na2 -0.00295 0.00236 -0.00241
Cl1 0.02713 -0.03827 0.06557
Cl2 0.00141 -0.00076 -0.00105
Cl3 -0.00152 0.00205 -0.00146
Cl4 0.00037 0.00077 -0.00024
Cl5 0.00044 -0.00071 -0.00133
Cl6 -0.00022 0.00145 -0.00288
Cl7 0.00074 -0.00133 -0.00081
Cl8 -0.00414 0.00160 -0.00374
Cl9 -0.00178 0.00428 -0.00059
Cl10 -0.00408 -0.00482 0.00232
Cl11 -0.00063 -0.00035 -0.00051
Cl12 0.00088 -0.00086 -0.00080
Cl13 0.00126 0.00413 0.00505
Cl14 0.00024 0.00623 -0.00465
Cl15 0.00155 -0.00034 -0.00296
Cl16 -0.00064 0.00041 -0.00103
Cr1 0.00120 0.00108 0.00326
Cr2 -0.00043 0.00045 0.00483
Cr3 -0.00243 -0.00061 0.00392
Cr4 -0.01872 0.01020 -0.03001
Cr5 -0.00038 -0.00158 0.00418
Cr6 0.00377 0.00629 -0.01740

Cl2 moved by 0.01500 0.00000 -0.00001; energy -41756.870798
O1 -0.00090 0.00005 -0.00345
O2 -0.00294 0.00179 0.00108
Na1 -0.00160 -0.00095 -0.00334
Na2 0.00090 0.00132 0.00138
Cl1 0.00028 0.00019 -0.00036
Cl2 -0.10078 -0.01729 0.03090
Cl3 0.00462 0.00185 0.00064
Cl4 -0.00346 -0.00222 0.00138
Cl5 0.01869 0.00491 -0.00632
Cl6 0.00229 0.00434 0.00298
Cl7 -0.00155 -0.00515 -0.00133
Cl8 0.00342 -0.00222 -0.00405
Cl9 0.00064 -0.00001 -0.00050
Cl10 -0.00063 0.00015 -0.00037
Cl11 -0.00112 -0.00007 -0.00001
Cl12 0.00057 -0.00119 -0.00109
Cl13 -0.00062 -0.00043 -0.00020
Cl14 -0.00078 0.00010 -0.00081
Cl15 0.00002 -0.00004 0.00039
Cl16 -0.00075 -0.00001 -0.00079
Cr1 0.00365 0.00074 0.00062
Cr2 0.04673 -0.01157 -0.02440
Cr3 0.03199 0.02678 0.00270
Cr4 -0.00106 0.00054 0.00018
Cr5 0.00056 -0.00108 0.00183
Cr6 0.00182 -0.00053 0.00293

Cl2 moved by -0.01500 0.00000 0.00001; energy -41756.870756
O1 -0.00073 -0.00007 -0.00114
O2 0.00461 -0.00180 0.00340
Na1 -0.00019 -0.00173 0.00141
Na2 0.00090 0.00137 0.00054
Cl1 0.00066 -0.00021 0.00049
Cl2 0.10531 0.01734 -0.03308
Cl3 -0.00695 0.00083 -0.00075
Cl4 0.00451 0.00245 -0.00051
Cl5 -0.01879 -0.00528 0.00545
Cl6 -0.00337 -0.00162 -0.00513
Cl7 0.00253 0.00238 0.00338
Cl8 -0.00196 0.00211 0.00484
Cl9 0.00055 0.00053 -0.00012
Cl10 -0.00030 -0.00013 0.00025
Cl11 -0.00080 0.00024 0.00035
Cl12 0.00169 -0.00132 0.00118
Cl13 -0.00057 -0.00009 0.00083
Cl14 -0.00070 0.00005 0.00008
Cl15 -0.00012 0.00014 0.00075
Cl16 -0.00028 -0.00020 -0.00016
Cr1 0.00063 0.00034 -0.00146
Cr2 -0.04876 0.01407 0.02550
Cr3 -0.03670 -0.02906 -0.00200
Cr4 -0.00240 0.00070 -0.00373
Cr5 -0.00040 -0.00032 -0.00099
Cr6 0.00162 -0.00070 0.00062

Cl2 moved by -0.00151 0.01492 0.00000; energy -41756.870791
O1 -0.00083 -0.00001 -0.00048
O2 0.00123 -0.00069 0.00528
Na1 -0.00132 -0.00003 -0.00110
Na2 0.00089 0.00137 0.00020
Cl1 0.00077 -0.00039 0.00072
Cl2 -0.00453 -0.10157 -0.02292
Cl3 -0.00081 0.01390 -0.00154
Cl4 -0.00029 0.02455 0.00055
Cl5 0.00429 -0.00061 -0.00482
Cl6 0.00024 0.00087 0.00109
Cl7 -0.00056 0.00474 0.00551
Cl8 -0.00278 -0.00024 0.00422
Cl9 0.00056 0.00061 0.00004
Cl10 -0.00032 -0.00032 0.00035
Cl11 -0.00110 0.00034 0.00063
Cl12 0.00132 -0.00147 0.00038
Cl13 -0.00076 0.00012 0.00115
Cl14 -0.00075 0.00008 0.00032
Cl15 -0.00035 0.00035 0.00110
Cl16 -0.00037 -0.00034 0.00003
Cr1 0.00238 0.00082 -0.00237
Cr2 -0.01409 0.01602 0.01243
Cr3 0.01735 0.04272 0.00581
Cr4 -0.00205 0.00053 -0.00494
Cr5 0.00014 -0.00060 -0.00153
Cr6 0.00172 -0.00075 -0.00015

Cl2 moved by 0.00151 -0.01492 0.00000; energy -41756.870783
O1 -0.00079 -0.00002 -0.00413
O2 0.00045 0.00067 -0.00076
Na1 -0.00047 -0.00267 -0.00078
Na2 0.00092 0.00133 0.00172
Cl1 0.00016 0.00038 -0.00060
Cl2 0.00929 0.10437 0.02242
Cl3 -0.00165 -0.01149 0.00148
Cl4 0.00116 -0.02435 0.00076
Cl5 -0.00410 0.00057 0.00365
Cl6 -0.00120 0.00198 -0.00314
Cl7 0.00156 -0.00765 -0.00363
Cl8 0.00423 0.00007 -0.00348
Cl9 0.00063 -0.00010 -0.00067
Cl10 -0.00062 0.00034 -0.00047
Cl11 -0.00082 -0.00017 -0.00029
Cl12 0.00095 -0.00104 -0.00029
Cl13 -0.00043 -0.00064 -0.00054
Cl14 -0.00073 0.00007 -0.00105
Cl15 0.00024 -0.00025 0.00004
Cl16 -0.00066 0.00014 -0.00098
Cr1 0.00188 0.00026 0.00155
Cr2 0.01321 -0.01419 -0.01263
Cr3 -0.02357 -0.04702 -0.00568
Cr4 -0.00140 0.00072 0.00141
Cr5 0.00002 -0.00079 0.00238
Cr6 0.00172 -0.00048 0.00371

Cl2 moved by -0.00052 -0.00301 0.01469; energy -41756.871085
O1 -0.00076 -0.00004 -0.00007
O2 -0.00437 0.00311 0.01325
Na1 -0.00132 -0.00112 -0.00014
Na2 0.00089 0.00138 0.00007
Cl1 0.00086 -0.00043 0.00075
Cl2 0.03984 0.00207 -0.06140
Cl3 0.00068 0.00044 -0.00409
Cl4 -0.00185 -0.00636 0.00032
Cl5 -0.00661 -0.00482 -0.00038
Cl6 0.00337 0.00548 0.00240
Cl7 0.00137 0.00226 0.00421
Cl8 -0.00289 0.00203 0.00257
Cl9 0.00055 0.00070 0.00004
Cl10 -0.00025 -0.00043 0.00045
Cl11 -0.00110 0.00048 0.00063
Cl12 0.00141 -0.00150 0.00291
Cl13 -0.00097 0.00026 0.00136
Cl14 -0.00072 0.00006 0.00051
Cl15 -0.00037 0.00037 0.00107
Cl16 -0.00026 -0.00037 0.00004
Cr1 0.00210 0.00020 -0.00279
Cr2 -0.02142 0.00813 0.03022
Cr3 -0.00797 -0.01111 0.01583
Cr4 -0.00170 0.00035 -0.00515
Cr5 -0.00018 -0.00034 -0.00203
Cr6 0.00166 -0.00079 -0.00058

Cl2 moved by 0.00052 0.00301 -0.01469; energy -41756.871093
O1 -0.00086 0.00002 -0.00454
O2 0.00586 -0.00298 -0.00836
Na1 -0.00044 -0.00161 -0.00164
Na2 0.00091 0.00131 0.00186
Cl1 0.00007 0.00041 -0.00063
Cl2 -0.03680 -0.00306 0.06043
Cl3 -0.00292 0.00210 0.00402
Cl4 0.00289 0.00639 0.00063
Cl5 0.00663 0.00473 -0.00080
Cl6 -0.00447 -0.00277 -0.00452
Cl7 -0.00038 -0.00510 -0.00219
Cl8 0.00432 -0.00215 -0.00184
Cl9 0.00064 -0.00018 -0.00067
Cl10 -0.00069 0.00045 -0.00058
Cl11 -0.00081 -0.00031 -0.00029
Cl12 0.00086 -0.00101 -0.00296
Cl13 -0.00022 -0.00078 -0.00073
Cl14 -0.00075 0.00009 -0.00124
Cl15 0.00026 -0.00027 0.00007
Cl16 -0.00077 0.00016 -0.00099
Cr1 0.00217 0.00089 0.00197
Cr2 0.02020 -0.00603 -0.03050
Cr3 0.00393 0.01033 -0.01517
Cr4 -0.00175 0.00090 0.00162
Cr5 0.00035 -0.00106 0.00288
Cr6 0.00178 -0.00045 0.00414

Cl3 moved by 0.01500 0.00000 -0.00001; energy -41756.870953
O1 -0.00091 0.00003 -0.00122
O2 -0.00020 -0.00148 0.00761
Na1 -0.00150 -0.00152 -0.00115
Na2 0.00085 0.00138 0.00052
Cl1 0.00047 -0.00014 0.00042
Cl2 0.00678 0.00085 0.00213
Cl3 -0.07864 -0.03236 -0.03133
Cl4 0.01070 0.00704 0.00880
Cl5 -0.00276 -0.00193 -0.00215
Cl6 -0.00294 -0.00100 -0.00116
Cl7 0.00684 0.00289 -0.00226
Cl8 -0.00118 0.00076 -0.00218
Cl9 0.00045 0.00044 0.00007
Cl10 -0.00047 -0.00014 0.00016
Cl11 -0.00151 0.00021 0.00046
Cl12 0.00089 -0.00134 0.00003
Cl13 -0.00089 -0.00001 0.00062
Cl14 -0.00082 0.00011 0.00004
Cl15 -0.00029 0.00013 0.00075
Cl16 -0.00046 -0.00019 -0.00035
Cr1 0.00363 0.00075 -0.00068
Cr2 0.02466 -0.00378 0.01640
Cr3 0.03457 0.03162 0.00729
Cr4 0.00027 -0.00080 -0.00277
Cr5 0.00055 -0.00087 -0.00070
Cr6 0.00191 -0.00067 0.00063

Cl3 moved by -0.01500 0.00000 0.00001; energy -41756.870993
O1 -0.00071 -0.00005 -0.00339
O2 0.00177 0.00150 -0.00300
Na1 -0.00030 -0.00117 -0.00078
Na2 0.00095 0.00131 0.00140
Cl1 0.00046 0.00012 -0.00030
Cl2 -0.00479 -0.00117 -0.00239
Cl3 0.07525 0.03377 0.03009
Cl4 -0.00948 -0.00666 -0.00759
Cl5 0.00287 0.00183 0.00098
Cl6 0.00194 0.00376 -0.00088
Cl7 -0.00571 -0.00550 0.00418
Cl8 0.00267 -0.00089 0.00286
Cl9 0.00074 0.00008 -0.00070
Cl10 -0.00046 0.00016 -0.00029
Cl11 -0.00040 -0.00005 -0.00011
Cl12 0.00138 -0.00117 0.00006
Cl13 -0.00030 -0.00051 0.00000
Cl14 -0.00066 0.00004 -0.00078
Cl15 0.00018 -0.00003 0.00039
Cl16 -0.00058 -0.00002 -0.00060
Cr1 0.00064 0.00035 -0.00014
Cr2 -0.02443 0.00477 -0.01639
Cr3 -0.03845 -0.03139 -0.00635
Cr4 -0.00372 0.00203 -0.00076
Cr5 -0.00039 -0.00053 0.00155
Cr6 0.00153 -0.00057 0.00293

Cl3 moved by -0.00151 0.01492 0.00000; energy -41756.870815
O1 -0.00080 0.00001 -0.00384
O2 -0.00220 0.00015 -0.00456
Na1 -0.00059 -0.00202 -0.00178
Na2 0.00094 0.00134 0.00162
Cl1 0.00018 0.00039 -0.00072
Cl2 0.00097 0.01261 0.00144
Cl3 -0.02779 -0.10321 0.00731
Cl4 0.00424 -0.00031 0.00417
Cl5 -0.00112 0.01700 0.00107
Cl6 -0.00098 0.01018 -0.00433
Cl7 0.00186 -0.00128 -0.00160
Cl8 0.00090 -0.00019 -0.00033
Cl9 0.00056 -0.00006 -0.00046
Cl10 -0.00049 0.00040 -0.00041
Cl11 -0.00083 -0.00014 -0.00014
Cl12 0.00108 -0.00107 -0.00049
Cl13 -0.00027 -0.00063 -0.00038
Cl14 -0.00073 0.00008 -0.00095
Cl15 0.00013 -0.00022 0.00012
Cl16 -0.00068 0.00015 -0.00102
Cr1 0.00228 0.00085 0.00159
Cr2 -0.00099 0.00949 -0.00438
Cr3 0.02565 0.05672 0.00256
Cr4 -0.00306 0.00126 0.00009
Cr5 0.00005 -0.00080 0.00204
Cr6 0.00170 -0.00068 0.00337

Cl3 moved by 0.00151 -0.01492 0.00000; energy -41756.870791
O1 -0.00083 -0.00004 -0.00076
O2 0.00383 -0.00006 0.00924
Na1 -0.00121 -0.00066 -0.00015
Na2 0.00087 0.00135 0.00030
Cl1 0.00074 -0.00040 0.00084
Cl2 0.00111 -0.01269 -0.00168
Cl3 0.02258 0.10213 -0.00817
Cl4 -0.00327 0.00041 -0.00328
Cl5 0.00125 -0.01706 -0.00190
Cl6 0.00005 -0.00730 0.00204
Cl7 -0.00089 -0.00157 0.00364
Cl8 0.00055 0.00008 0.00100
Cl9 0.00063 0.00058 -0.00017
Cl10 -0.00045 -0.00038 0.00028
Cl11 -0.00108 0.00030 0.00049
Cl12 0.00119 -0.00144 0.00057
Cl13 -0.00093 0.00011 0.00101
Cl14 -0.00075 0.00006 0.00022
Cl15 -0.00023 0.00031 0.00101
Cl16 -0.00035 -0.00036 0.00008
Cr1 0.00197 0.00023 -0.00240
Cr2 0.00120 -0.00853 0.00405
Cr3 -0.02750 -0.05390 -0.00162
Cr4 -0.00035 -0.00002 -0.00364
Cr5 0.00012 -0.00060 -0.00119
Cr6 0.00175 -0.00056 0.00019

Cl3 moved by -0.00052 -0.00301 0.01469; energy -41756.870971
O1 -0.00096 0.00004 0.00107
O2 0.00661 -0.00380 0.00986
Na1 -0.00146 -0.00078 -0.00008
Na2 0.00080 0.00141 -0.00044
Cl1 0.00115 -0.00078 0.00150
Cl2 0.00130 -0.00409 -0.00494
Cl3 -0.02278 0.02897 -0.07395
Cl4 0.00786 0.00636 0.00277
Cl5 0.00216 -0.00233 -0.00072
Cl6 -0.00261 -0.00427 0.00246
Cl7 -0.00340 -0.00607 0.00346
Cl8 0.00140 -0.00172 0.00957
Cl9 0.00048 0.00087 0.00026
Cl10 -0.00023 -0.00064 0.00072
Cl11 -0.00204 0.00034 0.00309
Cl12 0.00115 -0.00181 0.00063
Cl13 -0.00098 0.00036 0.00165
Cl14 -0.00084 0.00011 0.00089
Cl15 -0.00055 0.00049 0.00127
Cl16 -0.00017 -0.00053 0.00032
Cr1 0.00267 0.00106 -0.00374
Cr2 0.01172 -0.00768 0.03472
Cr3 -0.00225 -0.00382 0.02005
Cr4 -0.00156 -0.00014 -0.00568
Cr5 0.00070 -0.00088 -0.00303
Cr6 0.00186 -0.00067 -0.00170

Cl3 moved by 0.00052 0.00301 -0.01469; energy -41756.870991
O1 -0.00065 -0.00006 -0.00567
O2 -0.00485 0.00376 -0.00511
Na1 -0.00035 -0.00190 -0.00183
Na2 0.00101 0.00129 0.00237
Cl1 -0.00021 0.00076 -0.00137
Cl2 0.00055 0.00394 0.00458
Cl3 0.01888 -0.02523 0.07157
Cl4 -0.00675 -0.00616 -0.00182
Cl5 -0.00207 0.00216 -0.00041
Cl6 0.00163 0.00727 -0.00458
Cl7 0.00450 0.00334 -0.00140
Cl8 0.00008 0.00153 -0.00849
Cl9 0.00071 -0.00035 -0.00089
Cl10 -0.00070 0.00065 -0.00085
Cl11 0.00017 -0.00017 -0.00288
Cl12 0.00113 -0.00070 -0.00054
Cl13 -0.00021 -0.00088 -0.00101
Cl14 -0.00064 0.00003 -0.00162
Cl15 0.00044 -0.00039 -0.00013
Cl16 -0.00086 0.00032 -0.00126
Cr1 0.00158 0.00002 0.00290
Cr2 -0.01037 0.00791 -0.03344
Cr3 -0.00216 0.00255 -0.01938
Cr4 -0.00188 0.00137 0.00213
Cr5 -0.00055 -0.00051 0.00387
Cr6 0.00158 -0.00056 0.00526

Cl4 moved by 0.01500 0.00000 -0.00001; energy -41756.870950
O1 -0.00104 0.00014 -0.00091
O2 -0.00288 -0.00152 0.00082
Na1 -0.00190 -0.00136 -0.00038
Na2 0.00090 0.00130 0.00053
Cl1 0.00052 -0.00007 0.00020
Cl2 -0.00303 -0.00122 -0.00293
Cl3 0.00886 0.00598 0.00862
Cl4 -0.08025 -0.01616 -0.04284
Cl5 0.00905 0.00218 0.00024
Cl6 -0.00090 -0.00039 0.00336
Cl7 -0.00196 -0.00016 -0.00164
Cl8 0.00552 0.00189 -0.00090
Cl9 -0.00152 0.00035 0.00126
Cl10 -0.00051 -0.00003 0.00005
Cl11 -0.00119 0.00021 0.00045
Cl12 0.00120 -0.00141 0.00037
Cl13 -0.00076 -0.00030 0.00052
Cl14 -0.00079 0.00012 0.00016
Cl15 -0.00033 0.00028 0.00088
Cl16 -0.00070 -0.00014 -0.00017
Cr1 0.00384 -0.00037 -0.00128
Cr2 0.02932 0.02326 0.00536
Cr3 0.03674 -0.01191 0.03138
Cr4 -0.00104 0.00121 -0.00223
Cr5 0.00024 -0.00055 -0.00090
Cr6 0.00262 -0.00132 0.00000

Cl4 moved by -0.01500 0.00000 0.00001; energy -41756.870928
O1 -0.00058 -0.00016 -0.00367
O2 0.00447 0.00163 0.00371
Na1 0.00009 -0.00134 -0.00156
Na2 0.00091 0.00139 0.00140
Cl1 0.00041 0.00006 -0.00008
Cl2 0.00494 0.00105 0.00265
Cl3 -0.01132 -0.00360 -0.00898
Cl4 0.08281 0.01686 0.04558
Cl5 -0.00898 -0.00207 -0.00146
Cl6 -0.00008 0.00320 -0.00546
Cl7 0.00298 -0.00266 0.00377
Cl8 -0.00407 -0.00216 0.00173
Cl9 0.00269 0.00017 -0.00196
Cl10 -0.00042 0.00004 -0.00018
Cl11 -0.00073 -0.00004 -0.00011
Cl12 0.00108 -0.00110 -0.00028
Cl13 -0.00043 -0.00021 0.00011
Cl14 -0.00068 0.00002 -0.00089
Cl15 0.00022 -0.00018 0.00026
Cl16 -0.00033 -0.00006 -0.00077
Cr1 0.00041 0.00145 0.00045
Cr2 -0.02994 -0.02311 -0.00619
Cr3 -0.04179 0.01156 -0.03205
Cr4 -0.00241 0.00002 -0.00130
Cr5 -0.00009 -0.00084 0.00174
Cr6 0.00082 0.00007 0.00355

Cl4 moved by -0.00151 0.01492 0.00000; energy -41756.870793
O1 -0.00071 -0.00004 -0.00400
O2 0.00035 0.00887 -0.00567
Na1 0.00113 0.00338 0.00231
Na2 0.00092 0.00136 0.00165
Cl1 0.00015 0.00033 -0.00057
Cl2 -0.00101 0.02427 -0.00170
Cl3 0.00469 0.00112 0.00579
Cl4 -0.00645 -0.10177 0.02508
Cl5 0.00122 0.01405 0.00009
Cl6 -0.00250 0.00113 -0.00562
Cl7 0.00096 -0.00185 0.00030
Cl8 0.00127 -0.00012 -0.00157
Cl9 0.00107 -0.00136 -0.00032
Cl10 -0.00045 0.00040 -0.00052
Cl11 -0.00084 -0.00016 -0.00017
Cl12 0.00105 -0.00099 -0.00038
Cl13 -0.00032 -0.00052 -0.00035
Cl14 -0.00074 0.00008 -0.00099
Cl15 0.00027 -0.00026 0.00007
Cl16 -0.00054 0.00016 -0.00106
Cr1 0.00138 0.00077 0.00126
Cr2 0.01694 0.02919 0.00081
Cr3 -0.01694 0.02225 -0.02130
Cr4 -0.00248 0.00109 0.00122
Cr5 0.00002 -0.00091 0.00214
Cr6 0.00156 -0.00045 0.00350

Cl4 moved by 0.00151 -0.01492 0.00000; energy -41756.870782
O1 -0.00090 0.00001 -0.00060
O2 0.00123 -0.00893 0.01037
Na1 -0.00277 -0.00578 -0.00398
Na2 0.00089 0.00133 0.00028
Cl1 0.00079 -0.00034 0.00070
Cl2 0.00284 -0.02439 0.00094
Cl3 -0.00692 0.00142 -0.00579
Cl4 0.01002 0.10434 -0.02328
Cl5 -0.00130 -0.01421 -0.00133
Cl6 0.00149 0.00163 0.00352
Cl7 0.00008 -0.00097 0.00182
Cl8 0.00024 0.00004 0.00233
Cl9 0.00014 0.00188 -0.00041
Cl10 -0.00048 -0.00038 0.00039
Cl11 -0.00107 0.00033 0.00051
Cl12 0.00123 -0.00152 0.00046
Cl13 -0.00087 0.00001 0.00098
Cl14 -0.00074 0.00006 0.00026
Cl15 -0.00038 0.00036 0.00107
Cl16 -0.00049 -0.00037 0.00012
Cr1 0.00287 0.00033 -0.00208
Cr2 -0.01896 -0.03084 -0.00151
Cr3 0.01204 -0.02288 0.02124
Cr4 -0.00097 0.00014 -0.00477
Cr5 0.00014 -0.00049 -0.00129
Cr6 0.00187 -0.00078 0.00005

Cl4 moved by -0.00052 -0.00301 0.01469; energy -41756.870758
O1 -0.00121 0.00020 0.00115
O2 -0.00247 -0.00855 0.00698
Na1 -0.00003 0.00178 0.00145
Na2 0.00089 0.00127 -0.00029
Cl1 0.00081 -0.00048 0.00081
Cl2 0.00249 -0.00485 0.00014
Cl3 0.00514 0.00548 0.00182
Cl4 -0.03545 0.04036 -0.10091
Cl5 -0.00011 -0.00383 -0.00590
Cl6 0.00293 -0.00118 0.00418
Cl7 0.00221 -0.00387 0.01231
Cl8 -0.00050 -0.00313 0.00225
Cl9 -0.00129 0.00043 0.01486
Cl10 -0.00031 -0.00047 0.00049
Cl11 -0.00127 0.00059 0.00082
Cl12 0.00127 -0.00183 0.00079
Cl13 -0.00105 -0.00006 0.00114
Cl14 -0.00083 0.00017 0.00104
Cl15 -0.00065 0.00063 0.00158
Cl16 -0.00021 -0.00070 0.00068
Cr1 0.00225 0.00066 -0.00371
Cr2 -0.00087 -0.00137 0.01526
Cr3 0.02598 -0.02009 0.05259
Cr4 -0.00122 0.00100 -0.00448
Cr5 0.00036 -0.00038 -0.00298
Cr6 0.00314 -0.00181 -0.00206

Cl4 moved by 0.00052 0.00301 -0.01469; energy -41756.870732
O1 -0.00042 -0.00022 -0.00576
O2 0.00405 0.00835 -0.00230
Na1 -0.00174 -0.00440 -0.00339
Na2 0.00091 0.00142 0.00223
Cl1 0.00012 0.00047 -0.00070
Cl2 -0.00058 0.00485 -0.00046
Cl3 -0.00746 -0.00300 -0.00186
Cl4 0.03903 -0.04186 0.10426
Cl5 0.00027 0.00375 0.00482
Cl6 -0.00403 0.00403 -0.00637
Cl7 -0.00123 0.00116 -0.01072
Cl8 0.00195 0.00293 -0.00150
Cl9 0.00244 0.00010 -0.01490
Cl10 -0.00063 0.00049 -0.00063
Cl11 -0.00064 -0.00042 -0.00049
Cl12 0.00100 -0.00068 -0.00071
Cl13 -0.00014 -0.00047 -0.00053
Cl14 -0.00065 -0.00002 -0.00177
Cl15 0.00055 -0.00054 -0.00045
Cl16 -0.00083 0.00050 -0.00164
Cr1 0.00201 0.00042 0.00290
Cr2 0.00070 0.00273 -0.01611
Cr3 -0.03260 0.02065 -0.05444
Cr4 -0.00225 0.00022 0.00099
Cr5 -0.00020 -0.00102 0.00384
Cr6 0.00033 0.00055 0.00565

Cl5 moved by 0.01500 0.00000 -0.00001; energy -41756.870809
O1 -0.00091 0.00003 -0.00423
O2 0.00374 0.00361 0.00785
Na1 0.00028 -0.00204 -0.00412
Na2 0.00083 0.00141 0.00175
Cl1 0.00022 0.00014 -0.00031
Cl2 0.01980 0.00617 -0.00516
Cl3 -0.00396 -0.00022 0.00175
Cl4 0.00954 0.00216 0.00104
Cl5 -0.09919 -0.01865 0.03624
Cl6 -0.00178 0.00198 -0.00187
Cl7 0.00255 -0.00342 -0.00433
Cl8 -0.00209 -0.00430 -0.00187
Cl9 0.00050 0.00027 -0.00046
Cl10 -0.00179 0.00012 -0.00175
Cl11 -0.00089 -0.00021 -0.00021
Cl12 0.00090 -0.00110 -0.00044
Cl13 -0.00061 -0.00034 -0.00001
Cl14 -0.00086 0.00011 -0.00109
Cl15 0.00008 -0.00021 -0.00006
Cl16 -0.00079 0.00020 -0.00103
Cr1 0.00321 -0.00004 0.00152
Cr2 0.02966 0.02454 -0.00272
Cr3 0.03814 -0.00947 -0.02545
Cr4 0.00071 0.00099 -0.00136
Cr5 0.00016 -0.00073 0.00235
Cr6 0.00253 -0.00101 0.00396

Cl5 moved by -0.01500 0.00000 0.00001; energy -41756.870818
O1 -0.00072 -0.00006 -0.00037
O2 -0.00213 -0.00353 -0.00323
Na1 -0.00225 -0.00061 0.00243
Na2 0.00098 0.00128 0.00018
Cl1 0.00072 -0.00015 0.00043
Cl2 -0.01768 -0.00605 0.00453
Cl3 0.00166 0.00273 -0.00177
Cl4 -0.00849 -0.00220 -0.00012
Cl5 0.09723 0.01821 -0.03569
Cl6 0.00071 0.00083 -0.00012
Cl7 -0.00154 0.00060 0.00632
Cl8 0.00361 0.00417 0.00260
Cl9 0.00069 0.00024 -0.00016
Cl10 0.00087 -0.00011 0.00161
Cl11 -0.00103 0.00038 0.00055
Cl12 0.00137 -0.00142 0.00053
Cl13 -0.00058 -0.00017 0.00063
Cl14 -0.00062 0.00003 0.00036
Cl15 -0.00019 0.00031 0.00120
Cl16 -0.00024 -0.00040 0.00009
Cr1 0.00107 0.00111 -0.00234
Cr2 -0.02944 -0.02203 0.00193
Cr3 -0.04073 0.00746 0.02450
Cr4 -0.00417 0.00027 -0.00216
Cr5 0.00000 -0.00067 -0.00150
Cr6 0.00091 -0.00022 -0.00041

Cl5 moved by -0.00151 0.01492 0.00000; energy -41756.870839
O1 -0.00084 0.00001 -0.00036
O2 0.00362 0.00100 0.00723
Na1 -0.00211 -0.00124 0.00034
Na2 0.00091 0.00134 0.00016
Cl1 0.00071 -0.00034 0.00072
Cl2 0.00409 -0.00081 -0.00435
Cl3 -0.00267 0.01821 0.00073
Cl4 0.00180 0.01426 -0.00045
Cl5 -0.00983 -0.09669 -0.02428
Cl6 -0.00047 0.00111 -0.00049
Cl7 -0.00242 -0.00190 0.00501
Cl8 -0.00063 0.00874 0.00342
Cl9 0.00058 0.00060 0.00009
Cl10 -0.00014 -0.00026 0.00044
Cl11 -0.00105 0.00040 0.00059
Cl12 0.00124 -0.00153 0.00048
Cl13 -0.00082 0.00012 0.00104
Cl14 -0.00072 0.00007 0.00037
Cl15 -0.00033 0.00041 0.00127
Cl16 -0.00026 -0.00042 0.00013
Cr1 0.00176 0.00078 -0.00259
Cr2 0.01824 0.04394 0.00571
Cr3 -0.01135 0.01366 0.01135
Cr4 -0.00112 -0.00015 -0.00465
Cr5 0.00010 -0.00068 -0.00158
Cr6 0.00170 -0.00063 -0.00033

Cl5 moved by 0.00151 -0.01492 0.00000; energy -41756.870855
O1 -0.00078 -0.00004 -0.00424
O2 -0.00207 -0.00106 -0.00269
Na1 0.00032 -0.00145 -0.00227
Na2 0.00090 0.00135 0.00177
Cl1 0.00023 0.00032 -0.00059
Cl2 -0.00227 0.00057 0.00405
Cl3 0.00051 -0.01577 -0.00112
Cl4 -0.00061 -0.01400 0.00135
Cl5 0.00718 0.09350 0.02312
Cl6 -0.00058 0.00170 -0.00153
Cl7 0.00344 -0.00086 -0.00298
Cl8 0.00210 -0.00881 -0.00248
Cl9 0.00061 -0.00008 -0.00072
Cl10 -0.00080 0.00028 -0.00059
Cl11 -0.00086 -0.00023 -0.00025
Cl12 0.00103 -0.00098 -0.00040
Cl13 -0.00037 -0.00064 -0.00041
Cl14 -0.00075 0.00007 -0.00109
Cl15 0.00022 -0.00032 -0.00013
Cl16 -0.00077 0.00022 -0.00107
Cr1 0.00251 0.00030 0.00177
Cr2 -0.01628 -0.03908 -0.00585
Cr3 0.00763 -0.01505 -0.01105
Cr4 -0.00234 0.00139 0.00111
Cr5 0.00006 -0.00072 0.00242
Cr6 0.00174 -0.00061 0.00388

Cl5 moved by -0.00052 -0.00301 0.01469; energy -41756.871083
O1 -0.00073 -0.00007 0.00048
O2 0.00456 0.00720 0.00457
Na1 -0.00350 -0.00029 0.00113
Na2 0.00098 0.00127 -0.00019
Cl1 0.00081 -0.00030 0.00065
Cl2 -0.00643 -0.00503 0.00000
Cl3 -0.00219 -0.00072 -0.00027
Cl4 0.00057 -0.00209 -0.00455
Cl5 0.04175 0.00077 -0.06134
Cl6 -0.00486 0.00292 0.00775
Cl7 -0.00329 0.00075 0.00405
Cl8 0.00218 0.00221 0.00325
Cl9 0.00052 0.00058 -0.00006
Cl10 0.00075 -0.00005 0.00361
Cl11 -0.00112 0.00054 0.00070
Cl12 0.00130 -0.00163 0.00060
Cl13 -0.00079 0.00001 0.00097
Cl14 -0.00062 0.00004 0.00067
Cl15 -0.00062 0.00061 0.00150
Cl16 -0.00024 -0.00051 0.00037
Cr1 0.00291 0.00035 -0.00309
Cr2 -0.00809 -0.01037 0.01563
Cr3 -0.02260 0.00458 0.03143
Cr4 -0.00231 0.00006 -0.00425
Cr5 0.00007 -0.00061 -0.00232
Cr6 0.00098 -0.00023 -0.00127

Cl5 moved by 0.00052 0.00301 -0.01469; energy -41756.871096
O1 -0.00089 0.00005 -0.00506
O2 -0.00287 -0.00709 0.00001
Na1 0.00154 -0.00237 -0.00297
Na2 0.00082 0.00142 0.00211
Cl1 0.00012 0.00029 -0.00053
Cl2 0.00844 0.00486 -0.00029
Cl3 -0.00008 0.00335 0.00018
Cl4 0.00040 0.00227 0.00550
Cl5 -0.04279 -0.00005 0.06102
Cl6 0.00399 -0.00018 -0.01017
Cl7 0.00435 -0.00357 -0.00201
Cl8 -0.00068 -0.00235 -0.00250
Cl9 0.00068 -0.00007 -0.00057
Cl10 -0.00166 0.00008 -0.00358
Cl11 -0.00080 -0.00037 -0.00036
Cl12 0.00097 -0.00088 -0.00051
Cl13 -0.00040 -0.00053 -0.00035
Cl14 -0.00085 0.00010 -0.00139
Cl15 0.00051 -0.00052 -0.00036
Cl16 -0.00078 0.00031 -0.00132
Cr1 0.00134 0.00074 0.00225
Cr2 0.00775 0.01151 -0.01630
Cr3 0.01951 -0.00639 -0.03144
Cr4 -0.00115 0.00118 0.00072
Cr5 0.00008 -0.00079 0.00315
Cr6 0.00244 -0.00099 0.00481

Cl6 moved by 0.01500 0.00000 -0.00001; energy -41756.870681
O1 -0.00097 -0.00018 -0.00240
O2 0.00024 -0.00037 0.00149
Na1 -0.00118 -0.00146 -0.00080
Na2 0.00041 0.00130 0.00120
Cl1 0.00028 0.00007 -0.00022
Cl2 0.00382 0.00094 0.00419
Cl3 -0.00358 0.00051 -0.00248
Cl4 0.00009 -0.00195 0.00361
Cl5 -0.00119 -0.00011 -0.00516
Cl6 -0.11592 0.04352 0.00394
Cl7 0.01841 -0.00854 0.00261
Cl8 0.00069 -0.00010 0.00007
Cl9 0.00050 0.00022 -0.00019
Cl10 -0.00062 0.00008 -0.00030
Cl11 -0.00302 -0.00117 0.00076
Cl12 0.00746 0.00081 -0.00343
Cl13 -0.00061 -0.00035 0.00030
Cl14 -0.00110 -0.00011 -0.00055
Cl15 0.00200 -0.00272 -0.00386
Cl16 -0.00299 0.00010 0.00127
Cr1 0.05559 -0.01700 -0.03260
Cr2 0.00219 0.00211 0.00185
Cr3 0.03675 -0.01644 0.02990
Cr4 -0.00148 0.00075 -0.00119
Cr5 0.00213 0.00069 -0.00023
Cr6 0.00209 -0.00060 0.00222

Cl6 moved by -0.01500 0.00000 0.00001; energy -41756.870709
O1 -0.00066 0.00016 -0.00220
O2 0.00138 0.00040 0.00309
Na1 -0.00062 -0.00123 -0.00112
Na2 0.00139 0.00139 0.00073
Cl1 0.00065 -0.00009 0.00034
Cl2 -0.00184 -0.00108 -0.00443
Cl3 0.00131 0.00204 0.00234
Cl4 0.00092 0.00214 -0.00263
Cl5 0.00131 0.00003 0.00400
Cl6 0.11212 -0.03876 -0.00508
Cl7 -0.01720 0.00538 -0.00047
Cl8 0.00079 -0.00004 0.00065
Cl9 0.00069 0.00029 -0.00044
Cl10 -0.00031 -0.00006 0.00017
Cl11 0.00106 0.00138 -0.00036
Cl12 -0.00509 -0.00323 0.00337
Cl13 -0.00058 -0.00016 0.00032
Cl14 -0.00038 0.00025 -0.00018
Cl15 -0.00209 0.00277 0.00493
Cl16 0.00195 -0.00029 -0.00213
Cr1 -0.04938 0.01702 0.02954
Cr2 -0.00237 -0.00073 -0.00267
Cr3 -0.04051 0.01465 -0.02784
Cr4 -0.00196 0.00049 -0.00235
Cr5 -0.00195 -0.00208 0.00107
Cr6 0.00136 -0.00064 0.00134

Cl6 moved by -0.00151 0.01492 0.00000; energy -41756.871057
O1 -0.00083 0.00010 -0.00265
O2 0.00080 0.00031 0.00214
Na1 -0.00077 -0.00111 -0.00105
Na2 0.00114 0.00142 0.00102
Cl1 0.00049 0.00004 0.00004
Cl2 0.00365 -0.00044 0.00364
Cl3 -0.00325 0.00979 -0.00387
Cl4 -0.00122 -0.00011 -0.00263
Cl5 0.00075 -0.00029 0.00142
Cl6 0.05132 -0.06227 0.00685
Cl7 -0.00813 0.00254 0.00009
Cl8 0.00071 -0.00001 0.00035
Cl9 0.00075 0.00021 -0.00063
Cl10 -0.00046 0.00006 -0.00009
Cl11 -0.00445 0.00597 0.00480
Cl12 0.00468 -0.00089 -0.00415
Cl13 -0.00051 -0.00027 0.00010
Cl14 -0.00086 0.00022 -0.00043
Cl15 -0.00225 -0.00039 0.00298
Cl16 0.00097 -0.00045 -0.00321
Cr1 -0.02112 0.02342 0.01632
Cr2 0.00025 -0.00085 -0.00059
Cr3 -0.02214 0.02514 -0.02233
Cr4 -0.00194 0.00057 -0.00150
Cr5 0.00087 -0.00208 0.00122
Cr6 0.00153 -0.00062 0.00211

Cl6 moved by 0.00151 -0.01492 0.00000; energy -41756.871014
O1 -0.00080 -0.00013 -0.00195
O2 0.00082 -0.00028 0.00245
Na1 -0.00104 -0.00158 -0.00087
Na2 0.00067 0.00127 0.00090
Cl1 0.00045 -0.00005 0.00008
Cl2 -0.00172 0.00027 -0.00398
Cl3 0.00100 -0.00735 0.00406
Cl4 0.00227 0.00034 0.00359
Cl5 -0.00064 0.00018 -0.00259
Cl6 -0.05345 0.06509 -0.00932
Cl7 0.00930 -0.00534 0.00200
Cl8 0.00077 -0.00013 0.00037
Cl9 0.00044 0.00031 0.00000
Cl10 -0.00048 -0.00005 -0.00004
Cl11 0.00262 -0.00592 -0.00469
Cl12 -0.00240 -0.00162 0.00420
Cl13 -0.00068 -0.00025 0.00053
Cl14 -0.00061 -0.00007 -0.00030
Cl15 0.00216 0.00050 -0.00185
Cl16 -0.00201 0.00022 0.00229
Cr1 0.02576 -0.02215 -0.01757
Cr2 -0.00043 0.00222 -0.00026
Cr3 0.01832 -0.02620 0.02391
Cr4 -0.00151 0.00067 -0.00205
Cr5 -0.00072 0.00066 -0.00037
Cr6 0.00191 -0.00061 0.00144

Cl6 moved by -0.00052 -0.00301 0.01469; energy -41756.870597
O1 -0.00102 0.00011 0.00289
O2 0.00033 -0.00020 0.00745
Na1 -0.00095 -0.00167 -0.00311
Na2 0.00116 0.00119 -0.00142
Cl1 0.00129 -0.00091 0.00178
Cl2 0.00425 0.00244 0.00294
Cl3 -0.00071 -0.00364 0.00378
Cl4 0.00527 -0.00385 0.00558
Cl5 -0.00088 0.00043 0.00847
Cl6 -0.00264 0.02158 -0.12451
Cl7 0.00273 -0.00255 -0.00722
Cl8 0.00092 -0.00016 0.00217
Cl9 -0.00018 0.00106 0.00171
Cl10 0.00032 -0.00090 0.00164
Cl11 -0.00244 0.00322 0.00317
Cl12 -0.00305 -0.00432 0.00281
Cl13 -0.00128 0.00047 0.00225
Cl14 -0.00067 0.00024 0.00177
Cl15 -0.00490 0.00367 0.00386
Cl16 -0.00326 -0.00105 0.01095
Cr1 -0.01994 0.00645 0.03805
Cr2 0.00062 0.00188 -0.00404
Cr3 0.02402 -0.02236 0.05571
Cr4 -0.00136 0.00029 -0.00811
Cr5 0.00041 -0.00044 -0.00399
Cr6 0.00198 -0.00096 -0.00459

Cl6 moved by 0.00052 0.00301 -0.01469; energy -41756.870646
O1 -0.00060 -0.00013 -0.00747
O2 0.00129 0.00022 -0.00284
Na1 -0.00085 -0.00103 0.00118
Na2 0.00064 0.00150 0.00333
Cl1 -0.00036 0.00089 -0.00165
Cl2 -0.00230 -0.00256 -0.00327
Cl3 -0.00156 0.00602 -0.00383
Cl4 -0.00412 0.00396 -0.00453
Cl5 0.00096 -0.00052 -0.00925
Cl6 -0.00267 -0.01637 0.12067
Cl7 -0.00183 -0.00016 0.00922
Cl8 0.00056 0.00002 -0.00144
Cl9 0.00136 -0.00054 -0.00234
Cl10 -0.00125 0.00091 -0.00176
Cl11 0.00051 -0.00305 -0.00283
Cl12 0.00537 0.00184 -0.00271
Cl13 0.00009 -0.00099 -0.00162
Cl14 -0.00080 -0.00009 -0.00249
Cl15 0.00485 -0.00363 -0.00274
Cl16 0.00234 0.00087 -0.01240
Cr1 0.02590 -0.00611 -0.04036
Cr2 -0.00077 -0.00046 0.00321
Cr3 -0.02591 0.01966 -0.05153
Cr4 -0.00208 0.00095 0.00455
Cr5 -0.00024 -0.00094 0.00480
Cr6 0.00146 -0.00028 0.00812

Cl8 moved by 0.01500 0.00000 -0.00001; energy -41756.870697
O1 -0.00094 -0.00017 -0.00265
O2 0.02439 -0.01145 0.00302
Na1 -0.00250 -0.00188 -0.00103
Na2 0.00043 0.00130 0.00088
Cl1 0.00288 -0.00281 0.00455
Cl2 0.00365 -0.00337 -0.00446
Cl3 -0.00307 0.00123 0.00060
Cl4 0.00532 0.00113 -0.00047
Cl5 -0.00282 -0.00169 0.00048
Cl6 -0.00055 0.00136 -0.00086
Cl7 0.00014 -0.00156 0.00105
Cl8 -0.11513 0.04294 -0.00260
Cl9 0.00484 0.00169 0.00116
Cl10 -0.00334 -0.00121 -0.00146
Cl11 -0.00100 0.00007 0.00018
Cl12 0.00106 -0.00125 -0.00007
Cl13 -0.00264 -0.00028 -0.00079
Cl14 -0.00109 -0.00012 -0.00038
Cl15 -0.00017 0.00005 0.00068
Cl16 -0.00057 -0.00011 -0.00057
Cr1 0.00240 0.00053 -0.00041
Cr2 0.04260 -0.01265 -0.02294
Cr3 0.00011 0.00081 -0.00060
Cr4 0.04179 -0.01255 0.02332
Cr5 0.00034 -0.00068 0.00054
Cr6 0.00387 0.00067 0.00284

Cl8 moved by -0.01500 0.00000 0.00001; energy -41756.870696
O1 -0.00069 0.00015 -0.00195
O2 -0.02233 0.01108 0.00160
Na1 0.00066 -0.00089 -0.00089
Na2 0.00137 0.00139 0.00105
Cl1 -0.00195 0.00275 -0.00436
Cl2 -0.00174 0.00314 0.00405
Cl3 0.00077 0.00127 -0.00058
Cl4 -0.00427 -0.00088 0.00129
Cl5 0.00286 0.00163 -0.00155
Cl6 -0.00045 0.00143 -0.00121
Cl7 0.00086 -0.00123 0.00101
Cl8 0.11253 -0.04086 0.00327
Cl9 -0.00363 -0.00114 -0.00168
Cl10 0.00235 0.00126 0.00126
Cl11 -0.00092 0.00010 0.00016
Cl12 0.00121 -0.00126 0.00015
Cl13 0.00144 -0.00024 0.00132
Cl14 -0.00039 0.00026 -0.00035
Cl15 0.00007 0.00005 0.00046
Cl16 -0.00046 -0.00010 -0.00038
Cr1 0.00187 0.00055 -0.00042
Cr2 -0.04085 0.01309 0.02024
Cr3 -0.00433 -0.00187 0.00143
Cr4 -0.04343 0.01292 -0.02493
Cr5 -0.00018 -0.00072 0.00031
Cr6 -0.00039 -0.00188 0.00072

Cl8 moved by -0.00151 0.01492 0.00000; energy -41756.871037
O1 -0.00083 0.00010 -0.00227
O2 -0.01321 0.00286 0.00161
Na1 0.00127 0.00265 -0.00096
Na2 0.00113 0.00144 0.00102
Cl1 -0.00173 -0.00027 -0.00226
Cl2 -0.00146 -0.00012 0.00223
Cl3 -0.00012 0.00119 -0.00172
Cl4 0.00203 0.00013 -0.00244
Cl5 -0.00381 0.00845 0.00308
Cl6 -0.00053 0.00146 -0.00113
Cl7 0.00036 -0.00125 0.00121
Cl8 0.05336 -0.06316 0.00266
Cl9 0.00260 0.00001 0.00273
Cl10 -0.00437 0.00683 -0.00495
Cl11 -0.00093 0.00010 0.00015
Cl12 0.00118 -0.00124 0.00010
Cl13 0.00035 -0.00044 0.00228
Cl14 -0.00089 0.00022 -0.00046
Cl15 0.00000 0.00005 0.00053
Cl16 -0.00046 -0.00009 -0.00036
Cr1 0.00199 0.00053 -0.00048
Cr2 -0.01792 0.02271 0.01237
Cr3 -0.00132 -0.00215 0.00069
Cr4 -0.01931 0.02290 -0.01558
Cr5 -0.00003 -0.00076 0.00043
Cr6 0.00264 -0.00215 0.00151

Cl8 moved by 0.00151 -0.01492 0.00000; energy -41756.871040
O1 -0.00079 -0.00013 -0.00232
O2 0.01503 -0.00280 0.00299
Na1 -0.00326 -0.00562 -0.00096
Na2 0.00068 0.00125 0.00091
Cl1 0.00266 0.00028 0.00238
Cl2 0.00338 -0.00002 -0.00256
Cl3 -0.00215 0.00129 0.00167
Cl4 -0.00102 0.00009 0.00335
Cl5 0.00404 -0.00858 -0.00447
Cl6 -0.00047 0.00133 -0.00094
Cl7 0.00065 -0.00153 0.00084
Cl8 -0.05287 0.06329 -0.00186
Cl9 -0.00141 0.00052 -0.00334
Cl10 0.00353 -0.00688 0.00505
Cl11 -0.00098 0.00007 0.00018
Cl12 0.00109 -0.00127 -0.00001
Cl13 -0.00154 -0.00010 -0.00169
Cl14 -0.00058 -0.00008 -0.00026
Cl15 -0.00010 0.00004 0.00061
Cl16 -0.00056 -0.00011 -0.00058
Cr1 0.00227 0.00056 -0.00035
Cr2 0.01821 -0.02131 -0.01372
Cr3 -0.00297 0.00105 0.00017
Cr4 0.01621 -0.02158 0.01247
Cr5 0.00019 -0.00064 0.00041
Cr6 0.00078 0.00089 0.00202

Cl8 moved by -0.00052 -0.00301 0.01469; energy -41756.870877
O1 -0.00077 -0.00009 0.00150
O2 0.00277 -0.00027 -0.01487
Na1 -0.00133 -0.00231 0.00309
Na2 0.00065 0.00145 -0.00088
Cl1 0.00538 -0.00283 0.00394
Cl2 -0.00303 0.00343 0.00232
Cl3 -0.00365 0.00037 0.00884
Cl4 -0.00133 -0.00199 0.00251
Cl5 -0.00120 0.00104 0.00196
Cl6 -0.00078 0.00134 0.00077
Cl7 0.00037 -0.00149 0.00310
Cl8 -0.00835 0.01296 -0.08983
Cl9 0.00171 0.00239 -0.00004
Cl10 0.00269 -0.00506 0.00471
Cl11 -0.00139 0.00072 0.00116
Cl12 0.00153 -0.00179 0.00120
Cl13 0.00152 0.00059 0.00952
Cl14 -0.00070 -0.00005 0.00123
Cl15 -0.00076 0.00069 0.00171
Cl16 0.00000 -0.00067 0.00082
Cr1 0.00224 0.00063 -0.00467
Cr2 -0.01592 0.00484 0.03177
Cr3 -0.00161 -0.00047 -0.00270
Cr4 0.02083 -0.01249 0.03850
Cr5 0.00020 -0.00048 -0.00408
Cr6 0.00093 -0.00047 -0.00156

Cl8 moved by 0.00052 0.00301 -0.01469; energy -41756.870870
O1 -0.00085 0.00007 -0.00609
O2 -0.00142 0.00043 0.01944
Na1 -0.00049 -0.00039 -0.00502
Na2 0.00115 0.00124 0.00280
Cl1 -0.00439 0.00278 -0.00377
Cl2 0.00498 -0.00365 -0.00267
Cl3 0.00147 0.00216 -0.00929
Cl4 0.00238 0.00223 -0.00158
Cl5 0.00129 -0.00107 -0.00309
Cl6 -0.00023 0.00144 -0.00283
Cl7 0.00063 -0.00129 -0.00103
Cl8 0.00643 -0.01177 0.08993
Cl9 -0.00055 -0.00185 -0.00062
Cl10 -0.00357 0.00495 -0.00476
Cl11 -0.00052 -0.00055 -0.00082
Cl12 0.00074 -0.00072 -0.00111
Cl13 -0.00265 -0.00107 -0.00855
Cl14 -0.00077 0.00019 -0.00195
Cl15 0.00066 -0.00060 -0.00057
Cl16 -0.00102 0.00046 -0.00176
Cr1 0.00202 0.00045 0.00384
Cr2 0.01710 -0.00408 -0.03363
Cr3 -0.00264 -0.00061 0.00351
Cr4 -0.02223 0.01292 -0.04041
Cr5 -0.00004 -0.00091 0.00492
Cr6 0.00251 -0.00076 0.00512

Cl9 moved by 0.01500 0.00000 -0.00001; energy -41756.871022
O1 -0.00095 -0.00199 -0.00840
O2 -0.00301 -0.00141 0.00351
Na1 -0.00168 -0.00106 -0.00171
Na2 0.00018 0.00120 0.00092
Cl1 -0.00251 -0.00092 0.00216
Cl2 0.00100 -0.00011 -0.00022
Cl3 -0.00128 0.00121 -0.00018
Cl4 -0.00160 0.00036 -0.00143
Cl5 -0.00004 -0.00008 -0.00066
Cl6 -0.00060 0.00154 -0.00180
Cl7 0.00049 -0.00131 0.00034
Cl8 0.00495 0.00231 0.00212
Cl9 -0.07078 -0.02555 0.03194
Cl10 0.00898 0.00299 -0.00095
Cl11 -0.00098 -0.00009 -0.00025
Cl12 0.00085 -0.00095 -0.00030
Cl13 0.01104 0.00646 -0.00806
Cl14 -0.00278 0.00081 0.00181
Cl15 -0.00007 -0.00018 0.00032
Cl16 -0.00068 0.00015 -0.00089
Cr1 0.00228 0.00055 0.00086
Cr2 0.00040 0.00109 -0.00006
Cr3 -0.00132 -0.00128 0.00192
Cr4 0.02825 0.02398 -0.00639
Cr5 0.00213 -0.00217 0.00177
Cr6 0.02774 -0.00557 -0.01639

Cl9 moved by -0.01500 0.00000 0.00001; energy -41756.870997
O1 -0.00061 0.00197 0.00386
O2 0.00461 0.00151 0.00115
Na1 -0.00012 -0.00164 -0.00021
Na2 0.00162 0.00150 0.00100
Cl1 0.00343 0.00089 -0.00208
Cl2 0.00092 -0.00006 -0.00012
Cl3 -0.00099 0.00130 0.00009
Cl4 0.00261 -0.00015 0.00245
Cl5 0.00015 -0.00002 -0.00048
Cl6 -0.00041 0.00125 -0.00027
Cl7 0.00052 -0.00148 0.00171
Cl8 -0.00352 -0.00257 -0.00149
Cl9 0.07334 0.02683 -0.03394
Cl10 -0.00995 -0.00277 0.00090
Cl11 -0.00093 0.00026 0.00059
Cl12 0.00143 -0.00156 0.00039
Cl13 -0.01246 -0.00716 0.00897
Cl14 0.00130 -0.00068 -0.00259
Cl15 -0.00004 0.00027 0.00081
Cl16 -0.00034 -0.00036 -0.00006
Cr1 0.00198 0.00054 -0.00168
Cr2 -0.00057 0.00030 -0.00079
Cr3 -0.00295 0.00020 -0.00108
Cr4 -0.03210 -0.02397 0.00281
Cr5 -0.00197 0.00078 -0.00092
Cr6 -0.02494 0.00483 0.02099

Cl9 moved by -0.00151 0.01492 0.00000; energy -41756.870841
O1 -0.00377 0.00011 0.00404
O2 0.00032 0.00972 0.00945
Na1 0.00104 0.00241 -0.00386
Na2 0.00113 0.00067 0.00153
Cl1 -0.00099 0.02252 0.00057
Cl2 0.00069 0.00025 0.00034
Cl3 -0.00094 0.00096 0.00053
Cl4 0.00082 -0.00153 0.00056
Cl5 0.00008 0.00030 -0.00016
Cl6 -0.00053 0.00132 -0.00016
Cl7 0.00041 -0.00142 0.00183
Cl8 0.00173 -0.00040 0.00234
Cl9 -0.01701 -0.09649 -0.01531
Cl10 0.00149 0.01446 -0.00125
Cl11 -0.00112 0.00047 0.00081
Cl12 0.00142 -0.00163 0.00065
Cl13 0.00502 0.00083 -0.00458
Cl14 -0.00054 -0.00019 0.00019
Cl15 -0.00014 0.00044 0.00094
Cl16 -0.00054 -0.00040 -0.00028
Cr1 0.00227 0.00037 -0.00195
Cr2 -0.00055 0.00131 -0.00345
Cr3 -0.00209 -0.00051 -0.00092
Cr4 0.01653 0.03449 -0.00128
Cr5 -0.00117 -0.00010 -0.00142
Cr6 -0.00356 0.01206 0.01082

Cl9 moved by 0.00151 -0.01492 0.00000; energy -41756.870823
O1 0.00215 -0.00019 -0.00856
O2 0.00124 -0.00976 -0.00498
Na1 -0.00268 -0.00484 0.00170
Na2 0.00067 0.00202 0.00039
Cl1 0.00186 -0.02250 -0.00005
Cl2 0.00123 -0.00042 -0.00068
Cl3 -0.00133 0.00156 -0.00063
Cl4 0.00022 0.00175 0.00049
Cl5 0.00003 -0.00040 -0.00098
Cl6 -0.00048 0.00146 -0.00190
Cl7 0.00059 -0.00137 0.00023
Cl8 -0.00024 0.00032 -0.00165
Cl9 0.02068 0.09979 0.01424
Cl10 -0.00259 -0.01448 0.00122
Cl11 -0.00079 -0.00030 -0.00047
Cl12 0.00086 -0.00088 -0.00056
Cl13 -0.00615 -0.00126 0.00515
Cl14 -0.00091 0.00030 -0.00098
Cl15 0.00003 -0.00034 0.00020
Cl16 -0.00048 0.00019 -0.00066
Cr1 0.00200 0.00071 0.00112
Cr2 0.00038 0.00007 0.00262
Cr3 -0.00219 -0.00056 0.00175
Cr4 -0.02198 -0.03668 -0.00253
Cr5 0.00131 -0.00129 0.00226
Cr6 0.00657 -0.01291 -0.00671

Cl9 moved by -0.00052 -0.00301 0.01469; energy -41756.870904
O1 -0.00581 0.00421 0.00350
O2 0.00477 0.00429 0.00259
Na1 -0.00258 -0.00589 0.00326
Na2 0.00147 0.00110 0.00140
Cl1 -0.00077 -0.00487 0.00004
Cl2 0.00082 0.00018 0.00015
Cl3 -0.00079 0.00121 0.00042
Cl4 0.00215 0.00061 0.01524
Cl5 -0.00010 0.00027 -0.00031
Cl6 -0.00038 0.00111 0.00079
Cl7 0.00051 -0.00160 0.00280
Cl8 0.00170 0.00299 0.00084
Cl9 0.04114 0.00965 -0.08428
Cl10 -0.00221 -0.00223 -0.00438
Cl11 -0.00143 0.00080 0.00125
Cl12 0.00140 -0.00185 0.00115
Cl13 -0.01081 -0.00650 0.00489
Cl14 -0.00169 0.00197 0.00894
Cl15 -0.00035 0.00067 0.00130
Cl16 -0.00030 -0.00069 0.00022
Cr1 0.00214 0.00050 -0.00364
Cr2 -0.00045 -0.00007 -0.00189
Cr3 -0.00369 0.00088 -0.00291
Cr4 -0.01128 -0.01173 0.01680
Cr5 0.00035 -0.00009 -0.00326
Cr6 -0.01380 0.00511 0.03510

Cl9 moved by 0.00052 0.00301 -0.01469; energy -41756.870919
O1 0.00409 -0.00415 -0.00802
O2 -0.00318 -0.00430 0.00205
Na1 0.00092 0.00348 -0.00534
Na2 0.00034 0.00159 0.00054
Cl1 0.00171 0.00468 0.00009
Cl2 0.00109 -0.00035 -0.00048
Cl3 -0.00148 0.00129 -0.00050
Cl4 -0.00115 -0.00043 -0.01492
Cl5 0.00020 -0.00036 -0.00082
Cl6 -0.00064 0.00169 -0.00287
Cl7 0.00049 -0.00118 -0.00075
Cl8 -0.00022 -0.00314 -0.00011
Cl9 -0.03875 -0.01022 0.08278
Cl10 0.00134 0.00223 0.00424
Cl11 -0.00049 -0.00063 -0.00091
Cl12 0.00087 -0.00066 -0.00106
Cl13 0.00940 0.00592 -0.00420
Cl14 0.00021 -0.00175 -0.00932
Cl15 0.00024 -0.00057 -0.00016
Cl16 -0.00073 0.00049 -0.00117
Cr1 0.00213 0.00058 0.00283
Cr2 0.00030 0.00147 0.00100
Cr3 -0.00053 -0.00201 0.00374
Cr4 0.00793 0.01311 -0.02055
Cr5 -0.00018 -0.00130 0.00411
Cr6 0.01609 -0.00548 -0.03023

Cr1 moved by 0.01500 0.00000 -0.00001; energy -41756.870033
O1 0.00338 0.00274 -0.00209
O2 0.00122 -0.00011 0.00279
Na1 -0.00074 -0.00133 -0.00117
Na2 0.00489 0.00250 0.00183
Cl1 0.00131 -0.00001 0.00106
Cl2 0.00246 0.00032 -0.00007
Cl3 0.00036 0.00156 0.00062
Cl4 0.00223 -0.00048 0.00054
Cl5 0.00112 -0.00032 0.00022
Cl6 0.05094 -0.01637 -0.02523
Cl7 0.03942 -0.01812 0.02507
Cl8 0.00100 -0.00019 0.00046
Cl9 0.00074 0.00041 -0.00027
Cl10 -0.00023 -0.00008 0.00024
Cl11 0.03314 0.02355 0.00013
Cl12 0.03786 0.02975 0.00754
Cl13 0.00022 -0.00013 -0.00124
Cl14 0.00148 0.00112 0.00046
Cl15 0.04028 -0.00601 -0.02162
Cl16 0.03832 -0.01031 0.02787
Cr1 -0.20432 0.00153 -0.00642
Cr2 -0.00171 0.00015 -0.00119
Cr3 -0.02051 0.00760 -0.00451
Cr4 -0.00298 0.00133 -0.00212
Cr5 -0.02961 -0.01716 -0.00434
Cr6 -0.00026 -0.00194 0.00144

Cr1 moved by -0.01500 0.00000 0.00001; energy -41756.869966
O1 -0.00499 -0.00275 -0.00249
O2 0.00041 0.00014 0.00181
Na1 -0.00106 -0.00136 -0.00076
Na2 -0.00310 0.00019 0.00010
Cl1 -0.00037 -0.00001 -0.00093
Cl2 -0.00056 -0.00049 -0.00028
Cl3 -0.00263 0.00095 -0.00072
Cl4 -0.00120 0.00068 0.00041
Cl5 -0.00101 0.00022 -0.00135
Cl6 -0.05404 0.02018 0.02543
Cl7 -0.03783 0.01471 -0.02182
Cl8 0.00047 0.00004 0.00026
Cl9 0.00045 0.00011 -0.00036
Cl10 -0.00070 0.00010 -0.00036
Cl11 -0.03554 -0.02447 0.00004
Cl12 -0.03515 -0.03098 -0.00737
Cl13 -0.00141 -0.00039 0.00188
Cl14 -0.00297 -0.00099 -0.00119
Cl15 -0.03860 0.00513 0.02093
Cl16 -0.04020 0.01085 -0.03029
Cr1 0.20920 -0.00079 0.00552
Cr2 0.00156 0.00124 0.00036
Cr3 0.01626 -0.00867 0.00531
Cr4 -0.00046 -0.00009 -0.00144
Cr5 0.02978 0.01576 0.00522
Cr6 0.00370 0.00070 0.00210

Cr1 moved by -0.00151 0.01492 0.00000; energy -41756.869963
O1 0.00104 -0.00330 -0.00322
O2 0.00073 -0.00003 0.00222
Na1 -0.00093 -0.00142 -0.00082
Na2 -0.00059 -0.00075 0.00397
Cl1 -0.00005 0.00000 -0.00061
Cl2 0.00101 0.00017 -0.00047
Cl3 -0.00108 0.00155 0.00049
Cl4 -0.00057 0.00029 0.00059
Cl5 -0.00063 0.00016 -0.00083
Cl6 -0.02287 0.02426 0.01175
Cl7 -0.01862 0.02431 -0.01794
Cl8 0.00070 -0.00008 0.00044
Cl9 0.00059 0.00007 -0.00039
Cl10 -0.00048 -0.00002 -0.00004
Cl11 0.02241 0.04362 -0.00034
Cl12 0.03007 0.05622 0.00918
Cl13 -0.00141 -0.00032 0.00190
Cl14 0.00037 -0.00150 -0.00062
Cl15 -0.01213 0.01397 0.01046
Cl16 -0.01645 0.02253 -0.02055
Cr1 0.02371 -0.21066 0.00658
Cr2 -0.00051 0.00187 -0.00042
Cr3 0.00782 -0.00803 0.00095
Cr4 -0.00073 -0.00002 -0.00195
Cr5 -0.01325 0.03637 -0.00293
Cr6 0.00184 0.00073 0.00259

Cr1 moved by 0.00151 -0.01492 0.00000; energy -41756.869956
O1 -0.00267 0.00329 -0.00136
O2 0.00089 0.00005 0.00237
Na1 -0.00088 -0.00128 -0.00110
Na2 0.00238 0.00343 -0.00206
Cl1 0.00098 -0.00002 0.00073
Cl2 0.00091 -0.00034 0.00011
Cl3 -0.00119 0.00096 -0.00059
Cl4 0.00159 -0.00009 0.00037
Cl5 0.00073 -0.00026 -0.00030
Cl6 0.02149 -0.02156 -0.01351
Cl7 0.02009 -0.02720 0.02068
Cl8 0.00077 -0.00007 0.00028
Cl9 0.00061 0.00045 -0.00023
Cl10 -0.00045 0.00004 -0.00009
Cl11 -0.02629 -0.04690 -0.00006
Cl12 -0.02535 -0.05463 -0.00902
Cl13 0.00022 -0.00020 -0.00127
Cl14 -0.00185 0.00164 -0.00010
Cl15 0.01262 -0.01414 -0.00989
Cl16 0.01482 -0.02236 0.01875
Cr1 -0.02003 0.21120 -0.00587
Cr2 0.00034 -0.00047 -0.00041
Cr3 -0.01207 0.00696 -0.00015
Cr4 -0.00271 0.00126 -0.00160
Cr5 0.01343 -0.03779 0.00333
Cr6 0.00160 -0.00197 0.00097

Cr1 moved by -0.00052 -0.00301 0.01469; energy -41756.869751
O1 0.00056 -0.00066 -0.00981
O2 0.00117 -0.00008 -0.00888
Na1 -0.00091 -0.00124 0.00351
Na2 0.00101 0.00359 0.00601
Cl1 -0.00120 0.00170 -0.00324
Cl2 0.00189 -0.00199 -0.00284
Cl3 -0.00149 0.00311 -0.00312
Cl4 -0.00022 0.00165 -0.00256
Cl5 0.00202 -0.00203 -0.00356
Cl6 -0.03018 0.01178 0.03944
Cl7 0.03181 -0.02643 0.05594
Cl8 0.00073 -0.00013 -0.00393
Cl9 0.00183 -0.00109 -0.00377
Cl10 -0.00196 0.00174 -0.00330
Cl11 -0.00534 -0.00428 0.01701
Cl12 0.00016 -0.01152 0.01833
Cl13 0.00100 -0.00142 -0.00343
Cl14 -0.00208 0.00047 -0.00347
Cl15 -0.02351 0.00570 0.03156
Cl16 0.03033 -0.02094 0.05147
Cr1 0.00334 0.04837 -0.23468
Cr2 -0.00060 -0.00013 0.01116
Cr3 -0.00794 0.00057 0.02655
Cr4 -0.00238 0.00148 0.01110
Cr5 0.00059 -0.00765 0.00065
Cr6 0.00136 -0.00057 0.01386

Cr1 moved by 0.00052 0.00301 -0.01469; energy -41756.869778
O1 -0.00218 0.00068 0.00520
O2 0.00046 0.00010 0.01347
Na1 -0.00089 -0.00146 -0.00543
Na2 0.00076 -0.00091 -0.00409
Cl1 0.00213 -0.00171 0.00336
Cl2 0.00003 0.00182 0.00250
Cl3 -0.00078 -0.00060 0.00303
Cl4 0.00125 -0.00145 0.00352
Cl5 -0.00192 0.00194 0.00243
Cl6 0.02743 -0.00822 -0.04007
Cl7 -0.02839 0.02196 -0.05037
Cl8 0.00074 -0.00001 0.00465
Cl9 -0.00064 0.00161 0.00314
Cl10 0.00103 -0.00172 0.00317
Cl11 0.00362 0.00483 -0.01662
Cl12 0.00194 0.00870 -0.01820
Cl13 -0.00218 0.00089 0.00406
Cl14 0.00060 -0.00036 0.00273
Cl15 0.02469 -0.00635 -0.03131
Cl16 -0.03387 0.02256 -0.05520
Cr1 0.00160 -0.04763 0.23197
Cr2 0.00043 0.00153 -0.01200
Cr3 0.00361 -0.00166 -0.02526
Cr4 -0.00107 -0.00024 -0.01464
Cr5 -0.00047 0.00637 0.00024
Cr6 0.00208 -0.00066 -0.01030

Cr2 moved by 0.01500 0.00000 -0.00001; energy -41756.869933
O1 -0.00053 -0.00020 -0.00213
O2 0.08071 -0.03584 0.06146
Na1 0.00866 -0.00137 0.00267
Na2 0.00103 0.00136 0.00086
Cl1 0.00120 -0.00035 0.00038
Cl2 0.04967 -0.00956 -0.02251
Cl3 0.02311 0.00283 0.01193
Cl4 0.03038 0.02164 0.00499
Cl5 0.02932 0.01964 -0.00354
Cl6 0.00178 0.00198 -0.00013
Cl7 0.00255 -0.00039 0.00163
Cl8 0.04137 -0.01353 -0.01685
Cl9 0.00108 -0.00016 -0.00077
Cl10 0.00170 0.00041 0.00055
Cl11 -0.00048 0.00019 -0.00007
Cl12 0.00161 -0.00124 0.00070
Cl13 0.00145 -0.00130 0.00044
Cl14 -0.00047 -0.00001 -0.00025
Cl15 0.00003 0.00007 0.00057
Cl16 -0.00035 -0.00015 -0.00019
Cr1 0.00049 -0.00005 -0.00112
Cr2 -0.21545 0.02038 -0.03788
Cr3 -0.03187 -0.01696 -0.00343
Cr4 -0.02637 0.01354 0.00099
Cr5 -0.00065 -0.00023 0.00003
Cr6 0.00002 -0.00067 0.00165

Cr2 moved by -0.01500 0.00000 0.00001; energy -41756.869931
O1 -0.00109 0.00017 -0.00250
O2 -0.07889 0.03484 -0.05435
Na1 -0.01038 -0.00145 -0.00454
Na2 0.00078 0.00134 0.00108
Cl1 -0.00025 0.00033 -0.00024
Cl2 -0.04583 0.00827 0.02032
Cl3 -0.02597 0.00007 -0.01286
Cl4 -0.02887 -0.02039 -0.00408
Cl5 -0.02977 -0.02098 0.00225
Cl6 -0.00277 0.00083 -0.00195
Cl7 -0.00154 -0.00240 0.00041
Cl8 -0.04209 0.01439 0.01970
Cl9 0.00010 0.00067 0.00013
Cl10 -0.00263 -0.00039 -0.00070
Cl11 -0.00143 -0.00003 0.00040
Cl12 0.00067 -0.00126 -0.00062
Cl13 -0.00265 0.00077 0.00017
Cl14 -0.00100 0.00015 -0.00049
Cl15 -0.00013 0.00002 0.00056
Cl16 -0.00068 -0.00005 -0.00076
Cr1 0.00376 0.00113 0.00031
Cr2 0.21608 -0.01802 0.03512
Cr3 0.02751 0.01585 0.00432
Cr4 0.02286 -0.01214 -0.00445
Cr5 0.00080 -0.00117 0.00083
Cr6 0.00341 -0.00056 0.00194

Cr2 moved by -0.00151 0.01492 0.00000; energy -41756.870090
O1 -0.00069 -0.00013 -0.00151
O2 -0.03923 0.04559 -0.03661
Na1 -0.00212 0.00193 -0.00337
Na2 0.00087 0.00135 0.00050
Cl1 0.00033 -0.00007 0.00027
Cl2 -0.01623 0.01446 0.01123
Cl3 -0.00803 0.00985 -0.00783
Cl4 0.02164 0.03210 0.00522
Cl5 0.01927 0.03995 -0.00199
Cl6 0.00067 -0.00005 -0.00018
Cl7 0.00168 -0.00273 0.00101
Cl8 -0.01653 0.02212 0.01077
Cl9 0.00094 0.00095 -0.00092
Cl10 -0.00063 -0.00074 0.00060
Cl11 -0.00138 0.00013 0.00055
Cl12 0.00092 -0.00137 -0.00025
Cl13 -0.00227 0.00029 0.00094
Cl14 -0.00074 0.00002 -0.00017
Cl15 -0.00009 0.00006 0.00066
Cl16 -0.00039 -0.00029 -0.00022
Cr1 0.00175 0.00171 -0.00095
Cr2 0.04065 -0.19248 0.02552
Cr3 -0.01547 0.03655 0.00018
Cr4 0.01374 -0.00862 -0.00458
Cr5 0.00062 -0.00098 -0.00029
Cr6 0.00074 0.00044 0.00142

Cr2 moved by 0.00151 -0.01492 0.00000; energy -41756.870073
O1 -0.00093 0.00010 -0.00314
O2 0.04092 -0.04460 0.04134
Na1 0.00041 -0.00465 0.00143
Na2 0.00094 0.00135 0.00144
Cl1 0.00062 0.00006 -0.00013
Cl2 0.01884 -0.01497 -0.01222
Cl3 0.00543 -0.00703 0.00728
Cl4 -0.01858 -0.02837 -0.00458
Cl5 -0.02116 -0.04368 0.00004
Cl6 -0.00170 0.00285 -0.00191
Cl7 -0.00066 -0.00006 0.00103
Cl8 0.01743 -0.02212 -0.00953
Cl9 0.00026 -0.00045 0.00026
Cl10 -0.00030 0.00078 -0.00076
Cl11 -0.00053 0.00004 -0.00022
Cl12 0.00135 -0.00114 0.00032
Cl13 0.00108 -0.00080 -0.00033
Cl14 -0.00073 0.00012 -0.00057
Cl15 -0.00001 0.00003 0.00047
Cl16 -0.00064 0.00009 -0.00074
Cr1 0.00251 -0.00063 0.00017
Cr2 -0.04083 0.19298 -0.02445
Cr3 0.01131 -0.03761 0.00030
Cr4 -0.01725 0.00982 0.00111
Cr5 -0.00046 -0.00042 0.00118
Cr6 0.00270 -0.00168 0.00220

Cr2 moved by -0.00052 -0.00301 0.01469; energy -41756.869125
O1 -0.00063 0.00008 -0.01440
O2 0.07803 -0.05088 0.15396
Na1 0.00214 -0.00809 -0.00942
Na2 0.00114 0.00131 0.00595
Cl1 -0.00196 0.00283 -0.00478
Cl2 -0.02192 0.00693 0.02980
Cl3 0.01415 -0.00240 0.03372
Cl4 0.00054 -0.00544 0.01555
Cl5 -0.00783 -0.00394 0.01684
Cl6 0.00134 0.00173 -0.00483
Cl7 -0.00048 -0.00047 -0.00330
Cl8 -0.01992 0.00725 0.03400
Cl9 0.00086 -0.00281 -0.00221
Cl10 -0.00064 0.00295 -0.00342
Cl11 0.00049 -0.00172 -0.00268
Cl12 0.00004 0.00026 -0.00314
Cl13 0.00094 -0.00198 -0.00380
Cl14 -0.00064 0.00011 -0.00492
Cl15 0.00184 -0.00174 -0.00250
Cl16 -0.00185 0.00150 -0.00369
Cr1 0.00155 0.00026 0.01133
Cr2 -0.03550 0.06051 -0.32039
Cr3 -0.00247 -0.01058 -0.00002
Cr4 -0.01029 0.00672 0.05415
Cr5 -0.00037 -0.00144 0.01348
Cr6 0.00143 -0.00092 0.01472

Cr2 moved by 0.00052 0.00301 -0.01469; energy -41756.869194
O1 -0.00100 -0.00009 0.00970
O2 -0.06902 0.04710 -0.13827
Na1 -0.00380 0.00530 0.00737
Na2 0.00067 0.00139 -0.00398
Cl1 0.00288 -0.00282 0.00487
Cl2 0.02506 -0.00784 -0.03085
Cl3 -0.01805 0.00623 -0.03622
Cl4 0.00056 0.00562 -0.01444
Cl5 0.00810 0.00423 -0.01790
Cl6 -0.00236 0.00109 0.00269
Cl7 0.00150 -0.00234 0.00530
Cl8 0.02004 -0.00678 -0.03220
Cl9 0.00035 0.00332 0.00157
Cl10 -0.00029 -0.00291 0.00326
Cl11 -0.00239 0.00187 0.00300
Cl12 0.00222 -0.00275 0.00320
Cl13 -0.00214 0.00148 0.00443
Cl14 -0.00083 0.00004 0.00415
Cl15 -0.00193 0.00182 0.00360
Cl16 0.00081 -0.00169 0.00271
Cr1 0.00271 0.00083 -0.01205
Cr2 0.02943 -0.05711 0.30900
Cr3 -0.00178 0.00966 0.00091
Cr4 0.00673 -0.00532 -0.05629
Cr5 0.00053 0.00003 -0.01251
Cr6 0.00200 -0.00034 -0.01106

Cr4 moved by 0.01500 0.00000 -0.00001; energy -41756.869907
O1 0.00342 0.00209 -0.00189
O2 0.08654 -0.04110 -0.05947
Na1 0.00889 -0.00124 -0.00364
Na2 0.00481 0.00257 0.00006
Cl1 0.03712 -0.00619 0.01748
Cl2 0.00164 -0.00035 -0.00018
Cl3 0.00086 0.00009 -0.00004
Cl4 0.00120 -0.00059 0.00089
Cl5 0.00249 0.00082 -0.00088
Cl6 -0.00026 0.00120 -0.00068
Cl7 0.00087 -0.00155 0.00129
Cl8 0.04230 -0.01317 0.01996
Cl9 0.03095 0.02315 -0.00443
Cl10 0.02660 0.01644 0.00232
Cl11 -0.00087 0.00010 0.00012
Cl12 0.00133 -0.00127 0.00020
Cl13 0.02535 -0.00245 -0.01401
Cl14 0.00139 0.00122 -0.00084
Cl15 0.00075 0.00012 -0.00013
Cl16 0.00039 -0.00017 0.00099
Cr1 0.00087 0.00141 -0.00098
Cr2 -0.02475 0.01386 -0.00742
Cr3 -0.00411 -0.00062 -0.00007
Cr4 -0.21710 0.02428 0.04653
Cr5 -0.00162 -0.00185 -0.00019
Cr6 -0.02902 -0.01678 0.00503

Cr4 moved by -0.01500 0.00000 0.00001; energy -41756.869952
O1 -0.00502 -0.00211 -0.00267
O2 -0.08441 0.03972 0.06108
Na1 -0.01060 -0.00157 0.00168
Na2 -0.00301 0.00012 0.00184
Cl1 -0.03472 0.00533 -0.01577
Cl2 0.00029 0.00017 -0.00017
Cl3 -0.00314 0.00241 -0.00003
Cl4 -0.00018 0.00079 0.00006
Cl5 -0.00238 -0.00091 -0.00023
Cl6 -0.00074 0.00159 -0.00137
Cl7 0.00014 -0.00124 0.00078
Cl8 -0.04291 0.01392 -0.02144
Cl9 -0.02939 -0.02161 0.00391
Cl10 -0.02823 -0.01771 -0.00223
Cl11 -0.00105 0.00007 0.00023
Cl12 0.00095 -0.00125 -0.00010
Cl13 -0.02733 0.00243 0.01569
Cl14 -0.00287 -0.00109 0.00013
Cl15 -0.00087 -0.00001 0.00128
Cl16 -0.00141 -0.00004 -0.00193
Cr1 0.00339 -0.00033 0.00012
Cr2 0.02449 -0.01231 0.00647
Cr3 -0.00015 -0.00046 0.00086
Cr4 0.21500 -0.02191 -0.04765
Cr5 0.00178 0.00045 0.00100
Cr6 0.03239 0.01555 -0.00155

Cr4 moved by -0.00151 0.01492 0.00000; energy -41756.870089
O1 0.00085 -0.00332 -0.00197
O2 -0.04555 0.05001 0.04743
Na1 -0.00140 0.00228 0.00112
Na2 -0.00069 -0.00049 -0.00147
Cl1 -0.01128 0.01206 -0.00851
Cl2 0.00081 -0.00016 -0.00048
Cl3 -0.00274 0.00188 -0.00075
Cl4 0.00104 0.00070 0.00097
Cl5 0.00017 -0.00086 -0.00122
Cl6 -0.00040 0.00138 -0.00139
Cl7 0.00048 -0.00138 0.00067
Cl8 -0.01646 0.02228 -0.01102
Cl9 0.02256 0.03801 -0.00369
Cl10 0.01611 0.03537 0.00150
Cl11 -0.00089 -0.00004 -0.00001
Cl12 0.00107 -0.00132 -0.00004
Cl13 -0.00858 0.01211 0.00969
Cl14 0.00032 -0.00144 -0.00040
Cl15 -0.00053 0.00000 0.00101
Cl16 -0.00129 0.00000 -0.00182
Cr1 0.00296 -0.00012 0.00040
Cr2 0.01514 -0.00855 0.00518
Cr3 -0.00324 0.00068 0.00068
Cr4 0.04258 -0.19263 -0.04005
Cr5 0.00020 0.00047 0.00037
Cr6 -0.01123 0.03311 0.00379

Cr4 moved by 0.00151 -0.01492 0.00000; energy -41756.870074
O1 -0.00249 0.00330 -0.00258
O2 0.04756 -0.04903 -0.04347
Na1 -0.00031 -0.00501 -0.00302
Na2 0.00248 0.00316 0.00339
Cl1 0.01278 -0.01233 0.00922
Cl2 0.00111 -0.00001 0.00012
Cl3 0.00048 0.00064 0.00067
Cl4 -0.00001 -0.00051 0.00000
Cl5 -0.00006 0.00078 0.00012
Cl6 -0.00061 0.00141 -0.00065
Cl7 0.00052 -0.00141 0.00142
Cl8 0.01745 -0.02236 0.01128
Cl9 -0.01912 -0.03347 0.00346
Cl10 -0.01889 -0.03844 -0.00078
Cl11 -0.00103 0.00022 0.00036
Cl12 0.00120 -0.00120 0.00013
Cl13 0.00704 -0.01230 -0.00858
Cl14 -0.00179 0.00158 -0.00031
Cl15 0.00042 0.00011 0.00014
Cl16 0.00027 -0.00021 0.00088
Cr1 0.00130 0.00120 -0.00127
Cr2 -0.01537 0.00994 -0.00612
Cr3 -0.00102 -0.00178 0.00009
Cr4 -0.04660 0.19195 0.03504
Cr5 -0.00004 -0.00187 0.00041
Cr6 0.01475 -0.03436 0.00005

Cr4 moved by -0.00052 -0.00301 0.01469; energy -41756.869265
O1 -0.00327 0.00146 -0.01103
O2 -0.06347 0.03591 0.12943
Na1 -0.00430 0.00388 -0.00990
Na2 0.00118 -0.00016 0.00759
Cl1 0.02195 -0.01007 0.02845
Cl2 0.00285 -0.00297 -0.00401
Cl3 -0.00191 0.00293 -0.00348
Cl4 -0.00007 0.00292 -0.00179
Cl5 0.00029 -0.00271 -0.00345
Cl6 0.00002 0.00174 -0.00719
Cl7 0.00091 -0.00102 -0.00515
Cl8 0.02442 -0.01487 0.03856
Cl9 -0.00984 -0.00820 0.01919
Cl10 -0.00453 -0.01382 0.01780
Cl11 0.00014 -0.00167 -0.00246
Cl12 0.00001 0.00020 -0.00316
Cl13 -0.01939 0.00467 0.03347
Cl14 -0.00004 0.00016 -0.00364
Cl15 0.00213 -0.00179 -0.00281
Cl16 -0.00214 0.00139 -0.00388
Cr1 0.00171 0.00042 0.01222
Cr2 0.00091 -0.00076 0.05295
Cr3 -0.00212 -0.00003 0.01256
Cr4 0.04526 0.00805 -0.30498
Cr5 0.00002 -0.00127 0.01322
Cr6 0.00926 -0.00441 0.00152

Cr4 moved by 0.00052 0.00301 -0.01469; energy -41756.869287
O1 0.00164 -0.00144 0.00652
O2 0.07060 -0.04000 -0.13240
Na1 0.00260 -0.00664 0.00808
Na2 0.00059 0.00285 -0.00569
Cl1 -0.01925 0.00899 -0.02687
Cl2 -0.00095 0.00283 0.00370
Cl3 -0.00037 -0.00041 0.00340
Cl4 0.00113 -0.00272 0.00276
Cl5 -0.00017 0.00264 0.00233
Cl6 -0.00103 0.00105 0.00518
Cl7 0.00009 -0.00178 0.00726
Cl8 -0.02503 0.01548 -0.03956
Cl9 0.01085 0.00834 -0.01981
Cl10 0.00339 0.01332 -0.01791
Cl11 -0.00207 0.00185 0.00282
Cl12 0.00227 -0.00272 0.00327
Cl13 0.01691 -0.00425 -0.03128
Cl14 -0.00144 -0.00004 0.00296
Cl15 -0.00225 0.00190 0.00397
Cl16 0.00113 -0.00161 0.00295
Cr1 0.00255 0.00067 -0.01314
Cr2 -0.00107 0.00202 -0.05513
Cr3 -0.00216 -0.00107 -0.01183
Cr4 -0.05229 -0.00219 0.30891
Cr5 0.00014 -0.00012 -0.01246
Cr6 -0.00581 0.00307 0.00197
```

The force constants are Φ(iα, jβ) = −ΔF(jβ)/Δu(iα), with the forces at rest taken off. In the first cell the force on O1 changes by -0.21310 eV/Å along its shift, so its spring that way is 0.21310/0.015 = 14.207 eV/Å² from this one sense. The two senses are averaged, and symmetry supplies the other atoms.

An exact Φ is symmetric, and each row sums to zero over the atoms, since moving the whole crystal costs nothing. The raw one is asymmetric by 0.00054 eV/Å² in root mean square and 0.0095 at most, and its sums miss zero by up to 0.0017. Both faults were taken out. That repair, weighted by the masses and applied to a mode's eigenvector, measures the mode's noise, which is taken as no less than the root-mean-square asymmetry divided by the mode's mean mass, weighted by the squared displacements. For the lowest mode its size is 2.49e-05 eV/Å²/amu, which is worth 521.47 × √2.49e-05 = 2.6 cm⁻¹. A mode whose frequency is under its own noise can't be told from zero.

Each site's own block of Φ gives the springs that hold it when all other atoms stand still, and the frequencies at which it would rattle alone:

| Site | Atoms | Principal springs (eV/Å²) | Lone frequencies (cm⁻¹) |
| --- | --- | --- | --- |
| O1 | 2 | 3.66 18.27 21.24 | 249 557 601 |
| Na1 | 2 | 1.21 1.34 4.07 | 120 126 219 |
| Cl1 | 2 | 2.13 6.89 7.66 | 128 230 242 |
| Cl2 | 2 | 2.48 7.47 8.27 | 138 239 252 |
| Cl3 | 2 | 2.30 6.13 8.77 | 133 217 259 |
| Cl4 | 2 | 2.47 7.57 9.23 | 138 241 266 |
| Cl5 | 2 | 2.08 7.14 8.17 | 126 234 250 |
| Cl6 | 2 | 2.44 8.29 9.08 | 137 252 264 |
| Cl8 | 2 | 2.44 6.08 9.12 | 137 216 265 |
| Cl9 | 2 | 2.27 7.07 7.98 | 132 233 247 |
| Cr1 | 2 | 13.70 14.05 15.99 | 268 271 289 |
| Cr2 | 2 | 12.08 13.98 22.34 | 251 270 342 |
| Cr4 | 2 | 11.80 13.46 23.11 | 248 265 348 |

### The modes

Dividing Φ by the square roots of the two masses gives the dynamical matrix, whose eigenvalues are the squared frequencies. Three are the crystal's rigid translations, which leaves 75 optical modes. The matrix was first split by the point group's representations, so that each mode has a label however close two frequencies lie. By symmetry the optical modes are 39Ag, allowed in Raman spectra alone; 36Au, allowed in infrared spectra alone.

For the highest mode the eigenvalue is 1.6246 eV/Å²/amu, and 521.47 × √1.6246 = 664.7 cm⁻¹. These are transverse frequencies, without the field of a long polar wave. The number of atoms that take part is the inverse of the sum of the squares of their shares of the kinetic energy.

| Mode | cm⁻¹ | THz | Symmetry | Allowed in | Atoms taking part | Kinetic energy and motion |
| --- | --- | --- | --- | --- | --- | --- |
| 1 | 38.1 | 1.14 | Ag | Raman | 16.9 | Cl 67%, Cr 27% |
| 2 | 38.8 | 1.16 | Au | infrared | 16.9 | Cl 74%, Cr 22% |
| 3 | 51.1 | 1.53 | Ag | Raman | 16.7 | Cl 63%, Cr 30% |
| 4 | 54.3 | 1.63 | Au | infrared | 17.0 | Cl 68%, Cr 27% |
| 5 | 98.9 | 2.96 | Au | infrared | 17.8 | Cl 80%, Cr 17% |
| 6 | 99.1 | 2.97 | Ag | Raman | 20.6 | Cl 72%, Cr 18% |
| 7 | 102.1 | 3.06 | Ag | Raman | 15.8 | Cl 75%, Cr 18% |
| 8 | 106.1 | 3.18 | Ag | Raman | 9.5 | Cl 50%, Na 39% |
| 9 | 108.6 | 3.26 | Au | infrared | 11.0 | Cl 57%, Na 34% |
| 10 | 110.5 | 3.31 | Ag | Raman | 8.5 | Cl 48%, Na 44% |
| 11 | 110.6 | 3.32 | Au | infrared | 8.7 | Cl 42%, Na 40%, Cr 16% |
| 12 | 114.5 | 3.43 | Au | infrared | 5.2 | Na 60%, Cl 33% |
| 13 | 117.9 | 3.54 | Ag | Raman | 13.0 | Cl 77%, Na 20% |
| 14 | 119.7 | 3.59 | Ag | Raman | 13.1 | Cl 81% |
| 15 | 122.7 | 3.68 | Au | infrared | 9.1 | Cl 82% |
| 16 | 124.1 | 3.72 | Ag | Raman | 10.8 | Cl 58%, Na 35% |
| 17 | 128.8 | 3.86 | Ag | Raman | 17.5 | Cl 61%, Cr 21% |
| 18 | 130.4 | 3.91 | Au | infrared | 16.2 | Cl 73%, Cr 16% |
| 19 | 133.5 | 4.00 | Au | infrared | 12.1 | Cl 79% |
| 20 | 137.2 | 4.11 | Ag | Raman | 11.0 | Cl 87% |
| 21 | 140.9 | 4.22 | Au | infrared | 11.6 | Cl 68%, Na 19% |
| 22 | 144.6 | 4.34 | Au | infrared | 13.1 | Cl 81%, Cr 15% |
| 23 | 145.4 | 4.36 | Ag | Raman | 17.8 | Cl 74% |
| 24 | 156.1 | 4.68 | Au | infrared | 12.7 | Cl 90% |
| 25 | 164.0 | 4.92 | Ag | Raman | 14.2 | Cl 76%, Cr 21% |
| 26 | 164.7 | 4.94 | Au | infrared | 14.1 | Cl 86% |
| 27 | 167.9 | 5.03 | Ag | Raman | 16.7 | Cl 53%, Cr 43% |
| 28 | 171.5 | 5.14 | Ag | Raman | 12.9 | Cl 74%, Cr 19% |
| 29 | 178.5 | 5.35 | Au | infrared | 18.1 | Cl 71%, Cr 24% |
| 30 | 188.9 | 5.66 | Ag | Raman | 16.6 | Cl 57%, Cr 29% |
| 31 | 189.7 | 5.69 | Ag | Raman | 21.6 | Cl 60%, Cr 24% |
| 32 | 194.4 | 5.83 | Au | infrared | 17.6 | Cl 59%, Cr 23% |
| 33 | 201.1 | 6.03 | Au | infrared | 21.5 | Cl 61%, Cr 29% |
| 34 | 205.3 | 6.15 | Ag | Raman | 8.6 | Na 43%, Cl 36%, Cr 20% |
| 35 | 207.2 | 6.21 | Ag | Raman | 19.8 | Cl 59%, Cr 39% |
| 36 | 213.8 | 6.41 | Au | infrared | 6.4 | Cl 53%, Na 46% |
| 37 | 225.4 | 6.76 | Ag | Raman | 9.8 | Cl 91% |
| 38 | 228.8 | 6.86 | Ag | Raman | 14.0 | Cl 90%; stretches Cr–Cl |
| 39 | 230.8 | 6.92 | Au | infrared | 6.6 | Cl 94%; stretches Cr–Cl |
| 40 | 235.3 | 7.05 | Ag | Raman | 14.9 | Cl 76%, Cr 18%; stretches Cr–Cl |
| 41 | 236.8 | 7.10 | Au | infrared | 15.3 | Cl 80%; stretches Cr–Cl |
| 42 | 241.9 | 7.25 | Ag | Raman | 15.5 | Cl 94%; stretches Cr–Cl |
| 43 | 242.4 | 7.27 | Au | infrared | 16.5 | Cl 77%; stretches Cr–Cl |
| 44 | 243.6 | 7.30 | Ag | Raman | 8.6 | Cl 92%; stretches Cr–Cl |
| 45 | 250.0 | 7.49 | Au | infrared | 17.9 | Cl 75%; stretches Cr–Cl |
| 46 | 254.3 | 7.62 | Au | infrared | 14.2 | Cl 82%; stretches Cr–Cl |
| 47 | 255.9 | 7.67 | Ag | Raman | 14.6 | Cl 83%; stretches Cr–Cl |
| 48 | 264.2 | 7.92 | Au | infrared | 13.4 | Cl 70%, O 20%; stretches Cr–Cl |
| 49 | 264.6 | 7.93 | Ag | Raman | 10.6 | Cl 57%, O 33% |
| 50 | 267.2 | 8.01 | Au | infrared | 12.4 | Cl 84%; stretches Cr–Cl |
| 51 | 267.7 | 8.02 | Ag | Raman | 13.4 | Cl 69%, O 21%; stretches Cr–Cl |
| 52 | 270.7 | 8.12 | Au | infrared | 8.7 | Cl 75%, Cr 16%; stretches Cr–Cl |
| 53 | 272.9 | 8.18 | Ag | Raman | 10.9 | Cl 80% |
| 54 | 286.5 | 8.59 | Ag | Raman | 14.3 | Cl 67%, Cr 31%; stretches Cr–Cl |
| 55 | 287.4 | 8.61 | Au | infrared | 14.6 | Cl 58%, Cr 40%; stretches Cr–Cl |
| 56 | 292.6 | 8.77 | Au | infrared | 11.6 | Cl 93%; stretches Cr–Cl |
| 57 | 293.7 | 8.80 | Ag | Raman | 18.3 | Cl 69%, Cr 30%; stretches Cr–Cl |
| 58 | 295.1 | 8.85 | Ag | Raman | 14.9 | Cl 70%, Cr 29%; stretches Cr–Cl |
| 59 | 297.6 | 8.92 | Au | infrared | 7.8 | Cr 52%, Cl 46%; stretches Cr–Cl |
| 60 | 299.9 | 8.99 | Ag | Raman | 14.2 | Cl 49%, Cr 47%; stretches Cr–Cl |
| 61 | 302.2 | 9.06 | Au | infrared | 14.0 | Cl 47%, Cr 42%; stretches Cr–Cl |
| 62 | 317.9 | 9.53 | Ag | Raman | 11.4 | Cr 48%, Cl 45%; stretches Cr–Cl |
| 63 | 331.0 | 9.92 | Au | infrared | 7.7 | Cr 55%, Cl 35%; stretches Cr–Cl |
| 64 | 333.2 | 9.99 | Ag | Raman | 12.3 | Cr 53%, Cl 40%; stretches Cr–Cl |
| 65 | 335.0 | 10.04 | Au | infrared | 7.0 | Cr 58%, Cl 39%; stretches Cr–Cl |
| 66 | 338.6 | 10.15 | Ag | Raman | 11.6 | Cr 65%, Cl 30%; stretches Cr–Cl |
| 67 | 343.7 | 10.30 | Au | infrared | 7.3 | Cr 58%, Cl 39%; stretches Cr–Cl |
| 68 | 350.8 | 10.52 | Ag | Raman | 10.7 | Cr 65%, Cl 34%; stretches Cr–Cl |
| 69 | 367.0 | 11.00 | Au | infrared | 10.5 | Cr 69%, Cl 29%; stretches Cr–Cl |
| 70 | 367.8 | 11.03 | Ag | Raman | 8.0 | Cr 62%, Cl 36%; stretches Cr–Cl |
| 71 | 370.7 | 11.11 | Au | infrared | 8.0 | Cr 60%, Cl 35%; stretches Cr–Cl |
| 72 | 611.0 | 18.32 | Ag | Raman | 3.0 | O 80%, Cr 19%; stretches Cr–O symmetrically |
| 73 | 611.7 | 18.34 | Au | infrared | 3.0 | O 80%, Cr 19%; stretches Cr–O symmetrically |
| 74 | 640.0 | 19.19 | Au | infrared | 2.8 | O 84%, Cr 16%; stretches Cr–O out of phase |
| 75 | 664.7 | 19.93 | Ag | Raman | 2.9 | O 83%, Cr 17%; stretches Cr–O out of phase |

The eigenvectors of the lowest and highest modes follow, weighted by mass and of unit length, with one partner of any degenerate set:

| Atom | 38 cm⁻¹ (Ag) | 39 cm⁻¹ (Au) | 51 cm⁻¹ (Ag) | 640 cm⁻¹ (Au) | 665 cm⁻¹ (Ag) |
| --- | --- | --- | --- | --- | --- |
| O1 | 0.125 0.015 0.034 | 0.070 0.001 -0.058 | -0.051 -0.094 0.012 | 0.131 -0.088 -0.627 | 0.045 -0.037 -0.641 |
| O2 | -0.125 -0.015 -0.034 | 0.070 0.001 -0.058 | 0.051 0.094 -0.012 | 0.131 -0.088 -0.627 | -0.045 0.037 0.641 |
| Na1 | -0.100 0.045 0.037 | 0.059 -0.029 0.077 | 0.062 0.132 0.044 | -0.014 0.011 0.011 | 0.005 -0.003 -0.028 |
| Na2 | 0.100 -0.045 -0.037 | 0.059 -0.029 0.077 | -0.062 -0.132 -0.044 | -0.014 0.011 0.011 | -0.005 0.003 0.028 |
| Cl1 | 0.035 0.012 -0.092 | 0.265 -0.113 -0.087 | -0.038 -0.025 0.065 | -0.002 -0.013 0.011 | -0.009 -0.003 -0.011 |
| Cl2 | -0.220 0.063 -0.015 | -0.148 0.046 -0.138 | 0.016 0.235 -0.091 | -0.003 0.008 0.019 | -0.001 -0.001 -0.007 |
| Cl3 | -0.199 0.051 -0.021 | -0.177 0.043 0.080 | -0.001 0.223 0.082 | 0.006 -0.010 0.008 | 0.000 0.005 0.004 |
| Cl4 | -0.278 0.061 0.062 | -0.104 0.081 -0.022 | 0.035 0.259 0.046 | 0.001 -0.015 0.010 | 0.007 0.008 0.006 |
| Cl5 | -0.263 0.059 -0.114 | -0.102 0.074 0.019 | 0.029 0.264 -0.043 | 0.003 0.011 0.009 | -0.010 -0.004 0.003 |
| Cl6 | 0.014 -0.002 -0.145 | -0.211 -0.023 -0.025 | 0.006 0.014 -0.052 | -0.002 -0.002 0.023 | 0.002 -0.001 0.000 |
| Cl7 | -0.014 0.002 0.145 | -0.211 -0.023 -0.025 | -0.006 -0.014 0.052 | -0.002 -0.002 0.023 | -0.002 0.001 0.000 |
| Cl8 | -0.177 -0.005 0.067 | 0.098 0.010 0.130 | 0.086 0.175 0.025 | -0.007 0.003 -0.028 | 0.001 0.000 0.039 |
| Cl9 | -0.032 -0.025 -0.045 | 0.275 -0.113 0.060 | 0.049 0.029 0.045 | 0.006 0.019 0.000 | -0.006 -0.005 0.003 |
| Cl10 | -0.035 -0.012 0.092 | 0.265 -0.113 -0.087 | 0.038 0.025 -0.065 | -0.002 -0.013 0.011 | 0.009 0.003 0.011 |
| Cl11 | 0.220 -0.063 0.015 | -0.148 0.046 -0.138 | -0.016 -0.235 0.091 | -0.003 0.008 0.019 | 0.001 0.001 0.007 |
| Cl12 | 0.199 -0.051 0.021 | -0.177 0.043 0.080 | 0.001 -0.223 -0.082 | 0.006 -0.010 0.008 | 0.000 -0.005 -0.004 |
| Cl13 | 0.032 0.025 0.045 | 0.275 -0.113 0.060 | -0.049 -0.029 -0.045 | 0.006 0.019 0.000 | 0.006 0.005 -0.003 |
| Cl14 | 0.177 0.005 -0.067 | 0.098 0.010 0.130 | -0.086 -0.175 -0.025 | -0.007 0.003 -0.028 | -0.001 0.000 -0.039 |
| Cl15 | 0.263 -0.059 0.114 | -0.102 0.074 0.019 | -0.029 -0.264 0.043 | 0.003 0.011 0.009 | 0.010 0.004 -0.003 |
| Cl16 | 0.278 -0.061 -0.062 | -0.104 0.081 -0.022 | -0.035 -0.259 -0.046 | 0.001 -0.015 0.010 | -0.007 -0.008 -0.006 |
| Cr1 | 0.206 -0.047 0.021 | -0.201 0.047 -0.014 | -0.038 -0.245 -0.008 | 0.001 0.001 -0.035 | 0.001 0.001 0.008 |
| Cr2 | -0.274 0.034 -0.019 | -0.028 0.049 -0.010 | 0.094 0.269 0.002 | 0.044 -0.025 0.130 | -0.058 0.034 -0.181 |
| Cr3 | -0.206 0.047 -0.021 | -0.201 0.047 -0.014 | 0.038 0.245 0.008 | 0.001 0.001 -0.035 | -0.001 -0.001 -0.008 |
| Cr4 | -0.105 -0.007 -0.004 | 0.238 -0.082 -0.009 | 0.056 0.062 -0.002 | -0.110 0.064 0.203 | 0.080 -0.057 -0.190 |
| Cr5 | 0.274 -0.034 0.019 | -0.028 0.049 -0.010 | -0.094 -0.269 -0.002 | 0.044 -0.025 0.130 | 0.058 -0.034 0.181 |
| Cr6 | 0.105 0.007 0.004 | 0.238 -0.082 -0.009 | -0.056 -0.062 0.002 | -0.110 0.064 0.203 | -0.080 0.057 0.190 |

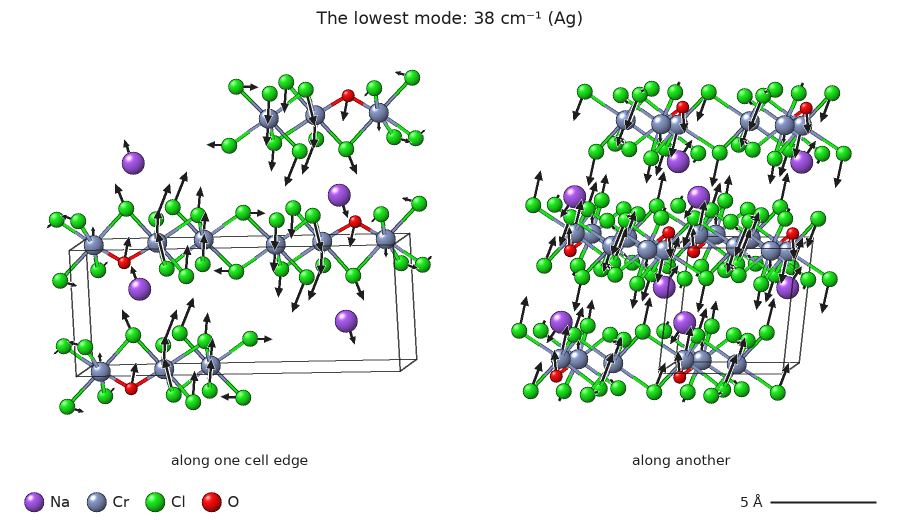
The lowest mode of polymorph F1 of NaCr3Cl8O, at 38 cm⁻¹ (Ag). Its kinetic energy and motion: Cl 67%, Cr 27%. The arrows give the atoms' displacements, much enlarged and seen along two edges of the cell. Those under 15% of the largest are left out.

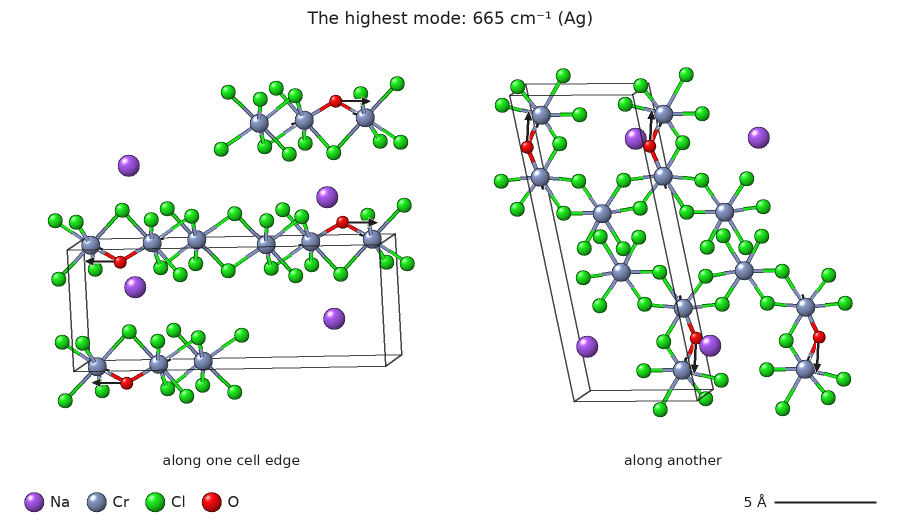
The highest mode of polymorph F1 of NaCr3Cl8O, at 665 cm⁻¹ (Ag). Its kinetic energy and motion: O 83%, Cr 17%; stretches Cr–O out of phase. The arrows give the atoms' displacements, much enlarged and seen along two edges of the cell. Those under 15% of the largest are left out.

### Convergence and error bars

To test the settings, a mode was frozen in, by 0.03 Å for the atom that moves most, in both senses. The table has its normal coordinate Q in Å √amu, and the returned forces projected on it, in eV/(Å √amu). The frequency is 521.47 times the root of (F₋ − F₊)/2Q.

| Mode | k-mesh | Cutoff (eV) | Q | F₊ | F₋ | cm⁻¹ |
| --- | --- | --- | --- | --- | --- | --- |
| 302 cm⁻¹ (Au) | 5×5×2 | 500 | 0.53194 | -0.178965 | 0.178965 | 302.47 |
| 302 cm⁻¹ (Au) | 7×8×3 | 500 | 0.53194 | -0.178965 | 0.178965 | 302.47 |
| 302 cm⁻¹ (Au) | 5×5×2 | 650 | 0.53194 | -0.178892 | 0.178892 | 302.41 |
| 665 cm⁻¹ (Ag) | 5×5×2 | 500 | 0.18650 | -0.306226 | 0.300524 | 665.09 |
| 665 cm⁻¹ (Ag) | 7×8×3 | 500 | 0.18650 | -0.306226 | 0.300526 | 665.09 |
| 665 cm⁻¹ (Ag) | 5×5×2 | 650 | 0.18650 | -0.305739 | 0.300300 | 664.70 |

So the mode at 302 cm⁻¹ (Au) moves by 0.00 for the finer mesh, 0.06 for the higher cutoff, 0.26 for freezing the mode in place of single atoms and 0.03 for the noise in the force constants, which add in quadrature to ±0.3 cm⁻¹.

So the mode at 665 cm⁻¹ (Ag) moves by 0.00 for the finer mesh, 0.39 for the higher cutoff, 0.42 for freezing the mode in place of single atoms and 0.04 for the noise in the force constants, which add in quadrature to ±0.6 cm⁻¹.

The error bars are numerical, and rounded up. They leave out the functional's own error, which is usually the larger, and all effects of temperature.

### Against the learned potential

The search for structures calculated the same modes in its learned interatomic potential, which is neither PET-MAD nor PET-OMat, and returned the frequencies in the last column.

| Place | DFT (cm⁻¹) | Potential (cm⁻¹) |
| --- | --- | --- |
| 1 | 38 | 38 |
| 2 | 39 | 39 |
| 3 | 51 | 52 |
| 4 | 54 | 55 |
| 5 | 99 | 100 |
| 6 | 99 | 101 |
| 7 | 102 | 103 |
| 8 | 106 | 108 |
| 9 | 109 | 110 |
| 10 | 110 | 111 |
| 11 | 111 | 112 |
| 12 | 115 | 114 |
| 13 | 118 | 119 |
| 14 | 120 | 120 |
| 15 | 123 | 123 |
| 16 | 124 | 123 |
| 17 | 129 | 130 |
| 18 | 130 | 133 |
| 19 | 134 | 135 |
| 20 | 137 | 138 |
| 21 | 141 | 142 |
| 22 | 145 | 147 |
| 23 | 145 | 147 |
| 24 | 156 | 159 |
| 25 | 164 | 166 |
| 26 | 165 | 167 |
| 27 | 168 | 172 |
| 28 | 172 | 174 |
| 29 | 178 | 182 |
| 30 | 189 | 190 |
| 31 | 190 | 193 |
| 32 | 194 | 195 |
| 33 | 201 | 202 |
| 34 | 205 | 202 |
| 35 | 207 | 210 |
| 36 | 214 | 215 |
| 37 | 225 | 232 |
| 38 | 229 | 237 |
| 39 | 231 | 240 |
| 40 | 235 | 242 |
| 41 | 237 | 244 |
| 42 | 242 | 249 |
| 43 | 242 | 250 |
| 44 | 244 | 252 |
| 45 | 250 | 256 |
| 46 | 254 | 261 |
| 47 | 256 | 262 |
| 48 | 264 | 273 |
| 49 | 265 | 273 |
| 50 | 267 | 275 |
| 51 | 268 | 276 |
| 52 | 271 | 278 |
| 53 | 273 | 279 |
| 54 | 287 | 296 |
| 55 | 287 | 297 |
| 56 | 293 | 303 |
| 57 | 294 | 304 |
| 58 | 295 | 306 |
| 59 | 298 | 307 |
| 60 | 300 | 309 |
| 61 | 302 | 313 |
| 62 | 318 | 327 |
| 63 | 331 | 340 |
| 64 | 333 | 341 |
| 65 | 335 | 342 |
| 66 | 339 | 346 |
| 67 | 344 | 352 |
| 68 | 351 | 359 |
| 69 | 367 | 370 |
| 70 | 368 | 375 |
| 71 | 371 | 379 |
| 72 | 611 | 604 |
| 73 | 612 | 604 |
| 74 | 640 | 652 |
| 75 | 665 | 673 |

Paired in order of frequency, the learned potential's 75 optical modes differ from DFT's by 6 cm⁻¹ in root mean square, and by 12 at most. Above 100 cm⁻¹ the potential is 2.1% higher at the median. Its lowest is 38 cm⁻¹ and its highest 673. Each method is on its own relaxed cell.

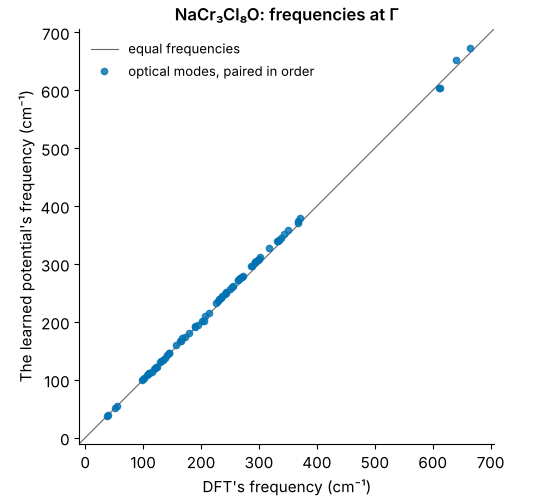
The optical frequencies at Γ of polymorph F1 of NaCr3Cl8O, in the learned potential against DFT, paired in order of frequency and not by symmetry. An imaginary frequency is drawn as negative.


```
Our DFT code, r²SCAN+rVV10+U with spin, the search for a lower electronic state: 26 atoms (P-1 at rest), 3×3×1 k-points, 500 eV, 9 s on one NVIDIA GB200 GPU
Our DFT code, r²SCAN+rVV10+U with spin, a relaxation of the cell and the atoms: 26 atoms (P-1 at rest), 5×5×2 k-points, 500 eV, 29 s on one NVIDIA GB200 GPU
Our DFT code, r²SCAN+rVV10+U with spin, the forces and stress at rest: 26 atoms (P-1 at rest), 5×5×2 k-points, 500 eV, 8 s on one NVIDIA GB200 GPU
Our DFT code, r²SCAN+rVV10+U with spin, the forces of a displaced cell: 26 atoms (P-1 at rest), 5×5×2 k-points, 500 eV, 8 s (median of 78 runs) on one NVIDIA GB200 GPU
Our DFT code, r²SCAN+rVV10+U with spin, the forces of a frozen mode: 26 atoms (P-1 at rest), 5×5×2 k-points, 500 eV, 8 s (median of 4 runs) on one NVIDIA GB200 GPU
Our DFT code, r²SCAN+rVV10+U with spin, the forces of a frozen mode: 26 atoms (P-1 at rest), 7×8×3 k-points, 500 eV, 18 s (median of 4 runs) on one NVIDIA GB200 GPU
Our DFT code, r²SCAN+rVV10+U with spin, the forces of a frozen mode: 26 atoms (P-1 at rest), 5×5×2 k-points, 650 eV, 11 s (median of 4 runs) on one NVIDIA GB200 GPU
```

### Limits

Only Γ was calculated, so these modes say nothing of distortions that enlarge the cell. They are harmonic, at 0 K.

## Permittivity and Born charges: polymorph F1 of NaCr3Cl8O

The state of this polymorph that was run is S1.

### The electrons' response

A steady field polarises the electrons while the nuclei stay where they are. Density-functional perturbation theory gives that response, local fields included, here in HSE06 in our DFT code, starting from a mesh of 4×4×2 k-points. The cell is the one that was relaxed for the vibrations, in r²SCAN+rVV10 with a Hubbard U of 3.52 eV on Cr, and the axes are its Cartesian ones. The gap in this run is 2.77 eV.

It printed the following, with the sites numbered from 0 in the order O1, O2, Na1, Na2, Cl1, Cl2, Cl3, Cl4, Cl5, Cl6, Cl7, Cl8, Cl9, Cl10, Cl11, Cl12, Cl13, Cl14, Cl15, Cl16, Cr1, Cr2, Cr3, Cr4, Cr5, Cr6.

```
  ε∞ (high-frequency dielectric tensor):
        3.018467    -0.000985    -0.049912
       -0.000987     3.742814    -0.008161
       -0.049914    -0.008167     3.855999
  Born effective charges Z* (e; rows j = field, columns β = displacement):
    site 0:
        -1.12504    0.24504    0.08228
         0.32620   -1.22624   -0.01828
         0.06478   -0.03833   -3.30846
    site 1:
        -1.12504    0.24504    0.08228
         0.32620   -1.22624   -0.01828
         0.06478   -0.03833   -3.30846
    site 2:
         1.49614    0.12377    0.01042
         0.04745    1.16525    0.00109
         0.00746    0.00857    1.23426
    site 3:
         1.49614    0.12377    0.01042
         0.04745    1.16525    0.00109
         0.00746    0.00857    1.23426
    site 4:
        -0.84068   -0.06940   -0.33329
        -0.05819   -1.31572    0.43660
        -0.44593    0.51267   -0.92974
    site 5:
        -0.66587   -0.02979    0.18432
        -0.03522   -1.37179   -0.48909
         0.30481   -0.50243   -0.72522
    site 6:
        -0.49191   -0.17780   -0.21401
        -0.21908   -1.47603    0.39928
        -0.28002    0.44959   -0.87594
    site 7:
        -0.55268   -0.18021   -0.31526
        -0.19419   -1.40688    0.35448
        -0.35971    0.44480   -0.89885
    site 8:
        -0.80249    0.00590    0.46393
        -0.00724   -1.29993   -0.46081
         0.50829   -0.50829   -0.84300
    site 9:
        -0.56311    0.26241    0.11683
         0.33472   -0.35506    0.09115
         0.13775    0.10025   -1.60909
    site 10:
        -0.56311    0.26241    0.11683
         0.33472   -0.35506    0.09115
         0.13775    0.10025   -1.60909
    site 11:
        -0.87333    0.21961    0.01254
         0.30572   -0.52272   -0.01022
         0.00216   -0.01090   -1.21511
    site 12:
        -0.65133   -0.24249    0.29325
        -0.27993   -1.50118   -0.28056
         0.35942   -0.42561   -1.00946
    site 13:
        -0.84068   -0.06940   -0.33329
        -0.05819   -1.31572    0.43660
        -0.44593    0.51267   -0.92974
    site 14:
        -0.66587   -0.02979    0.18432
        -0.03522   -1.37179   -0.48909
         0.30481   -0.50243   -0.72522
    site 15:
        -0.49191   -0.17780   -0.21401
        -0.21908   -1.47603    0.39928
        -0.28002    0.44959   -0.87594
    site 16:
        -0.65133   -0.24249    0.29325
        -0.27993   -1.50118   -0.28056
         0.35942   -0.42561   -1.00946
    site 17:
        -0.87333    0.21961    0.01254
         0.30572   -0.52272   -0.01022
         0.00216   -0.01090   -1.21511
    site 18:
        -0.80249    0.00590    0.46393
        -0.00724   -1.29993   -0.46081
         0.50829   -0.50829   -0.84300
    site 19:
        -0.55268   -0.18021   -0.31526
        -0.19419   -1.40688    0.35448
        -0.35971    0.44480   -0.89885
    site 20:
         1.66844   -0.11789   -0.13793
        -0.12446    3.03178    0.02305
        -0.13818   -0.04086    3.18549
    site 21:
         1.64364   -0.04075   -0.20070
        -0.08085    3.19450   -0.06627
        -0.00115   -0.21167    3.43055
    site 22:
         1.66844   -0.11789   -0.13793
        -0.12446    3.03178    0.02305
        -0.13818   -0.04086    3.18549
    site 23:
         1.75822    0.00161    0.03764
        -0.01494    3.08402    0.01959
        -0.15966    0.22222    3.56458
    site 24:
         1.64364   -0.04075   -0.20070
        -0.08085    3.19450   -0.06627
        -0.00115   -0.21167    3.43055
    site 25:
         1.75822    0.00161    0.03764
        -0.01494    3.08402    0.01959
        -0.15966    0.22222    3.56458
  Z* charge neutrality: 8.912e-5 e pre-enforcement
```

The principal values of the electronic permittivity ε∞ are 3.015, 3.742 and 3.860, with a mean of 3.539. Their square roots, 1.737, 1.934 and 1.965, are the refractive indices well below the gap and above the vibrations.

The log of the vibrations tells of the spins and the U.

With spin, this code has no perturbation theory for an electric field in r²SCAN, so that is in the hybrid HSE06, without a U, on the same structure and in the same spin order.

### Born charges

A Born charge Z*(αβ) is the dipole along α that appears for each Å that the atom moves along β, which is also the force along β in a field along α. The charges have to sum to zero over the cell. Our DFT code's raw ones missed that by 8.9e-05 e, which it took off itself. The printed tensors come to the following in e, for one atom of each site:

| Site | Atoms | Mean | Principal values of the symmetric part |
| --- | --- | --- | --- |
| O1 | 2 | -1.887 | -3.31 -1.46 -0.88 |
| Na1 | 2 | 1.299 | 1.14 1.23 1.52 |
| Cl1 | 2 | -1.029 | -1.67 -1.07 -0.34 |
| Cl2 | 2 | -0.921 | -1.65 -0.81 -0.31 |
| Cl3 | 2 | -0.948 | -1.70 -0.89 -0.25 |
| Cl4 | 2 | -0.953 | -1.63 -1.01 -0.22 |
| Cl5 | 2 | -0.982 | -1.70 -1.03 -0.22 |
| Cl6 | 2 | -0.842 | -1.63 -0.77 -0.13 |
| Cl8 | 2 | -0.870 | -1.22 -1.01 -0.38 |
| Cl9 | 2 | -1.054 | -1.69 -1.15 -0.32 |
| Cr1 | 2 | 2.629 | 1.65 3.04 3.20 |
| Cr2 | 2 | 2.756 | 1.63 3.14 3.50 |
| Cr4 | 2 | 2.802 | 1.76 3.06 3.60 |

The mean Born charges are -1.89 on O (nominally -2), +1.30 on Na (nominally +1), -0.95 on Cl (nominally -1) and +2.73 on Cr (nominally +3). A Born charge differs from the ion's own charge because electrons shift along the bonds as their lengths change. The nominal charges are only those assumed for the formula, and needn't be the ions' own.

### The lattice's part

In a slow field the ions move too, along the modes that were calculated for the vibrations at Γ. A mode with the mass-weighted eigenvector e has the dipole p(α) = Σ Z*(αβ) e(β)/√m, summed over the atoms, and adds 4π(e²/4πε₀) p(α) p(β)/(V ω²) to the permittivity, where e²/4πε₀ = 14.400 eV Å.

For the mode that adds most, at 302 cm⁻¹ (Au), |p|² is 0.92802 e²/amu, ω² is 0.33587 eV/Å²/amu and V is 546.86 Å³. So it adds 4π × 14.400 × 0.92802/(546.86 × 0.33587) = 0.914 to the trace, or 0.305 to the mean. All the real modes that carry a dipole follow.

| cm⁻¹ | Symmetry | Dipole p (e/√amu) | Δε xx | yy | zz | yz | xz | xy | Mean |
| --- | --- | --- | --- | --- | --- | --- | --- | --- | --- |
| 38.8 | Au | -0.0022 -0.0025 0.0493 | 0.000 | 0.000 | 0.145 | -0.007 | -0.007 | 0.000 | 0.048 |
| 54.3 | Au | -0.0171 -0.0004 0.0612 | 0.009 | 0.000 | 0.115 | -0.001 | -0.032 | 0.000 | 0.041 |
| 98.9 | Au | -0.0034 -0.0429 -0.0252 | 0.000 | 0.017 | 0.006 | 0.010 | 0.001 | 0.001 | 0.008 |
| 108.6 | Au | -0.0537 -0.0069 -0.1864 | 0.022 | 0.000 | 0.265 | 0.010 | 0.076 | 0.003 | 0.096 |
| 110.6 | Au | -0.0030 0.0728 0.2382 | 0.000 | 0.039 | 0.417 | 0.127 | -0.005 | -0.002 | 0.152 |
| 114.5 | Au | 0.2156 0.1978 -0.1343 | 0.319 | 0.268 | 0.124 | -0.182 | -0.199 | 0.293 | 0.237 |
| 122.7 | Au | 0.1236 0.0394 0.0524 | 0.091 | 0.009 | 0.016 | 0.012 | 0.039 | 0.029 | 0.039 |
| 130.4 | Au | -0.1329 -0.0697 -0.0496 | 0.093 | 0.026 | 0.013 | 0.018 | 0.035 | 0.049 | 0.044 |
| 133.5 | Au | -0.0060 -0.1190 0.0643 | 0.000 | 0.071 | 0.021 | -0.039 | -0.002 | 0.004 | 0.031 |
| 140.9 | Au | 0.0917 0.1345 0.0938 | 0.038 | 0.082 | 0.040 | 0.057 | 0.039 | 0.056 | 0.053 |
| 144.6 | Au | -0.0233 0.0379 -0.0053 | 0.002 | 0.006 | 0.000 | -0.001 | 0.001 | -0.004 | 0.003 |
| 156.1 | Au | -0.0021 -0.0744 0.0216 | 0.000 | 0.020 | 0.002 | -0.006 | 0.000 | 0.001 | 0.007 |
| 164.7 | Au | 0.0194 -0.1624 -0.0028 | 0.001 | 0.088 | 0.000 | 0.002 | 0.000 | -0.010 | 0.030 |
| 178.5 | Au | 0.0418 0.0652 -0.0143 | 0.005 | 0.012 | 0.001 | -0.003 | -0.002 | 0.008 | 0.006 |
| 194.4 | Au | -0.1311 -0.0279 -0.0753 | 0.041 | 0.002 | 0.014 | 0.005 | 0.024 | 0.009 | 0.019 |
| 201.1 | Au | -0.0885 0.0539 0.0338 | 0.017 | 0.006 | 0.003 | 0.004 | -0.007 | -0.011 | 0.009 |
| 213.8 | Au | 0.3356 -0.1992 0.0350 | 0.222 | 0.078 | 0.002 | -0.014 | 0.023 | -0.132 | 0.101 |
| 230.8 | Au | 0.0481 -0.0040 -0.1646 | 0.004 | 0.000 | 0.046 | 0.001 | -0.013 | 0.000 | 0.017 |
| 236.8 | Au | -0.0128 0.1589 0.1026 | 0.000 | 0.041 | 0.017 | 0.026 | -0.002 | -0.003 | 0.019 |
| 242.4 | Au | -0.0107 0.2681 -0.1588 | 0.000 | 0.110 | 0.039 | -0.065 | 0.003 | -0.004 | 0.050 |
| 250.0 | Au | -0.0768 -0.0520 0.2749 | 0.008 | 0.004 | 0.109 | -0.021 | -0.030 | 0.006 | 0.040 |
| 254.3 | Au | -0.0579 -0.0737 0.0935 | 0.005 | 0.008 | 0.012 | -0.010 | -0.008 | 0.006 | 0.008 |
| 264.2 | Au | -0.0535 0.4389 0.0744 | 0.004 | 0.248 | 0.007 | 0.042 | -0.005 | -0.030 | 0.086 |
| 267.2 | Au | -0.0398 -0.2203 0.1125 | 0.002 | 0.061 | 0.016 | -0.031 | -0.006 | 0.011 | 0.026 |
| 270.7 | Au | 0.0230 -0.1838 -0.2177 | 0.001 | 0.041 | 0.058 | 0.049 | -0.006 | -0.005 | 0.033 |
| 287.4 | Au | 0.0499 0.0915 -0.8146 | 0.003 | 0.009 | 0.723 | -0.081 | -0.044 | 0.005 | 0.245 |
| 292.6 | Au | -0.0158 0.1149 -0.0923 | 0.000 | 0.014 | 0.009 | -0.011 | 0.002 | -0.002 | 0.008 |
| 297.6 | Au | -0.0343 -0.5080 0.1812 | 0.001 | 0.262 | 0.033 | -0.093 | -0.006 | 0.018 | 0.099 |
| 302.2 | Au | -0.0456 -0.9081 -0.3182 | 0.002 | 0.812 | 0.100 | 0.285 | 0.014 | 0.041 | 0.305 |
| 331.0 | Au | 0.1773 0.1800 0.0946 | 0.026 | 0.027 | 0.007 | 0.014 | 0.014 | 0.026 | 0.020 |
| 335.0 | Au | -0.0829 -0.3521 0.6014 | 0.006 | 0.099 | 0.290 | -0.170 | -0.040 | 0.023 | 0.132 |
| 343.7 | Au | 0.0071 -0.4513 -0.0555 | 0.000 | 0.155 | 0.002 | 0.019 | 0.000 | -0.002 | 0.053 |
| 367.0 | Au | -0.5742 0.0411 0.0960 | 0.220 | 0.001 | 0.006 | 0.003 | -0.037 | -0.016 | 0.076 |
| 370.7 | Au | 0.2949 0.1132 0.2564 | 0.057 | 0.008 | 0.043 | 0.019 | 0.049 | 0.022 | 0.036 |
| 611.7 | Au | -0.4770 0.3949 -0.3104 | 0.055 | 0.037 | 0.023 | -0.029 | 0.036 | -0.045 | 0.038 |
| 640.0 | Au | -0.1538 0.1155 1.3244 | 0.005 | 0.003 | 0.385 | 0.034 | -0.045 | -0.004 | 0.131 |

With ε∞, the static permittivity is:

```
 4.279   0.338  -0.192
 0.338   6.411  -0.035
-0.192  -0.035   6.964
```

Its principal values are 4.21, 6.46 and 6.98, with a mean of 5.88, of which the lattice gives 40%. It is the value at fixed cell shape, harmonic and at 0 K.

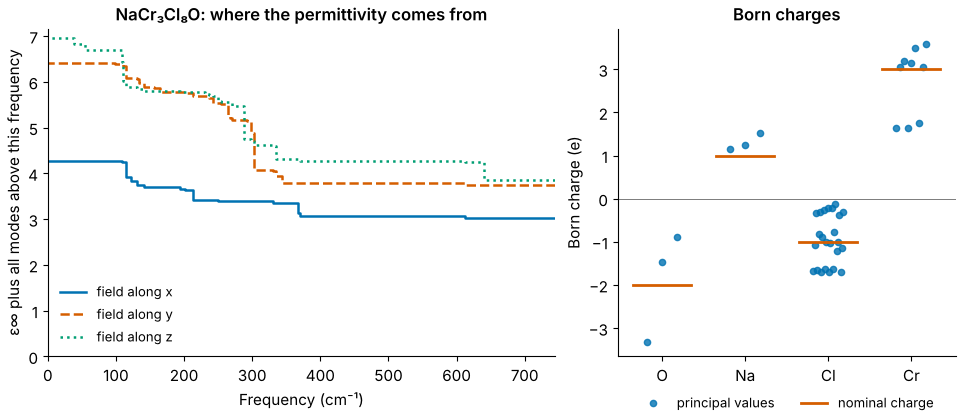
Left: the diagonal entries of the permittivity of polymorph F1 of NaCr3Cl8O, as ε∞ plus what each real polar mode adds, summed from the highest mode down, so that they reach the static values at zero frequency. Right: the three principal values of the Born charge of each site, by element.

### Longitudinal modes

A long longitudinal wave of polarisation carries its own field, which stiffens it. For a wave along the unit vector q, the dynamical matrix gains 4π(e²/4πε₀) (q·p)(q·p)′/(V q·ε∞·q) between any two polar modes. The table has the polar modes' frequencies in cm⁻¹, in order, without that field and for waves along each axis. A row needn't be one mode throughout, since the field mixes them.

| No field | q along x | q along y | q along z |
| --- | --- | --- | --- |
| 38.8 | 38.8 | 38.8 | 39.2 |
| 54.3 | 54.3 | 54.3 | 54.7 |
| 98.9 | 98.9 | 99.0 | 98.9 |
| 108.6 | 108.7 | 108.6 | 109.2 |
| 110.6 | 110.6 | 110.8 | 113.2 |
| 114.5 | 117.7 | 116.7 | 117.9 |
| 122.7 | 124.4 | 122.8 | 123.0 |
| 130.4 | 132.6 | 130.6 | 130.6 |
| 133.5 | 133.5 | 134.3 | 133.8 |
| 140.9 | 141.9 | 141.9 | 141.5 |
| 144.6 | 144.7 | 144.7 | 144.7 |
| 156.1 | 156.1 | 156.3 | 156.1 |
| 164.7 | 164.7 | 165.9 | 164.7 |
| 178.5 | 178.6 | 178.7 | 178.5 |
| 194.4 | 195.2 | 194.4 | 194.5 |
| 201.1 | 201.5 | 201.2 | 201.1 |
| 213.8 | 221.0 | 214.9 | 213.8 |
| 230.8 | 231.0 | 230.8 | 231.3 |
| 236.8 | 236.8 | 237.2 | 237.0 |
| 242.4 | 242.4 | 243.9 | 242.9 |
| 250.0 | 250.3 | 250.0 | 251.5 |
| 254.3 | 254.5 | 254.4 | 254.5 |
| 264.2 | 264.4 | 266.1 | 264.3 |
| 267.2 | 267.3 | 268.9 | 267.4 |
| 270.7 | 270.7 | 272.1 | 271.4 |
| 287.4 | 287.5 | 287.4 | 292.5 |
| 292.6 | 292.6 | 292.7 | 296.4 |
| 297.6 | 297.7 | 298.7 | 299.6 |
| 302.2 | 302.3 | 325.0 | 311.8 |
| 331.0 | 332.0 | 331.9 | 331.1 |
| 335.0 | 335.3 | 339.0 | 343.5 |
| 343.7 | 343.7 | 366.6 | 352.9 |
| 367.0 | 369.8 | 368.7 | 367.3 |
| 370.7 | 385.6 | 379.1 | 375.8 |
| 611.7 | 617.6 | 615.4 | 612.6 |
| 640.0 | 640.7 | 640.3 | 675.7 |

The Lyddane–Sachs–Teller relation checks the bookkeeping: the product of the squared frequencies with the field, over that without it, has to equal ε(0)/ε∞ along q. Along x the product is 1.418, and 4.279/3.018 = 1.418. Along y the product is 1.713, and 6.411/3.743 = 1.713. Along z the product is 1.806, and 6.964/3.856 = 1.806.

Over all directions the highest polar vibration reaches 676 cm⁻¹, against 640 without the field.

### Error bars

The response was calculated again on the same structure on a mesh of 3×3×1, to see how much rests on the k-points. That run printed:

```
  ε∞ (high-frequency dielectric tensor):
        3.013404     0.000333    -0.048362
        0.000331     3.730262    -0.002792
       -0.048364    -0.002798     3.832424
  Born effective charges Z* (e; rows j = field, columns β = displacement):
    site 0:
        -1.12511    0.24519    0.08244
         0.32658   -1.22612   -0.01845
         0.06408   -0.03829   -3.30996
    site 1:
        -1.12511    0.24519    0.08244
         0.32658   -1.22612   -0.01845
         0.06408   -0.03829   -3.30996
    site 2:
         1.49605    0.12376    0.01045
         0.04751    1.16518    0.00108
         0.00740    0.00836    1.23425
    site 3:
         1.49605    0.12376    0.01045
         0.04751    1.16518    0.00108
         0.00740    0.00836    1.23425
    site 4:
        -0.84084   -0.06940   -0.33331
        -0.05818   -1.31681    0.43712
        -0.44576    0.51366   -0.92998
    site 5:
        -0.66618   -0.02972    0.18450
        -0.03534   -1.37213   -0.48929
         0.30453   -0.50247   -0.72573
    site 6:
        -0.49212   -0.17786   -0.21400
        -0.21902   -1.47717    0.40000
        -0.28053    0.45021   -0.87666
    site 7:
        -0.55291   -0.18016   -0.31533
        -0.19414   -1.40817    0.35560
        -0.35983    0.44483   -0.90162
    site 8:
        -0.80300    0.00603    0.46401
        -0.00715   -1.30011   -0.46086
         0.50845   -0.50855   -0.84358
    site 9:
        -0.56369    0.26245    0.11698
         0.33504   -0.35527    0.09207
         0.13833    0.10030   -1.61187
    site 10:
        -0.56369    0.26245    0.11698
         0.33504   -0.35527    0.09207
         0.13833    0.10030   -1.61187
    site 11:
        -0.87391    0.21977    0.01268
         0.30609   -0.52278   -0.01010
         0.00199   -0.01082   -1.21610
    site 12:
        -0.65137   -0.24256    0.29338
        -0.28033   -1.50171   -0.28116
         0.35887   -0.42509   -1.00816
    site 13:
        -0.84084   -0.06940   -0.33331
        -0.05818   -1.31681    0.43712
        -0.44576    0.51366   -0.92998
    site 14:
        -0.66618   -0.02972    0.18450
        -0.03534   -1.37213   -0.48929
         0.30453   -0.50247   -0.72573
    site 15:
        -0.49212   -0.17786   -0.21400
        -0.21902   -1.47717    0.40000
        -0.28053    0.45021   -0.87666
    site 16:
        -0.65137   -0.24256    0.29338
        -0.28033   -1.50171   -0.28116
         0.35887   -0.42509   -1.00816
    site 17:
        -0.87391    0.21977    0.01268
         0.30609   -0.52278   -0.01010
         0.00199   -0.01082   -1.21610
    site 18:
        -0.80300    0.00603    0.46401
        -0.00715   -1.30011   -0.46086
         0.50845   -0.50855   -0.84358
    site 19:
        -0.55291   -0.18016   -0.31533
        -0.19414   -1.40817    0.35560
        -0.35983    0.44483   -0.90162
    site 20:
         1.66987   -0.11816   -0.13822
        -0.12464    3.03407    0.02181
        -0.13864   -0.04121    3.18971
    site 21:
         1.64445   -0.04086   -0.20105
        -0.08168    3.19533   -0.06746
         0.00056   -0.21191    3.43341
    site 22:
         1.66987   -0.11816   -0.13822
        -0.12464    3.03407    0.02181
        -0.13864   -0.04121    3.18971
    site 23:
         1.75874    0.00152    0.03749
        -0.01474    3.08569    0.01963
        -0.15942    0.22098    3.56629
    site 24:
         1.64445   -0.04086   -0.20105
        -0.08168    3.19533   -0.06746
         0.00056   -0.21191    3.43341
    site 25:
         1.75874    0.00152    0.03749
        -0.01474    3.08569    0.01963
        -0.15942    0.22098    3.56629
  Z* charge neutrality: 8.954e-5 e pre-enforcement
```

Its mean ε∞ is 3.5254, and its Born charges differ from the first run's by at most 0.005 e. Our DFT code warns that this run's mesh is coarse for a field.

The mean of ε∞ is 3.54 ± 0.02. Worked out again, it changes by 0.014 with the field's response from the other k-mesh.

The mean static permittivity is 5.88 ± 0.02. Worked out again, it changes by 0.005 with every frequency raised by 0.09%, as the tests moved the first frozen mode, with its noise added in quadrature; by 0.012 with the field's response from the other k-mesh. In quadrature those give 0.013.

The error bars are numerical, and rounded up. They leave out the functional's own error, which is usually the larger, and all effects of temperature.


```
Our DFT code, HSE06 with spin, ε∞ and the Born charges: 26 atoms (P-1 at rest), 3×3×1 k-points, 500 eV, 59 s on one NVIDIA GB200 GPU
Our DFT code, HSE06 with spin, ε∞ and the Born charges on the finer mesh: 26 atoms (P-1 at rest), 4×4×2 k-points, 500 eV, 3.5 min on one NVIDIA GB200 GPU
```

### Limits

The static value is harmonic, at 0 K and fixed cell shape, and leaves out any conduction by ions or electrons.

## Infrared spectrum and reflectivity: polymorph F1 of NaCr3Cl8O

The state of this polymorph that was run is S1.

### The lines

A vibration absorbs infrared light if it moves charge. Its dipole p is the sum over the atoms of the Born charge times the mass-weighted eigenvector over the root of the mass. The modes are from r²SCAN+rVV10 with a Hubbard U of 3.52 eV on Cr and the Born charges from HSE06, both in our DFT code. A line's strength, averaged over directions, is 974.88 |p|² in km/mol of cells, with p in e/√amu. For the strongest, at 640 cm⁻¹ (Au), that is 974.88 × 1.79102 = 1746.0 km/mol, or 873.0 for each of the cell's 2 formula units.

The log of the vibrations tells of the spins and the U.

| cm⁻¹ | µm | Symmetry | Strength (km/mol per formula unit) | Share of all (%) | Share along x, y, z (%) | Kinetic energy and motion |
| --- | --- | --- | --- | --- | --- | --- |
| 38.8 | 257.5 | Au | 1.19 | 0.0 | 0 0 100 | Cl 74%, Cr 22% |
| 54.3 | 184.3 | Au | 1.97 | 0.1 | 7 0 93 | Cl 68%, Cr 27% |
| 98.9 | 101.1 | Au | 1.21 | 0.0 | 0 74 26 | Cl 80%, Cr 17% |
| 108.6 | 92.1 | Au | 18.4 | 0.6 | 8 0 92 | Cl 57%, Na 34% |
| 110.6 | 90.4 | Au | 30.2 | 0.9 | 0 9 91 | Cl 42%, Na 40%, Cr 16% |
| 114.5 | 87.3 | Au | 50.5 | 1.6 | 45 38 17 | Na 60%, Cl 33% |
| 122.7 | 81.5 | Au | 9.54 | 0.3 | 78 8 14 | Cl 82% |
| 130.4 | 76.7 | Au | 12.2 | 0.4 | 71 19 10 | Cl 73%, Cr 16% |
| 133.5 | 74.9 | Au | 8.93 | 0.3 | 0 77 23 | Cl 79% |
| 140.9 | 71.0 | Au | 17.2 | 0.5 | 24 51 25 | Cl 68%, Na 19% |
| 144.6 | 69.1 | Au | 0.979 | 0.0 | 27 71 1 | Cl 81%, Cr 15% |
| 156.1 | 64.1 | Au | 2.92 | 0.1 | 0 92 8 | Cl 90% |
| 164.7 | 60.7 | Au | 13.0 | 0.4 | 1 99 0 | Cl 86% |
| 178.5 | 56.0 | Au | 3.02 | 0.1 | 28 69 3 | Cl 71%, Cr 24% |
| 194.4 | 51.5 | Au | 11.5 | 0.4 | 73 3 24 | Cl 59%, Cr 23% |
| 201.1 | 49.7 | Au | 5.79 | 0.2 | 66 24 10 | Cl 61%, Cr 29% |
| 213.8 | 46.8 | Au | 74.9 | 2.3 | 73 26 1 | Cl 53%, Na 46% |
| 230.8 | 43.3 | Au | 14.3 | 0.4 | 8 0 92 | Cl 94%; stretches Cr–Cl |
| 236.8 | 42.2 | Au | 17.5 | 0.5 | 0 70 29 | Cl 80%; stretches Cr–Cl |
| 242.4 | 41.3 | Au | 47.4 | 1.5 | 0 74 26 | Cl 77%; stretches Cr–Cl |
| 250.0 | 40.0 | Au | 41.0 | 1.3 | 7 3 90 | Cl 75%; stretches Cr–Cl |
| 254.3 | 39.3 | Au | 8.54 | 0.3 | 19 31 50 | Cl 82%; stretches Cr–Cl |
| 264.2 | 37.8 | Au | 98.0 | 3.0 | 1 96 3 | Cl 70%, O 20%; stretches Cr–Cl |
| 267.2 | 37.4 | Au | 30.6 | 0.9 | 3 77 20 | Cl 84%; stretches Cr–Cl |
| 270.7 | 36.9 | Au | 39.8 | 1.2 | 1 41 58 | Cl 75%, Cr 16%; stretches Cr–Cl |
| 287.4 | 34.8 | Au | 329 | 10.2 | 0 1 98 | Cl 58%, Cr 40%; stretches Cr–Cl |
| 292.6 | 34.2 | Au | 10.7 | 0.3 | 1 60 39 | Cl 93%; stretches Cr–Cl |
| 297.6 | 33.6 | Au | 142 | 4.4 | 0 88 11 | Cr 52%, Cl 46%; stretches Cr–Cl |
| 302.2 | 33.1 | Au | 452 | 14.0 | 0 89 11 | Cl 47%, Cr 42%; stretches Cr–Cl |
| 331.0 | 30.2 | Au | 35.5 | 1.1 | 43 45 12 | Cr 55%, Cl 35%; stretches Cr–Cl |
| 335.0 | 29.8 | Au | 240 | 7.4 | 1 25 73 | Cr 58%, Cl 39%; stretches Cr–Cl |
| 343.7 | 29.1 | Au | 101 | 3.1 | 0 98 1 | Cr 58%, Cl 39%; stretches Cr–Cl |
| 367.0 | 27.2 | Au | 166 | 5.1 | 97 0 3 | Cr 69%, Cl 29%; stretches Cr–Cl |
| 370.7 | 27.0 | Au | 80.7 | 2.5 | 53 8 40 | Cr 60%, Cl 35%; stretches Cr–Cl |
| 611.7 | 16.3 | Au | 234 | 7.3 | 47 32 20 | O 80%, Cr 19%; stretches Cr–O symmetrically |
| 640.0 | 15.6 | Au | 873 | 27.1 | 1 1 98 | O 84%, Cr 16%; stretches Cr–O out of phase |

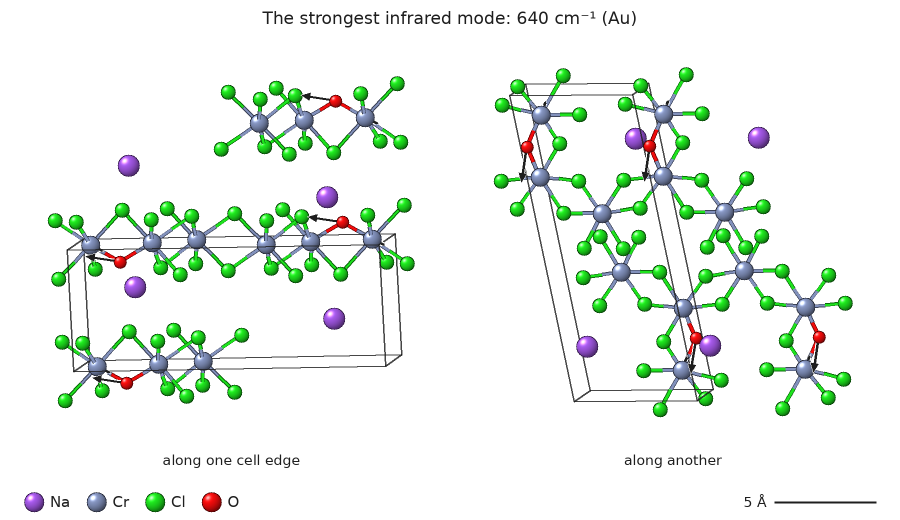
The strongest infrared mode of polymorph F1 of NaCr3Cl8O, at 640 cm⁻¹ (Au). Its kinetic energy and motion: O 84%, Cr 16%; stretches Cr–O out of phase. The arrows give the atoms' displacements, much enlarged and seen along two edges of the cell. Those under 15% of the largest are left out.

### The spectrum

A line's oscillator tensor is S(αβ) = 4π(e²/4πε₀) p(α) p(β)/V, with e²/4πε₀ = 14.400 eV Å and V = 546.86 Å³, times 521.47² to put it in cm⁻². With ε∞, from the permittivity's run, in the last row:

| cm⁻¹ | S xx | yy | zz | yz | xz | xy |
| --- | --- | --- | --- | --- | --- | --- |
| 38.8 | 0 | 1 | 218 | -11 | -10 | 0 |
| 54.3 | 26 | 0 | 337 | -2 | -94 | 1 |
| 98.9 | 1 | 166 | 57 | 97 | 8 | 13 |
| 108.6 | 260 | 4 | 3125 | 116 | 901 | 33 |
| 110.6 | 1 | 477 | 5104 | 1561 | -65 | -20 |
| 114.5 | 4181 | 3519 | 1622 | -2389 | -2604 | 3836 |
| 122.7 | 1376 | 140 | 247 | 186 | 582 | 438 |
| 130.4 | 1588 | 437 | 221 | 311 | 593 | 833 |
| 133.5 | 3 | 1274 | 372 | -688 | -35 | 64 |
| 140.9 | 757 | 1629 | 791 | 1135 | 774 | 1110 |
| 144.6 | 49 | 129 | 3 | -18 | 11 | -80 |
| 156.1 | 0 | 498 | 42 | -144 | -4 | 14 |
| 164.7 | 34 | 2374 | 1 | 41 | -5 | -283 |
| 178.5 | 157 | 382 | 18 | -84 | -54 | 245 |
| 194.4 | 1546 | 70 | 510 | 189 | 888 | 329 |
| 201.1 | 705 | 262 | 103 | 164 | -269 | -429 |
| 213.8 | 10137 | 3572 | 110 | -627 | 1056 | -6017 |
| 230.8 | 208 | 1 | 2437 | 59 | -712 | -17 |
| 236.8 | 15 | 2272 | 947 | 1467 | -119 | -184 |
| 242.4 | 10 | 6469 | 2270 | -3832 | 153 | -258 |
| 250.0 | 530 | 244 | 6798 | -1287 | -1898 | 359 |
| 254.3 | 302 | 489 | 786 | -620 | -487 | 384 |
| 264.2 | 257 | 17334 | 498 | 2938 | -358 | -2111 |
| 267.2 | 142 | 4365 | 1138 | -2229 | -403 | 789 |
| 270.7 | 47 | 3039 | 4266 | 3601 | -450 | -380 |
| 287.4 | 224 | 753 | 59706 | -6707 | -3658 | 411 |
| 292.6 | 22 | 1188 | 766 | -954 | 131 | -163 |
| 297.6 | 106 | 23225 | 2954 | -8282 | -559 | 1567 |
| 302.2 | 187 | 74202 | 9113 | 26004 | 1307 | 3730 |
| 331.0 | 2827 | 2915 | 805 | 1531 | 1508 | 2871 |
| 335.0 | 619 | 11156 | 32545 | -19054 | -4488 | 2627 |
| 343.7 | 5 | 18329 | 277 | 2252 | -35 | -288 |
| 367.0 | 29671 | 152 | 829 | 355 | -4960 | -2125 |
| 370.7 | 7823 | 1152 | 5915 | 2610 | 6802 | 3002 |
| 611.7 | 20474 | 14030 | 8671 | -11029 | 13324 | -16948 |
| 640.0 | 2130 | 1200 | 157826 | 13761 | -18334 | -1599 |
| ε∞ | 3.018 | 3.743 | 3.856 | -0.008 | -0.050 | -0.001 |

Each line is a damped oscillator, which adds S/(ω₀² − ω² − iγω) to ε∞. A harmonic calculation gives no γ, so for drawing and tabulating the curves it is set to 3 cm⁻¹ plus 2% of ω₀, which is a setting and not a result. The peaks' heights rest on that, and their areas don't. With the complex index N = √ε, the reflectivity at normal incidence is |(N − 1)/(N + 1)|² and the absorption coefficient is 4πω Im N, with ω in cm⁻¹. Where a line is strong enough for its longitudinal frequency to lie well above it compared with the damping, the real part of the permittivity along its polarisation is negative over much of the range between the two, so light of that polarisation is strongly reflected there (a reststrahlen band), with a peak reflectivity that depends on the assumed damping. The permittivity has off-diagonal entries, which mix the polarisations, so these curves from its diagonal are approximate.

| cm⁻¹ | ε xx (real, imaginary) | ε yy (real, imaginary) | ε zz (real, imaginary) | Reflectivity along x, y, z (%) | Mean absorption (cm⁻¹) |
| --- | --- | --- | --- | --- | --- |
| 8 | 4.28, 0.00 | 6.41, 0.00 | 6.98, 0.01 | 12.1 18.8 20.3 | 0.0999 |
| 16 | 4.29, 0.01 | 6.43, 0.01 | 7.03, 0.02 | 12.2 18.9 20.4 | 0.436 |
| 24 | 4.31, 0.01 | 6.45, 0.01 | 7.13, 0.04 | 12.2 18.9 20.7 | 1.21 |
| 32 | 4.34, 0.01 | 6.48, 0.02 | 7.40, 0.14 | 12.3 19.0 21.4 | 4.18 |
| 40 | 4.38, 0.02 | 6.52, 0.02 | 6.47, 1.11 | 12.5 19.1 19.4 | 38.0 |
| 48 | 4.44, 0.03 | 6.58, 0.03 | 7.17, 0.24 | 12.7 19.3 20.8 | 11.6 |
| 56 | 4.41, 0.09 | 6.65, 0.03 | 6.21, 0.93 | 12.6 19.5 18.6 | 50.5 |
| 64 | 4.52, 0.04 | 6.75, 0.04 | 6.86, 0.14 | 13.0 19.7 20.0 | 11.6 |
| 72 | 4.64, 0.05 | 6.87, 0.06 | 7.24, 0.12 | 13.4 20.0 21.0 | 13.2 |
| 80 | 4.80, 0.07 | 7.05, 0.08 | 7.64, 0.16 | 13.9 20.5 22.0 | 19.8 |
| 88 | 5.05, 0.11 | 7.32, 0.13 | 8.24, 0.27 | 14.7 21.2 23.4 | 34.7 |
| 96 | 5.47, 0.21 | 7.81, 0.34 | 9.39, 0.64 | 16.1 22.4 25.9 | 84.3 |
| 104 | 6.42, 0.61 | 8.37, 0.60 | 12.42, 2.77 | 19.0 23.7 31.9 | 268 |
| 112 | 8.14, 4.05 | 9.56, 3.88 | 1.53, 10.42 | 26.4 28.4 40.3 | 1607 |
| 120 | 2.95, 2.54 | 4.96, 1.46 | 2.28, 1.68 | 13.9 15.6 9.0 | 773 |
| 128 | 3.15, 2.02 | 6.82, 1.15 | 4.25, 0.83 | 12.2 20.3 12.6 | 517 |
| 136 | 2.39, 0.90 | 5.88, 1.80 | 4.69, 0.83 | 6.1 18.6 14.0 | 481 |
| 144 | 2.39, 0.69 | 4.99, 1.39 | 4.49, 0.65 | 5.5 15.6 13.2 | 411 |
| 152 | 3.02, 0.20 | 6.20, 0.62 | 5.18, 0.22 | 7.3 18.4 15.2 | 146 |
| 160 | 3.43, 0.14 | 6.77, 1.10 | 5.55, 0.16 | 8.9 20.2 16.3 | 189 |
| 168 | 3.71, 0.15 | 5.10, 1.30 | 5.87, 0.13 | 10.0 15.8 17.3 | 247 |
| 176 | 4.06, 0.24 | 6.09, 0.54 | 6.17, 0.14 | 11.4 18.0 18.2 | 146 |
| 184 | 4.37, 0.30 | 6.39, 0.33 | 6.47, 0.17 | 12.5 18.8 19.0 | 133 |
| 192 | 5.01, 1.08 | 7.00, 0.33 | 6.82, 0.42 | 15.3 20.4 20.0 | 306 |
| 200 | 4.56, 1.23 | 7.55, 0.55 | 6.79, 0.35 | 14.1 21.8 19.9 | 378 |
| 208 | 5.87, 2.06 | 8.36, 0.95 | 7.22, 0.28 | 19.0 23.8 21.0 | 553 |
| 216 | 0.28, 4.82 | 6.90, 2.01 | 7.72, 0.40 | 29.2 21.3 22.2 | 1773 |
| 224 | 1.30, 0.82 | 7.99, 0.79 | 8.56, 0.72 | 3.2 22.9 24.2 | 570 |
| 232 | 2.14, 0.42 | 9.57, 1.38 | 8.44, 2.02 | 4.0 26.5 24.6 | 690 |
| 240 | 2.63, 0.24 | 9.70, 3.82 | 8.99, 2.20 | 5.7 28.6 25.9 | 1046 |
| 248 | 2.97, 0.39 | 8.17, 2.36 | 9.13, 3.84 | 7.3 24.4 27.7 | 1187 |
| 256 | 2.86, 0.33 | 11.01, 2.92 | 7.36, 2.30 | 6.7 29.9 22.7 | 1022 |
| 264 | 3.05, 0.28 | 10.03, 10.30 | 9.81, 2.40 | 7.5 37.5 27.5 | 2140 |
| 272 | 3.11, 0.17 | 5.03, 4.85 | 10.52, 4.12 | 7.7 23.9 30.1 | 1893 |
| 280 | 3.31, 0.12 | 8.94, 2.80 | 15.33, 7.05 | 8.5 26.3 38.0 | 1612 |
| 288 | 3.43, 0.19 | 13.88, 5.09 | 2.48, 24.17 | 9.0 35.2 55.1 | 4858 |
| 296 | 3.57, 0.18 | 18.64, 17.91 | -2.72, 7.43 | 9.5 48.0 46.9 | 5271 |
| 304 | 3.67, 0.20 | -9.85, 26.66 | -2.07, 5.14 | 9.9 65.7 42.6 | 8118 |
| 312 | 3.90, 0.18 | -8.41, 5.99 | 0.47, 1.93 | 10.8 70.5 14.9 | 5200 |
| 320 | 4.24, 0.30 | -2.85, 2.78 | 3.08, 1.73 | 12.0 53.7 11.0 | 3210 |
| 328 | 4.59, 0.88 | 0.74, 3.33 | 5.86, 3.89 | 13.7 21.0 22.6 | 2923 |
| 336 | 3.95, 0.88 | -0.05, 5.99 | -0.31, 10.10 | 11.6 34.0 43.0 | 5968 |
| 344 | 4.58, 0.61 | -2.58, 6.71 | -2.01, 2.66 | 13.4 45.9 45.4 | 5748 |
| 352 | 5.61, 1.05 | -3.22, 2.04 | 0.00, 1.09 | 17.0 63.1 17.2 | 4182 |
| 360 | 7.30, 3.22 | -1.50, 0.91 | 1.32, 0.89 | 23.8 58.8 3.6 | 3356 |
| 368 | 2.11, 9.13 | -0.52, 0.76 | 1.86, 1.75 | 36.8 36.3 8.9 | 5157 |
| 376 | -1.53, 2.94 | -0.13, 0.49 | 0.88, 1.05 | 39.1 27.1 5.5 | 4120 |
| 384 | 0.02, 0.94 | 0.40, 0.29 | 1.51, 0.41 | 16.6 5.5 1.7 | 1704 |
| 392 | 0.89, 0.45 | 0.81, 0.21 | 1.98, 0.25 | 1.4 0.6 3.0 | 712 |
| 400 | 1.39, 0.26 | 1.13, 0.17 | 2.30, 0.18 | 1.0 0.2 4.3 | 414 |
| 408 | 1.70, 0.17 | 1.38, 0.14 | 2.55, 0.14 | 1.9 0.7 5.3 | 286 |
| 416 | 1.92, 0.12 | 1.59, 0.11 | 2.76, 0.12 | 2.7 1.4 6.2 | 218 |
| 424 | 2.09, 0.09 | 1.77, 0.10 | 2.93, 0.10 | 3.3 2.1 6.9 | 175 |
| 432 | 2.21, 0.07 | 1.93, 0.08 | 3.09, 0.09 | 3.9 2.7 7.5 | 147 |
| 440 | 2.31, 0.06 | 2.07, 0.07 | 3.22, 0.08 | 4.3 3.2 8.1 | 127 |
| 448 | 2.40, 0.05 | 2.19, 0.07 | 3.35, 0.08 | 4.6 3.7 8.6 | 113 |
| 456 | 2.47, 0.04 | 2.29, 0.06 | 3.46, 0.08 | 4.9 4.2 9.1 | 102 |
| 464 | 2.53, 0.04 | 2.39, 0.05 | 3.57, 0.07 | 5.2 4.6 9.5 | 94.9 |
| 472 | 2.58, 0.03 | 2.48, 0.05 | 3.67, 0.07 | 5.4 5.0 9.9 | 89.5 |
| 480 | 2.63, 0.03 | 2.56, 0.05 | 3.77, 0.07 | 5.6 5.3 10.3 | 85.9 |
| 488 | 2.68, 0.03 | 2.63, 0.04 | 3.87, 0.07 | 5.8 5.6 10.6 | 84.0 |
| 496 | 2.72, 0.03 | 2.70, 0.04 | 3.97, 0.08 | 6.0 5.9 11.0 | 83.5 |
| 504 | 2.76, 0.03 | 2.77, 0.04 | 4.06, 0.08 | 6.2 6.2 11.4 | 84.6 |
| 512 | 2.80, 0.03 | 2.83, 0.04 | 4.17, 0.09 | 6.3 6.5 11.7 | 87.3 |
| 520 | 2.83, 0.03 | 2.89, 0.04 | 4.27, 0.09 | 6.5 6.7 12.1 | 91.8 |
| 528 | 2.87, 0.03 | 2.94, 0.04 | 4.39, 0.10 | 6.6 6.9 12.5 | 98.7 |
| 536 | 2.91, 0.03 | 3.00, 0.04 | 4.51, 0.12 | 6.8 7.2 13.0 | 108 |
| 544 | 2.96, 0.04 | 3.05, 0.04 | 4.65, 0.13 | 7.0 7.4 13.4 | 122 |
| 552 | 3.00, 0.05 | 3.11, 0.04 | 4.81, 0.15 | 7.2 7.6 14.0 | 141 |
| 560 | 3.06, 0.06 | 3.18, 0.05 | 4.99, 0.18 | 7.4 7.9 14.6 | 169 |
| 568 | 3.13, 0.08 | 3.25, 0.06 | 5.20, 0.23 | 7.7 8.2 15.3 | 210 |
| 576 | 3.22, 0.11 | 3.33, 0.08 | 5.46, 0.29 | 8.1 8.5 16.1 | 274 |
| 584 | 3.35, 0.17 | 3.44, 0.12 | 5.79, 0.38 | 8.6 9.0 17.1 | 386 |
| 592 | 3.55, 0.30 | 3.59, 0.21 | 6.23, 0.54 | 9.5 9.6 18.4 | 606 |
| 600 | 3.83, 0.67 | 3.80, 0.47 | 6.83, 0.88 | 10.9 10.5 20.2 | 1148 |
| 608 | 3.70, 1.80 | 3.73, 1.24 | 7.46, 1.66 | 12.8 11.5 22.2 | 2735 |
| 616 | 1.92, 1.69 | 2.52, 1.16 | 7.72, 2.25 | 8.6 7.4 23.4 | 3414 |
| 624 | 1.91, 0.65 | 2.52, 0.45 | 9.28, 3.35 | 3.7 5.5 27.4 | 2397 |
| 632 | 2.20, 0.38 | 2.73, 0.26 | 11.00, 7.92 | 4.1 6.2 35.0 | 3536 |
| 640 | 2.27, 0.36 | 2.81, 0.23 | 3.09, 15.68 | 4.4 6.5 46.7 | 7312 |
| 648 | 2.28, 0.20 | 2.84, 0.13 | -4.47, 7.66 | 4.2 6.6 53.8 | 7293 |
| 656 | 2.39, 0.11 | 2.92, 0.08 | -2.79, 3.06 | 4.6 6.9 51.6 | 5276 |
| 664 | 2.47, 0.07 | 2.99, 0.05 | -1.21, 1.54 | 4.9 7.1 41.4 | 3601 |
| 672 | 2.53, 0.05 | 3.04, 0.04 | -0.18, 0.91 | 5.2 7.3 22.3 | 2172 |
| 680 | 2.57, 0.04 | 3.08, 0.03 | 0.51, 0.60 | 5.4 7.5 5.2 | 1123 |
| 688 | 2.61, 0.03 | 3.11, 0.03 | 0.99, 0.42 | 5.5 7.6 1.1 | 649 |
| 696 | 2.64, 0.02 | 3.14, 0.02 | 1.35, 0.32 | 5.7 7.8 1.0 | 434 |
| 704 | 2.66, 0.02 | 3.17, 0.02 | 1.63, 0.24 | 5.8 7.9 1.7 | 316 |
| 712 | 2.69, 0.02 | 3.19, 0.02 | 1.85, 0.20 | 5.9 8.0 2.4 | 244 |
| 720 | 2.70, 0.02 | 3.21, 0.01 | 2.03, 0.16 | 5.9 8.1 3.1 | 195 |
| 728 | 2.72, 0.01 | 3.23, 0.01 | 2.18, 0.13 | 6.0 8.1 3.7 | 161 |
| 736 | 2.74, 0.01 | 3.25, 0.01 | 2.30, 0.11 | 6.1 8.2 4.2 | 135 |
| 744 | 2.75, 0.01 | 3.27, 0.01 | 2.41, 0.10 | 6.1 8.3 4.7 | 116 |
| 752 | 2.76, 0.01 | 3.28, 0.01 | 2.50, 0.08 | 6.2 8.3 5.1 | 101 |
| 760 | 2.77, 0.01 | 3.30, 0.01 | 2.58, 0.07 | 6.2 8.4 5.4 | 89.1 |
| 768 | 2.78, 0.01 | 3.31, 0.01 | 2.66, 0.06 | 6.3 8.4 5.7 | 79.3 |
| 776 | 2.79, 0.01 | 3.32, 0.01 | 2.72, 0.06 | 6.3 8.5 6.0 | 71.2 |
| 784 | 2.80, 0.01 | 3.33, 0.01 | 2.78, 0.05 | 6.3 8.5 6.3 | 64.4 |

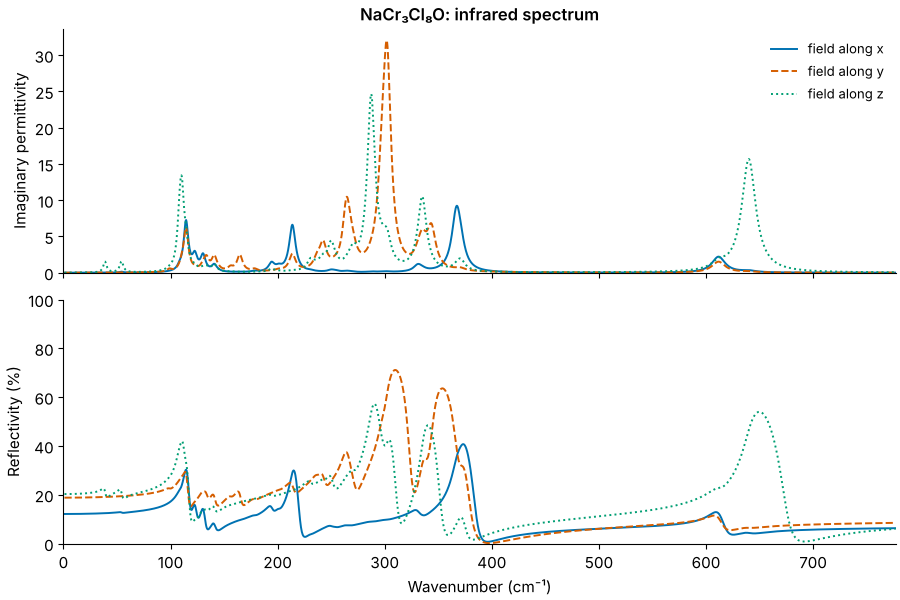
The imaginary permittivity (top) and the reflectivity at normal incidence (bottom) of polymorph F1 of NaCr3Cl8O, for light polarised along each Cartesian axis. Each line has an assumed width of 3 cm⁻¹ plus 2% of its frequency.

Without damping, the widest bands of negative permittivity are 371–385 cm⁻¹ along x; 302–325 cm⁻¹ along y; 640–675 cm⁻¹ along z.

### Error bars

The whole strength is 3225 ± 4 km/mol per formula unit. Worked out again, it changes by 3.5 with the field's response from the other k-mesh.

The error bars are numerical, and rounded up. They leave out the functional's own error, which is usually the larger, and all effects of temperature.

### Limits

Widths are assumed. Overtones, combinations, free carriers and the shifts that a powder's grains cause are left out.

## Raman spectrum: polymorph F1 of NaCr3Cl8O

The state of this polymorph that was run is S1.

### The Raman tensors

A vibration scatters light if it changes the polarisability. The modes are from r²SCAN+rVV10 with a Hubbard U of 3.52 eV on Cr. Each allowed mode was frozen in, by 0.03 Å for the atom that moves most and in both senses, and ε∞ was calculated for both in HSE06, in our DFT code, on a mesh of 3×3×1 k-points. The slope of the polarisability is V/4π times that of ε∞, and was averaged over the symmetry. This took the place of third-order perturbation theory, which was used only without spin.

The log of the vibrations tells of the spins and the U.

Our DFT code returned these values of ε∞, as xx, yy, zz, yz, xz and xy, with the normal coordinate Q in Å √amu:

| cm⁻¹ | Symmetry | Q | At +Q | At −Q |
| --- | --- | --- | --- | --- |
| 38.1 | Ag | 0.6100 | 3.016682 3.729830 3.833567 -0.003362 -0.048378 0.000197 | 3.010475 3.730875 3.831546 -0.002219 -0.048318 0.000412 |
| 51.1 | Ag | 0.6644 | 3.011806 3.729878 3.832691 -0.002791 -0.048376 0.000167 | 3.015110 3.731054 3.832387 -0.002773 -0.048350 0.000488 |
| 99.1 | Ag | 0.6227 | 3.015668 3.730209 3.831927 -0.004673 -0.048859 -0.000031 | 3.011693 3.730860 3.833770 -0.000878 -0.047900 0.000642 |
| 102.1 | Ag | 0.4960 | 3.010994 3.730194 3.830460 -0.003532 -0.048678 0.001121 | 3.016172 3.730615 3.835060 -0.002056 -0.048065 -0.000492 |
| 106.1 | Ag | 0.3247 | 3.015090 3.728948 3.831800 -0.001134 -0.049065 0.000096 | 3.011827 3.731709 3.833219 -0.004465 -0.047643 0.000541 |
| 110.5 | Ag | 0.3077 | 3.014589 3.728988 3.831390 -0.003400 -0.048578 0.000453 | 3.012276 3.731646 3.833598 -0.002171 -0.048158 0.000186 |
| 117.9 | Ag | 0.4604 | 3.014828 3.730349 3.831591 -0.001572 -0.046060 -0.000249 | 3.012466 3.730518 3.833728 -0.003963 -0.050789 0.000840 |
| 119.7 | Ag | 0.4804 | 3.016108 3.734787 3.828407 -0.002408 -0.048266 -0.001004 | 3.011298 3.726231 3.837018 -0.003144 -0.048570 0.001545 |
| 124.1 | Ag | 0.3436 | 3.009808 3.731384 3.835129 -0.002808 -0.048686 0.001210 | 3.017121 3.729335 3.829908 -0.002768 -0.048071 -0.000604 |
| 128.8 | Ag | 0.5912 | 3.014774 3.726346 3.828862 -0.002554 -0.049169 0.001106 | 3.012709 3.735398 3.837217 -0.003187 -0.047514 -0.000559 |
| 137.2 | Ag | 0.4945 | 3.012862 3.729075 3.832504 -0.001216 -0.047425 -0.000786 | 3.014652 3.732159 3.832828 -0.004366 -0.049272 0.001343 |
| 145.4 | Ag | 0.6183 | 2.999390 3.731304 3.837355 -0.001627 -0.049262 -0.002222 | 3.028234 3.730761 3.828769 -0.003883 -0.047566 0.002807 |
| 164.0 | Ag | 0.5404 | 3.001137 3.738759 3.839661 -0.001090 -0.051333 -0.002940 | 3.026459 3.723302 3.826765 -0.004320 -0.045555 0.003536 |
| 167.9 | Ag | 0.6653 | 3.020977 3.725578 3.830328 -0.004944 -0.047467 0.002128 | 3.007003 3.737984 3.837136 -0.000804 -0.049280 -0.001434 |
| 171.5 | Ag | 0.4645 | 3.006007 3.732640 3.837490 -0.004414 -0.047960 -0.001045 | 3.021243 3.728897 3.828576 -0.001357 -0.048768 0.001688 |
| 188.9 | Ag | 0.5955 | 3.018445 3.730817 3.830152 -0.000786 -0.049052 -0.000251 | 3.009302 3.731463 3.836596 -0.004751 -0.047729 0.000926 |
| 189.7 | Ag | 0.6436 | 3.016527 3.733457 3.829774 -0.003311 -0.048361 0.001017 | 3.011173 3.729144 3.837278 -0.002569 -0.048334 -0.000532 |
| 205.3 | Ag | 0.3091 | 3.014518 3.734012 3.832873 -0.002725 -0.048156 -0.002445 | 3.012447 3.726817 3.832371 -0.002859 -0.048576 0.003101 |
| 207.2 | Ag | 0.7695 | 3.013091 3.732344 3.831773 -0.021022 -0.049440 0.000902 | 3.015321 3.732745 3.837455 0.015365 -0.047339 -0.000135 |
| 225.4 | Ag | 0.4632 | 3.010605 3.717566 3.840039 -0.001770 -0.048658 -0.001288 | 3.016474 3.744444 3.825753 -0.003987 -0.048101 0.002085 |
| 228.8 | Ag | 0.4946 | 3.015209 3.726143 3.837209 -0.004103 -0.050760 0.000196 | 3.011848 3.735735 3.828229 -0.001575 -0.046062 0.000601 |
| 235.3 | Ag | 0.5670 | 3.013791 3.733756 3.835921 -0.008786 -0.052804 -0.000433 | 3.013986 3.728156 3.830785 0.003259 -0.044095 0.000877 |
| 241.9 | Ag | 0.5601 | 3.012646 3.731097 3.832917 -0.003353 -0.049517 0.007602 | 3.014646 3.730577 3.833347 -0.002240 -0.047052 -0.007079 |
| 243.6 | Ag | 0.4161 | 3.013154 3.732346 3.837638 -0.003044 -0.045377 0.001717 | 3.013986 3.728630 3.828756 -0.002383 -0.051495 -0.001234 |
| 255.9 | Ag | 0.4944 | 3.007384 3.724755 3.831006 -0.005332 -0.045600 -0.005268 | 3.020384 3.737490 3.835471 -0.000162 -0.051198 0.006328 |
| 264.6 | Ag | 0.2937 | 3.014189 3.725522 3.832888 -0.002681 -0.048397 0.000355 | 3.012970 3.735808 3.832913 -0.002830 -0.048372 0.000408 |
| 267.7 | Ag | 0.3712 | 3.019946 3.734191 3.836060 0.000594 -0.048897 0.001903 | 3.007157 3.726988 3.829601 -0.006388 -0.047820 -0.001226 |
| 272.9 | Ag | 0.4288 | 3.029225 3.732719 3.843305 -0.002376 -0.048557 0.005920 | 2.998446 3.729425 3.822237 -0.003098 -0.048208 -0.004740 |
| 286.5 | Ag | 0.5651 | 2.988953 3.717943 3.818777 -0.002916 -0.052822 -0.004441 | 3.038272 3.741992 3.847733 -0.002894 -0.043177 0.005294 |
| 293.7 | Ag | 0.6808 | 2.982207 3.708785 3.818296 -0.000099 -0.049913 -0.001173 | 3.046726 3.751239 3.849682 -0.004661 -0.047082 0.001815 |
| 295.1 | Ag | 0.5755 | 3.025088 3.741802 3.845433 -0.007650 -0.053403 0.002380 | 3.002509 3.719612 3.823451 0.002165 -0.043983 -0.002628 |
| 299.9 | Ag | 0.6068 | 2.999155 3.723953 3.833895 -0.005037 -0.048406 0.000894 | 3.028263 3.736178 3.832311 -0.001279 -0.047937 0.000014 |
| 317.9 | Ag | 0.5285 | 3.001800 3.726983 3.834098 0.002599 -0.043583 -0.001147 | 3.026039 3.735318 3.833536 -0.007601 -0.053549 0.001373 |
| 333.2 | Ag | 0.5348 | 3.004148 3.723087 3.824905 -0.006733 -0.055157 0.000830 | 3.023493 3.739300 3.842772 0.001035 -0.041286 -0.000580 |
| 338.6 | Ag | 0.5551 | 3.014969 3.726074 3.839969 -0.005296 -0.049589 -0.011363 | 3.013259 3.736321 3.828761 -0.000725 -0.047129 0.012237 |
| 350.8 | Ag | 0.5674 | 3.010574 3.725787 3.830148 -0.003486 -0.050431 0.010254 | 3.018011 3.737339 3.837939 -0.001627 -0.046376 -0.009749 |
| 367.8 | Ag | 0.4611 | 3.012354 3.732313 3.842412 -0.005174 -0.045822 0.001750 | 3.015767 3.731941 3.828085 -0.000969 -0.051100 -0.001510 |
| 611.0 | Ag | 0.1896 | 3.018071 3.737240 3.844319 -0.003374 -0.048429 -0.003991 | 3.009167 3.723796 3.821699 -0.002283 -0.048245 0.004496 |
| 664.7 | Ag | 0.1865 | 3.013094 3.730701 3.836616 -0.009392 -0.046455 0.000384 | 3.014152 3.730239 3.835904 0.003916 -0.050530 0.000127 |

The mean of a mode's two senses misses the relaxed cell's ε∞ by up to 0.024, mostly because these runs sample the k-points differently. What the two senses share cancels in their difference.

So the Raman tensors, in Å²/√amu, are as follows, with one for each partner of a degenerate mode.

| cm⁻¹ | Symmetry | xx | yy | zz | yz | xz | xy |
| --- | --- | --- | --- | --- | --- | --- | --- |
| 38.1 | Ag | 0.221 | -0.037 | 0.072 | -0.041 | -0.002 | -0.008 |
| 51.1 | Ag | -0.108 | -0.039 | 0.010 | -0.001 | -0.001 | -0.011 |
| 99.1 | Ag | 0.139 | -0.023 | -0.064 | -0.133 | -0.034 | -0.024 |
| 102.1 | Ag | -0.227 | -0.018 | -0.202 | -0.065 | -0.027 | 0.071 |
| 106.1 | Ag | 0.219 | -0.185 | -0.095 | 0.223 | -0.095 | -0.030 |
| 110.5 | Ag | 0.164 | -0.188 | -0.156 | -0.087 | -0.030 | 0.019 |
| 117.9 | Ag | 0.112 | -0.008 | -0.101 | 0.113 | 0.224 | -0.051 |
| 119.7 | Ag | 0.218 | 0.388 | -0.390 | 0.033 | 0.014 | -0.115 |
| 124.1 | Ag | -0.463 | 0.130 | 0.331 | -0.003 | -0.039 | 0.115 |
| 128.8 | Ag | 0.076 | -0.333 | -0.307 | 0.023 | -0.061 | 0.061 |
| 137.2 | Ag | -0.079 | -0.136 | -0.014 | 0.139 | 0.081 | -0.094 |
| 145.4 | Ag | -1.015 | 0.019 | 0.302 | 0.079 | -0.060 | -0.177 |
| 164.0 | Ag | -1.020 | 0.622 | 0.519 | 0.130 | -0.233 | -0.261 |
| 167.9 | Ag | 0.457 | -0.406 | -0.223 | -0.135 | 0.059 | 0.117 |
| 171.5 | Ag | -0.714 | 0.175 | 0.418 | -0.143 | 0.038 | -0.128 |
| 188.9 | Ag | 0.334 | -0.024 | -0.235 | 0.145 | -0.048 | -0.043 |
| 189.7 | Ag | 0.181 | 0.146 | -0.254 | -0.025 | -0.001 | 0.052 |
| 205.3 | Ag | 0.146 | 0.507 | 0.035 | 0.009 | 0.030 | -0.390 |
| 207.2 | Ag | -0.063 | -0.011 | -0.161 | -1.029 | -0.059 | 0.029 |
| 225.4 | Ag | -0.276 | -1.263 | 0.671 | 0.104 | -0.026 | -0.158 |
| 228.8 | Ag | 0.148 | -0.422 | 0.395 | -0.111 | -0.207 | -0.018 |
| 235.3 | Ag | -0.007 | 0.215 | 0.197 | -0.462 | -0.334 | -0.050 |
| 241.9 | Ag | -0.078 | 0.020 | -0.017 | -0.043 | -0.096 | 0.570 |
| 243.6 | Ag | -0.044 | 0.194 | 0.464 | -0.035 | 0.320 | 0.154 |
| 255.9 | Ag | -0.572 | -0.561 | -0.197 | -0.228 | 0.246 | -0.510 |
| 264.6 | Ag | 0.090 | -0.762 | -0.002 | 0.011 | -0.002 | -0.004 |
| 267.7 | Ag | 0.750 | 0.422 | 0.379 | 0.409 | -0.063 | 0.183 |
| 272.9 | Ag | 1.562 | 0.167 | 1.069 | 0.037 | -0.018 | 0.541 |
| 286.5 | Ag | -1.899 | -0.926 | -1.115 | -0.001 | -0.371 | -0.375 |
| 293.7 | Ag | -2.062 | -1.357 | -1.003 | 0.146 | -0.090 | -0.096 |
| 295.1 | Ag | 0.854 | 0.839 | 0.831 | -0.371 | -0.356 | 0.189 |
| 299.9 | Ag | -1.044 | -0.438 | 0.057 | -0.135 | -0.017 | 0.032 |
| 317.9 | Ag | -0.998 | -0.343 | 0.023 | 0.420 | 0.410 | -0.104 |
| 333.2 | Ag | -0.787 | -0.660 | -0.727 | -0.316 | -0.564 | 0.057 |
| 338.6 | Ag | 0.067 | -0.402 | 0.439 | -0.179 | -0.096 | -0.925 |
| 350.8 | Ag | -0.285 | -0.443 | -0.299 | -0.071 | -0.156 | 0.767 |
| 367.8 | Ag | -0.161 | 0.018 | 0.676 | -0.198 | 0.249 | 0.154 |
| 611.0 | Ag | 1.022 | 1.543 | 2.596 | -0.125 | -0.021 | -0.974 |
| 664.7 | Ag | -0.123 | 0.054 | 0.083 | -1.553 | 0.475 | 0.030 |

### The lines of a powder

A powder sees only a tensor's mean a and its anisotropy γ, summed in squares over any partners. The activity, here for each primitive cell, is 45a² + 7γ², and the depolarisation ratio is 3γ²/(45a² + 4γ²), which is 0.75 unless the mode keeps the whole symmetry. For the strongest line, at 294 cm⁻¹ (Ag), a² = 2.1729 and γ² = 0.9877 Å⁴/amu, so 45a² + 7γ² = 104.69. A line's area is the activity times (ν₀ − ν)⁴ (n + 1)/ν, where ν₀ is the laser's 18,797 cm⁻¹ and n is the mode's occupation, here 0.324 at 300 K. As the share of the light that is sent straight back, this line's is 59.1 × 10⁻⁹ per cm and steradian.

| cm⁻¹ | Symmetry | a² | γ² | Activity (Å⁴/amu) | Depolarisation | Area (strongest = 100) | Kinetic energy and motion |
| --- | --- | --- | --- | --- | --- | --- | --- |
| 38.1 | Ag | 0.0073 | 0.0558 | 0.719 | 0.30 | 25.3 | Cl 67%, Cr 27% |
| 51.1 | Ag | 0.0021 | 0.0109 | 0.170 | 0.24 | 3.4 | Cl 63%, Cr 30% |
| 99.1 | Ag | 0.0003 | 0.0924 | 0.660 | 0.72 | 3.9 | Cl 72%, Cr 18% |
| 102.1 | Ag | 0.0222 | 0.0686 | 1.48 | 0.16 | 8.3 | Cl 75%, Cr 18% |
| 106.1 | Ag | 0.0004 | 0.314 | 2.22 | 0.74 | 11.6 | Cl 50%, Na 39% |
| 110.5 | Ag | 0.0036 | 0.140 | 1.14 | 0.58 | 5.5 | Cl 48%, Na 44% |
| 117.9 | Ag | 0 | 0.230 | 1.61 | 0.75 | 7.0 | Cl 77%, Na 20% |
| 119.7 | Ag | 0.0052 | 0.545 | 4.05 | 0.68 | 17.1 | Cl 81% |
| 124.1 | Ag | 0 | 0.555 | 3.89 | 0.75 | 15.3 | Cl 58%, Na 35% |
| 128.8 | Ag | 0.0354 | 0.182 | 2.87 | 0.23 | 10.6 | Cl 61%, Cr 21% |
| 137.2 | Ag | 0.0058 | 0.115 | 1.07 | 0.48 | 3.5 | Cl 87% |
| 145.4 | Ag | 0.0535 | 1.57 | 13.4 | 0.54 | 40.0 | Cl 74% |
| 164.0 | Ag | 0.0017 | 2.95 | 20.8 | 0.75 | 50.6 | Cl 76%, Cr 21% |
| 167.9 | Ag | 0.0033 | 0.726 | 5.23 | 0.71 | 12.3 | Cl 53%, Cr 43% |
| 171.5 | Ag | 0.0016 | 1.18 | 8.33 | 0.74 | 18.8 | Cl 74%, Cr 19% |
| 188.9 | Ag | 0.0006 | 0.324 | 2.30 | 0.73 | 4.4 | Cl 57%, Cr 29% |
| 189.7 | Ag | 0.0006 | 0.185 | 1.32 | 0.72 | 2.5 | Cl 60%, Cr 24% |
| 205.3 | Ag | 0.0525 | 0.643 | 6.86 | 0.39 | 11.5 | Na 43%, Cl 36%, Cr 20% |
| 207.2 | Ag | 0.0061 | 3.21 | 22.7 | 0.73 | 37.6 | Cl 59%, Cr 39% |
| 225.4 | Ag | 0.0836 | 2.91 | 24.2 | 0.57 | 34.9 | Cl 91% |
| 228.8 | Ag | 0.0016 | 0.693 | 4.92 | 0.73 | 6.9 | Cl 90%; stretches Cr–Cl |
| 235.3 | Ag | 0.0182 | 1.03 | 8.03 | 0.63 | 10.8 | Cl 76%, Cr 18%; stretches Cr–Cl |
| 241.9 | Ag | 0.0006 | 1.02 | 7.14 | 0.74 | 9.2 | Cl 94%; stretches Cr–Cl |
| 243.6 | Ag | 0.0421 | 0.576 | 5.93 | 0.41 | 7.6 | Cl 92%; stretches Cr–Cl |
| 255.9 | Ag | 0.196 | 1.26 | 17.6 | 0.27 | 20.8 | Cl 83%; stretches Cr–Cl |
| 264.6 | Ag | 0.0504 | 0.657 | 6.87 | 0.40 | 7.7 | Cl 57%, O 33% |
| 267.7 | Ag | 0.267 | 0.739 | 17.2 | 0.15 | 18.9 | Cl 69%, O 21%; stretches Cr–Cl |
| 272.9 | Ag | 0.870 | 2.38 | 55.8 | 0.15 | 59.7 | Cl 80% |
| 286.5 | Ag | 1.72 | 1.63 | 89.0 | 0.06 | 88.3 | Cl 67%, Cr 31%; stretches Cr–Cl |
| 293.7 | Ag | 2.17 | 0.988 | 105 | 0.03 | 100.0 | Cl 69%, Cr 30%; stretches Cr–Cl |
| 295.1 | Ag | 0.708 | 0.901 | 38.2 | 0.08 | 36.2 | Cl 70%, Cr 29%; stretches Cr–Cl |
| 299.9 | Ag | 0.226 | 0.970 | 16.9 | 0.21 | 15.7 | Cl 49%, Cr 47%; stretches Cr–Cl |
| 317.9 | Ag | 0.193 | 1.87 | 21.8 | 0.35 | 18.4 | Cr 48%, Cl 45%; stretches Cr–Cl |
| 333.2 | Ag | 0.525 | 1.28 | 32.6 | 0.13 | 25.7 | Cr 53%, Cl 40%; stretches Cr–Cl |
| 338.6 | Ag | 0.0012 | 3.22 | 22.6 | 0.75 | 17.5 | Cr 65%, Cl 30%; stretches Cr–Cl |
| 350.8 | Ag | 0.117 | 1.88 | 18.4 | 0.44 | 13.5 | Cr 65%, Cl 34%; stretches Cr–Cl |
| 367.8 | Ag | 0.0315 | 0.958 | 8.13 | 0.55 | 5.6 | Cr 62%, Cl 36%; stretches Cr–Cl |
| 611.0 | Ag | 2.96 | 4.82 | 167 | 0.09 | 57.1 | O 80%, Cr 19%; stretches Cr–O symmetrically |
| 664.7 | Ag | 0 | 7.95 | 55.6 | 0.75 | 17.1 | O 83%, Cr 17%; stretches Cr–O out of phase |

The Raman tensors are static ones, which hold for a laser well below the crystal's electronic transitions. On its k-mesh, r²SCAN+rVV10+U gives a gap of 1.57 eV and a smallest direct gap of 1.60 eV. The HSE06 run for the field gives a gap of 2.77 eV on its own mesh. The laser's 2.33 eV lies within the range of these gaps, so the light may be absorbed, and the scattering may be resonant or nearly so.

These gaps are only a guide to where absorption starts, since semilocal functionals tend to make gaps too small, a k-mesh can miss the band edges, and excitons are left out. The modes' frequencies and symmetries don't depend on the laser, but the strengths are those of scattering far from resonance, and a spectrum measured with this laser may have different ones.

A band gap doesn't give the energies of any transitions within the d shell of Cr, which can lie below it. One near the laser's energy could change the lines' strengths.

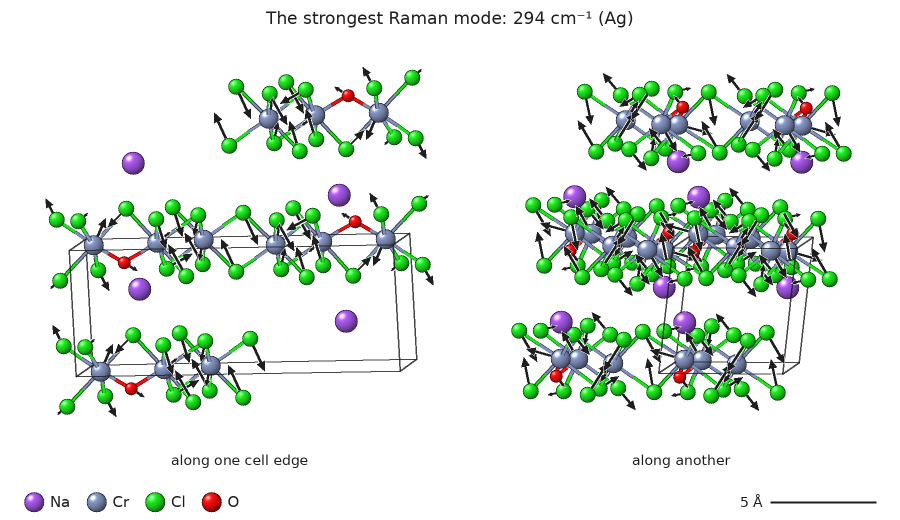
The strongest Raman mode of polymorph F1 of NaCr3Cl8O, at 294 cm⁻¹ (Ag). Its kinetic energy and motion: Cl 69%, Cr 30%; stretches Cr–Cl. The arrows give the atoms' displacements, much enlarged and seen along two edges of the cell. Those under 15% of the largest are left out.

With each line a Lorentzian of 6 cm⁻¹, an assumed width, the spectrum's peaks are as follows, in % of the tallest.

| cm⁻¹ | Height |
| --- | --- |
| 38 | 17.3 |
| 51 | 3.4 |
| 106 | 13.1 |
| 120 | 20.7 |
| 124 | 18.6 |
| 146 | 29.4 |
| 164 | 40.4 |
| 189 | 7.3 |
| 207 | 32.9 |
| 226 | 28.3 |
| 235 | 13.5 |
| 242 | 14.8 |
| 256 | 19.1 |
| 273 | 49.5 |
| 287 | 75.8 |
| 294 | 100.0 |
| 318 | 16.0 |
| 334 | 22.0 |
| 338 | 17.9 |
| 351 | 11.0 |
| 368 | 4.7 |
| 611 | 38.4 |
| 665 | 11.6 |

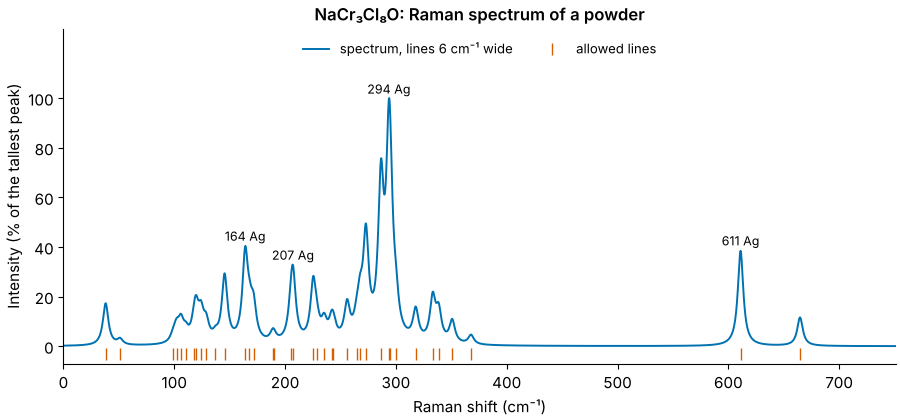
The Stokes Raman spectrum of a powder of polymorph F1 of NaCr3Cl8O, for a laser at 532 nm and 300 K, with resonance left out, with an assumed width of 6 cm⁻¹. The ticks mark every real line that symmetry allows.

### Error bars

Strong modes were repeated from a mesh of 4×4×2, which returned:

| cm⁻¹ | Symmetry | Q | At +Q | At −Q |
| --- | --- | --- | --- | --- |
| 293.7 | Ag | 0.6808 | 2.987008 3.720998 3.841296 -0.005281 -0.051449 -0.002452 | 3.052094 3.764178 3.873887 -0.010230 -0.048646 0.000453 |
| 164.0 | Ag | 0.5404 | 3.006127 3.751465 3.863646 -0.006452 -0.052921 -0.004279 | 3.031609 3.735740 3.850011 -0.009707 -0.047073 0.002234 |

For the mode at 294 cm⁻¹ (Ag), the tensor above, which is averaged over the symmetry, has a summed square of 7.177 Å⁴/amu. Times (8πQ/V)², with V = 546.86 Å³, that is 0.007026 for the change in ε∞. The repeat gives 0.007244, which differs by 4%, rounded up. For the mode at 164 cm⁻¹ (Ag), the tensor above, which is averaged over the symmetry, has a summed square of 1.974 Å⁴/amu. Times (8πQ/V)², with V = 546.86 Å³, that is 0.001218 for the change in ε∞. The repeat gives 0.001257, which differs by 4%, rounded up. The areas are uncertain by about as much.

The error bars are numerical, and rounded up. They leave out the functional's own error, which is usually the larger, and all effects of temperature.


```
Our DFT code, HSE06 with spin, ε∞ of a frozen mode: 26 atoms (P-1 at rest), 3×3×1 k-points, 500 eV, 60 s (median of 78 runs) on one NVIDIA GB200 GPU
Our DFT code, HSE06 with spin, ε∞ of a frozen mode, from a finer mesh: 26 atoms (P-1 at rest), 4×4×2 k-points, 500 eV, 3.5 min (median of 4 runs) on one NVIDIA GB200 GPU
```

### Limits

The polarisability is the static one. Widths are assumed, and overtones and longitudinal lines are left out.

## The vibrations under pressure: polymorph F1 of NaCr3Cl8O

The state of this polymorph that was run is S1.

The modes are from r²SCAN+rVV10 with a Hubbard U of 3.52 eV on Cr, in our DFT code. The log of the vibrations tells of the spins and the U.

Pressure shortens bonds and usually raises their frequencies, and a mode that falls instead may point to a coming distortion. The elastic constants and the atoms' shifts under strain, from strained cells, gave the cell and the atoms for a small pressure of each sign. Each of those cells then had its force constants calculated as the relaxed one had, by displacements of 0.015 Å in r²SCAN+rVV10 with a Hubbard U of 3.52 eV on Cr, in our DFT code.

### The squeezed cell

Its vectors, as rows in Å, are:

```
 5.9550   0.0000  -0.0118
-0.6046   6.0165   0.0006
-0.5506  -3.0895  15.0823
```

It returned this stress in GPa, positive in tension:

```
-0.3197  -0.0019  -0.0018
-0.0019  -0.3108   0.0008
-0.0018   0.0008  -0.3135
```

So its pressure is +0.3153 GPa from the relaxed cell's -0.0006, at a volume -1.20% from it. The largest force left on an atom is 2.7 meV/Å. Its displaced cells returned these forces in eV/Å, with the shifts in Å:

```
at rest
O1 -0.00044 -0.00012 -0.00234
O2 0.00044 0.00012 0.00234
Na1 -0.00199 -0.00107 -0.00103
Na2 0.00199 0.00107 0.00103
Cl1 -0.00106 -0.00015 -0.00058
Cl2 -0.00010 -0.00010 -0.00017
Cl3 -0.00026 0.00144 0.00019
Cl4 -0.00050 -0.00021 0.00013
Cl5 0.00171 -0.00002 -0.00104
Cl6 0.00052 0.00130 -0.00093
Cl7 -0.00052 -0.00130 0.00093
Cl8 0.00186 -0.00037 0.00055
Cl9 -0.00024 -0.00016 -0.00022
Cl10 0.00106 0.00015 0.00058
Cl11 0.00010 0.00010 0.00017
Cl12 0.00026 -0.00144 -0.00019
Cl13 0.00024 0.00016 0.00022
Cl14 -0.00186 0.00037 -0.00055
Cl15 -0.00171 0.00002 0.00104
Cl16 0.00050 0.00021 -0.00013
Cr1 0.00208 0.00067 -0.00031
Cr2 -0.00018 0.00068 -0.00043
Cr3 -0.00208 -0.00067 0.00031
Cr4 -0.00175 0.00074 -0.00187
Cr5 0.00018 -0.00068 0.00043
Cr6 0.00175 -0.00074 0.00187

O1 moved by 0.01500 0.00000 -0.00003
O1 -0.21516 0.10109 0.00211
O2 -0.00049 -0.00026 0.00247
Na1 -0.00241 -0.00124 -0.00078
Na2 0.02926 -0.01825 0.00028
Cl1 0.00257 0.00303 -0.00483
Cl2 -0.00018 -0.00013 -0.00013
Cl3 -0.00036 0.00145 0.00002
Cl4 -0.00073 -0.00013 -0.00028
Cl5 0.00161 -0.00006 -0.00098
Cl6 0.00037 0.00128 -0.00117
Cl7 -0.00109 -0.00137 0.00040
Cl8 0.00174 -0.00040 0.00057
Cl9 -0.00037 -0.00318 -0.00601
Cl10 -0.00228 0.00053 0.00466
Cl11 -0.00365 0.00013 -0.00527
Cl12 -0.00072 -0.00457 0.00505
Cl13 -0.00355 -0.00064 0.00402
Cl14 0.02201 -0.01173 0.00002
Cl15 0.00130 0.00327 0.00571
Cl16 -0.00316 -0.00052 -0.00382
Cr1 0.00628 0.00296 0.00175
Cr2 0.00010 0.00082 -0.00017
Cr3 -0.00167 -0.00071 0.00070
Cr4 0.00247 0.00284 -0.00381
Cr5 0.08027 -0.03387 0.07378
Cr6 0.08783 -0.04032 -0.07428

O1 moved by -0.01500 0.00000 0.00003
O1 0.21425 -0.09965 -0.00635
O2 0.00136 0.00050 0.00220
Na1 -0.00158 -0.00090 -0.00127
Na2 -0.02733 0.02214 0.00183
Cl1 -0.00462 -0.00319 0.00356
Cl2 -0.00001 -0.00007 -0.00021
Cl3 -0.00015 0.00143 0.00036
Cl4 -0.00027 -0.00029 0.00054
Cl5 0.00180 0.00002 -0.00111
Cl6 0.00067 0.00134 -0.00070
Cl7 0.00005 -0.00124 0.00147
Cl8 0.00197 -0.00033 0.00053
Cl9 -0.00004 0.00282 0.00546
Cl10 0.00438 -0.00020 -0.00346
Cl11 0.00384 0.00009 0.00557
Cl12 0.00127 0.00166 -0.00534
Cl13 0.00402 0.00103 -0.00351
Cl14 -0.02511 0.01197 -0.00109
Cl15 -0.00467 -0.00311 -0.00352
Cl16 0.00416 0.00103 0.00348
Cr1 -0.00207 -0.00161 -0.00234
Cr2 -0.00046 0.00054 -0.00068
Cr3 -0.00249 -0.00063 -0.00008
Cr4 -0.00592 -0.00136 0.00005
Cr5 -0.07950 0.03107 -0.06949
Cr6 -0.08356 0.03696 0.07413

O1 moved by -0.00150 0.01492 0.00000
O1 0.12074 -0.12867 -0.00821
O2 0.00016 0.00065 0.00220
Na1 -0.00185 -0.00072 -0.00071
Na2 -0.02195 0.01726 0.00157
Cl1 0.00200 0.00007 -0.00702
Cl2 -0.00002 -0.00009 -0.00020
Cl3 -0.00021 0.00146 0.00027
Cl4 -0.00033 -0.00023 0.00039
Cl5 0.00176 0.00001 -0.00110
Cl6 0.00036 0.00140 -0.00077
Cl7 -0.00085 -0.00105 0.00081
Cl8 0.00171 -0.00027 0.00047
Cl9 -0.00219 0.00007 0.00456
Cl10 0.00304 -0.00050 -0.00179
Cl11 0.00226 -0.00042 0.00374
Cl12 -0.00112 -0.00119 -0.00463
Cl13 -0.00082 0.00976 0.00603
Cl14 -0.01526 0.00331 -0.00101
Cl15 0.00165 0.00108 0.00841
Cl16 -0.00070 0.00901 -0.00657
Cr1 0.00437 -0.00259 -0.00175
Cr2 -0.00039 0.00054 -0.00040
Cr3 -0.00225 -0.00072 0.00016
Cr4 -0.00010 -0.00257 -0.00072
Cr5 -0.04308 0.04497 -0.04925
Cr6 -0.04694 0.04944 0.05554

O1 moved by 0.00150 -0.01492 0.00000
O1 -0.12183 0.12656 0.00395
O2 0.00073 -0.00042 0.00247
Na1 -0.00214 -0.00141 -0.00135
Na2 0.02450 -0.01450 0.00052
Cl1 -0.00409 -0.00043 0.00584
Cl2 -0.00017 -0.00012 -0.00014
Cl3 -0.00031 0.00141 0.00011
Cl4 -0.00067 -0.00019 -0.00012
Cl5 0.00165 -0.00005 -0.00098
Cl6 0.00068 0.00121 -0.00109
Cl7 -0.00019 -0.00157 0.00106
Cl8 0.00201 -0.00047 0.00062
Cl9 0.00174 -0.00041 -0.00503
Cl10 -0.00094 0.00078 0.00298
Cl11 -0.00208 0.00060 -0.00344
Cl12 0.00166 -0.00169 0.00427
Cl13 0.00128 -0.00971 -0.00583
Cl14 0.01182 -0.00254 -0.00008
Cl15 -0.00501 -0.00109 -0.00628
Cl16 0.00169 -0.00884 0.00655
Cr1 -0.00026 0.00393 0.00111
Cr2 0.00003 0.00083 -0.00046
Cr3 -0.00192 -0.00062 0.00046
Cr4 -0.00345 0.00406 -0.00298
Cr5 0.04397 -0.04532 0.05123
Cr6 0.05131 -0.04998 -0.05338

O1 moved by -0.00054 -0.00301 0.01469
O1 -0.01588 0.01838 -0.31652
O2 0.00070 -0.00008 0.01286
Na1 -0.00243 -0.00075 -0.00572
Na2 0.00440 -0.00049 0.01125
Cl1 -0.00714 -0.00537 0.00425
Cl2 -0.00125 0.00159 0.00238
Cl3 0.00083 0.00002 0.00334
Cl4 0.00085 -0.00175 0.00331
Cl5 -0.00020 0.00170 0.00204
Cl6 0.00046 0.00092 0.00415
Cl7 -0.00121 -0.00159 0.00605
Cl8 0.00155 -0.00039 0.00438
Cl9 -0.00579 0.00552 0.00582
Cl10 0.00245 -0.00232 0.01232
Cl11 -0.00138 0.00308 0.01137
Cl12 0.00593 -0.00774 0.00703
Cl13 0.00177 0.00542 0.00069
Cl14 0.00027 -0.00015 -0.01787
Cl15 0.00297 0.00516 0.00288
Cl16 -0.00058 -0.00980 0.00435
Cr1 0.00161 0.00033 -0.00776
Cr2 0.00001 0.00152 -0.01244
Cr3 -0.00160 -0.00068 -0.01090
Cr4 -0.00196 0.00162 -0.01082
Cr5 0.06556 -0.04300 0.15459
Cr6 -0.04996 0.02882 0.12893

O1 moved by 0.00054 0.00301 -0.01469
O1 0.00206 -0.01065 0.30840
O2 0.00018 0.00032 -0.00812
Na1 -0.00155 -0.00139 0.00365
Na2 -0.00038 0.00262 -0.00911
Cl1 0.00521 0.00524 -0.00542
Cl2 0.00105 -0.00178 -0.00272
Cl3 -0.00134 0.00284 -0.00295
Cl4 -0.00184 0.00132 -0.00303
Cl5 0.00361 -0.00173 -0.00412
Cl6 0.00058 0.00169 -0.00601
Cl7 0.00016 -0.00102 -0.00418
Cl8 0.00216 -0.00035 -0.00327
Cl9 0.00548 -0.00602 -0.00648
Cl10 -0.00045 0.00267 -0.01155
Cl11 0.00141 -0.00278 -0.01065
Cl12 -0.00522 0.00463 -0.00714
Cl13 -0.00144 -0.00519 -0.00008
Cl14 -0.00385 0.00093 0.01670
Cl15 -0.00631 -0.00502 -0.00094
Cl16 0.00140 0.00985 -0.00463
Cr1 0.00258 0.00107 0.00724
Cr2 -0.00037 -0.00016 0.01153
Cr3 -0.00256 -0.00067 0.01148
Cr4 -0.00148 -0.00013 0.00694
Cr5 -0.05805 0.03798 -0.14250
Cr6 0.05898 -0.03426 -0.13304

Na1 moved by 0.01500 0.00000 -0.00003
O1 -0.00086 -0.00001 -0.00277
O2 0.02773 -0.01955 0.00163
Na1 -0.05378 0.01680 -0.00189
Na2 0.00169 0.00122 0.00122
Cl1 -0.00158 -0.00070 0.00010
Cl2 -0.00080 -0.00060 -0.00074
Cl3 -0.00086 0.00169 -0.00035
Cl4 -0.00150 0.00183 0.00147
Cl5 0.00367 -0.00126 -0.00457
Cl6 0.00023 0.00142 -0.00097
Cl7 -0.00102 -0.00111 0.00122
Cl8 0.00041 0.00193 0.00049
Cl9 -0.00102 0.00177 -0.00178
Cl10 0.00387 -0.00122 0.00537
Cl11 0.00010 0.00009 0.00016
Cl12 0.00020 -0.00141 -0.00030
Cl13 -0.00048 0.00032 0.00080
Cl14 -0.00233 0.00055 -0.00078
Cl15 -0.00178 0.00001 0.00112
Cl16 0.00049 0.00022 -0.00014
Cr1 0.00225 0.00066 -0.00032
Cr2 0.00939 0.00047 0.00285
Cr3 0.00196 -0.00176 0.00038
Cr4 0.00802 0.00127 -0.00492
Cr5 0.00031 -0.00070 0.00067
Cr6 0.00569 -0.00193 0.00204

Na1 moved by -0.01500 0.00000 0.00003
O1 -0.00003 -0.00022 -0.00191
O2 -0.02886 0.02147 0.00311
Na1 0.05124 -0.02074 -0.00027
Na2 0.00229 0.00091 0.00084
Cl1 -0.00054 0.00039 -0.00126
Cl2 0.00059 0.00039 0.00040
Cl3 0.00034 0.00119 0.00072
Cl4 0.00051 -0.00228 -0.00122
Cl5 -0.00002 0.00116 0.00221
Cl6 0.00080 0.00119 -0.00090
Cl7 -0.00002 -0.00150 0.00065
Cl8 0.00335 -0.00258 0.00060
Cl9 0.00055 -0.00214 0.00136
Cl10 -0.00149 0.00146 -0.00388
Cl11 0.00010 0.00011 0.00018
Cl12 0.00031 -0.00146 -0.00009
Cl13 0.00094 0.00000 -0.00035
Cl14 -0.00138 0.00019 -0.00032
Cl15 -0.00163 0.00002 0.00096
Cl16 0.00050 0.00020 -0.00012
Cr1 0.00192 0.00068 -0.00030
Cr2 -0.00975 0.00103 -0.00375
Cr3 -0.00609 0.00040 0.00023
Cr4 -0.01152 0.00033 0.00120
Cr5 0.00006 -0.00066 0.00019
Cr6 -0.00216 0.00045 0.00171

Na1 moved by -0.00150 0.01492 0.00000
O1 -0.00056 0.00020 -0.00191
O2 -0.02317 0.01634 0.00295
Na1 0.02275 -0.03509 -0.00156
Na2 0.00218 0.00094 0.00118
Cl1 -0.00085 0.00082 -0.00140
Cl2 0.00035 0.00131 0.00041
Cl3 -0.00036 0.00072 0.00067
Cl4 -0.00026 0.00454 0.00436
Cl5 0.00070 0.00006 0.00045
Cl6 0.00044 0.00151 -0.00122
Cl7 -0.00052 -0.00125 0.00076
Cl8 0.00176 0.00393 0.00039
Cl9 0.00022 0.00355 -0.00427
Cl10 -0.00002 0.00017 -0.00107
Cl11 0.00007 0.00012 0.00021
Cl12 0.00029 -0.00144 -0.00012
Cl13 0.00017 -0.00054 -0.00024
Cl14 -0.00186 0.00044 -0.00040
Cl15 -0.00164 0.00002 0.00096
Cl16 0.00046 0.00022 -0.00021
Cr1 0.00208 0.00060 -0.00021
Cr2 -0.00111 0.00402 -0.00692
Cr3 -0.00133 -0.00253 0.00224
Cr4 -0.00254 0.00435 0.00456
Cr5 0.00018 -0.00068 0.00037
Cr6 0.00258 -0.00230 0.00002

Na1 moved by 0.00150 -0.01492 0.00000
O1 -0.00031 -0.00043 -0.00277
O2 0.02266 -0.01548 0.00176
Na1 -0.02506 0.03261 -0.00048
Na2 0.00181 0.00119 0.00087
Cl1 -0.00127 -0.00111 0.00024
Cl2 -0.00056 -0.00150 -0.00076
Cl3 -0.00015 0.00215 -0.00028
Cl4 -0.00088 -0.00526 -0.00434
Cl5 0.00271 -0.00007 -0.00253
Cl6 0.00060 0.00109 -0.00064
Cl7 -0.00052 -0.00136 0.00111
Cl8 0.00208 -0.00439 0.00070
Cl9 -0.00084 -0.00413 0.00405
Cl10 0.00212 0.00015 0.00222
Cl11 0.00013 0.00008 0.00014
Cl12 0.00022 -0.00143 -0.00027
Cl13 0.00030 0.00086 0.00068
Cl14 -0.00185 0.00030 -0.00070
Cl15 -0.00178 0.00002 0.00112
Cl16 0.00054 0.00020 -0.00005
Cr1 0.00208 0.00074 -0.00041
Cr2 0.00073 -0.00271 0.00602
Cr3 -0.00286 0.00122 -0.00162
Cr4 -0.00099 -0.00293 -0.00827
Cr5 0.00019 -0.00068 0.00049
Cr6 0.00090 0.00086 0.00372

Na1 moved by -0.00054 -0.00301 0.01469
O1 -0.00016 0.00016 -0.00701
O2 0.00286 -0.00159 0.01253
Na1 -0.00495 0.00442 -0.02082
Na2 0.00217 0.00125 0.00297
Cl1 0.00066 -0.00019 -0.00075
Cl2 -0.00242 -0.00074 0.00032
Cl3 -0.00038 0.00075 0.00082
Cl4 0.00023 0.00222 0.00248
Cl5 -0.00190 0.00108 0.00137
Cl6 0.00072 0.00119 -0.00302
Cl7 -0.00025 -0.00124 -0.00140
Cl8 0.00192 -0.00136 0.00463
Cl9 -0.00125 -0.00436 0.00472
Cl10 0.00596 -0.00095 0.00474
Cl11 0.00052 -0.00061 -0.00086
Cl12 -0.00019 -0.00083 -0.00151
Cl13 0.00025 0.00085 0.00083
Cl14 -0.00192 0.00040 -0.00241
Cl15 -0.00094 -0.00069 -0.00022
Cl16 0.00007 0.00084 -0.00127
Cr1 0.00188 0.00080 0.00417
Cr2 0.00294 -0.00203 -0.00796
Cr3 -0.00164 0.00281 0.00567
Cr4 -0.00474 0.00180 -0.01176
Cr5 0.00008 -0.00115 0.00532
Cr6 0.00050 -0.00282 0.00841

Na1 moved by 0.00054 0.00301 -0.01469
O1 -0.00072 -0.00039 0.00233
O2 -0.00174 0.00166 -0.00781
Na1 0.00048 -0.00591 0.01854
Na2 0.00182 0.00088 -0.00090
Cl1 -0.00276 -0.00011 -0.00038
Cl2 0.00222 0.00058 -0.00079
Cl3 -0.00013 0.00213 -0.00045
Cl4 -0.00127 -0.00272 -0.00222
Cl5 0.00555 -0.00117 -0.00359
Cl6 0.00032 0.00143 0.00115
Cl7 -0.00079 -0.00137 0.00326
Cl8 0.00182 0.00061 -0.00352
Cl9 0.00062 0.00372 -0.00497
Cl10 -0.00354 0.00121 -0.00339
Cl11 -0.00032 0.00081 0.00120
Cl12 0.00070 -0.00204 0.00113
Cl13 0.00022 -0.00053 -0.00038
Cl14 -0.00179 0.00035 0.00131
Cl15 -0.00247 0.00073 0.00230
Cl16 0.00092 -0.00042 0.00101
Cr1 0.00229 0.00054 -0.00478
Cr2 -0.00334 0.00343 0.00718
Cr3 -0.00255 -0.00419 -0.00504
Cr4 0.00122 -0.00033 0.00793
Cr5 0.00029 -0.00021 -0.00446
Cr6 0.00297 0.00132 -0.00466

Cl1 moved by 0.01500 0.00000 -0.00003
O1 0.00316 0.00329 -0.00780
O2 -0.00287 0.00178 0.00407
Na1 -0.00250 -0.00090 0.00073
Na2 0.00478 0.00024 0.00596
Cl1 -0.09463 -0.01677 -0.03379
Cl2 -0.00029 0.00018 0.00028
Cl3 -0.00025 0.00116 0.00083
Cl4 -0.00044 -0.00053 0.00043
Cl5 0.00146 0.00020 -0.00066
Cl6 0.00034 0.00131 -0.00010
Cl7 -0.00067 -0.00131 0.00173
Cl8 0.00427 -0.00232 0.00522
Cl9 -0.00316 -0.00184 -0.00194
Cl10 0.02085 0.00525 0.00579
Cl11 -0.00007 0.00024 0.00042
Cl12 0.00026 -0.00146 0.00005
Cl13 0.01018 0.00355 -0.00062
Cl14 -0.00468 -0.00388 0.00168
Cl15 -0.00304 0.00021 0.00226
Cl16 0.00045 0.00023 0.00003
Cr1 0.00292 0.00024 -0.00208
Cr2 0.00053 0.00060 -0.00290
Cr3 -0.00185 -0.00066 -0.00122
Cr4 0.03385 -0.00764 0.01840
Cr5 0.00234 -0.00063 0.00033
Cr6 0.02907 0.01947 0.00288

Cl1 moved by -0.01500 0.00000 0.00003
O1 -0.00403 -0.00358 0.00316
O2 0.00380 -0.00157 0.00071
Na1 -0.00147 -0.00123 -0.00279
Na2 -0.00058 0.00185 -0.00360
Cl1 0.09439 0.01693 0.03400
Cl2 0.00010 -0.00039 -0.00063
Cl3 -0.00027 0.00171 -0.00045
Cl4 -0.00056 0.00010 -0.00017
Cl5 0.00196 -0.00023 -0.00143
Cl6 0.00071 0.00131 -0.00177
Cl7 -0.00037 -0.00130 0.00014
Cl8 -0.00058 0.00161 -0.00418
Cl9 0.00272 0.00153 0.00157
Cl10 -0.01893 -0.00523 -0.00493
Cl11 0.00026 -0.00003 -0.00007
Cl12 0.00026 -0.00141 -0.00043
Cl13 -0.00972 -0.00296 0.00106
Cl14 0.00094 0.00463 -0.00278
Cl15 -0.00038 -0.00018 -0.00019
Cl16 0.00055 0.00020 -0.00030
Cr1 0.00124 0.00110 0.00146
Cr2 -0.00091 0.00076 0.00204
Cr3 -0.00231 -0.00068 0.00184
Cr4 -0.03877 0.00992 -0.02378
Cr5 -0.00197 -0.00077 0.00056
Cr6 -0.02608 -0.02211 0.00097

Cl1 moved by -0.00150 0.01492 0.00000
O1 0.00233 0.00014 -0.00699
O2 0.00116 -0.00067 -0.00045
Na1 -0.00248 -0.00018 -0.00109
Na2 0.00037 0.00103 -0.00064
Cl1 -0.00706 -0.09254 0.02222
Cl2 0.00012 -0.00049 -0.00071
Cl3 -0.00039 0.00184 -0.00058
Cl4 -0.00057 0.00014 -0.00032
Cl5 0.00188 -0.00035 -0.00144
Cl6 0.00062 0.00136 -0.00191
Cl7 -0.00044 -0.00124 -0.00005
Cl8 -0.00117 -0.00073 -0.00301
Cl9 -0.00093 0.02271 -0.00067
Cl10 0.00433 -0.00035 0.00526
Cl11 0.00026 -0.00023 -0.00035
Cl12 0.00011 -0.00107 -0.00080
Cl13 0.00227 0.01483 0.00114
Cl14 -0.00282 0.00756 -0.00436
Cl15 -0.00146 -0.00026 0.00080
Cl16 0.00046 0.00059 -0.00056
Cr1 0.00200 0.00073 0.00160
Cr2 -0.00058 0.00060 0.00265
Cr3 -0.00219 -0.00071 0.00221
Cr4 -0.01170 0.01347 -0.01197
Cr5 0.00039 -0.00140 0.00329
Cr6 0.01553 0.03522 -0.00328

Cl1 moved by 0.00150 -0.01492 0.00000
O1 -0.00312 -0.00029 0.00223
O2 -0.00023 0.00087 0.00518
Na1 -0.00150 -0.00197 -0.00100
Na2 0.00358 0.00112 0.00267
Cl1 0.00753 0.09505 -0.02332
Cl2 -0.00032 0.00029 0.00037
Cl3 -0.00013 0.00103 0.00096
Cl4 -0.00043 -0.00057 0.00058
Cl5 0.00154 0.00032 -0.00065
Cl6 0.00043 0.00125 0.00005
Cl7 -0.00060 -0.00137 0.00191
Cl8 0.00486 -0.00002 0.00408
Cl9 0.00034 -0.02299 -0.00015
Cl10 -0.00213 0.00072 -0.00407
Cl11 -0.00006 0.00043 0.00070
Cl12 0.00041 -0.00181 0.00042
Cl13 -0.00198 -0.01459 -0.00074
Cl14 -0.00089 -0.00692 0.00346
Cl15 -0.00195 0.00029 0.00126
Cl16 0.00054 -0.00017 0.00030
Cr1 0.00216 0.00062 -0.00222
Cr2 0.00023 0.00076 -0.00351
Cr3 -0.00197 -0.00063 -0.00158
Cr4 0.00769 -0.01170 0.00768
Cr5 -0.00001 0.00003 -0.00242
Cr6 -0.01399 -0.03976 0.00779

Cl1 moved by -0.00054 -0.00301 0.01469
O1 -0.00535 -0.00715 0.00223
O2 0.00442 -0.00174 0.01434
Na1 -0.00120 -0.00200 -0.00146
Na2 0.00684 -0.00006 0.00518
Cl1 -0.02674 0.03857 -0.06632
Cl2 -0.00055 0.00057 0.00071
Cl3 0.00013 0.00065 0.00161
Cl4 -0.00034 -0.00087 0.00085
Cl5 0.00132 0.00064 -0.00028
Cl6 0.00023 0.00124 0.00091
Cl7 -0.00076 -0.00137 0.00276
Cl8 0.00667 -0.00204 0.00465
Cl9 0.00215 -0.00416 0.00013
Cl10 0.00456 0.00509 -0.00171
Cl11 -0.00023 0.00053 0.00084
Cl12 0.00051 -0.00183 0.00065
Cl13 -0.00162 -0.00424 -0.00461
Cl14 -0.00282 -0.00595 0.00381
Cl15 -0.00335 0.00040 0.00474
Cl16 0.00062 -0.00030 0.00042
Cr1 0.00303 0.00012 -0.00397
Cr2 0.00016 0.00094 -0.00570
Cr3 -0.00178 -0.00061 -0.00320
Cr4 0.01420 -0.00816 0.02539
Cr5 0.00061 0.00019 -0.00330
Cr6 -0.00071 -0.00847 0.02130

Cl1 moved by 0.00054 0.00301 -0.01469
O1 0.00435 0.00681 -0.00686
O2 -0.00367 0.00203 -0.00997
Na1 -0.00277 -0.00014 -0.00066
Na2 -0.00258 0.00216 -0.00294
Cl1 0.02638 -0.03923 0.06619
Cl2 0.00035 -0.00077 -0.00105
Cl3 -0.00064 0.00223 -0.00123
Cl4 -0.00065 0.00045 -0.00059
Cl5 0.00209 -0.00067 -0.00180
Cl6 0.00080 0.00137 -0.00277
Cl7 -0.00028 -0.00124 -0.00090
Cl8 -0.00305 0.00132 -0.00359
Cl9 -0.00263 0.00400 -0.00059
Cl10 -0.00239 -0.00476 0.00297
Cl11 0.00042 -0.00034 -0.00050
Cl12 0.00000 -0.00104 -0.00104
Cl13 0.00216 0.00456 0.00502
Cl14 -0.00089 0.00647 -0.00483
Cl15 -0.00009 -0.00037 -0.00254
Cl16 0.00037 0.00072 -0.00068
Cr1 0.00114 0.00122 0.00336
Cr2 -0.00053 0.00043 0.00483
Cr3 -0.00238 -0.00074 0.00382
Cr4 -0.01930 0.01054 -0.03044
Cr5 -0.00025 -0.00157 0.00420
Cr6 0.00404 0.00656 -0.01743

Cl2 moved by 0.01500 0.00000 -0.00003
O1 -0.00053 -0.00005 -0.00351
O2 -0.00327 0.00190 0.00107
Na1 -0.00269 -0.00068 -0.00335
Na2 0.00200 0.00104 0.00146
Cl1 -0.00125 0.00005 -0.00101
Cl2 -0.10346 -0.01744 0.03096
Cl3 0.00584 0.00222 0.00087
Cl4 -0.00444 -0.00248 0.00104
Cl5 0.02084 0.00469 -0.00660
Cl6 0.00341 0.00433 0.00320
Cl7 -0.00257 -0.00513 -0.00147
Cl8 0.00458 -0.00253 -0.00388
Cl9 -0.00018 -0.00043 -0.00042
Cl10 0.00089 0.00030 0.00027
Cl11 -0.00006 -0.00006 -0.00001
Cl12 -0.00032 -0.00136 -0.00139
Cl13 0.00021 -0.00001 -0.00030
Cl14 -0.00190 0.00039 -0.00100
Cl15 -0.00164 -0.00008 0.00086
Cl16 0.00026 0.00030 -0.00045
Cr1 0.00362 0.00088 0.00075
Cr2 0.04701 -0.01182 -0.02480
Cr3 0.03223 0.02702 0.00270
Cr4 -0.00110 0.00066 0.00011
Cr5 0.00067 -0.00107 0.00186
Cr6 0.00184 -0.00065 0.00304

Cl2 moved by -0.01500 0.00000 0.00003
O1 -0.00035 -0.00018 -0.00117
O2 0.00420 -0.00170 0.00350
Na1 -0.00128 -0.00144 0.00129
Na2 0.00199 0.00109 0.00060
Cl1 -0.00087 -0.00035 -0.00015
Cl2 0.10588 0.01746 -0.03318
Cl3 -0.00640 0.00083 -0.00051
Cl4 0.00347 0.00208 -0.00085
Cl5 -0.01761 -0.00501 0.00479
Cl6 -0.00245 -0.00180 -0.00516
Cl7 0.00151 0.00254 0.00333
Cl8 -0.00088 0.00182 0.00504
Cl9 -0.00028 0.00011 -0.00002
Cl10 0.00123 0.00001 0.00089
Cl11 0.00026 0.00026 0.00036
Cl12 0.00083 -0.00151 0.00102
Cl13 0.00026 0.00033 0.00074
Cl14 -0.00181 0.00035 -0.00010
Cl15 -0.00178 0.00011 0.00122
Cl16 0.00073 0.00012 0.00019
Cr1 0.00056 0.00045 -0.00137
Cr2 -0.04927 0.01429 0.02590
Cr3 -0.03685 -0.02957 -0.00221
Cr4 -0.00243 0.00083 -0.00385
Cr5 -0.00031 -0.00030 -0.00100
Cr6 0.00166 -0.00083 0.00070

Cl2 moved by -0.00150 0.01492 0.00000
O1 -0.00046 -0.00011 -0.00051
O2 0.00087 -0.00060 0.00530
Na1 -0.00241 0.00024 -0.00118
Na2 0.00198 0.00109 0.00027
Cl1 -0.00075 -0.00053 0.00008
Cl2 -0.00563 -0.10304 -0.02321
Cl3 0.00022 0.01425 -0.00133
Cl4 -0.00135 0.02446 0.00036
Cl5 0.00567 -0.00049 -0.00539
Cl6 0.00129 0.00079 0.00123
Cl7 -0.00162 0.00503 0.00539
Cl8 -0.00165 -0.00053 0.00443
Cl9 -0.00027 0.00019 0.00014
Cl10 0.00121 -0.00018 0.00099
Cl11 -0.00004 0.00035 0.00063
Cl12 0.00045 -0.00165 0.00015
Cl13 0.00007 0.00054 0.00106
Cl14 -0.00186 0.00038 0.00014
Cl15 -0.00200 0.00031 0.00157
Cl16 0.00064 -0.00002 0.00037
Cr1 0.00235 0.00095 -0.00224
Cr2 -0.01444 0.01611 0.01258
Cr3 0.01783 0.04327 0.00580
Cr4 -0.00208 0.00066 -0.00504
Cr5 0.00023 -0.00058 -0.00152
Cr6 0.00175 -0.00087 -0.00006

Cl2 moved by 0.00150 -0.01492 0.00000
O1 -0.00042 -0.00012 -0.00418
O2 0.00007 0.00078 -0.00069
Na1 -0.00156 -0.00239 -0.00083
Na2 0.00201 0.00105 0.00179
Cl1 -0.00137 0.00023 -0.00124
Cl2 0.00830 0.10584 0.02270
Cl3 -0.00092 -0.01148 0.00173
Cl4 0.00020 -0.02488 0.00028
Cl5 -0.00218 0.00052 0.00328
Cl6 -0.00021 0.00189 -0.00308
Cl7 0.00057 -0.00776 -0.00372
Cl8 0.00534 -0.00023 -0.00331
Cl9 -0.00020 -0.00051 -0.00058
Cl10 0.00091 0.00048 0.00017
Cl11 0.00024 -0.00015 -0.00029
Cl12 0.00006 -0.00122 -0.00052
Cl13 0.00040 -0.00022 -0.00063
Cl14 -0.00185 0.00036 -0.00124
Cl15 -0.00141 -0.00028 0.00051
Cl16 0.00035 0.00045 -0.00064
Cr1 0.00182 0.00039 0.00164
Cr2 0.01337 -0.01432 -0.01279
Cr3 -0.02398 -0.04786 -0.00589
Cr4 -0.00142 0.00082 0.00131
Cr5 0.00012 -0.00078 0.00239
Cr6 0.00175 -0.00060 0.00381

Cl2 moved by -0.00054 -0.00301 0.01469
O1 -0.00039 -0.00015 -0.00010
O2 -0.00478 0.00321 0.01339
Na1 -0.00240 -0.00086 -0.00015
Na2 0.00198 0.00110 0.00014
Cl1 -0.00066 -0.00057 0.00011
Cl2 0.03898 0.00208 -0.06213
Cl3 0.00151 0.00053 -0.00387
Cl4 -0.00289 -0.00666 0.00000
Cl5 -0.00475 -0.00488 -0.00086
Cl6 0.00453 0.00548 0.00261
Cl7 0.00035 0.00233 0.00415
Cl8 -0.00178 0.00175 0.00278
Cl9 -0.00028 0.00028 0.00013
Cl10 0.00128 -0.00028 0.00109
Cl11 -0.00004 0.00049 0.00062
Cl12 0.00052 -0.00168 0.00286
Cl13 -0.00014 0.00068 0.00127
Cl14 -0.00184 0.00035 0.00033
Cl15 -0.00202 0.00033 0.00154
Cl16 0.00075 -0.00005 0.00038
Cr1 0.00205 0.00033 -0.00268
Cr2 -0.02188 0.00826 0.03041
Cr3 -0.00797 -0.01130 0.01575
Cr4 -0.00174 0.00046 -0.00526
Cr5 -0.00010 -0.00032 -0.00202
Cr6 0.00169 -0.00091 -0.00049

Cl2 moved by 0.00054 0.00301 -0.01469
O1 -0.00050 -0.00009 -0.00459
O2 0.00553 -0.00287 -0.00841
Na1 -0.00154 -0.00132 -0.00176
Na2 0.00200 0.00103 0.00193
Cl1 -0.00146 0.00027 -0.00127
Cl2 -0.03804 -0.00310 0.06115
Cl3 -0.00199 0.00238 0.00427
Cl4 0.00190 0.00605 0.00026
Cl5 0.00806 0.00485 -0.00126
Cl6 -0.00359 -0.00295 -0.00453
Cl7 -0.00141 -0.00499 -0.00232
Cl8 0.00545 -0.00247 -0.00168
Cl9 -0.00018 -0.00060 -0.00058
Cl10 0.00084 0.00059 0.00006
Cl11 0.00024 -0.00029 -0.00028
Cl12 0.00000 -0.00119 -0.00338
Cl13 0.00061 -0.00036 -0.00083
Cl14 -0.00187 0.00039 -0.00143
Cl15 -0.00139 -0.00030 0.00055
Cl16 0.00024 0.00047 -0.00064
Cr1 0.00212 0.00102 0.00207
Cr2 0.02045 -0.00619 -0.03070
Cr3 0.00403 0.01026 -0.01531
Cr4 -0.00177 0.00102 0.00154
Cr5 0.00047 -0.00105 0.00290
Cr6 0.00181 -0.00057 0.00425

Cl3 moved by 0.01500 0.00000 -0.00003
O1 -0.00054 -0.00007 -0.00124
O2 -0.00058 -0.00137 0.00769
Na1 -0.00259 -0.00123 -0.00121
Na2 0.00194 0.00110 0.00058
Cl1 -0.00105 -0.00028 -0.00022
Cl2 0.00606 0.00101 0.00213
Cl3 -0.07866 -0.03220 -0.03139
Cl4 0.00961 0.00660 0.00833
Cl5 -0.00108 -0.00193 -0.00264
Cl6 -0.00192 -0.00109 -0.00112
Cl7 0.00615 0.00289 -0.00223
Cl8 -0.00004 0.00046 -0.00201
Cl9 -0.00038 0.00002 0.00017
Cl10 0.00106 0.00000 0.00081
Cl11 -0.00047 0.00024 0.00045
Cl12 0.00001 -0.00152 -0.00021
Cl13 -0.00006 0.00041 0.00053
Cl14 -0.00193 0.00041 -0.00013
Cl15 -0.00194 0.00010 0.00122
Cl16 0.00056 0.00012 0.00000
Cr1 0.00359 0.00090 -0.00059
Cr2 0.02469 -0.00396 0.01667
Cr3 0.03476 0.03172 0.00729
Cr4 0.00023 -0.00068 -0.00288
Cr5 0.00066 -0.00085 -0.00070
Cr6 0.00194 -0.00079 0.00071

Cl3 moved by -0.01500 0.00000 0.00003
O1 -0.00034 -0.00016 -0.00345
O2 0.00141 0.00160 -0.00299
Na1 -0.00139 -0.00090 -0.00085
Na2 0.00204 0.00103 0.00148
Cl1 -0.00107 -0.00002 -0.00095
Cl2 -0.00619 -0.00137 -0.00240
Cl3 0.07704 0.03396 0.03061
Cl4 -0.01041 -0.00684 -0.00780
Cl5 0.00449 0.00190 0.00053
Cl6 0.00296 0.00368 -0.00073
Cl7 -0.00708 -0.00530 0.00395
Cl8 0.00377 -0.00119 0.00306
Cl9 -0.00009 -0.00034 -0.00061
Cl10 0.00106 0.00030 0.00035
Cl11 0.00067 -0.00004 -0.00009
Cl12 0.00050 -0.00135 -0.00017
Cl13 0.00053 -0.00010 -0.00009
Cl14 -0.00178 0.00033 -0.00097
Cl15 -0.00147 -0.00007 0.00086
Cl16 0.00043 0.00030 -0.00027
Cr1 0.00058 0.00045 -0.00002
Cr2 -0.02466 0.00492 -0.01667
Cr3 -0.03853 -0.03174 -0.00656
Cr4 -0.00374 0.00215 -0.00084
Cr5 -0.00029 -0.00051 0.00158
Cr6 0.00156 -0.00069 0.00305

Cl3 moved by -0.00150 0.01492 0.00000
O1 -0.00042 -0.00009 -0.00388
O2 -0.00257 0.00024 -0.00456
Na1 -0.00168 -0.00174 -0.00185
Na2 0.00203 0.00106 0.00169
Cl1 -0.00134 0.00024 -0.00135
Cl2 0.00007 0.01276 0.00139
Cl3 -0.02687 -0.10405 0.00772
Cl4 0.00315 -0.00063 0.00384
Cl5 0.00055 0.01718 0.00064
Cl6 -0.00001 0.01032 -0.00412
Cl7 0.00072 -0.00115 -0.00177
Cl8 0.00203 -0.00050 -0.00013
Cl9 -0.00027 -0.00048 -0.00036
Cl10 0.00104 0.00054 0.00023
Cl11 0.00023 -0.00012 -0.00014
Cl12 0.00019 -0.00126 -0.00073
Cl13 0.00057 -0.00021 -0.00048
Cl14 -0.00185 0.00038 -0.00113
Cl15 -0.00152 -0.00025 0.00060
Cl16 0.00033 0.00047 -0.00068
Cr1 0.00224 0.00099 0.00168
Cr2 -0.00134 0.00966 -0.00469
Cr3 0.02595 0.05684 0.00261
Cr4 -0.00310 0.00139 -0.00002
Cr5 0.00015 -0.00078 0.00205
Cr6 0.00173 -0.00080 0.00346

Cl3 moved by 0.00150 -0.01492 0.00000
O1 -0.00046 -0.00014 -0.00080
O2 0.00345 0.00006 0.00933
Na1 -0.00230 -0.00039 -0.00022
Na2 0.00196 0.00107 0.00037
Cl1 -0.00078 -0.00054 0.00019
Cl2 -0.00010 -0.01287 -0.00163
Cl3 0.02341 0.10333 -0.00812
Cl4 -0.00421 0.00011 -0.00362
Cl5 0.00289 -0.01717 -0.00241
Cl6 0.00113 -0.00762 0.00202
Cl7 -0.00179 -0.00153 0.00362
Cl8 0.00166 -0.00021 0.00117
Cl9 -0.00020 0.00016 -0.00008
Cl10 0.00108 -0.00023 0.00093
Cl11 -0.00003 0.00032 0.00050
Cl12 0.00032 -0.00161 0.00034
Cl13 -0.00010 0.00052 0.00092
Cl14 -0.00187 0.00036 0.00003
Cl15 -0.00188 0.00028 0.00148
Cl16 0.00066 -0.00004 0.00042
Cr1 0.00190 0.00036 -0.00228
Cr2 0.00135 -0.00873 0.00434
Cr3 -0.02769 -0.05429 -0.00186
Cr4 -0.00038 0.00009 -0.00372
Cr5 0.00022 -0.00059 -0.00118
Cr6 0.00177 -0.00068 0.00029

Cl3 moved by -0.00054 -0.00301 0.01469
O1 -0.00060 -0.00006 0.00106
O2 0.00627 -0.00372 0.01000
Na1 -0.00255 -0.00050 -0.00014
Na2 0.00188 0.00113 -0.00039
Cl1 -0.00037 -0.00092 0.00086
Cl2 0.00018 -0.00417 -0.00496
Cl3 -0.02216 0.02955 -0.07464
Cl4 0.00673 0.00601 0.00241
Cl5 0.00383 -0.00224 -0.00115
Cl6 -0.00162 -0.00432 0.00256
Cl7 -0.00430 -0.00606 0.00340
Cl8 0.00251 -0.00200 0.00976
Cl9 -0.00035 0.00045 0.00035
Cl10 0.00130 -0.00050 0.00137
Cl11 -0.00105 0.00035 0.00327
Cl12 0.00026 -0.00200 0.00039
Cl13 -0.00015 0.00078 0.00156
Cl14 -0.00196 0.00041 0.00072
Cl15 -0.00221 0.00045 0.00174
Cl16 0.00085 -0.00022 0.00067
Cr1 0.00263 0.00123 -0.00364
Cr2 0.01198 -0.00800 0.03530
Cr3 -0.00223 -0.00395 0.01997
Cr4 -0.00159 -0.00002 -0.00581
Cr5 0.00082 -0.00088 -0.00303
Cr6 0.00189 -0.00080 -0.00163

Cl3 moved by 0.00054 0.00301 -0.01469
O1 -0.00028 -0.00017 -0.00575
O2 -0.00525 0.00389 -0.00516
Na1 -0.00144 -0.00162 -0.00190
Na2 0.00210 0.00100 0.00245
Cl1 -0.00175 0.00062 -0.00202
Cl2 -0.00044 0.00400 0.00459
Cl3 0.02001 -0.02543 0.07271
Cl4 -0.00765 -0.00644 -0.00214
Cl5 -0.00044 0.00213 -0.00093
Cl6 0.00268 0.00715 -0.00448
Cl7 0.00335 0.00351 -0.00153
Cl8 0.00120 0.00121 -0.00831
Cl9 -0.00012 -0.00077 -0.00080
Cl10 0.00082 0.00080 -0.00021
Cl11 0.00128 -0.00014 -0.00307
Cl12 0.00025 -0.00088 -0.00077
Cl13 0.00062 -0.00046 -0.00112
Cl14 -0.00175 0.00033 -0.00182
Cl15 -0.00120 -0.00042 0.00035
Cl16 0.00014 0.00064 -0.00092
Cr1 0.00153 0.00012 0.00301
Cr2 -0.01081 0.00819 -0.03401
Cr3 -0.00209 0.00242 -0.01952
Cr4 -0.00192 0.00149 0.00206
Cr5 -0.00047 -0.00047 0.00389
Cr6 0.00161 -0.00068 0.00539

Cl4 moved by 0.01500 0.00000 -0.00003
O1 -0.00067 0.00003 -0.00095
O2 -0.00323 -0.00140 0.00083
Na1 -0.00300 -0.00088 -0.00027
Na2 0.00199 0.00102 0.00059
Cl1 -0.00100 -0.00022 -0.00043
Cl2 -0.00406 -0.00128 -0.00297
Cl3 0.00967 0.00606 0.00872
Cl4 -0.08259 -0.01710 -0.04371
Cl5 0.01118 0.00247 -0.00023
Cl6 0.00012 -0.00050 0.00348
Cl7 -0.00300 -0.00005 -0.00185
Cl8 0.00695 0.00147 -0.00055
Cl9 -0.00238 -0.00006 0.00135
Cl10 0.00101 0.00011 0.00069
Cl11 -0.00014 0.00022 0.00045
Cl12 0.00033 -0.00159 0.00014
Cl13 0.00007 0.00012 0.00043
Cl14 -0.00191 0.00042 -0.00002
Cl15 -0.00198 0.00025 0.00135
Cl16 0.00030 0.00017 0.00017
Cr1 0.00380 -0.00025 -0.00117
Cr2 0.02962 0.02394 0.00536
Cr3 0.03701 -0.01233 0.03177
Cr4 -0.00108 0.00134 -0.00236
Cr5 0.00034 -0.00054 -0.00090
Cr6 0.00265 -0.00144 0.00009

Cl4 moved by -0.01500 0.00000 0.00003
O1 -0.00021 -0.00027 -0.00373
O2 0.00408 0.00172 0.00378
Na1 -0.00099 -0.00127 -0.00180
Na2 0.00200 0.00111 0.00147
Cl1 -0.00112 -0.00008 -0.00073
Cl2 0.00387 0.00108 0.00269
Cl3 -0.01036 -0.00333 -0.00862
Cl4 0.08311 0.01719 0.04578
Cl5 -0.00780 -0.00227 -0.00194
Cl6 0.00095 0.00313 -0.00538
Cl7 0.00198 -0.00259 0.00379
Cl8 -0.00326 -0.00234 0.00176
Cl9 0.00190 -0.00026 -0.00187
Cl10 0.00111 0.00019 0.00047
Cl11 0.00033 -0.00002 -0.00011
Cl12 0.00019 -0.00128 -0.00052
Cl13 0.00040 0.00020 0.00002
Cl14 -0.00180 0.00032 -0.00108
Cl15 -0.00143 -0.00021 0.00074
Cl16 0.00069 0.00025 -0.00043
Cr1 0.00036 0.00160 0.00055
Cr2 -0.03045 -0.02385 -0.00622
Cr3 -0.04196 0.01173 -0.03266
Cr4 -0.00243 0.00013 -0.00137
Cr5 0.00002 -0.00083 0.00176
Cr6 0.00085 -0.00004 0.00365

Cl4 moved by -0.00150 0.01492 0.00000
O1 -0.00034 -0.00015 -0.00404
O2 0.00000 0.00907 -0.00566
Na1 0.00024 0.00417 0.00266
Na2 0.00201 0.00108 0.00171
Cl1 -0.00138 0.00018 -0.00121
Cl2 -0.00202 0.02448 -0.00165
Cl3 0.00546 0.00128 0.00600
Cl4 -0.00796 -0.10433 0.02500
Cl5 0.00308 0.01432 -0.00044
Cl6 -0.00150 0.00105 -0.00556
Cl7 -0.00005 -0.00179 0.00021
Cl8 0.00222 -0.00038 -0.00149
Cl9 0.00026 -0.00180 -0.00022
Cl10 0.00108 0.00054 0.00013
Cl11 0.00021 -0.00014 -0.00017
Cl12 0.00016 -0.00117 -0.00061
Cl13 0.00051 -0.00010 -0.00044
Cl14 -0.00186 0.00038 -0.00117
Cl15 -0.00138 -0.00029 0.00055
Cl16 0.00048 0.00047 -0.00072
Cr1 0.00133 0.00091 0.00135
Cr2 0.01750 0.03013 0.00083
Cr3 -0.01726 0.02235 -0.02190
Cr4 -0.00248 0.00122 0.00110
Cr5 0.00012 -0.00089 0.00214
Cr6 0.00159 -0.00056 0.00359

Cl4 moved by 0.00150 -0.01492 0.00000
O1 -0.00053 -0.00009 -0.00064
O2 0.00084 -0.00892 0.01046
Na1 -0.00406 -0.00600 -0.00445
Na2 0.00198 0.00105 0.00035
Cl1 -0.00074 -0.00048 0.00005
Cl2 0.00174 -0.02463 0.00087
Cl3 -0.00593 0.00162 -0.00554
Cl4 0.00954 0.10630 -0.02389
Cl5 0.00016 -0.01442 -0.00174
Cl6 0.00253 0.00154 0.00365
Cl7 -0.00095 -0.00086 0.00172
Cl8 0.00153 -0.00029 0.00263
Cl9 -0.00071 0.00149 -0.00033
Cl10 0.00104 -0.00023 0.00103
Cl11 -0.00002 0.00034 0.00051
Cl12 0.00035 -0.00170 0.00023
Cl13 -0.00004 0.00042 0.00089
Cl14 -0.00186 0.00036 0.00007
Cl15 -0.00203 0.00033 0.00154
Cl16 0.00052 -0.00005 0.00046
Cr1 0.00283 0.00045 -0.00196
Cr2 -0.01977 -0.03184 -0.00156
Cr3 0.01246 -0.02325 0.02162
Cr4 -0.00103 0.00025 -0.00484
Cr5 0.00024 -0.00047 -0.00128
Cr6 0.00190 -0.00090 0.00016

Cl4 moved by -0.00054 -0.00301 0.01469
O1 -0.00084 0.00010 0.00112
O2 -0.00286 -0.00854 0.00705
Na1 -0.00103 0.00234 0.00151
Na2 0.00198 0.00099 -0.00023
Cl1 -0.00071 -0.00062 0.00018
Cl2 0.00143 -0.00476 0.00018
Cl3 0.00592 0.00565 0.00205
Cl4 -0.03684 0.04076 -0.10308
Cl5 0.00145 -0.00385 -0.00643
Cl6 0.00397 -0.00130 0.00431
Cl7 0.00116 -0.00382 0.01252
Cl8 0.00081 -0.00353 0.00256
Cl9 -0.00212 0.00003 0.01533
Cl10 0.00122 -0.00033 0.00113
Cl11 -0.00022 0.00060 0.00082
Cl12 0.00041 -0.00201 0.00057
Cl13 -0.00021 0.00036 0.00105
Cl14 -0.00195 0.00047 0.00086
Cl15 -0.00230 0.00059 0.00206
Cl16 0.00080 -0.00038 0.00102
Cr1 0.00219 0.00080 -0.00359
Cr2 -0.00117 -0.00165 0.01522
Cr3 0.02656 -0.02070 0.05333
Cr4 -0.00129 0.00111 -0.00458
Cr5 0.00046 -0.00036 -0.00298
Cr6 0.00318 -0.00194 -0.00197

Cl4 moved by 0.00054 0.00301 -0.01469
O1 -0.00004 -0.00033 -0.00582
O2 0.00370 0.00855 -0.00228
Na1 -0.00292 -0.00440 -0.00358
Na2 0.00201 0.00114 0.00230
Cl1 -0.00141 0.00033 -0.00135
Cl2 -0.00162 0.00474 -0.00051
Cl3 -0.00648 -0.00281 -0.00162
Cl4 0.03842 -0.04291 0.10578
Cl5 0.00201 0.00384 0.00441
Cl6 -0.00303 0.00397 -0.00630
Cl7 -0.00223 0.00130 -0.01114
Cl8 0.00288 0.00274 -0.00144
Cl9 0.00161 -0.00032 -0.01517
Cl10 0.00090 0.00064 0.00002
Cl11 0.00042 -0.00041 -0.00048
Cl12 0.00011 -0.00086 -0.00095
Cl13 0.00069 -0.00005 -0.00062
Cl14 -0.00177 0.00028 -0.00197
Cl15 -0.00110 -0.00057 0.00002
Cl16 0.00018 0.00081 -0.00130
Cr1 0.00197 0.00054 0.00300
Cr2 0.00081 0.00299 -0.01610
Cr3 -0.03311 0.02101 -0.05542
Cr4 -0.00224 0.00035 0.00089
Cr5 -0.00010 -0.00100 0.00386
Cr6 0.00035 0.00044 0.00575

Cl5 moved by 0.01500 0.00000 -0.00003
O1 -0.00054 -0.00007 -0.00429
O2 0.00342 0.00378 0.00795
Na1 -0.00024 -0.00187 -0.00481
Na2 0.00192 0.00113 0.00182
Cl1 -0.00131 -0.00001 -0.00096
Cl2 0.01922 0.00593 -0.00496
Cl3 -0.00305 -0.00002 0.00200
Cl4 0.00900 0.00208 0.00069
Cl5 -0.09992 -0.01850 0.03695
Cl6 -0.00074 0.00189 -0.00179
Cl7 0.00160 -0.00336 -0.00447
Cl8 -0.00094 -0.00459 -0.00170
Cl9 -0.00033 -0.00014 -0.00037
Cl10 -0.00027 0.00026 -0.00112
Cl11 0.00017 -0.00019 -0.00021
Cl12 0.00002 -0.00128 -0.00068
Cl13 0.00022 0.00007 -0.00010
Cl14 -0.00198 0.00041 -0.00128
Cl15 -0.00156 -0.00025 0.00041
Cl16 0.00022 0.00051 -0.00070
Cr1 0.00315 0.00010 0.00164
Cr2 0.02964 0.02488 -0.00268
Cr3 0.03881 -0.01005 -0.02637
Cr4 0.00067 0.00113 -0.00144
Cr5 0.00027 -0.00071 0.00237
Cr6 0.00257 -0.00113 0.00408

Cl5 moved by -0.01500 0.00000 0.00003
O1 -0.00034 -0.00016 -0.00040
O2 -0.00255 -0.00349 -0.00324
Na1 -0.00393 -0.00021 0.00302
Na2 0.00207 0.00100 0.00024
Cl1 -0.00081 -0.00030 -0.00021
Cl2 -0.01923 -0.00584 0.00432
Cl3 0.00251 0.00289 -0.00155
Cl4 -0.00998 -0.00276 -0.00045
Cl5 0.10130 0.01813 -0.03733
Cl6 0.00172 0.00074 -0.00001
Cl7 -0.00263 0.00072 0.00626
Cl8 0.00469 0.00387 0.00280
Cl9 -0.00014 -0.00018 -0.00008
Cl10 0.00240 0.00004 0.00227
Cl11 0.00003 0.00039 0.00055
Cl12 0.00050 -0.00159 0.00030
Cl13 0.00025 0.00024 0.00054
Cl14 -0.00173 0.00033 0.00018
Cl15 -0.00185 0.00028 0.00167
Cl16 0.00077 -0.00009 0.00044
Cr1 0.00104 0.00124 -0.00225
Cr2 -0.02963 -0.02240 0.00186
Cr3 -0.04128 0.00777 0.02518
Cr4 -0.00419 0.00037 -0.00228
Cr5 0.00010 -0.00065 -0.00151
Cr6 0.00093 -0.00034 -0.00033

Cl5 moved by -0.00150 0.01492 0.00000
O1 -0.00047 -0.00010 -0.00040
O2 0.00330 0.00112 0.00734
Na1 -0.00337 -0.00104 0.00045
Na2 0.00200 0.00106 0.00023
Cl1 -0.00082 -0.00048 0.00007
Cl2 0.00275 -0.00074 -0.00447
Cl3 -0.00183 0.01852 0.00104
Cl4 0.00099 0.01418 -0.00078
Cl5 -0.00792 -0.09825 -0.02529
Cl6 0.00056 0.00100 -0.00043
Cl7 -0.00347 -0.00181 0.00492
Cl8 0.00048 0.00860 0.00350
Cl9 -0.00025 0.00018 0.00019
Cl10 0.00139 -0.00011 0.00108
Cl11 0.00000 0.00042 0.00059
Cl12 0.00036 -0.00171 0.00025
Cl13 0.00001 0.00054 0.00095
Cl14 -0.00184 0.00037 0.00018
Cl15 -0.00198 0.00038 0.00174
Cl16 0.00075 -0.00010 0.00047
Cr1 0.00171 0.00092 -0.00248
Cr2 0.01860 0.04480 0.00575
Cr3 -0.01175 0.01370 0.01163
Cr4 -0.00112 -0.00002 -0.00474
Cr5 0.00020 -0.00066 -0.00156
Cr6 0.00173 -0.00076 -0.00023

Cl5 moved by 0.00150 -0.01492 0.00000
O1 -0.00041 -0.00014 -0.00429
O2 -0.00248 -0.00097 -0.00271
Na1 -0.00060 -0.00110 -0.00251
Na2 0.00199 0.00107 0.00183
Cl1 -0.00130 0.00018 -0.00123
Cl2 -0.00304 0.00047 0.00415
Cl3 0.00143 -0.01573 -0.00097
Cl4 -0.00182 -0.01455 0.00099
Cl5 0.00855 0.09509 0.02318
Cl6 0.00043 0.00163 -0.00139
Cl7 0.00245 -0.00078 -0.00309
Cl8 0.00323 -0.00928 -0.00219
Cl9 -0.00021 -0.00049 -0.00063
Cl10 0.00073 0.00042 0.00006
Cl11 0.00020 -0.00022 -0.00025
Cl12 0.00015 -0.00117 -0.00063
Cl13 0.00046 -0.00022 -0.00051
Cl14 -0.00187 0.00037 -0.00128
Cl15 -0.00143 -0.00035 0.00035
Cl16 0.00024 0.00053 -0.00073
Cr1 0.00246 0.00042 0.00187
Cr2 -0.01682 -0.03993 -0.00590
Cr3 0.00813 -0.01534 -0.01155
Cr4 -0.00239 0.00150 0.00101
Cr5 0.00016 -0.00070 0.00243
Cr6 0.00178 -0.00072 0.00398

Cl5 moved by -0.00054 -0.00301 0.01469
O1 -0.00036 -0.00018 0.00046
O2 0.00425 0.00742 0.00466
Na1 -0.00522 0.00013 0.00153
Na2 0.00207 0.00099 -0.00013
Cl1 -0.00071 -0.00044 0.00001
Cl2 -0.00728 -0.00513 -0.00002
Cl3 -0.00133 -0.00053 -0.00001
Cl4 -0.00051 -0.00253 -0.00496
Cl5 0.04463 0.00070 -0.06302
Cl6 -0.00390 0.00281 0.00796
Cl7 -0.00437 0.00087 0.00399
Cl8 0.00329 0.00179 0.00348
Cl9 -0.00031 0.00016 0.00002
Cl10 0.00228 0.00010 0.00432
Cl11 -0.00006 0.00056 0.00070
Cl12 0.00043 -0.00180 0.00037
Cl13 0.00004 0.00043 0.00089
Cl14 -0.00174 0.00034 0.00049
Cl15 -0.00227 0.00058 0.00198
Cl16 0.00076 -0.00020 0.00072
Cr1 0.00287 0.00047 -0.00299
Cr2 -0.00826 -0.01053 0.01564
Cr3 -0.02315 0.00476 0.03180
Cr4 -0.00233 0.00017 -0.00435
Cr5 0.00018 -0.00059 -0.00232
Cr6 0.00100 -0.00035 -0.00118

Cl5 moved by 0.00054 0.00301 -0.01469
O1 -0.00052 -0.00006 -0.00512
O2 -0.00330 -0.00710 0.00001
Na1 0.00105 -0.00222 -0.00349
Na2 0.00191 0.00114 0.00218
Cl1 -0.00141 0.00014 -0.00117
Cl2 0.00718 0.00494 -0.00028
Cl3 0.00081 0.00352 0.00038
Cl4 -0.00054 0.00208 0.00523
Cl5 -0.04236 0.00010 0.06175
Cl6 0.00508 -0.00026 -0.01019
Cl7 0.00338 -0.00351 -0.00214
Cl8 0.00044 -0.00253 -0.00236
Cl9 -0.00016 -0.00048 -0.00047
Cl10 -0.00014 0.00022 -0.00299
Cl11 0.00026 -0.00036 -0.00035
Cl12 0.00009 -0.00107 -0.00074
Cl13 0.00043 -0.00011 -0.00045
Cl14 -0.00197 0.00040 -0.00158
Cl15 -0.00114 -0.00055 0.00011
Cl16 0.00023 0.00062 -0.00098
Cr1 0.00128 0.00088 0.00236
Cr2 0.00771 0.01163 -0.01633
Cr3 0.02019 -0.00683 -0.03204
Cr4 -0.00119 0.00131 0.00063
Cr5 0.00018 -0.00077 0.00317
Cr6 0.00248 -0.00112 0.00492

Cl6 moved by 0.01500 0.00000 -0.00003
O1 -0.00059 -0.00029 -0.00245
O2 -0.00013 -0.00027 0.00152
Na1 -0.00228 -0.00118 -0.00086
Na2 0.00149 0.00102 0.00128
Cl1 -0.00125 -0.00007 -0.00087
Cl2 0.00287 0.00096 0.00434
Cl3 -0.00270 0.00064 -0.00230
Cl4 -0.00092 -0.00227 0.00328
Cl5 0.00048 -0.00007 -0.00571
Cl6 -0.11638 0.04378 0.00423
Cl7 0.01759 -0.00807 0.00245
Cl8 0.00181 -0.00040 0.00025
Cl9 -0.00033 -0.00020 -0.00011
Cl10 0.00090 0.00022 0.00034
Cl11 -0.00196 -0.00120 0.00075
Cl12 0.00692 0.00054 -0.00354
Cl13 0.00022 0.00006 0.00021
Cl14 -0.00222 0.00019 -0.00074
Cl15 0.00042 -0.00278 -0.00344
Cl16 -0.00199 0.00042 0.00157
Cr1 0.05620 -0.01727 -0.03308
Cr2 0.00209 0.00209 0.00186
Cr3 0.03690 -0.01675 0.03017
Cr4 -0.00151 0.00087 -0.00127
Cr5 0.00223 0.00072 -0.00023
Cr6 0.00212 -0.00072 0.00234

Cl6 moved by -0.01500 0.00000 0.00003
O1 -0.00029 0.00006 -0.00224
O2 0.00101 0.00051 0.00315
Na1 -0.00171 -0.00095 -0.00120
Na2 0.00249 0.00111 0.00078
Cl1 -0.00087 -0.00023 -0.00030
Cl2 -0.00299 -0.00112 -0.00458
Cl3 0.00219 0.00226 0.00262
Cl4 -0.00008 0.00184 -0.00298
Cl5 0.00295 0.00006 0.00361
Cl6 0.11462 -0.03918 -0.00514
Cl7 -0.01846 0.00508 -0.00050
Cl8 0.00190 -0.00034 0.00084
Cl9 -0.00014 -0.00012 -0.00034
Cl10 0.00121 0.00008 0.00082
Cl11 0.00211 0.00143 -0.00034
Cl12 -0.00631 -0.00332 0.00300
Cl13 0.00025 0.00025 0.00023
Cl14 -0.00150 0.00055 -0.00036
Cl15 -0.00382 0.00277 0.00547
Cl16 0.00297 0.00002 -0.00175
Cr1 -0.05004 0.01752 0.03020
Cr2 -0.00247 -0.00074 -0.00270
Cr3 -0.04057 0.01469 -0.02832
Cr4 -0.00199 0.00061 -0.00246
Cr5 -0.00185 -0.00207 0.00108
Cr6 0.00138 -0.00076 0.00142

Cl6 moved by -0.00150 0.01492 0.00000
O1 -0.00046 0.00000 -0.00271
O2 0.00043 0.00041 0.00218
Na1 -0.00185 -0.00083 -0.00112
Na2 0.00224 0.00115 0.00109
Cl1 -0.00104 -0.00011 -0.00060
Cl2 0.00267 -0.00045 0.00373
Cl3 -0.00238 0.01022 -0.00355
Cl4 -0.00226 -0.00042 -0.00301
Cl5 0.00241 -0.00027 0.00094
Cl6 0.05278 -0.06335 0.00723
Cl7 -0.00878 0.00266 -0.00006
Cl8 0.00183 -0.00031 0.00054
Cl9 -0.00008 -0.00021 -0.00054
Cl10 0.00107 0.00021 0.00055
Cl11 -0.00346 0.00618 0.00481
Cl12 0.00366 -0.00103 -0.00447
Cl13 0.00032 0.00015 0.00000
Cl14 -0.00198 0.00051 -0.00061
Cl15 -0.00393 -0.00042 0.00349
Cl16 0.00200 -0.00016 -0.00291
Cr1 -0.02154 0.02372 0.01670
Cr2 0.00015 -0.00087 -0.00060
Cr3 -0.02236 0.02533 -0.02295
Cr4 -0.00197 0.00069 -0.00158
Cr5 0.00098 -0.00207 0.00124
Cr6 0.00155 -0.00074 0.00222

Cl6 moved by 0.00150 -0.01492 0.00000
O1 -0.00043 -0.00023 -0.00198
O2 0.00045 -0.00018 0.00250
Na1 -0.00213 -0.00130 -0.00094
Na2 0.00175 0.00099 0.00096
Cl1 -0.00108 -0.00020 -0.00056
Cl2 -0.00286 0.00025 -0.00407
Cl3 0.00189 -0.00741 0.00421
Cl4 0.00128 0.00001 0.00329
Cl5 0.00101 0.00023 -0.00305
Cl6 -0.05288 0.06599 -0.00951
Cl7 0.00791 -0.00528 0.00195
Cl8 0.00189 -0.00043 0.00056
Cl9 -0.00039 -0.00011 0.00010
Cl10 0.00105 0.00010 0.00061
Cl11 0.00374 -0.00610 -0.00469
Cl12 -0.00314 -0.00184 0.00406
Cl13 0.00015 0.00017 0.00044
Cl14 -0.00173 0.00023 -0.00049
Cl15 0.00054 0.00047 -0.00141
Cl16 -0.00101 0.00056 0.00267
Cr1 0.02610 -0.02220 -0.01773
Cr2 -0.00053 0.00221 -0.00027
Cr3 0.01864 -0.02666 0.02435
Cr4 -0.00154 0.00079 -0.00216
Cr5 -0.00063 0.00068 -0.00037
Cr6 0.00195 -0.00073 0.00153

Cl6 moved by -0.00054 -0.00301 0.01469
O1 -0.00065 0.00000 0.00285
O2 -0.00004 -0.00010 0.00748
Na1 -0.00204 -0.00139 -0.00317
Na2 0.00225 0.00091 -0.00135
Cl1 -0.00023 -0.00105 0.00113
Cl2 0.00330 0.00246 0.00303
Cl3 0.00012 -0.00340 0.00401
Cl4 0.00429 -0.00419 0.00527
Cl5 0.00076 0.00042 0.00812
Cl6 -0.00153 0.02194 -0.12620
Cl7 0.00153 -0.00255 -0.00734
Cl8 0.00205 -0.00047 0.00236
Cl9 -0.00100 0.00063 0.00180
Cl10 0.00185 -0.00075 0.00228
Cl11 -0.00141 0.00318 0.00320
Cl12 -0.00380 -0.00457 0.00261
Cl13 -0.00045 0.00088 0.00216
Cl14 -0.00179 0.00054 0.00157
Cl15 -0.00659 0.00365 0.00436
Cl16 -0.00235 -0.00074 0.01160
Cr1 -0.02044 0.00680 0.03845
Cr2 0.00052 0.00186 -0.00401
Cr3 0.02452 -0.02299 0.05642
Cr4 -0.00140 0.00041 -0.00820
Cr5 0.00052 -0.00043 -0.00396
Cr6 0.00201 -0.00108 -0.00448

Cl6 moved by 0.00054 0.00301 -0.01469
O1 -0.00023 -0.00024 -0.00751
O2 0.00092 0.00033 -0.00279
Na1 -0.00194 -0.00074 0.00111
Na2 0.00174 0.00123 0.00340
Cl1 -0.00189 0.00074 -0.00229
Cl2 -0.00345 -0.00262 -0.00337
Cl3 -0.00063 0.00615 -0.00360
Cl4 -0.00516 0.00368 -0.00490
Cl5 0.00262 -0.00045 -0.00984
Cl6 -0.00177 -0.01688 0.12252
Cl7 -0.00267 0.00002 0.00914
Cl8 0.00166 -0.00027 -0.00126
Cl9 0.00053 -0.00095 -0.00224
Cl10 0.00027 0.00105 -0.00112
Cl11 0.00159 -0.00298 -0.00285
Cl12 0.00436 0.00173 -0.00298
Cl13 0.00092 -0.00057 -0.00172
Cl14 -0.00192 0.00021 -0.00267
Cl15 0.00323 -0.00367 -0.00230
Cl16 0.00346 0.00118 -0.01238
Cr1 0.02630 -0.00621 -0.04053
Cr2 -0.00087 -0.00047 0.00315
Cr3 -0.02630 0.02000 -0.05243
Cr4 -0.00210 0.00107 0.00444
Cr5 -0.00014 -0.00092 0.00479
Cr6 0.00149 -0.00039 0.00821

Cl8 moved by 0.01500 0.00000 -0.00003
O1 -0.00056 -0.00028 -0.00269
O2 0.02421 -0.01132 0.00305
Na1 -0.00348 -0.00142 -0.00110
Na2 0.00152 0.00102 0.00094
Cl1 0.00137 -0.00295 0.00392
Cl2 0.00263 -0.00338 -0.00447
Cl3 -0.00216 0.00143 0.00082
Cl4 0.00462 0.00068 -0.00063
Cl5 -0.00113 -0.00167 0.00000
Cl6 0.00047 0.00127 -0.00075
Cl7 -0.00088 -0.00147 0.00095
Cl8 -0.11526 0.04297 -0.00243
Cl9 0.00416 0.00117 0.00113
Cl10 -0.00179 -0.00107 -0.00081
Cl11 0.00006 0.00009 0.00018
Cl12 0.00018 -0.00143 -0.00030
Cl13 -0.00180 0.00015 -0.00089
Cl14 -0.00221 0.00018 -0.00057
Cl15 -0.00183 0.00002 0.00115
Cl16 0.00044 0.00021 -0.00023
Cr1 0.00235 0.00066 -0.00030
Cr2 0.04268 -0.01282 -0.02324
Cr3 0.00014 0.00068 -0.00073
Cr4 0.04196 -0.01258 0.02350
Cr5 0.00045 -0.00066 0.00054
Cr6 0.00387 0.00055 0.00295

Cl8 moved by -0.01500 0.00000 0.00003
O1 -0.00033 0.00005 -0.00199
O2 -0.02291 0.01116 0.00165
Na1 -0.00054 -0.00080 -0.00095
Na2 0.00246 0.00111 0.00112
Cl1 -0.00348 0.00261 -0.00503
Cl2 -0.00283 0.00312 0.00406
Cl3 0.00163 0.00144 -0.00034
Cl4 -0.00559 -0.00104 0.00076
Cl5 0.00448 0.00167 -0.00201
Cl6 0.00057 0.00134 -0.00112
Cl7 -0.00016 -0.00115 0.00092
Cl8 0.11492 -0.04147 0.00347
Cl9 -0.00461 -0.00145 -0.00147
Cl10 0.00385 0.00142 0.00190
Cl11 0.00014 0.00011 0.00016
Cl12 0.00033 -0.00144 -0.00008
Cl13 0.00226 0.00017 0.00123
Cl14 -0.00151 0.00056 -0.00053
Cl15 -0.00159 0.00001 0.00093
Cl16 0.00055 0.00021 -0.00003
Cr1 0.00182 0.00068 -0.00031
Cr2 -0.04112 0.01322 0.02051
Cr3 -0.00427 -0.00200 0.00135
Cr4 -0.04366 0.01319 -0.02530
Cr5 -0.00008 -0.00070 0.00032
Cr6 -0.00033 -0.00200 0.00080

Cl8 moved by -0.00150 0.01492 0.00000
O1 -0.00046 0.00000 -0.00231
O2 -0.01361 0.00300 0.00166
Na1 0.00030 0.00320 -0.00104
Na2 0.00222 0.00116 0.00109
Cl1 -0.00326 -0.00041 -0.00292
Cl2 -0.00253 -0.00013 0.00225
Cl3 0.00075 0.00136 -0.00147
Cl4 0.00087 -0.00014 -0.00290
Cl5 -0.00215 0.00866 0.00251
Cl6 0.00049 0.00137 -0.00104
Cl7 -0.00066 -0.00117 0.00112
Cl8 0.05487 -0.06423 0.00294
Cl9 0.00166 -0.00040 0.00289
Cl10 -0.00286 0.00706 -0.00424
Cl11 0.00012 0.00011 0.00015
Cl12 0.00030 -0.00142 -0.00013
Cl13 0.00118 -0.00004 0.00218
Cl14 -0.00201 0.00052 -0.00065
Cl15 -0.00165 0.00002 0.00100
Cl16 0.00055 0.00022 -0.00002
Cr1 0.00194 0.00065 -0.00037
Cr2 -0.01810 0.02278 0.01242
Cr3 -0.00127 -0.00227 0.00061
Cr4 -0.01945 0.02310 -0.01577
Cr5 0.00007 -0.00074 0.00044
Cr6 0.00267 -0.00226 0.00160

Cl8 moved by 0.00150 -0.01492 0.00000
O1 -0.00042 -0.00023 -0.00237
O2 0.01469 -0.00273 0.00303
Na1 -0.00448 -0.00562 -0.00101
Na2 0.00177 0.00097 0.00097
Cl1 0.00114 0.00013 0.00175
Cl2 0.00234 -0.00004 -0.00259
Cl3 -0.00126 0.00149 0.00188
Cl4 -0.00189 -0.00027 0.00313
Cl5 0.00569 -0.00871 -0.00486
Cl6 0.00055 0.00124 -0.00083
Cl7 -0.00037 -0.00144 0.00075
Cl8 -0.05214 0.06378 -0.00177
Cl9 -0.00214 0.00009 -0.00331
Cl10 0.00507 -0.00682 0.00563
Cl11 0.00007 0.00009 0.00019
Cl12 0.00021 -0.00145 -0.00025
Cl13 -0.00071 0.00033 -0.00177
Cl14 -0.00170 0.00022 -0.00045
Cl15 -0.00176 0.00001 0.00108
Cl16 0.00045 0.00020 -0.00024
Cr1 0.00222 0.00069 -0.00024
Cr2 0.01819 -0.02141 -0.01380
Cr3 -0.00292 0.00091 0.00004
Cr4 0.01629 -0.02155 0.01248
Cr5 0.00029 -0.00062 0.00042
Cr6 0.00081 0.00077 0.00213

Cl8 moved by -0.00054 -0.00301 0.01469
O1 -0.00040 -0.00020 0.00148
O2 0.00236 -0.00017 -0.01493
Na1 -0.00245 -0.00210 0.00302
Na2 0.00174 0.00117 -0.00082
Cl1 0.00389 -0.00298 0.00333
Cl2 -0.00410 0.00344 0.00234
Cl3 -0.00277 0.00057 0.00907
Cl4 -0.00218 -0.00240 0.00229
Cl5 0.00045 0.00094 0.00153
Cl6 0.00024 0.00125 0.00087
Cl7 -0.00065 -0.00140 0.00299
Cl8 -0.00728 0.01286 -0.09029
Cl9 0.00078 0.00202 0.00011
Cl10 0.00423 -0.00487 0.00535
Cl11 -0.00034 0.00073 0.00117
Cl12 0.00066 -0.00197 0.00098
Cl13 0.00238 0.00100 0.00950
Cl14 -0.00182 0.00025 0.00105
Cl15 -0.00242 0.00066 0.00218
Cl16 0.00101 -0.00035 0.00117
Cr1 0.00219 0.00077 -0.00457
Cr2 -0.01624 0.00490 0.03197
Cr3 -0.00156 -0.00060 -0.00282
Cr4 0.02102 -0.01245 0.03863
Cr5 0.00030 -0.00046 -0.00409
Cr6 0.00096 -0.00060 -0.00149

Cl8 moved by 0.00054 0.00301 -0.01469
O1 -0.00048 -0.00003 -0.00617
O2 -0.00174 0.00055 0.01958
Na1 -0.00155 -0.00004 -0.00508
Na2 0.00224 0.00096 0.00288
Cl1 -0.00594 0.00264 -0.00445
Cl2 0.00394 -0.00368 -0.00269
Cl3 0.00235 0.00232 -0.00906
Cl4 0.00120 0.00200 -0.00204
Cl5 0.00295 -0.00090 -0.00361
Cl6 0.00080 0.00136 -0.00273
Cl7 -0.00039 -0.00121 -0.00112
Cl8 0.00758 -0.01226 0.09076
Cl9 -0.00128 -0.00231 -0.00058
Cl10 -0.00206 0.00504 -0.00411
Cl11 0.00054 -0.00053 -0.00082
Cl12 -0.00015 -0.00090 -0.00136
Cl13 -0.00185 -0.00064 -0.00870
Cl14 -0.00189 0.00049 -0.00214
Cl15 -0.00099 -0.00063 -0.00010
Cl16 -0.00001 0.00077 -0.00143
Cr1 0.00197 0.00058 0.00395
Cr2 0.01723 -0.00419 -0.03386
Cr3 -0.00259 -0.00074 0.00341
Cr4 -0.02248 0.01313 -0.04073
Cr5 0.00006 -0.00090 0.00495
Cr6 0.00254 -0.00086 0.00525

Cl9 moved by 0.01500 0.00000 -0.00003
O1 -0.00058 -0.00212 -0.00850
O2 -0.00337 -0.00129 0.00357
Na1 -0.00278 -0.00060 -0.00192
Na2 0.00128 0.00093 0.00098
Cl1 -0.00400 -0.00109 0.00154
Cl2 -0.00005 -0.00013 -0.00023
Cl3 -0.00041 0.00139 0.00005
Cl4 -0.00265 0.00006 -0.00179
Cl5 0.00161 -0.00005 -0.00113
Cl6 0.00043 0.00146 -0.00170
Cl7 -0.00054 -0.00122 0.00025
Cl8 0.00622 0.00191 0.00219
Cl9 -0.07300 -0.02646 0.03271
Cl10 0.01099 0.00339 -0.00030
Cl11 0.00007 -0.00007 -0.00025
Cl12 -0.00004 -0.00113 -0.00054
Cl13 0.01195 0.00678 -0.00804
Cl14 -0.00388 0.00111 0.00164
Cl15 -0.00172 -0.00021 0.00080
Cl16 0.00033 0.00047 -0.00055
Cr1 0.00223 0.00068 0.00097
Cr2 0.00027 0.00109 -0.00005
Cr3 -0.00127 -0.00142 0.00182
Cr4 0.02856 0.02467 -0.00648
Cr5 0.00222 -0.00216 0.00179
Cr6 0.02808 -0.00598 -0.01684

Cl9 moved by -0.01500 0.00000 0.00003
O1 -0.00024 0.00189 0.00387
O2 0.00422 0.00160 0.00116
Na1 -0.00121 -0.00153 -0.00013
Na2 0.00270 0.00121 0.00107
Cl1 0.00187 0.00077 -0.00274
Cl2 -0.00015 -0.00007 -0.00012
Cl3 -0.00011 0.00148 0.00033
Cl4 0.00164 -0.00048 0.00213
Cl5 0.00180 0.00001 -0.00095
Cl6 0.00062 0.00116 -0.00017
Cl7 -0.00051 -0.00139 0.00162
Cl8 -0.00255 -0.00277 -0.00119
Cl9 0.07390 0.02692 -0.03455
Cl10 -0.00890 -0.00287 0.00154
Cl11 0.00012 0.00027 0.00059
Cl12 0.00055 -0.00174 0.00016
Cl13 -0.01169 -0.00665 0.00877
Cl14 0.00017 -0.00038 -0.00280
Cl15 -0.00170 0.00024 0.00129
Cl16 0.00066 -0.00005 0.00028
Cr1 0.00194 0.00067 -0.00158
Cr2 -0.00065 0.00028 -0.00082
Cr3 -0.00290 0.00007 -0.00119
Cr4 -0.03249 -0.02445 0.00272
Cr5 -0.00186 0.00080 -0.00091
Cr6 -0.02523 0.00501 0.02164

Cl9 moved by -0.00150 0.01492 0.00000
O1 -0.00340 0.00000 0.00406
O2 -0.00003 0.00988 0.00951
Na1 0.00011 0.00306 -0.00427
Na2 0.00222 0.00039 0.00159
Cl1 -0.00247 0.02263 -0.00015
Cl2 -0.00037 0.00023 0.00034
Cl3 -0.00006 0.00115 0.00077
Cl4 -0.00018 -0.00187 0.00022
Cl5 0.00173 0.00032 -0.00064
Cl6 0.00050 0.00123 -0.00006
Cl7 -0.00061 -0.00133 0.00173
Cl8 0.00274 -0.00068 0.00259
Cl9 -0.01824 -0.09869 -0.01539
Cl10 0.00322 0.01485 -0.00055
Cl11 -0.00007 0.00048 0.00081
Cl12 0.00054 -0.00181 0.00042
Cl13 0.00575 0.00124 -0.00467
Cl14 -0.00165 0.00010 0.00000
Cl15 -0.00179 0.00041 0.00142
Cl16 0.00047 -0.00008 0.00006
Cr1 0.00222 0.00050 -0.00184
Cr2 -0.00063 0.00129 -0.00344
Cr3 -0.00204 -0.00064 -0.00102
Cr4 0.01703 0.03527 -0.00139
Cr5 -0.00108 -0.00008 -0.00141
Cr6 -0.00391 0.01215 0.01133

Cl9 moved by 0.00150 -0.01492 0.00000
O1 0.00252 -0.00029 -0.00867
O2 0.00084 -0.00971 -0.00495
Na1 -0.00393 -0.00492 0.00197
Na2 0.00176 0.00174 0.00045
Cl1 0.00029 -0.02292 -0.00061
Cl2 0.00018 -0.00043 -0.00068
Cl3 -0.00046 0.00173 -0.00039
Cl4 -0.00081 0.00145 0.00014
Cl5 0.00168 -0.00036 -0.00145
Cl6 0.00055 0.00138 -0.00180
Cl7 -0.00043 -0.00128 0.00014
Cl8 0.00100 0.00002 -0.00152
Cl9 0.02027 0.10118 0.01450
Cl10 -0.00127 -0.01459 0.00181
Cl11 0.00026 -0.00028 -0.00047
Cl12 -0.00003 -0.00107 -0.00080
Cl13 -0.00522 -0.00084 0.00506
Cl14 -0.00204 0.00061 -0.00115
Cl15 -0.00162 -0.00037 0.00067
Cl16 0.00052 0.00051 -0.00033
Cr1 0.00195 0.00084 0.00122
Cr2 0.00027 0.00005 0.00259
Cr3 -0.00213 -0.00069 0.00164
Cr4 -0.02257 -0.03723 -0.00261
Cr5 0.00141 -0.00128 0.00226
Cr6 0.00698 -0.01325 -0.00702

Cl9 moved by -0.00054 -0.00301 0.01469
O1 -0.00548 0.00416 0.00356
O2 0.00442 0.00441 0.00264
Na1 -0.00381 -0.00599 0.00348
Na2 0.00255 0.00081 0.00147
Cl1 -0.00233 -0.00520 -0.00054
Cl2 -0.00024 0.00017 0.00015
Cl3 0.00009 0.00139 0.00066
Cl4 0.00115 0.00030 0.01527
Cl5 0.00156 0.00031 -0.00079
Cl6 0.00065 0.00101 0.00089
Cl7 -0.00051 -0.00152 0.00270
Cl8 0.00271 0.00274 0.00109
Cl9 0.04111 0.00950 -0.08571
Cl10 -0.00074 -0.00215 -0.00381
Cl11 -0.00038 0.00081 0.00126
Cl12 0.00053 -0.00203 0.00093
Cl13 -0.00987 -0.00607 0.00480
Cl14 -0.00280 0.00226 0.00882
Cl15 -0.00200 0.00063 0.00177
Cl16 0.00071 -0.00038 0.00056
Cr1 0.00209 0.00063 -0.00354
Cr2 -0.00054 -0.00009 -0.00191
Cr3 -0.00366 0.00077 -0.00301
Cr4 -0.01142 -0.01176 0.01672
Cr5 0.00044 -0.00008 -0.00328
Cr6 -0.01423 0.00535 0.03584

Cl9 moved by 0.00054 0.00301 -0.01469
O1 0.00450 -0.00431 -0.00816
O2 -0.00357 -0.00421 0.00210
Na1 -0.00003 0.00416 -0.00570
Na2 0.00144 0.00132 0.00061
Cl1 0.00022 0.00472 -0.00063
Cl2 0.00004 -0.00037 -0.00049
Cl3 -0.00061 0.00147 -0.00027
Cl4 -0.00217 -0.00076 -0.01564
Cl5 0.00185 -0.00033 -0.00128
Cl6 0.00039 0.00160 -0.00277
Cl7 -0.00053 -0.00109 -0.00085
Cl8 0.00100 -0.00349 0.00002
Cl9 -0.04037 -0.01094 0.08439
Cl10 0.00293 0.00244 0.00495
Cl11 0.00057 -0.00061 -0.00091
Cl12 -0.00001 -0.00084 -0.00130
Cl13 0.01011 0.00632 -0.00430
Cl14 -0.00092 -0.00144 -0.00957
Cl15 -0.00141 -0.00060 0.00031
Cl16 0.00028 0.00080 -0.00083
Cr1 0.00208 0.00071 0.00294
Cr2 0.00017 0.00146 0.00100
Cr3 -0.00046 -0.00216 0.00363
Cr4 0.00801 0.01337 -0.02066
Cr5 -0.00007 -0.00128 0.00415
Cr6 0.01656 -0.00594 -0.03075

Cr1 moved by 0.01500 0.00000 -0.00003
O1 0.00374 0.00264 -0.00210
O2 0.00085 -0.00001 0.00284
Na1 -0.00183 -0.00105 -0.00124
Na2 0.00601 0.00223 0.00187
Cl1 -0.00021 -0.00015 0.00042
Cl2 0.00143 0.00033 -0.00006
Cl3 0.00125 0.00176 0.00087
Cl4 0.00123 -0.00080 0.00020
Cl5 0.00276 -0.00028 -0.00024
Cl6 0.05258 -0.01681 -0.02562
Cl7 0.03850 -0.01829 0.02535
Cl8 0.00212 -0.00049 0.00066
Cl9 -0.00009 0.00000 -0.00017
Cl10 0.00129 0.00006 0.00088
Cl11 0.03438 0.02401 0.00020
Cl12 0.03713 0.02982 0.00736
Cl13 0.00105 0.00029 -0.00134
Cl14 0.00034 0.00141 0.00028
Cl15 0.03925 -0.00648 -0.02186
Cl16 0.03955 -0.01034 0.02868
Cr1 -0.20641 0.00226 -0.00586
Cr2 -0.00182 0.00013 -0.00122
Cr3 -0.02043 0.00744 -0.00480
Cr4 -0.00302 0.00145 -0.00223
Cr5 -0.02944 -0.01705 -0.00438
Cr6 -0.00021 -0.00206 0.00152

Cr1 moved by -0.01500 0.00000 0.00003
O1 -0.00461 -0.00286 -0.00257
O2 0.00003 0.00024 0.00184
Na1 -0.00216 -0.00108 -0.00082
Na2 -0.00204 -0.00010 0.00019
Cl1 -0.00191 -0.00015 -0.00158
Cl2 -0.00163 -0.00052 -0.00030
Cl3 -0.00176 0.00111 -0.00051
Cl4 -0.00221 0.00037 0.00007
Cl5 0.00065 0.00025 -0.00184
Cl6 -0.05368 0.02048 0.02605
Cl7 -0.03896 0.01505 -0.02229
Cl8 0.00159 -0.00026 0.00044
Cl9 -0.00038 -0.00031 -0.00027
Cl10 0.00083 0.00024 0.00028
Cl11 -0.03468 -0.02490 -0.00003
Cl12 -0.03616 -0.03140 -0.00764
Cl13 -0.00057 0.00003 0.00180
Cl14 -0.00407 -0.00068 -0.00138
Cl15 -0.04085 0.00551 0.02209
Cl16 -0.03941 0.01151 -0.03042
Cr1 0.21121 -0.00128 0.00518
Cr2 0.00146 0.00123 0.00036
Cr3 0.01627 -0.00878 0.00538
Cr4 -0.00048 0.00003 -0.00152
Cr5 0.02981 0.01569 0.00528
Cr6 0.00372 0.00058 0.00221

Cr1 moved by -0.00150 0.01492 0.00000
O1 0.00141 -0.00342 -0.00327
O2 0.00036 0.00008 0.00227
Na1 -0.00202 -0.00114 -0.00089
Na2 0.00051 -0.00104 0.00405
Cl1 -0.00157 -0.00014 -0.00125
Cl2 -0.00003 0.00016 -0.00048
Cl3 -0.00018 0.00174 0.00075
Cl4 -0.00159 -0.00002 0.00026
Cl5 0.00103 0.00021 -0.00131
Cl6 -0.02226 0.02435 0.01212
Cl7 -0.01983 0.02473 -0.01850
Cl8 0.00182 -0.00038 0.00063
Cl9 -0.00025 -0.00034 -0.00030
Cl10 0.00105 0.00012 0.00061
Cl11 0.02382 0.04430 -0.00022
Cl12 0.02944 0.05629 0.00904
Cl13 -0.00058 0.00010 0.00184
Cl14 -0.00075 -0.00119 -0.00081
Cl15 -0.01425 0.01411 0.01130
Cl16 -0.01576 0.02309 -0.02072
Cr1 0.02438 -0.21242 0.00678
Cr2 -0.00062 0.00187 -0.00044
Cr3 0.00783 -0.00831 0.00083
Cr4 -0.00076 0.00009 -0.00206
Cr5 -0.01308 0.03657 -0.00291
Cr6 0.00187 0.00061 0.00268

Cr1 moved by 0.00150 -0.01492 0.00000
O1 -0.00230 0.00320 -0.00140
O2 0.00052 0.00016 0.00240
Na1 -0.00197 -0.00099 -0.00117
Na2 0.00346 0.00316 -0.00200
Cl1 -0.00055 -0.00016 0.00009
Cl2 -0.00015 -0.00036 0.00012
Cl3 -0.00033 0.00113 -0.00039
Cl4 0.00060 -0.00041 0.00002
Cl5 0.00238 -0.00023 -0.00076
Cl6 0.02291 -0.02182 -0.01368
Cl7 0.01927 -0.02744 0.02106
Cl8 0.00189 -0.00036 0.00047
Cl9 -0.00023 0.00003 -0.00014
Cl10 0.00107 0.00018 0.00055
Cl11 -0.02562 -0.04759 -0.00017
Cl12 -0.02646 -0.05506 -0.00934
Cl13 0.00105 0.00022 -0.00138
Cl14 -0.00297 0.00193 -0.00028
Cl15 0.01144 -0.01434 -0.00979
Cl16 0.01614 -0.02229 0.01959
Cr1 -0.02078 0.21324 -0.00587
Cr2 0.00026 -0.00050 -0.00040
Cr3 -0.01198 0.00698 -0.00025
Cr4 -0.00275 0.00138 -0.00168
Cr5 0.01346 -0.03795 0.00333
Cr6 0.00163 -0.00209 0.00107

Cr1 moved by -0.00054 -0.00301 0.01469
O1 0.00094 -0.00079 -0.00985
O2 0.00080 0.00002 -0.00888
Na1 -0.00199 -0.00095 0.00345
Na2 0.00213 0.00332 0.00612
Cl1 -0.00274 0.00155 -0.00388
Cl2 0.00084 -0.00198 -0.00283
Cl3 -0.00064 0.00328 -0.00291
Cl4 -0.00122 0.00132 -0.00290
Cl5 0.00368 -0.00199 -0.00403
Cl6 -0.02967 0.01192 0.03981
Cl7 0.03123 -0.02689 0.05665
Cl8 0.00185 -0.00043 -0.00375
Cl9 0.00100 -0.00151 -0.00369
Cl10 -0.00045 0.00188 -0.00266
Cl11 -0.00428 -0.00434 0.01705
Cl12 -0.00068 -0.01164 0.01815
Cl13 0.00182 -0.00100 -0.00352
Cl14 -0.00323 0.00079 -0.00367
Cl15 -0.02586 0.00598 0.03251
Cl16 0.03189 -0.02108 0.05266
Cr1 0.00360 0.04898 -0.23734
Cr2 -0.00070 -0.00015 0.01117
Cr3 -0.00802 0.00045 0.02673
Cr4 -0.00240 0.00160 0.01103
Cr5 0.00069 -0.00766 0.00056
Cr6 0.00142 -0.00068 0.01400

Cr1 moved by 0.00054 0.00301 -0.01469
O1 -0.00182 0.00060 0.00515
O2 0.00009 0.00021 0.01355
Na1 -0.00199 -0.00118 -0.00551
Na2 0.00182 -0.00120 -0.00407
Cl1 0.00062 -0.00185 0.00272
Cl2 -0.00103 0.00178 0.00248
Cl3 0.00013 -0.00041 0.00328
Cl4 0.00023 -0.00175 0.00318
Cl5 -0.00027 0.00196 0.00196
Cl6 0.02895 -0.00853 -0.04026
Cl7 -0.02983 0.02256 -0.05124
Cl8 0.00186 -0.00031 0.00484
Cl9 -0.00147 0.00119 0.00324
Cl10 0.00257 -0.00157 0.00382
Cl11 0.00467 0.00493 -0.01664
Cl12 0.00102 0.00845 -0.01848
Cl13 -0.00134 0.00131 0.00396
Cl14 -0.00048 -0.00008 0.00255
Cl15 0.02376 -0.00671 -0.03132
Cl16 -0.03344 0.02335 -0.05574
Cr1 0.00123 -0.04797 0.23486
Cr2 0.00033 0.00151 -0.01204
Cr3 0.00379 -0.00179 -0.02564
Cr4 -0.00111 -0.00012 -0.01477
Cr5 -0.00037 0.00642 0.00035
Cr6 0.00209 -0.00079 -0.01025

Cr2 moved by 0.01500 0.00000 -0.00003
O1 -0.00016 -0.00031 -0.00217
O2 0.08039 -0.03602 0.06195
Na1 0.00763 -0.00108 0.00258
Na2 0.00212 0.00107 0.00092
Cl1 -0.00033 -0.00050 -0.00026
Cl2 0.04902 -0.00984 -0.02292
Cl3 0.02412 0.00277 0.01246
Cl4 0.02978 0.02205 0.00461
Cl5 0.03106 0.02011 -0.00397
Cl6 0.00281 0.00188 -0.00002
Cl7 0.00152 -0.00030 0.00155
Cl8 0.04266 -0.01393 -0.01690
Cl9 0.00022 -0.00056 -0.00065
Cl10 0.00321 0.00057 0.00118
Cl11 0.00058 0.00021 -0.00007
Cl12 0.00073 -0.00143 0.00050
Cl13 0.00228 -0.00089 0.00034
Cl14 -0.00159 0.00028 -0.00043
Cl15 -0.00162 0.00004 0.00105
Cl16 0.00066 0.00017 0.00015
Cr1 0.00044 0.00006 -0.00103
Cr2 -0.21698 0.01995 -0.03795
Cr3 -0.03175 -0.01699 -0.00355
Cr4 -0.02631 0.01368 0.00085
Cr5 -0.00056 -0.00020 0.00004
Cr6 0.00008 -0.00079 0.00173

Cr2 moved by -0.01500 0.00000 0.00003
O1 -0.00072 0.00007 -0.00255
O2 -0.07932 0.03523 -0.05477
Na1 -0.01153 -0.00118 -0.00458
Na2 0.00187 0.00106 0.00114
Cl1 -0.00178 0.00018 -0.00089
Cl2 -0.04727 0.00851 0.02070
Cl3 -0.02522 0.00050 -0.01292
Cl4 -0.03029 -0.02140 -0.00438
Cl5 -0.02820 -0.02138 0.00174
Cl6 -0.00175 0.00074 -0.00186
Cl7 -0.00256 -0.00232 0.00029
Cl8 -0.04115 0.01420 0.02013
Cl9 -0.00070 0.00024 0.00020
Cl10 -0.00110 -0.00026 -0.00005
Cl11 -0.00039 -0.00001 0.00041
Cl12 -0.00022 -0.00144 -0.00088
Cl13 -0.00181 0.00120 0.00008
Cl14 -0.00212 0.00045 -0.00067
Cl15 -0.00178 -0.00001 0.00103
Cl16 0.00033 0.00026 -0.00042
Cr1 0.00372 0.00128 0.00044
Cr2 0.21740 -0.01765 0.03519
Cr3 0.02749 0.01562 0.00422
Cr4 0.02274 -0.01204 -0.00451
Cr5 0.00092 -0.00116 0.00085
Cr6 0.00342 -0.00068 0.00205

Cr2 moved by -0.00150 0.01492 0.00000
O1 -0.00032 -0.00023 -0.00155
O2 -0.03987 0.04606 -0.03713
Na1 -0.00318 0.00225 -0.00349
Na2 0.00195 0.00107 0.00057
Cl1 -0.00121 -0.00021 -0.00037
Cl2 -0.01753 0.01456 0.01140
Cl3 -0.00732 0.01023 -0.00791
Cl4 0.02135 0.03277 0.00487
Cl5 0.02127 0.04080 -0.00240
Cl6 0.00169 -0.00015 -0.00009
Cl7 0.00067 -0.00264 0.00091
Cl8 -0.01555 0.02190 0.01105
Cl9 0.00012 0.00054 -0.00083
Cl10 0.00092 -0.00059 0.00125
Cl11 -0.00033 0.00014 0.00056
Cl12 0.00004 -0.00155 -0.00050
Cl13 -0.00144 0.00071 0.00085
Cl14 -0.00186 0.00032 -0.00036
Cl15 -0.00174 0.00003 0.00113
Cl16 0.00062 0.00002 0.00013
Cr1 0.00170 0.00186 -0.00084
Cr2 0.04020 -0.19522 0.02608
Cr3 -0.01536 0.03659 0.00007
Cr4 0.01369 -0.00860 -0.00464
Cr5 0.00073 -0.00097 -0.00028
Cr6 0.00077 0.00032 0.00152

Cr2 moved by 0.00150 -0.01492 0.00000
O1 -0.00055 -0.00001 -0.00318
O2 0.04083 -0.04486 0.04196
Na1 -0.00071 -0.00441 0.00142
Na2 0.00203 0.00107 0.00151
Cl1 -0.00090 -0.00010 -0.00078
Cl2 0.01803 -0.01509 -0.01239
Cl3 0.00647 -0.00705 0.00781
Cl4 -0.02026 -0.02963 -0.00490
Cl5 -0.01988 -0.04451 -0.00050
Cl6 -0.00067 0.00277 -0.00180
Cl7 -0.00170 0.00003 0.00094
Cl8 0.01868 -0.02250 -0.00945
Cl9 -0.00059 -0.00087 0.00036
Cl10 0.00121 0.00092 -0.00012
Cl11 0.00053 0.00005 -0.00023
Cl12 0.00047 -0.00132 0.00011
Cl13 0.00192 -0.00039 -0.00042
Cl14 -0.00185 0.00041 -0.00076
Cl15 -0.00166 0.00000 0.00095
Cl16 0.00037 0.00041 -0.00040
Cr1 0.00247 -0.00052 0.00027
Cr2 -0.04060 0.19568 -0.02505
Cr3 0.01129 -0.03791 0.00020
Cr4 -0.01727 0.01003 0.00098
Cr5 -0.00037 -0.00039 0.00119
Cr6 0.00273 -0.00179 0.00230

Cr2 moved by -0.00054 -0.00301 0.01469
O1 -0.00026 -0.00003 -0.01454
O2 0.07832 -0.05140 0.15506
Na1 0.00101 -0.00782 -0.00948
Na2 0.00224 0.00103 0.00604
Cl1 -0.00351 0.00268 -0.00544
Cl2 -0.02333 0.00705 0.02999
Cl3 0.01534 -0.00251 0.03453
Cl4 -0.00062 -0.00598 0.01521
Cl5 -0.00619 -0.00407 0.01638
Cl6 0.00238 0.00164 -0.00468
Cl7 -0.00152 -0.00038 -0.00338
Cl8 -0.01906 0.00701 0.03439
Cl9 0.00005 -0.00320 -0.00213
Cl10 0.00085 0.00309 -0.00279
Cl11 0.00156 -0.00171 -0.00268
Cl12 -0.00085 0.00007 -0.00338
Cl13 0.00177 -0.00156 -0.00392
Cl14 -0.00177 0.00040 -0.00513
Cl15 0.00020 -0.00177 -0.00203
Cl16 -0.00086 0.00181 -0.00337
Cr1 0.00150 0.00037 0.01145
Cr2 -0.03571 0.06161 -0.32261
Cr3 -0.00247 -0.01073 -0.00023
Cr4 -0.01029 0.00685 0.05426
Cr5 -0.00026 -0.00142 0.01356
Cr6 0.00148 -0.00103 0.01491

Cr2 moved by 0.00054 0.00301 -0.01469
O1 -0.00063 -0.00020 0.00975
O2 -0.07002 0.04778 -0.13924
Na1 -0.00485 0.00560 0.00730
Na2 0.00175 0.00111 -0.00394
Cl1 0.00138 -0.00295 0.00424
Cl2 0.02438 -0.00799 -0.03105
Cl3 -0.01749 0.00672 -0.03658
Cl4 -0.00030 0.00552 -0.01477
Cl5 0.00978 0.00443 -0.01838
Cl6 -0.00135 0.00100 0.00274
Cl7 0.00049 -0.00226 0.00518
Cl8 0.02140 -0.00713 -0.03221
Cl9 -0.00050 0.00288 0.00167
Cl10 0.00127 -0.00277 0.00392
Cl11 -0.00135 0.00189 0.00300
Cl12 0.00136 -0.00293 0.00297
Cl13 -0.00132 0.00189 0.00437
Cl14 -0.00194 0.00034 0.00399
Cl15 -0.00359 0.00179 0.00408
Cl16 0.00184 -0.00138 0.00307
Cr1 0.00266 0.00098 -0.01197
Cr2 0.02942 -0.05823 0.31118
Cr3 -0.00169 0.00955 0.00090
Cr4 0.00667 -0.00522 -0.05660
Cr5 0.00062 0.00005 -0.01257
Cr6 0.00201 -0.00048 -0.01105

Cr4 moved by 0.01500 0.00000 -0.00003
O1 0.00377 0.00199 -0.00197
O2 0.08641 -0.04146 -0.06026
Na1 0.00783 -0.00094 -0.00368
Na2 0.00591 0.00230 0.00014
Cl1 0.03598 -0.00667 0.01735
Cl2 0.00058 -0.00036 -0.00018
Cl3 0.00173 0.00026 0.00020
Cl4 0.00018 -0.00088 0.00051
Cl5 0.00413 0.00087 -0.00134
Cl6 0.00076 0.00111 -0.00059
Cl7 -0.00015 -0.00147 0.00120
Cl8 0.04361 -0.01355 0.02035
Cl9 0.03048 0.02331 -0.00431
Cl10 0.02829 0.01710 0.00283
Cl11 0.00018 0.00012 0.00012
Cl12 0.00045 -0.00145 -0.00003
Cl13 0.02650 -0.00240 -0.01463
Cl14 0.00024 0.00151 -0.00103
Cl15 -0.00090 0.00008 0.00034
Cl16 0.00141 0.00014 0.00134
Cr1 0.00082 0.00154 -0.00088
Cr2 -0.02478 0.01385 -0.00748
Cr3 -0.00405 -0.00075 -0.00017
Cr4 -0.21898 0.02437 0.04718
Cr5 -0.00149 -0.00184 -0.00018
Cr6 -0.02890 -0.01680 0.00514

Cr4 moved by -0.01500 0.00000 0.00003
O1 -0.00463 -0.00222 -0.00268
O2 -0.08502 0.04027 0.06194
Na1 -0.01172 -0.00132 0.00158
Na2 -0.00193 -0.00018 0.00190
Cl1 -0.03662 0.00551 -0.01691
Cl2 -0.00075 0.00015 -0.00017
Cl3 -0.00225 0.00260 0.00019
Cl4 -0.00118 0.00045 -0.00024
Cl5 -0.00072 -0.00090 -0.00072
Cl6 0.00028 0.00150 -0.00126
Cl7 -0.00089 -0.00115 0.00068
Cl8 -0.04199 0.01372 -0.02147
Cl9 -0.03057 -0.02258 0.00397
Cl10 -0.02686 -0.01808 -0.00145
Cl11 0.00000 0.00009 0.00023
Cl12 0.00007 -0.00143 -0.00034
Cl13 -0.02683 0.00322 0.01615
Cl14 -0.00396 -0.00079 -0.00005
Cl15 -0.00252 -0.00004 0.00175
Cl16 -0.00040 0.00028 -0.00161
Cr1 0.00335 -0.00020 0.00023
Cr2 0.02431 -0.01234 0.00650
Cr3 -0.00012 -0.00059 0.00075
Cr4 0.21675 -0.02179 -0.04851
Cr5 0.00186 0.00047 0.00101
Cr6 0.03234 0.01534 -0.00147

Cr4 moved by -0.00150 0.01492 0.00000
O1 0.00122 -0.00343 -0.00202
O2 -0.04627 0.05053 0.04810
Na1 -0.00245 0.00258 0.00110
Na2 0.00041 -0.00077 -0.00138
Cl1 -0.01316 0.01204 -0.00942
Cl2 -0.00024 -0.00017 -0.00048
Cl3 -0.00186 0.00207 -0.00052
Cl4 0.00004 0.00039 0.00063
Cl5 0.00184 -0.00082 -0.00171
Cl6 0.00063 0.00129 -0.00129
Cl7 -0.00054 -0.00129 0.00057
Cl8 -0.01550 0.02206 -0.01093
Cl9 0.02231 0.03827 -0.00357
Cl10 0.01808 0.03640 0.00199
Cl11 0.00017 -0.00002 -0.00001
Cl12 0.00019 -0.00150 -0.00027
Cl13 -0.00806 0.01275 0.01003
Cl14 -0.00080 -0.00114 -0.00059
Cl15 -0.00218 -0.00004 0.00149
Cl16 -0.00029 0.00031 -0.00149
Cr1 0.00292 0.00001 0.00051
Cr2 0.01504 -0.00867 0.00517
Cr3 -0.00320 0.00055 0.00058
Cr4 0.04256 -0.19497 -0.04077
Cr5 0.00029 0.00048 0.00039
Cr6 -0.01113 0.03309 0.00391

Cr4 moved by 0.00150 -0.01492 0.00000
O1 -0.00212 0.00320 -0.00261
O2 0.04755 -0.04934 -0.04407
Na1 -0.00144 -0.00476 -0.00314
Na2 0.00356 0.00288 0.00343
Cl1 0.01160 -0.01259 0.00885
Cl2 0.00006 -0.00004 0.00013
Cl3 0.00136 0.00082 0.00091
Cl4 -0.00103 -0.00083 -0.00034
Cl5 0.00158 0.00081 -0.00035
Cl6 0.00041 0.00132 -0.00055
Cl7 -0.00051 -0.00132 0.00132
Cl8 0.01872 -0.02274 0.01156
Cl9 -0.02049 -0.03455 0.00351
Cl10 -0.01782 -0.03923 0.00003
Cl11 0.00002 0.00023 0.00037
Cl12 0.00033 -0.00138 -0.00009
Cl13 0.00817 -0.01212 -0.00909
Cl14 -0.00292 0.00186 -0.00049
Cl15 -0.00124 0.00008 0.00061
Cl16 0.00129 0.00010 0.00123
Cr1 0.00125 0.00133 -0.00117
Cr2 -0.01548 0.01001 -0.00613
Cr3 -0.00096 -0.00190 -0.00002
Cr4 -0.04665 0.19456 0.03557
Cr5 0.00007 -0.00185 0.00041
Cr6 0.01471 -0.03458 0.00012

Cr4 moved by -0.00054 -0.00301 0.01469
O1 -0.00292 0.00138 -0.01114
O2 -0.06453 0.03661 0.13049
Na1 -0.00540 0.00416 -0.00998
Na2 0.00225 -0.00044 0.00773
Cl1 0.02100 -0.01043 0.02815
Cl2 0.00182 -0.00299 -0.00403
Cl3 -0.00105 0.00310 -0.00328
Cl4 -0.00111 0.00258 -0.00214
Cl5 0.00195 -0.00267 -0.00393
Cl6 0.00105 0.00166 -0.00709
Cl7 -0.00010 -0.00092 -0.00523
Cl8 0.02584 -0.01524 0.03898
Cl9 -0.01080 -0.00881 0.01929
Cl10 -0.00322 -0.01405 0.01856
Cl11 0.00122 -0.00166 -0.00247
Cl12 -0.00089 0.00002 -0.00342
Cl13 -0.01905 0.00543 0.03402
Cl14 -0.00114 0.00044 -0.00386
Cl15 0.00049 -0.00182 -0.00235
Cl16 -0.00114 0.00170 -0.00354
Cr1 0.00166 0.00054 0.01235
Cr2 0.00085 -0.00073 0.05316
Cr3 -0.00207 -0.00016 0.01249
Cr4 0.04588 0.00807 -0.30769
Cr5 0.00012 -0.00125 0.01332
Cr6 0.00931 -0.00452 0.00162

Cr4 moved by 0.00054 0.00301 -0.01469
O1 0.00203 -0.00157 0.00654
O2 0.07095 -0.04053 -0.13341
Na1 0.00152 -0.00636 0.00803
Na2 0.00170 0.00257 -0.00569
Cl1 -0.02134 0.00905 -0.02784
Cl2 -0.00202 0.00282 0.00371
Cl3 0.00053 -0.00022 0.00367
Cl4 0.00016 -0.00300 0.00242
Cl5 0.00147 0.00267 0.00186
Cl6 -0.00002 0.00095 0.00527
Cl7 -0.00094 -0.00169 0.00715
Cl8 -0.02422 0.01526 -0.03961
Cl9 0.01015 0.00812 -0.01972
Cl10 0.00514 0.01383 -0.01739
Cl11 -0.00103 0.00187 0.00284
Cl12 0.00141 -0.00290 0.00307
Cl13 0.01820 -0.00416 -0.03199
Cl14 -0.00257 0.00027 0.00280
Cl15 -0.00391 0.00187 0.00445
Cl16 0.00214 -0.00130 0.00330
Cr1 0.00250 0.00081 -0.01305
Cr2 -0.00120 0.00196 -0.05537
Cr3 -0.00212 -0.00120 -0.01197
Cr4 -0.05299 -0.00195 0.31144
Cr5 0.00025 -0.00011 -0.01254
Cr6 -0.00579 0.00294 0.00206
```

### The stretched cell

Its vectors, as rows in Å, are:

```
 6.0444  -0.0009   0.0005
-0.6146   6.0452   0.0008
-0.5272  -3.1006  15.1462
```

It returned this stress in GPa, positive in tension:

```
 0.2915  -0.0020  -0.0016
-0.0020   0.3000   0.0007
-0.0016   0.0007   0.2972
```

So its pressure is -0.2956 GPa from the relaxed cell's -0.0006, at a volume +1.20% from it. The largest force left on an atom is 2.7 meV/Å. Its displaced cells returned these forces in eV/Å, with the shifts in Å:

```
at rest
O1 -0.00048 -0.00009 -0.00235
O2 0.00048 0.00009 0.00235
Na1 -0.00192 -0.00113 -0.00103
Na2 0.00192 0.00113 0.00103
Cl1 -0.00094 -0.00014 -0.00052
Cl2 -0.00001 -0.00007 -0.00018
Cl3 -0.00040 0.00145 0.00014
Cl4 -0.00037 -0.00021 0.00016
Cl5 0.00159 -0.00004 -0.00101
Cl6 0.00043 0.00136 -0.00099
Cl7 -0.00043 -0.00136 0.00099
Cl8 0.00176 -0.00030 0.00050
Cl9 -0.00013 -0.00013 -0.00021
Cl10 0.00094 0.00014 0.00052
Cl11 0.00001 0.00007 0.00018
Cl12 0.00040 -0.00145 -0.00014
Cl13 0.00013 0.00013 0.00021
Cl14 -0.00176 0.00030 -0.00050
Cl15 -0.00159 0.00004 0.00101
Cl16 0.00037 0.00021 -0.00016
Cr1 0.00208 0.00067 -0.00031
Cr2 -0.00020 0.00070 -0.00040
Cr3 -0.00208 -0.00067 0.00031
Cr4 -0.00179 0.00075 -0.00188
Cr5 0.00020 -0.00070 0.00040
Cr6 0.00179 -0.00075 0.00188

O1 moved by 0.01500 0.00000 0.00000
O1 -0.21197 0.09820 0.00103
O2 -0.00046 -0.00029 0.00249
Na1 -0.00232 -0.00129 -0.00079
Na2 0.02726 -0.01640 0.00044
Cl1 0.00258 0.00295 -0.00463
Cl2 -0.00009 -0.00010 -0.00014
Cl3 -0.00050 0.00146 -0.00001
Cl4 -0.00060 -0.00013 -0.00023
Cl5 0.00150 -0.00008 -0.00094
Cl6 0.00027 0.00133 -0.00122
Cl7 -0.00101 -0.00143 0.00046
Cl8 0.00163 -0.00033 0.00053
Cl9 -0.00028 -0.00314 -0.00590
Cl10 -0.00246 0.00048 0.00459
Cl11 -0.00380 0.00008 -0.00515
Cl12 -0.00056 -0.00461 0.00506
Cl13 -0.00369 -0.00072 0.00396
Cl14 0.02174 -0.01175 0.00009
Cl15 0.00132 0.00321 0.00553
Cl16 -0.00332 -0.00060 -0.00381
Cr1 0.00629 0.00298 0.00172
Cr2 0.00008 0.00084 -0.00017
Cr3 -0.00167 -0.00072 0.00068
Cr4 0.00247 0.00287 -0.00379
Cr5 0.08016 -0.03334 0.07273
Cr6 0.08742 -0.03946 -0.07252

O1 moved by -0.01500 0.00000 0.00000
O1 0.21086 -0.09666 -0.00534
O2 0.00140 0.00047 0.00221
Na1 -0.00151 -0.00097 -0.00128
Na2 -0.02542 0.02032 0.00166
Cl1 -0.00439 -0.00309 0.00348
Cl2 0.00008 -0.00004 -0.00022
Cl3 -0.00030 0.00144 0.00030
Cl4 -0.00015 -0.00028 0.00056
Cl5 0.00169 0.00000 -0.00107
Cl6 0.00059 0.00139 -0.00076
Cl7 0.00014 -0.00129 0.00151
Cl8 0.00188 -0.00027 0.00047
Cl9 0.00007 0.00284 0.00537
Cl10 0.00432 -0.00017 -0.00352
Cl11 0.00381 0.00008 0.00547
Cl12 0.00139 0.00167 -0.00525
Cl13 0.00396 0.00105 -0.00348
Cl14 -0.02462 0.01186 -0.00106
Cl15 -0.00446 -0.00301 -0.00343
Cl16 0.00407 0.00110 0.00341
Cr1 -0.00209 -0.00162 -0.00231
Cr2 -0.00048 0.00055 -0.00063
Cr3 -0.00248 -0.00063 -0.00006
Cr4 -0.00599 -0.00136 0.00002
Cr5 -0.07932 0.03052 -0.06848
Cr6 -0.08306 0.03610 0.07242

O1 moved by -0.00152 0.01492 0.00000
O1 0.11766 -0.12554 -0.00794
O2 0.00020 0.00062 0.00222
Na1 -0.00178 -0.00079 -0.00071
Na2 -0.02000 0.01607 0.00145
Cl1 0.00201 0.00009 -0.00672
Cl2 0.00006 -0.00006 -0.00021
Cl3 -0.00035 0.00148 0.00022
Cl4 -0.00020 -0.00023 0.00042
Cl5 0.00165 -0.00001 -0.00106
Cl6 0.00028 0.00146 -0.00083
Cl7 -0.00075 -0.00110 0.00086
Cl8 0.00162 -0.00020 0.00043
Cl9 -0.00205 0.00013 0.00447
Cl10 0.00291 -0.00049 -0.00189
Cl11 0.00217 -0.00043 0.00376
Cl12 -0.00097 -0.00117 -0.00453
Cl13 -0.00095 0.00963 0.00596
Cl14 -0.01520 0.00317 -0.00096
Cl15 0.00163 0.00108 0.00812
Cl16 -0.00083 0.00881 -0.00646
Cr1 0.00435 -0.00257 -0.00170
Cr2 -0.00042 0.00055 -0.00037
Cr3 -0.00224 -0.00072 0.00016
Cr4 -0.00015 -0.00256 -0.00078
Cr5 -0.04247 0.04421 -0.04808
Cr6 -0.04618 0.04858 0.05418

O1 moved by 0.00152 -0.01492 0.00000
O1 -0.11886 0.12350 0.00367
O2 0.00076 -0.00044 0.00247
Na1 -0.00205 -0.00146 -0.00136
Na2 0.02248 -0.01322 0.00064
Cl1 -0.00386 -0.00041 0.00566
Cl2 -0.00007 -0.00009 -0.00015
Cl3 -0.00045 0.00142 0.00007
Cl4 -0.00054 -0.00019 -0.00009
Cl5 0.00154 -0.00007 -0.00094
Cl6 0.00059 0.00125 -0.00114
Cl7 -0.00010 -0.00162 0.00112
Cl8 0.00190 -0.00040 0.00057
Cl9 0.00181 -0.00040 -0.00491
Cl10 -0.00105 0.00075 0.00296
Cl11 -0.00217 0.00055 -0.00344
Cl12 0.00179 -0.00174 0.00426
Cl13 0.00121 -0.00963 -0.00579
Cl14 0.01195 -0.00253 -0.00003
Cl15 -0.00477 -0.00103 -0.00607
Cl16 0.00157 -0.00864 0.00637
Cr1 -0.00025 0.00391 0.00106
Cr2 0.00002 0.00085 -0.00043
Cr3 -0.00191 -0.00063 0.00045
Cr4 -0.00348 0.00407 -0.00294
Cr5 0.04337 -0.04460 0.04997
Cr6 0.05059 -0.04917 -0.05197

O1 moved by -0.00051 -0.00301 0.01469
O1 -0.01608 0.01823 -0.31186
O2 0.00071 -0.00011 0.01268
Na1 -0.00234 -0.00083 -0.00564
Na2 0.00418 -0.00041 0.01145
Cl1 -0.00689 -0.00524 0.00411
Cl2 -0.00113 0.00160 0.00235
Cl3 0.00064 0.00003 0.00323
Cl4 0.00095 -0.00175 0.00331
Cl5 -0.00029 0.00168 0.00205
Cl6 0.00038 0.00100 0.00410
Cl7 -0.00110 -0.00164 0.00613
Cl8 0.00146 -0.00033 0.00428
Cl9 -0.00560 0.00543 0.00563
Cl10 0.00228 -0.00238 0.01218
Cl11 -0.00139 0.00310 0.01119
Cl12 0.00599 -0.00768 0.00688
Cl13 0.00162 0.00539 0.00069
Cl14 0.00048 -0.00023 -0.01763
Cl15 0.00302 0.00507 0.00277
Cl16 -0.00066 -0.00968 0.00423
Cr1 0.00156 0.00033 -0.00777
Cr2 0.00000 0.00154 -0.01223
Cr3 -0.00160 -0.00070 -0.01082
Cr4 -0.00191 0.00167 -0.01068
Cr5 0.06437 -0.04184 0.15246
Cr6 -0.04864 0.02774 0.12689

O1 moved by 0.00051 0.00301 -0.01469
O1 0.00234 -0.01063 0.30371
O2 0.00023 0.00028 -0.00792
Na1 -0.00149 -0.00144 0.00356
Na2 -0.00034 0.00268 -0.00930
Cl1 0.00519 0.00513 -0.00516
Cl2 0.00111 -0.00174 -0.00270
Cl3 -0.00144 0.00286 -0.00293
Cl4 -0.00169 0.00133 -0.00296
Cl5 0.00346 -0.00175 -0.00405
Cl6 0.00049 0.00172 -0.00607
Cl7 0.00024 -0.00108 -0.00415
Cl8 0.00206 -0.00027 -0.00325
Cl9 0.00549 -0.00587 -0.00625
Cl10 -0.00052 0.00271 -0.01152
Cl11 0.00124 -0.00285 -0.01046
Cl12 -0.00499 0.00454 -0.00690
Cl13 -0.00149 -0.00522 -0.00011
Cl14 -0.00387 0.00086 0.01655
Cl15 -0.00613 -0.00488 -0.00091
Cl16 0.00123 0.00973 -0.00458
Cr1 0.00262 0.00107 0.00725
Cr2 -0.00041 -0.00014 0.01137
Cr3 -0.00256 -0.00065 0.01141
Cr4 -0.00160 -0.00014 0.00679
Cr5 -0.05688 0.03687 -0.14051
Cr6 0.05768 -0.03313 -0.13092

Na1 moved by 0.01500 0.00000 0.00000
O1 -0.00088 0.00001 -0.00278
O2 0.02585 -0.01781 0.00177
Na1 -0.04892 0.01572 -0.00176
Na2 0.00162 0.00128 0.00123
Cl1 -0.00147 -0.00069 0.00017
Cl2 -0.00072 -0.00058 -0.00076
Cl3 -0.00101 0.00170 -0.00040
Cl4 -0.00135 0.00145 0.00125
Cl5 0.00243 -0.00106 -0.00331
Cl6 0.00016 0.00146 -0.00102
Cl7 -0.00092 -0.00117 0.00128
Cl8 0.00009 0.00173 0.00044
Cl9 -0.00091 0.00149 -0.00154
Cl10 0.00249 -0.00105 0.00386
Cl11 0.00001 0.00006 0.00017
Cl12 0.00035 -0.00142 -0.00025
Cl13 -0.00060 0.00028 0.00080
Cl14 -0.00223 0.00048 -0.00074
Cl15 -0.00167 0.00004 0.00108
Cl16 0.00037 0.00022 -0.00017
Cr1 0.00224 0.00067 -0.00032
Cr2 0.00926 0.00042 0.00291
Cr3 0.00189 -0.00177 0.00030
Cr4 0.00791 0.00121 -0.00496
Cr5 0.00033 -0.00072 0.00064
Cr6 0.00570 -0.00196 0.00209

Na1 moved by -0.01500 0.00000 0.00000
O1 -0.00007 -0.00018 -0.00192
O2 -0.02684 0.01957 0.00297
Na1 0.04655 -0.01970 -0.00040
Na2 0.00221 0.00097 0.00084
Cl1 -0.00041 0.00040 -0.00121
Cl2 0.00069 0.00043 0.00041
Cl3 0.00020 0.00120 0.00069
Cl4 0.00060 -0.00189 -0.00093
Cl5 0.00096 0.00092 0.00108
Cl6 0.00071 0.00125 -0.00095
Cl7 0.00005 -0.00154 0.00070
Cl8 0.00347 -0.00224 0.00056
Cl9 0.00064 -0.00179 0.00114
Cl10 -0.00039 0.00128 -0.00255
Cl11 0.00001 0.00009 0.00019
Cl12 0.00045 -0.00148 -0.00004
Cl13 0.00086 -0.00003 -0.00037
Cl14 -0.00129 0.00012 -0.00026
Cl15 -0.00152 0.00004 0.00093
Cl16 0.00038 0.00019 -0.00015
Cr1 0.00192 0.00068 -0.00030
Cr2 -0.00967 0.00111 -0.00376
Cr3 -0.00602 0.00041 0.00029
Cr4 -0.01150 0.00041 0.00123
Cr5 0.00007 -0.00067 0.00017
Cr6 -0.00209 0.00045 0.00167

Na1 moved by -0.00152 0.01492 0.00000
O1 -0.00060 0.00022 -0.00193
O2 -0.02109 0.01507 0.00283
Na1 0.02130 -0.03192 -0.00132
Na2 0.00210 0.00100 0.00118
Cl1 -0.00070 0.00086 -0.00135
Cl2 0.00045 0.00134 0.00043
Cl3 -0.00052 0.00072 0.00061
Cl4 -0.00054 0.00357 0.00366
Cl5 0.00092 0.00018 0.00015
Cl6 0.00035 0.00156 -0.00127
Cl7 -0.00043 -0.00131 0.00081
Cl8 0.00131 0.00343 0.00036
Cl9 0.00001 0.00287 -0.00367
Cl10 0.00019 0.00033 -0.00078
Cl11 -0.00002 0.00009 0.00022
Cl12 0.00044 -0.00146 -0.00007
Cl13 0.00005 -0.00059 -0.00025
Cl14 -0.00176 0.00037 -0.00035
Cl15 -0.00152 0.00004 0.00093
Cl16 0.00033 0.00022 -0.00024
Cr1 0.00208 0.00061 -0.00021
Cr2 -0.00114 0.00396 -0.00688
Cr3 -0.00135 -0.00250 0.00222
Cr4 -0.00264 0.00432 0.00455
Cr5 0.00020 -0.00070 0.00034
Cr6 0.00258 -0.00231 0.00002

Na1 moved by 0.00152 -0.01492 0.00000
O1 -0.00035 -0.00040 -0.00277
O2 0.02075 -0.01430 0.00189
Na1 -0.02356 0.02932 -0.00074
Na2 0.00173 0.00125 0.00088
Cl1 -0.00119 -0.00113 0.00031
Cl2 -0.00048 -0.00148 -0.00079
Cl3 -0.00028 0.00218 -0.00032
Cl4 -0.00033 -0.00426 -0.00354
Cl5 0.00226 -0.00025 -0.00216
Cl6 0.00052 0.00115 -0.00070
Cl7 -0.00043 -0.00141 0.00116
Cl8 0.00231 -0.00378 0.00064
Cl9 -0.00041 -0.00338 0.00346
Cl10 0.00168 -0.00004 0.00181
Cl11 0.00004 0.00005 0.00014
Cl12 0.00036 -0.00145 -0.00022
Cl13 0.00021 0.00085 0.00067
Cl14 -0.00176 0.00023 -0.00065
Cl15 -0.00166 0.00004 0.00108
Cl16 0.00041 0.00020 -0.00009
Cr1 0.00208 0.00074 -0.00041
Cr2 0.00071 -0.00262 0.00603
Cr3 -0.00283 0.00119 -0.00161
Cr4 -0.00096 -0.00287 -0.00827
Cr5 0.00021 -0.00070 0.00047
Cr6 0.00097 0.00085 0.00373

Na1 moved by -0.00051 -0.00301 0.01469
O1 -0.00019 0.00020 -0.00693
O2 0.00276 -0.00159 0.01273
Na1 -0.00469 0.00401 -0.01792
Na2 0.00209 0.00131 0.00295
Cl1 0.00088 -0.00018 -0.00070
Cl2 -0.00244 -0.00070 0.00020
Cl3 -0.00052 0.00077 0.00077
Cl4 0.00011 0.00163 0.00226
Cl5 -0.00086 0.00080 0.00056
Cl6 0.00062 0.00124 -0.00308
Cl7 -0.00018 -0.00129 -0.00134
Cl8 0.00190 -0.00114 0.00459
Cl9 -0.00080 -0.00348 0.00416
Cl10 0.00438 -0.00081 0.00353
Cl11 0.00042 -0.00064 -0.00085
Cl12 -0.00003 -0.00084 -0.00144
Cl13 0.00014 0.00083 0.00082
Cl14 -0.00180 0.00032 -0.00234
Cl15 -0.00084 -0.00067 -0.00024
Cl16 -0.00004 0.00084 -0.00129
Cr1 0.00188 0.00081 0.00415
Cr2 0.00301 -0.00188 -0.00792
Cr3 -0.00159 0.00278 0.00558
Cr4 -0.00480 0.00172 -0.01176
Cr5 0.00008 -0.00116 0.00524
Cr6 0.00051 -0.00288 0.00827

Na1 moved by 0.00051 0.00301 -0.01469
O1 -0.00076 -0.00037 0.00223
O2 -0.00160 0.00162 -0.00800
Na1 0.00048 -0.00570 0.01567
Na2 0.00174 0.00094 -0.00088
Cl1 -0.00274 -0.00009 -0.00031
Cl2 0.00242 0.00059 -0.00067
Cl3 -0.00028 0.00214 -0.00050
Cl4 -0.00089 -0.00211 -0.00193
Cl5 0.00423 -0.00093 -0.00267
Cl6 0.00025 0.00148 0.00111
Cl7 -0.00068 -0.00142 0.00331
Cl8 0.00164 0.00053 -0.00358
Cl9 0.00039 0.00293 -0.00441
Cl10 -0.00227 0.00106 -0.00233
Cl11 -0.00040 0.00078 0.00121
Cl12 0.00083 -0.00206 0.00115
Cl13 0.00012 -0.00057 -0.00039
Cl14 -0.00171 0.00028 0.00133
Cl15 -0.00234 0.00075 0.00225
Cl16 0.00079 -0.00042 0.00096
Cr1 0.00228 0.00054 -0.00476
Cr2 -0.00344 0.00330 0.00719
Cr3 -0.00260 -0.00416 -0.00496
Cr4 0.00120 -0.00022 0.00791
Cr5 0.00032 -0.00023 -0.00443
Cr6 0.00304 0.00136 -0.00451

Cl1 moved by 0.01500 0.00000 0.00000
O1 0.00301 0.00319 -0.00770
O2 -0.00289 0.00172 0.00405
Na1 -0.00244 -0.00094 0.00084
Na2 0.00344 0.00051 0.00448
Cl1 -0.09006 -0.01623 -0.03191
Cl2 -0.00019 0.00021 0.00027
Cl3 -0.00040 0.00117 0.00078
Cl4 -0.00033 -0.00052 0.00044
Cl5 0.00135 0.00018 -0.00062
Cl6 0.00025 0.00136 -0.00015
Cl7 -0.00058 -0.00136 0.00177
Cl8 0.00415 -0.00224 0.00512
Cl9 -0.00312 -0.00190 -0.00188
Cl10 0.01988 0.00546 0.00601
Cl11 -0.00016 0.00020 0.00042
Cl12 0.00039 -0.00147 0.00008
Cl13 0.00915 0.00305 -0.00067
Cl14 -0.00465 -0.00394 0.00172
Cl15 -0.00292 0.00024 0.00220
Cl16 0.00033 0.00023 0.00000
Cr1 0.00291 0.00025 -0.00206
Cr2 0.00052 0.00063 -0.00284
Cr3 -0.00185 -0.00067 -0.00119
Cr4 0.03306 -0.00700 0.01737
Cr5 0.00238 -0.00068 0.00035
Cr6 0.02878 0.01856 0.00312

Cl1 moved by -0.01500 0.00000 0.00000
O1 -0.00395 -0.00343 0.00304
O2 0.00389 -0.00156 0.00075
Na1 -0.00138 -0.00132 -0.00290
Na2 0.00056 0.00172 -0.00217
Cl1 0.09013 0.01641 0.03225
Cl2 0.00018 -0.00036 -0.00063
Cl3 -0.00040 0.00173 -0.00049
Cl4 -0.00042 0.00010 -0.00012
Cl5 0.00184 -0.00026 -0.00139
Cl6 0.00061 0.00136 -0.00182
Cl7 -0.00028 -0.00135 0.00020
Cl8 -0.00065 0.00167 -0.00418
Cl9 0.00288 0.00165 0.00154
Cl10 -0.01822 -0.00545 -0.00525
Cl11 0.00017 -0.00006 -0.00006
Cl12 0.00041 -0.00143 -0.00037
Cl13 -0.00890 -0.00254 0.00107
Cl14 0.00110 0.00455 -0.00272
Cl15 -0.00027 -0.00015 -0.00021
Cl16 0.00042 0.00020 -0.00033
Cr1 0.00124 0.00110 0.00144
Cr2 -0.00093 0.00077 0.00203
Cr3 -0.00231 -0.00068 0.00181
Cr4 -0.03804 0.00929 -0.02272
Cr5 -0.00197 -0.00074 0.00048
Cr6 -0.02572 -0.02121 0.00075

Cl1 moved by -0.00152 0.01492 0.00000
O1 0.00222 0.00017 -0.00689
O2 0.00117 -0.00068 -0.00048
Na1 -0.00240 -0.00021 -0.00111
Na2 0.00060 0.00127 -0.00028
Cl1 -0.00685 -0.08938 0.02116
Cl2 0.00021 -0.00047 -0.00072
Cl3 -0.00053 0.00187 -0.00063
Cl4 -0.00044 0.00015 -0.00028
Cl5 0.00176 -0.00038 -0.00140
Cl6 0.00053 0.00141 -0.00198
Cl7 -0.00035 -0.00130 -0.00001
Cl8 -0.00127 -0.00067 -0.00303
Cl9 -0.00076 0.02222 -0.00037
Cl10 0.00448 -0.00054 0.00497
Cl11 0.00016 -0.00026 -0.00035
Cl12 0.00026 -0.00107 -0.00075
Cl13 0.00179 0.01433 0.00113
Cl14 -0.00268 0.00732 -0.00444
Cl15 -0.00135 -0.00024 0.00075
Cl16 0.00035 0.00060 -0.00059
Cr1 0.00199 0.00073 0.00161
Cr2 -0.00061 0.00060 0.00268
Cr3 -0.00219 -0.00072 0.00221
Cr4 -0.01103 0.01326 -0.01145
Cr5 0.00037 -0.00143 0.00326
Cr6 0.01456 0.03343 -0.00300

Cl1 moved by 0.00152 -0.01492 0.00000
O1 -0.00309 -0.00027 0.00212
O2 -0.00017 0.00082 0.00524
Na1 -0.00142 -0.00206 -0.00099
Na2 0.00321 0.00100 0.00234
Cl1 0.00749 0.09186 -0.02214
Cl2 -0.00023 0.00032 0.00036
Cl3 -0.00028 0.00103 0.00092
Cl4 -0.00031 -0.00057 0.00060
Cl5 0.00142 0.00030 -0.00061
Cl6 0.00034 0.00131 0.00001
Cl7 -0.00051 -0.00142 0.00198
Cl8 0.00476 0.00005 0.00401
Cl9 0.00037 -0.02246 -0.00040
Cl10 -0.00252 0.00088 -0.00389
Cl11 -0.00015 0.00041 0.00071
Cl12 0.00054 -0.00183 0.00046
Cl13 -0.00169 -0.01414 -0.00076
Cl14 -0.00084 -0.00684 0.00363
Cl15 -0.00183 0.00032 0.00124
Cl16 0.00040 -0.00018 0.00026
Cr1 0.00216 0.00062 -0.00222
Cr2 0.00021 0.00080 -0.00349
Cr3 -0.00197 -0.00063 -0.00159
Cr4 0.00694 -0.01144 0.00715
Cr5 0.00004 0.00003 -0.00244
Cr6 -0.01290 -0.03791 0.00751

Cl1 moved by -0.00051 -0.00301 0.01469
O1 -0.00523 -0.00687 0.00204
O2 0.00443 -0.00180 0.01426
Na1 -0.00110 -0.00207 -0.00148
Na2 0.00534 0.00016 0.00403
Cl1 -0.02512 0.03695 -0.06378
Cl2 -0.00045 0.00060 0.00070
Cl3 -0.00003 0.00065 0.00155
Cl4 -0.00023 -0.00087 0.00087
Cl5 0.00121 0.00062 -0.00024
Cl6 0.00015 0.00130 0.00087
Cl7 -0.00067 -0.00142 0.00283
Cl8 0.00653 -0.00194 0.00453
Cl9 0.00219 -0.00387 -0.00002
Cl10 0.00473 0.00492 -0.00175
Cl11 -0.00031 0.00051 0.00086
Cl12 0.00065 -0.00184 0.00069
Cl13 -0.00158 -0.00425 -0.00450
Cl14 -0.00275 -0.00612 0.00388
Cl15 -0.00321 0.00043 0.00460
Cl16 0.00049 -0.00031 0.00039
Cr1 0.00302 0.00012 -0.00397
Cr2 0.00014 0.00095 -0.00564
Cr3 -0.00178 -0.00061 -0.00320
Cr4 0.01310 -0.00771 0.02474
Cr5 0.00067 0.00017 -0.00331
Cr6 -0.00019 -0.00770 0.02107

Cl1 moved by 0.00051 0.00301 -0.01469
O1 0.00416 0.00659 -0.00670
O2 -0.00360 0.00204 -0.00987
Na1 -0.00271 -0.00019 -0.00065
Na2 -0.00130 0.00207 -0.00182
Cl1 0.02500 -0.03758 0.06380
Cl2 0.00044 -0.00075 -0.00106
Cl3 -0.00078 0.00225 -0.00127
Cl4 -0.00051 0.00046 -0.00054
Cl5 0.00197 -0.00071 -0.00177
Cl6 0.00071 0.00142 -0.00284
Cl7 -0.00020 -0.00130 -0.00086
Cl8 -0.00310 0.00135 -0.00357
Cl9 -0.00248 0.00376 -0.00040
Cl10 -0.00281 -0.00462 0.00289
Cl11 0.00033 -0.00036 -0.00050
Cl12 0.00015 -0.00105 -0.00098
Cl13 0.00192 0.00451 0.00489
Cl14 -0.00077 0.00650 -0.00480
Cl15 0.00000 -0.00035 -0.00247
Cl16 0.00025 0.00073 -0.00073
Cr1 0.00116 0.00121 0.00337
Cr2 -0.00055 0.00045 0.00483
Cr3 -0.00238 -0.00073 0.00381
Cr4 -0.01824 0.01012 -0.02979
Cr5 -0.00028 -0.00158 0.00415
Cr6 0.00360 0.00577 -0.01717

Cl2 moved by 0.01500 0.00000 0.00000
O1 -0.00056 -0.00003 -0.00348
O2 -0.00331 0.00187 0.00119
Na1 -0.00262 -0.00073 -0.00346
Na2 0.00192 0.00110 0.00145
Cl1 -0.00113 0.00006 -0.00094
Cl2 -0.10022 -0.01713 0.03080
Cl3 0.00504 0.00187 0.00083
Cl4 -0.00437 -0.00258 0.00108
Cl5 0.01979 0.00514 -0.00693
Cl6 0.00313 0.00422 0.00290
Cl7 -0.00248 -0.00504 -0.00133
Cl8 0.00441 -0.00244 -0.00389
Cl9 -0.00010 -0.00040 -0.00039
Cl10 0.00078 0.00028 0.00022
Cl11 -0.00015 -0.00008 0.00000
Cl12 -0.00015 -0.00138 -0.00121
Cl13 0.00011 -0.00004 -0.00030
Cl14 -0.00180 0.00032 -0.00094
Cl15 -0.00152 -0.00005 0.00083
Cl16 0.00014 0.00030 -0.00048
Cr1 0.00358 0.00086 0.00071
Cr2 0.04624 -0.01133 -0.02400
Cr3 0.03184 0.02628 0.00249
Cr4 -0.00112 0.00068 0.00005
Cr5 0.00066 -0.00107 0.00180
Cr6 0.00189 -0.00067 0.00301

Cl2 moved by -0.01500 0.00000 0.00000
O1 -0.00039 -0.00015 -0.00121
O2 0.00431 -0.00172 0.00340
Na1 -0.00120 -0.00152 0.00139
Na2 0.00191 0.00116 0.00062
Cl1 -0.00075 -0.00034 -0.00010
Cl2 0.10281 0.01720 -0.03298
Cl3 -0.00590 0.00118 -0.00057
Cl4 0.00364 0.00219 -0.00082
Cl5 -0.01684 -0.00549 0.00518
Cl6 -0.00233 -0.00157 -0.00496
Cl7 0.00160 0.00235 0.00330
Cl8 -0.00091 0.00188 0.00496
Cl9 -0.00017 0.00014 -0.00002
Cl10 0.00111 0.00000 0.00083
Cl11 0.00016 0.00023 0.00036
Cl12 0.00094 -0.00151 0.00093
Cl13 0.00016 0.00030 0.00071
Cl14 -0.00172 0.00028 -0.00006
Cl15 -0.00166 0.00013 0.00118
Cl16 0.00060 0.00011 0.00015
Cr1 0.00059 0.00048 -0.00133
Cr2 -0.04848 0.01382 0.02510
Cr3 -0.03645 -0.02881 -0.00201
Cr4 -0.00248 0.00084 -0.00381
Cr5 -0.00026 -0.00033 -0.00099
Cr6 0.00169 -0.00083 0.00075

Cl2 moved by -0.00152 0.01492 0.00000
O1 -0.00050 -0.00008 -0.00054
O2 0.00089 -0.00061 0.00535
Na1 -0.00234 0.00018 -0.00116
Na2 0.00190 0.00115 0.00028
Cl1 -0.00064 -0.00052 0.00014
Cl2 -0.00544 -0.10013 -0.02263
Cl3 -0.00020 0.01394 -0.00134
Cl4 -0.00113 0.02403 0.00010
Cl5 0.00606 -0.00067 -0.00516
Cl6 0.00115 0.00083 0.00110
Cl7 -0.00146 0.00459 0.00548
Cl8 -0.00177 -0.00047 0.00435
Cl9 -0.00016 0.00023 0.00014
Cl10 0.00109 -0.00020 0.00093
Cl11 -0.00013 0.00033 0.00064
Cl12 0.00058 -0.00166 0.00020
Cl13 -0.00003 0.00051 0.00105
Cl14 -0.00177 0.00031 0.00019
Cl15 -0.00189 0.00034 0.00154
Cl16 0.00052 -0.00004 0.00034
Cr1 0.00232 0.00094 -0.00228
Cr2 -0.01396 0.01591 0.01229
Cr3 0.01697 0.04192 0.00561
Cr4 -0.00211 0.00065 -0.00505
Cr5 0.00026 -0.00060 -0.00154
Cr6 0.00179 -0.00088 -0.00004

Cl2 moved by 0.00152 -0.01492 0.00000
O1 -0.00045 -0.00010 -0.00417
O2 0.00012 0.00073 -0.00073
Na1 -0.00148 -0.00245 -0.00087
Na2 0.00193 0.00111 0.00180
Cl1 -0.00124 0.00025 -0.00118
Cl2 0.00825 0.10292 0.02211
Cl3 -0.00079 -0.01114 0.00165
Cl4 0.00023 -0.02446 0.00059
Cl5 -0.00280 0.00065 0.00312
Cl6 -0.00024 0.00195 -0.00306
Cl7 0.00059 -0.00743 -0.00368
Cl8 0.00526 -0.00015 -0.00332
Cl9 -0.00011 -0.00049 -0.00056
Cl10 0.00079 0.00047 0.00011
Cl11 0.00015 -0.00019 -0.00029
Cl12 0.00022 -0.00124 -0.00047
Cl13 0.00030 -0.00026 -0.00064
Cl14 -0.00175 0.00029 -0.00119
Cl15 -0.00130 -0.00026 0.00047
Cl16 0.00022 0.00045 -0.00068
Cr1 0.00185 0.00040 0.00169
Cr2 0.01284 -0.01408 -0.01245
Cr3 -0.02306 -0.04644 -0.00569
Cr4 -0.00147 0.00086 0.00131
Cr5 0.00014 -0.00079 0.00236
Cr6 0.00179 -0.00062 0.00380

Cl2 moved by -0.00051 -0.00301 0.01469
O1 -0.00043 -0.00012 -0.00014
O2 -0.00466 0.00319 0.01321
Na1 -0.00234 -0.00089 -0.00027
Na2 0.00191 0.00116 0.00015
Cl1 -0.00055 -0.00056 0.00016
Cl2 0.03867 0.00208 -0.06070
Cl3 0.00146 0.00073 -0.00388
Cl4 -0.00271 -0.00669 -0.00001
Cl5 -0.00527 -0.00473 -0.00081
Cl6 0.00417 0.00535 0.00235
Cl7 0.00044 0.00232 0.00414
Cl8 -0.00186 0.00178 0.00269
Cl9 -0.00018 0.00031 0.00014
Cl10 0.00115 -0.00030 0.00104
Cl11 -0.00013 0.00047 0.00064
Cl12 0.00069 -0.00169 0.00255
Cl13 -0.00024 0.00065 0.00125
Cl14 -0.00174 0.00028 0.00037
Cl15 -0.00190 0.00036 0.00150
Cl16 0.00063 -0.00006 0.00035
Cr1 0.00205 0.00034 -0.00269
Cr2 -0.02117 0.00798 0.03003
Cr3 -0.00788 -0.01118 0.01569
Cr4 -0.00177 0.00049 -0.00524
Cr5 -0.00005 -0.00035 -0.00204
Cr6 0.00173 -0.00092 -0.00046

Cl2 moved by 0.00051 0.00301 -0.01469
O1 -0.00052 -0.00006 -0.00458
O2 0.00549 -0.00291 -0.00821
Na1 -0.00145 -0.00141 -0.00166
Na2 0.00192 0.00110 0.00193
Cl1 -0.00133 0.00028 -0.00121
Cl2 -0.03758 -0.00304 0.05971
Cl3 -0.00223 0.00220 0.00419
Cl4 0.00197 0.00609 0.00035
Cl5 0.00836 0.00466 -0.00124
Cl6 -0.00340 -0.00271 -0.00437
Cl7 -0.00131 -0.00509 -0.00220
Cl8 0.00533 -0.00236 -0.00168
Cl9 -0.00009 -0.00057 -0.00057
Cl10 0.00072 0.00058 0.00000
Cl11 0.00015 -0.00032 -0.00028
Cl12 0.00011 -0.00121 -0.00296
Cl13 0.00050 -0.00039 -0.00083
Cl14 -0.00177 0.00032 -0.00138
Cl15 -0.00128 -0.00028 0.00051
Cl16 0.00011 0.00047 -0.00068
Cr1 0.00212 0.00101 0.00209
Cr2 0.01973 -0.00588 -0.03028
Cr3 0.00394 0.01013 -0.01525
Cr4 -0.00182 0.00102 0.00151
Cr5 0.00046 -0.00105 0.00286
Cr6 0.00185 -0.00059 0.00424

Cl3 moved by 0.01500 0.00000 0.00000
O1 -0.00058 -0.00004 -0.00129
O2 -0.00052 -0.00140 0.00763
Na1 -0.00252 -0.00131 -0.00122
Na2 0.00187 0.00116 0.00060
Cl1 -0.00094 -0.00026 -0.00017
Cl2 0.00550 0.00070 0.00210
Cl3 -0.07708 -0.03213 -0.03087
Cl4 0.00990 0.00686 0.00862
Cl5 -0.00124 -0.00189 -0.00256
Cl6 -0.00200 -0.00104 -0.00107
Cl7 0.00561 0.00300 -0.00241
Cl8 -0.00017 0.00053 -0.00203
Cl9 -0.00028 0.00005 0.00017
Cl10 0.00093 0.00000 0.00074
Cl11 -0.00053 0.00019 0.00049
Cl12 0.00016 -0.00153 -0.00015
Cl13 -0.00015 0.00038 0.00051
Cl14 -0.00183 0.00034 -0.00010
Cl15 -0.00182 0.00012 0.00118
Cl16 0.00042 0.00013 -0.00005
Cr1 0.00357 0.00086 -0.00056
Cr2 0.02440 -0.00363 0.01614
Cr3 0.03447 0.03124 0.00708
Cr4 0.00021 -0.00066 -0.00286
Cr5 0.00066 -0.00087 -0.00070
Cr6 0.00198 -0.00080 0.00075

Cl3 moved by -0.01500 0.00000 0.00000
O1 -0.00038 -0.00013 -0.00342
O2 0.00143 0.00158 -0.00291
Na1 -0.00130 -0.00095 -0.00086
Na2 0.00197 0.00110 0.00147
Cl1 -0.00094 -0.00001 -0.00088
Cl2 -0.00544 -0.00099 -0.00239
Cl3 0.07515 0.03394 0.03000
Cl4 -0.01044 -0.00710 -0.00802
Cl5 0.00443 0.00181 0.00052
Cl6 0.00287 0.00373 -0.00089
Cl7 -0.00635 -0.00554 0.00425
Cl8 0.00370 -0.00112 0.00299
Cl9 0.00001 -0.00031 -0.00059
Cl10 0.00095 0.00029 0.00030
Cl11 0.00055 -0.00005 -0.00012
Cl12 0.00064 -0.00137 -0.00014
Cl13 0.00042 -0.00012 -0.00010
Cl14 -0.00168 0.00026 -0.00091
Cl15 -0.00136 -0.00004 0.00083
Cl16 0.00032 0.00029 -0.00028
Cr1 0.00060 0.00050 -0.00005
Cr2 -0.02441 0.00462 -0.01610
Cr3 -0.03826 -0.03130 -0.00636
Cr4 -0.00380 0.00216 -0.00088
Cr5 -0.00026 -0.00053 0.00153
Cr6 0.00160 -0.00071 0.00302

Cl3 moved by -0.00152 0.01492 0.00000
O1 -0.00046 -0.00006 -0.00389
O2 -0.00255 0.00024 -0.00447
Na1 -0.00160 -0.00181 -0.00185
Na2 0.00195 0.00112 0.00170
Cl1 -0.00122 0.00026 -0.00130
Cl2 -0.00013 0.01246 0.00148
Cl3 -0.02707 -0.10202 0.00734
Cl4 0.00342 -0.00061 0.00387
Cl5 0.00041 0.01686 0.00059
Cl6 0.00000 0.00991 -0.00438
Cl7 0.00102 -0.00128 -0.00157
Cl8 0.00190 -0.00041 -0.00022
Cl9 -0.00017 -0.00045 -0.00035
Cl10 0.00092 0.00053 0.00017
Cl11 0.00013 -0.00015 -0.00013
Cl12 0.00035 -0.00126 -0.00067
Cl13 0.00046 -0.00024 -0.00049
Cl14 -0.00175 0.00031 -0.00109
Cl15 -0.00140 -0.00023 0.00055
Cl16 0.00021 0.00047 -0.00072
Cr1 0.00221 0.00098 0.00171
Cr2 -0.00087 0.00929 -0.00407
Cr3 0.02543 0.05632 0.00230
Cr4 -0.00313 0.00138 0.00000
Cr5 0.00017 -0.00080 0.00203
Cr6 0.00176 -0.00081 0.00347

Cl3 moved by 0.00152 -0.01492 0.00000
O1 -0.00049 -0.00011 -0.00081
O2 0.00350 0.00000 0.00925
Na1 -0.00222 -0.00044 -0.00023
Na2 0.00188 0.00113 0.00037
Cl1 -0.00066 -0.00054 0.00026
Cl2 0.00029 -0.01252 -0.00174
Cl3 0.02335 0.10132 -0.00780
Cl4 -0.00423 0.00009 -0.00359
Cl5 0.00280 -0.01691 -0.00230
Cl6 0.00093 -0.00710 0.00218
Cl7 -0.00192 -0.00150 0.00353
Cl8 0.00159 -0.00016 0.00116
Cl9 -0.00010 0.00019 -0.00006
Cl10 0.00096 -0.00025 0.00087
Cl11 -0.00011 0.00029 0.00050
Cl12 0.00045 -0.00164 0.00038
Cl13 -0.00020 0.00050 0.00090
Cl14 -0.00177 0.00029 0.00008
Cl15 -0.00177 0.00031 0.00145
Cl16 0.00053 -0.00005 0.00038
Cr1 0.00193 0.00037 -0.00230
Cr2 0.00084 -0.00834 0.00377
Cr3 -0.02719 -0.05377 -0.00159
Cr4 -0.00042 0.00012 -0.00375
Cr5 0.00024 -0.00060 -0.00121
Cr6 0.00182 -0.00069 0.00029

Cl3 moved by -0.00051 -0.00301 0.01469
O1 -0.00063 -0.00004 0.00098
O2 0.00625 -0.00370 0.00982
Na1 -0.00248 -0.00057 -0.00015
Na2 0.00181 0.00119 -0.00036
Cl1 -0.00026 -0.00091 0.00091
Cl2 0.00039 -0.00402 -0.00494
Cl3 -0.02179 0.02877 -0.07285
Cl4 0.00709 0.00609 0.00248
Cl5 0.00368 -0.00237 -0.00119
Cl6 -0.00165 -0.00434 0.00251
Cl7 -0.00444 -0.00596 0.00339
Cl8 0.00242 -0.00197 0.00970
Cl9 -0.00025 0.00049 0.00036
Cl10 0.00117 -0.00050 0.00130
Cl11 -0.00102 0.00034 0.00293
Cl12 0.00042 -0.00200 0.00045
Cl13 -0.00025 0.00075 0.00153
Cl14 -0.00186 0.00034 0.00075
Cl15 -0.00208 0.00048 0.00171
Cl16 0.00071 -0.00022 0.00062
Cr1 0.00261 0.00116 -0.00362
Cr2 0.01124 -0.00738 0.03414
Cr3 -0.00218 -0.00395 0.01991
Cr4 -0.00164 0.00000 -0.00576
Cr5 0.00080 -0.00086 -0.00304
Cr6 0.00193 -0.00080 -0.00157

Cl3 moved by 0.00051 0.00301 -0.01469
O1 -0.00032 -0.00014 -0.00569
O2 -0.00516 0.00381 -0.00496
Na1 -0.00136 -0.00168 -0.00190
Na2 0.00202 0.00107 0.00243
Cl1 -0.00161 0.00063 -0.00195
Cl2 -0.00046 0.00390 0.00456
Cl3 0.01938 -0.02466 0.07088
Cl4 -0.00775 -0.00651 -0.00214
Cl5 -0.00052 0.00221 -0.00081
Cl6 0.00253 0.00727 -0.00454
Cl7 0.00367 0.00331 -0.00142
Cl8 0.00109 0.00132 -0.00835
Cl9 -0.00002 -0.00074 -0.00078
Cl10 0.00071 0.00078 -0.00026
Cl11 0.00107 -0.00019 -0.00269
Cl12 0.00038 -0.00090 -0.00074
Cl13 0.00052 -0.00049 -0.00111
Cl14 -0.00166 0.00026 -0.00175
Cl15 -0.00110 -0.00040 0.00031
Cl16 0.00003 0.00063 -0.00095
Cr1 0.00154 0.00019 0.00300
Cr2 -0.01015 0.00762 -0.03286
Cr3 -0.00213 0.00243 -0.01946
Cr4 -0.00194 0.00150 0.00199
Cr5 -0.00041 -0.00052 0.00385
Cr6 0.00164 -0.00070 0.00533

Cl4 moved by 0.01500 0.00000 0.00000
O1 -0.00070 0.00006 -0.00098
O2 -0.00323 -0.00145 0.00090
Na1 -0.00289 -0.00134 -0.00061
Na2 0.00191 0.00109 0.00060
Cl1 -0.00089 -0.00020 -0.00038
Cl2 -0.00402 -0.00117 -0.00291
Cl3 0.00967 0.00626 0.00894
Cl4 -0.07990 -0.01587 -0.04264
Cl5 0.01015 0.00198 -0.00020
Cl6 0.00003 -0.00041 0.00338
Cl7 -0.00288 -0.00014 -0.00157
Cl8 0.00626 0.00176 -0.00090
Cl9 -0.00221 -0.00006 0.00137
Cl10 0.00090 0.00011 0.00064
Cl11 -0.00022 0.00020 0.00046
Cl12 0.00045 -0.00161 0.00017
Cl13 -0.00004 0.00008 0.00041
Cl14 -0.00181 0.00035 0.00002
Cl15 -0.00186 0.00027 0.00132
Cl16 0.00019 0.00016 0.00014
Cr1 0.00378 -0.00023 -0.00118
Cr2 0.02880 0.02256 0.00536
Cr3 0.03656 -0.01175 0.03078
Cr4 -0.00110 0.00134 -0.00231
Cr5 0.00037 -0.00056 -0.00091
Cr6 0.00268 -0.00145 0.00010

Cl4 moved by -0.01500 0.00000 0.00000
O1 -0.00025 -0.00024 -0.00372
O2 0.00415 0.00172 0.00374
Na1 -0.00094 -0.00093 -0.00148
Na2 0.00192 0.00117 0.00147
Cl1 -0.00099 -0.00008 -0.00066
Cl2 0.00400 0.00102 0.00261
Cl3 -0.01067 -0.00350 -0.00893
Cl4 0.08070 0.01594 0.04477
Cl5 -0.00701 -0.00185 -0.00189
Cl6 0.00086 0.00315 -0.00539
Cl7 0.00203 -0.00260 0.00361
Cl8 -0.00279 -0.00248 0.00200
Cl9 0.00193 -0.00020 -0.00186
Cl10 0.00099 0.00017 0.00041
Cl11 0.00024 -0.00005 -0.00010
Cl12 0.00035 -0.00129 -0.00046
Cl13 0.00030 0.00017 0.00000
Cl14 -0.00170 0.00025 -0.00103
Cl15 -0.00132 -0.00019 0.00069
Cl16 0.00056 0.00026 -0.00046
Cr1 0.00037 0.00157 0.00057
Cr2 -0.02965 -0.02239 -0.00616
Cr3 -0.04151 0.01114 -0.03166
Cr4 -0.00249 0.00017 -0.00143
Cr5 0.00003 -0.00084 0.00172
Cr6 0.00089 -0.00006 0.00365

Cl4 moved by -0.00152 0.01492 0.00000
O1 -0.00038 -0.00012 -0.00405
O2 -0.00001 0.00885 -0.00558
Na1 -0.00008 0.00311 0.00184
Na2 0.00193 0.00114 0.00172
Cl1 -0.00125 0.00020 -0.00115
Cl2 -0.00201 0.02407 -0.00177
Cl3 0.00554 0.00133 0.00600
Cl4 -0.00685 -0.09989 0.02450
Cl5 0.00259 0.01384 -0.00029
Cl6 -0.00155 0.00109 -0.00554
Cl7 0.00002 -0.00179 0.00025
Cl8 0.00244 -0.00038 -0.00134
Cl9 0.00033 -0.00173 -0.00022
Cl10 0.00096 0.00054 0.00006
Cl11 0.00013 -0.00017 -0.00017
Cl12 0.00032 -0.00118 -0.00056
Cl13 0.00041 -0.00014 -0.00046
Cl14 -0.00176 0.00031 -0.00113
Cl15 -0.00127 -0.00028 0.00051
Cl16 0.00035 0.00048 -0.00076
Cr1 0.00133 0.00089 0.00139
Cr2 0.01616 0.02824 0.00080
Cr3 -0.01652 0.02188 -0.02092
Cr4 -0.00257 0.00121 0.00114
Cr5 0.00014 -0.00091 0.00213
Cr6 0.00163 -0.00058 0.00361

Cl4 moved by 0.00152 -0.01492 0.00000
O1 -0.00057 -0.00007 -0.00065
O2 0.00092 -0.00875 0.01038
Na1 -0.00360 -0.00510 -0.00367
Na2 0.00190 0.00112 0.00035
Cl1 -0.00062 -0.00047 0.00011
Cl2 0.00191 -0.02415 0.00100
Cl3 -0.00629 0.00160 -0.00563
Cl4 0.00863 0.10180 -0.02332
Cl5 0.00041 -0.01399 -0.00182
Cl6 0.00240 0.00160 0.00353
Cl7 -0.00085 -0.00096 0.00179
Cl8 0.00111 -0.00015 0.00238
Cl9 -0.00058 0.00148 -0.00029
Cl10 0.00092 -0.00026 0.00098
Cl11 -0.00011 0.00032 0.00052
Cl12 0.00048 -0.00172 0.00027
Cl13 -0.00014 0.00040 0.00088
Cl14 -0.00176 0.00029 0.00013
Cl15 -0.00192 0.00036 0.00150
Cl16 0.00040 -0.00006 0.00043
Cr1 0.00282 0.00047 -0.00199
Cr2 -0.01839 -0.02986 -0.00146
Cr3 0.01174 -0.02277 0.02065
Cr4 -0.00102 0.00028 -0.00490
Cr5 0.00026 -0.00049 -0.00131
Cr6 0.00194 -0.00091 0.00015

Cl4 moved by -0.00051 -0.00301 0.01469
O1 -0.00088 0.00012 0.00108
O2 -0.00278 -0.00838 0.00700
Na1 -0.00113 0.00174 0.00126
Na2 0.00191 0.00105 -0.00022
Cl1 -0.00061 -0.00061 0.00022
Cl2 0.00154 -0.00493 0.00008
Cl3 0.00597 0.00569 0.00202
Cl4 -0.03597 0.03934 -0.09943
Cl5 0.00150 -0.00378 -0.00628
Cl6 0.00384 -0.00118 0.00420
Cl7 0.00129 -0.00379 0.01196
Cl8 0.00035 -0.00326 0.00228
Cl9 -0.00202 0.00003 0.01460
Cl10 0.00110 -0.00034 0.00108
Cl11 -0.00031 0.00058 0.00083
Cl12 0.00052 -0.00202 0.00060
Cl13 -0.00032 0.00033 0.00104
Cl14 -0.00185 0.00040 0.00090
Cl15 -0.00219 0.00062 0.00202
Cl16 0.00068 -0.00039 0.00098
Cr1 0.00220 0.00079 -0.00361
Cr2 -0.00080 -0.00110 0.01529
Cr3 0.02550 -0.01976 0.05165
Cr4 -0.00125 0.00114 -0.00458
Cr5 0.00048 -0.00038 -0.00298
Cr6 0.00320 -0.00192 -0.00196

Cl4 moved by 0.00051 0.00301 -0.01469
O1 -0.00008 -0.00029 -0.00579
O2 0.00370 0.00834 -0.00221
Na1 -0.00266 -0.00393 -0.00334
Na2 0.00193 0.00121 0.00230
Cl1 -0.00128 0.00033 -0.00128
Cl2 -0.00155 0.00496 -0.00042
Cl3 -0.00683 -0.00282 -0.00169
Cl4 0.03777 -0.04143 0.10213
Cl5 0.00173 0.00372 0.00433
Cl6 -0.00307 0.00396 -0.00630
Cl7 -0.00219 0.00116 -0.01045
Cl8 0.00313 0.00262 -0.00126
Cl9 0.00171 -0.00027 -0.01444
Cl10 0.00078 0.00062 -0.00005
Cl11 0.00033 -0.00044 -0.00048
Cl12 0.00028 -0.00087 -0.00089
Cl13 0.00059 -0.00008 -0.00064
Cl14 -0.00167 0.00020 -0.00191
Cl15 -0.00099 -0.00055 -0.00002
Cl16 0.00006 0.00082 -0.00133
Cr1 0.00196 0.00056 0.00302
Cr2 0.00038 0.00245 -0.01611
Cr3 -0.03199 0.02003 -0.05368
Cr4 -0.00235 0.00034 0.00089
Cr5 -0.00008 -0.00102 0.00381
Cr6 0.00040 0.00040 0.00575

Cl5 moved by 0.01500 0.00000 0.00000
O1 -0.00057 -0.00004 -0.00426
O2 0.00336 0.00362 0.00785
Na1 -0.00125 -0.00171 -0.00363
Na2 0.00184 0.00119 0.00181
Cl1 -0.00119 0.00001 -0.00089
Cl2 0.01842 0.00638 -0.00535
Cl3 -0.00326 -0.00005 0.00192
Cl4 0.00822 0.00164 0.00074
Cl5 -0.09542 -0.01874 0.03468
Cl6 -0.00086 0.00194 -0.00181
Cl7 0.00154 -0.00336 -0.00433
Cl8 -0.00110 -0.00453 -0.00172
Cl9 -0.00023 -0.00011 -0.00036
Cl10 -0.00038 0.00025 -0.00114
Cl11 0.00008 -0.00022 -0.00020
Cl12 0.00017 -0.00129 -0.00062
Cl13 0.00012 0.00004 -0.00011
Cl14 -0.00188 0.00034 -0.00122
Cl15 -0.00146 -0.00022 0.00038
Cl16 0.00010 0.00051 -0.00072
Cr1 0.00317 0.00009 0.00162
Cr2 0.02946 0.02418 -0.00276
Cr3 0.03758 -0.00916 -0.02476
Cr4 0.00064 0.00111 -0.00148
Cr5 0.00028 -0.00073 0.00231
Cr6 0.00260 -0.00115 0.00405

Cl5 moved by -0.01500 0.00000 0.00000
O1 -0.00038 -0.00014 -0.00044
O2 -0.00242 -0.00340 -0.00313
Na1 -0.00272 -0.00051 0.00176
Na2 0.00199 0.00107 0.00026
Cl1 -0.00069 -0.00028 -0.00015
Cl2 -0.01820 -0.00625 0.00471
Cl3 0.00242 0.00294 -0.00156
Cl4 -0.00894 -0.00229 -0.00043
Cl5 0.09651 0.01832 -0.03501
Cl6 0.00167 0.00080 -0.00010
Cl7 -0.00240 0.00061 0.00623
Cl8 0.00465 0.00394 0.00273
Cl9 -0.00004 -0.00015 -0.00006
Cl10 0.00227 0.00003 0.00218
Cl11 -0.00006 0.00036 0.00056
Cl12 0.00063 -0.00161 0.00033
Cl13 0.00015 0.00021 0.00052
Cl14 -0.00164 0.00026 0.00022
Cl15 -0.00172 0.00030 0.00163
Cl16 0.00065 -0.00009 0.00040
Cr1 0.00101 0.00125 -0.00222
Cr2 -0.02948 -0.02168 0.00200
Cr3 -0.04009 0.00690 0.02363
Cr4 -0.00425 0.00043 -0.00225
Cr5 0.00012 -0.00066 -0.00150
Cr6 0.00098 -0.00036 -0.00029

Cl5 moved by -0.00152 0.01492 0.00000
O1 -0.00051 -0.00007 -0.00041
O2 0.00325 0.00107 0.00722
Na1 -0.00297 -0.00096 0.00010
Na2 0.00192 0.00112 0.00023
Cl1 -0.00070 -0.00047 0.00014
Cl2 0.00338 -0.00087 -0.00426
Cl3 -0.00190 0.01826 0.00084
Cl4 0.00075 0.01373 -0.00077
Cl5 -0.00853 -0.09511 -0.02418
Cl6 0.00046 0.00109 -0.00041
Cl7 -0.00332 -0.00186 0.00495
Cl8 0.00040 0.00835 0.00365
Cl9 -0.00014 0.00022 0.00020
Cl10 0.00127 -0.00013 0.00103
Cl11 -0.00009 0.00040 0.00060
Cl12 0.00050 -0.00173 0.00030
Cl13 -0.00009 0.00051 0.00094
Cl14 -0.00174 0.00030 0.00023
Cl15 -0.00187 0.00041 0.00171
Cl16 0.00063 -0.00011 0.00044
Cr1 0.00170 0.00090 -0.00249
Cr2 0.01766 0.04306 0.00568
Cr3 -0.01085 0.01335 0.01085
Cr4 -0.00121 -0.00002 -0.00475
Cr5 0.00022 -0.00067 -0.00159
Cr6 0.00177 -0.00076 -0.00022

Cl5 moved by 0.00152 -0.01492 0.00000
O1 -0.00045 -0.00011 -0.00429
O2 -0.00236 -0.00097 -0.00257
Na1 -0.00085 -0.00130 -0.00218
Na2 0.00191 0.00114 0.00184
Cl1 -0.00118 0.00020 -0.00118
Cl2 -0.00349 0.00066 0.00394
Cl3 0.00121 -0.01543 -0.00086
Cl4 -0.00133 -0.01409 0.00105
Cl5 0.00899 0.09197 0.02215
Cl6 0.00036 0.00165 -0.00152
Cl7 0.00248 -0.00083 -0.00302
Cl8 0.00310 -0.00888 -0.00243
Cl9 -0.00012 -0.00048 -0.00062
Cl10 0.00061 0.00041 -0.00001
Cl11 0.00010 -0.00025 -0.00024
Cl12 0.00030 -0.00117 -0.00059
Cl13 0.00035 -0.00025 -0.00052
Cl14 -0.00177 0.00030 -0.00123
Cl15 -0.00132 -0.00033 0.00030
Cl16 0.00011 0.00053 -0.00076
Cr1 0.00247 0.00044 0.00189
Cr2 -0.01597 -0.03825 -0.00579
Cr3 0.00724 -0.01501 -0.01077
Cr4 -0.00238 0.00153 0.00101
Cr5 0.00018 -0.00072 0.00241
Cr6 0.00181 -0.00074 0.00399

Cl5 moved by -0.00051 -0.00301 0.01469
O1 -0.00040 -0.00015 0.00041
O2 0.00418 0.00717 0.00457
Na1 -0.00396 -0.00020 0.00065
Na2 0.00200 0.00106 -0.00011
Cl1 -0.00060 -0.00043 0.00007
Cl2 -0.00758 -0.00494 0.00000
Cl3 -0.00144 -0.00054 -0.00011
Cl4 -0.00025 -0.00229 -0.00479
Cl5 0.04212 0.00089 -0.06064
Cl6 -0.00386 0.00289 0.00768
Cl7 -0.00417 0.00076 0.00398
Cl8 0.00320 0.00210 0.00335
Cl9 -0.00022 0.00019 0.00005
Cl10 0.00214 0.00007 0.00413
Cl11 -0.00015 0.00053 0.00071
Cl12 0.00057 -0.00183 0.00041
Cl13 -0.00006 0.00040 0.00087
Cl14 -0.00164 0.00027 0.00053
Cl15 -0.00215 0.00061 0.00193
Cl16 0.00064 -0.00020 0.00068
Cr1 0.00285 0.00049 -0.00298
Cr2 -0.00814 -0.01023 0.01563
Cr3 -0.02195 0.00415 0.03084
Cr4 -0.00238 0.00021 -0.00434
Cr5 0.00019 -0.00061 -0.00232
Cr6 0.00105 -0.00037 -0.00116

Cl5 moved by 0.00051 0.00301 -0.01469
O1 -0.00055 -0.00003 -0.00510
O2 -0.00315 -0.00690 0.00011
Na1 -0.00001 -0.00203 -0.00264
Na2 0.00184 0.00120 0.00217
Cl1 -0.00128 0.00016 -0.00111
Cl2 0.00765 0.00480 -0.00031
Cl3 0.00064 0.00355 0.00039
Cl4 -0.00055 0.00185 0.00512
Cl5 -0.04008 -0.00016 0.05943
Cl6 0.00486 -0.00023 -0.01001
Cl7 0.00336 -0.00351 -0.00202
Cl8 0.00033 -0.00270 -0.00233
Cl9 -0.00005 -0.00045 -0.00047
Cl10 -0.00024 0.00022 -0.00294
Cl11 0.00016 -0.00038 -0.00035
Cl12 0.00024 -0.00107 -0.00070
Cl13 0.00033 -0.00014 -0.00045
Cl14 -0.00187 0.00033 -0.00153
Cl15 -0.00103 -0.00053 0.00008
Cl16 0.00010 0.00062 -0.00101
Cr1 0.00129 0.00086 0.00235
Cr2 0.00757 0.01137 -0.01627
Cr3 0.01894 -0.00621 -0.03106
Cr4 -0.00121 0.00130 0.00061
Cr5 0.00020 -0.00079 0.00312
Cr6 0.00250 -0.00112 0.00490

Cl6 moved by 0.01500 0.00000 0.00000
O1 -0.00063 -0.00026 -0.00245
O2 -0.00009 -0.00029 0.00156
Na1 -0.00219 -0.00124 -0.00087
Na2 0.00143 0.00108 0.00126
Cl1 -0.00112 -0.00006 -0.00080
Cl2 0.00275 0.00092 0.00403
Cl3 -0.00283 0.00075 -0.00225
Cl4 -0.00079 -0.00224 0.00328
Cl5 0.00034 -0.00011 -0.00552
Cl6 -0.11360 0.04312 0.00379
Cl7 0.01731 -0.00886 0.00262
Cl8 0.00171 -0.00033 0.00021
Cl9 -0.00023 -0.00016 -0.00009
Cl10 0.00079 0.00020 0.00029
Cl11 -0.00206 -0.00115 0.00078
Cl12 0.00643 0.00068 -0.00372
Cl13 0.00012 0.00003 0.00020
Cl14 -0.00212 0.00012 -0.00068
Cl15 0.00039 -0.00269 -0.00336
Cl16 -0.00209 0.00040 0.00161
Cr1 0.05488 -0.01647 -0.03191
Cr2 0.00206 0.00212 0.00184
Cr3 0.03669 -0.01638 0.02942
Cr4 -0.00155 0.00088 -0.00130
Cr5 0.00225 0.00068 -0.00024
Cr6 0.00215 -0.00073 0.00231

Cl6 moved by -0.01500 0.00000 0.00000
O1 -0.00032 0.00008 -0.00226
O2 0.00105 0.00047 0.00313
Na1 -0.00164 -0.00102 -0.00119
Na2 0.00240 0.00118 0.00081
Cl1 -0.00076 -0.00022 -0.00025
Cl2 -0.00270 -0.00103 -0.00429
Cl3 0.00204 0.00218 0.00248
Cl4 0.00004 0.00182 -0.00292
Cl5 0.00286 0.00005 0.00350
Cl6 0.11167 -0.03847 -0.00487
Cl7 -0.01795 0.00578 -0.00057
Cl8 0.00181 -0.00027 0.00079
Cl9 -0.00004 -0.00009 -0.00033
Cl10 0.00109 0.00008 0.00075
Cl11 0.00203 0.00132 -0.00036
Cl12 -0.00553 -0.00349 0.00329
Cl13 0.00015 0.00022 0.00021
Cl14 -0.00140 0.00048 -0.00033
Cl15 -0.00355 0.00273 0.00531
Cl16 0.00282 0.00003 -0.00186
Cr1 -0.04882 0.01678 0.02910
Cr2 -0.00248 -0.00073 -0.00263
Cr3 -0.04034 0.01433 -0.02756
Cr4 -0.00203 0.00062 -0.00244
Cr5 -0.00184 -0.00207 0.00105
Cr6 0.00143 -0.00077 0.00146

Cl6 moved by -0.00152 0.01492 0.00000
O1 -0.00049 0.00003 -0.00269
O2 0.00047 0.00038 0.00220
Na1 -0.00178 -0.00090 -0.00112
Na2 0.00215 0.00121 0.00110
Cl1 -0.00092 -0.00009 -0.00054
Cl2 0.00260 -0.00044 0.00355
Cl3 -0.00251 0.00975 -0.00377
Cl4 -0.00209 -0.00043 -0.00290
Cl5 0.00229 -0.00027 0.00100
Cl6 0.05183 -0.06135 0.00664
Cl7 -0.00941 0.00255 0.00009
Cl8 0.00173 -0.00024 0.00049
Cl9 0.00002 -0.00018 -0.00052
Cl10 0.00095 0.00019 0.00049
Cl11 -0.00342 0.00577 0.00480
Cl12 0.00405 -0.00112 -0.00426
Cl13 0.00022 0.00012 0.00000
Cl14 -0.00188 0.00044 -0.00057
Cl15 -0.00376 -0.00040 0.00339
Cl16 0.00184 -0.00011 -0.00286
Cr1 -0.02079 0.02337 0.01616
Cr2 0.00014 -0.00085 -0.00058
Cr3 -0.02182 0.02469 -0.02192
Cr4 -0.00201 0.00070 -0.00161
Cr5 0.00098 -0.00208 0.00120
Cr6 0.00160 -0.00076 0.00221

Cl6 moved by 0.00152 -0.01492 0.00000
O1 -0.00046 -0.00020 -0.00202
O2 0.00049 -0.00020 0.00250
Na1 -0.00205 -0.00136 -0.00095
Na2 0.00168 0.00105 0.00097
Cl1 -0.00096 -0.00018 -0.00050
Cl2 -0.00260 0.00029 -0.00390
Cl3 0.00173 -0.00693 0.00432
Cl4 0.00136 0.00003 0.00325
Cl5 0.00090 0.00017 -0.00303
Cl6 -0.05208 0.06409 -0.00901
Cl7 0.00872 -0.00527 0.00190
Cl8 0.00178 -0.00036 0.00051
Cl9 -0.00029 -0.00008 0.00010
Cl10 0.00093 0.00008 0.00055
Cl11 0.00352 -0.00574 -0.00466
Cl12 -0.00324 -0.00178 0.00394
Cl13 0.00005 0.00014 0.00042
Cl14 -0.00163 0.00016 -0.00044
Cl15 0.00059 0.00049 -0.00139
Cl16 -0.00110 0.00050 0.00255
Cr1 0.02531 -0.02183 -0.01718
Cr2 -0.00055 0.00222 -0.00024
Cr3 0.01809 -0.02601 0.02327
Cr4 -0.00157 0.00080 -0.00215
Cr5 -0.00060 0.00066 -0.00038
Cr6 0.00198 -0.00074 0.00155

Cl6 moved by -0.00051 -0.00301 0.01469
O1 -0.00069 0.00002 0.00284
O2 0.00000 -0.00013 0.00752
Na1 -0.00196 -0.00145 -0.00318
Na2 0.00218 0.00097 -0.00134
Cl1 -0.00012 -0.00105 0.00120
Cl2 0.00318 0.00241 0.00284
Cl3 0.00007 -0.00349 0.00396
Cl4 0.00435 -0.00413 0.00524
Cl5 0.00067 0.00047 0.00792
Cl6 -0.00182 0.02113 -0.12268
Cl7 0.00194 -0.00244 -0.00724
Cl8 0.00193 -0.00038 0.00231
Cl9 -0.00091 0.00067 0.00182
Cl10 0.00172 -0.00077 0.00223
Cl11 -0.00145 0.00326 0.00316
Cl12 -0.00389 -0.00446 0.00259
Cl13 -0.00056 0.00086 0.00215
Cl14 -0.00169 0.00047 0.00164
Cl15 -0.00640 0.00365 0.00426
Cl16 -0.00227 -0.00075 0.01095
Cr1 -0.01954 0.00636 0.03784
Cr2 0.00049 0.00189 -0.00408
Cr3 0.02361 -0.02201 0.05478
Cr4 -0.00142 0.00043 -0.00822
Cr5 0.00052 -0.00044 -0.00402
Cr6 0.00205 -0.00109 -0.00449

Cl6 moved by 0.00051 0.00301 -0.01469
O1 -0.00026 -0.00020 -0.00752
O2 0.00096 0.00030 -0.00280
Na1 -0.00187 -0.00081 0.00111
Na2 0.00165 0.00129 0.00340
Cl1 -0.00176 0.00077 -0.00224
Cl2 -0.00316 -0.00251 -0.00319
Cl3 -0.00087 0.00626 -0.00364
Cl4 -0.00498 0.00362 -0.00481
Cl5 0.00248 -0.00055 -0.00957
Cl6 -0.00160 -0.01602 0.11897
Cl7 -0.00292 -0.00020 0.00916
Cl8 0.00159 -0.00022 -0.00131
Cl9 0.00064 -0.00093 -0.00223
Cl10 0.00016 0.00105 -0.00118
Cl11 0.00145 -0.00311 -0.00280
Cl12 0.00474 0.00159 -0.00287
Cl13 0.00082 -0.00061 -0.00173
Cl14 -0.00182 0.00013 -0.00264
Cl15 0.00328 -0.00362 -0.00227
Cl16 0.00312 0.00118 -0.01177
Cr1 0.02539 -0.00575 -0.03995
Cr2 -0.00088 -0.00047 0.00327
Cr3 -0.02542 0.01907 -0.05085
Cr4 -0.00216 0.00108 0.00445
Cr5 -0.00011 -0.00094 0.00480
Cr6 0.00153 -0.00041 0.00823

Cl8 moved by 0.01500 0.00000 0.00000
O1 -0.00061 -0.00025 -0.00269
O2 0.02388 -0.01139 0.00308
Na1 -0.00362 -0.00184 -0.00110
Na2 0.00144 0.00108 0.00096
Cl1 0.00146 -0.00294 0.00394
Cl2 0.00265 -0.00336 -0.00446
Cl3 -0.00235 0.00141 0.00080
Cl4 0.00416 0.00094 -0.00092
Cl5 -0.00131 -0.00168 0.00006
Cl6 0.00038 0.00133 -0.00082
Cl7 -0.00079 -0.00152 0.00101
Cl8 -0.11294 0.04241 -0.00247
Cl9 0.00399 0.00139 0.00137
Cl10 -0.00196 -0.00106 -0.00087
Cl11 -0.00003 0.00006 0.00019
Cl12 0.00032 -0.00145 -0.00025
Cl13 -0.00192 0.00010 -0.00090
Cl14 -0.00212 0.00010 -0.00052
Cl15 -0.00171 0.00004 0.00112
Cl16 0.00032 0.00020 -0.00026
Cr1 0.00234 0.00066 -0.00030
Cr2 0.04231 -0.01250 -0.02264
Cr3 0.00017 0.00068 -0.00068
Cr4 0.04152 -0.01227 0.02293
Cr5 0.00046 -0.00067 0.00052
Cr6 0.00396 0.00053 0.00292

Cl8 moved by -0.01500 0.00000 0.00000
O1 -0.00035 0.00007 -0.00200
O2 -0.02249 0.01118 0.00165
Na1 -0.00024 -0.00049 -0.00097
Na2 0.00239 0.00118 0.00111
Cl1 -0.00334 0.00262 -0.00493
Cl2 -0.00266 0.00316 0.00404
Cl3 0.00153 0.00148 -0.00041
Cl4 -0.00488 -0.00132 0.00114
Cl5 0.00443 0.00163 -0.00200
Cl6 0.00048 0.00139 -0.00115
Cl7 -0.00007 -0.00120 0.00096
Cl8 0.11237 -0.04080 0.00340
Cl9 -0.00422 -0.00162 -0.00169
Cl10 0.00379 0.00138 0.00184
Cl11 0.00005 0.00008 0.00017
Cl12 0.00048 -0.00145 -0.00004
Cl13 0.00218 0.00016 0.00121
Cl14 -0.00140 0.00049 -0.00048
Cl15 -0.00147 0.00004 0.00090
Cl16 0.00042 0.00021 -0.00007
Cr1 0.00182 0.00068 -0.00031
Cr2 -0.04080 0.01294 0.01998
Cr3 -0.00430 -0.00200 0.00129
Cr4 -0.04330 0.01291 -0.02476
Cr5 -0.00006 -0.00072 0.00029
Cr6 -0.00035 -0.00201 0.00084

Cl8 moved by -0.00152 0.01492 0.00000
O1 -0.00049 0.00002 -0.00233
O2 -0.01352 0.00290 0.00165
Na1 0.00014 0.00262 -0.00103
Na2 0.00214 0.00122 0.00109
Cl1 -0.00312 -0.00040 -0.00283
Cl2 -0.00242 -0.00011 0.00220
Cl3 0.00062 0.00140 -0.00155
Cl4 0.00127 -0.00022 -0.00264
Cl5 -0.00227 0.00830 0.00273
Cl6 0.00041 0.00142 -0.00108
Cl7 -0.00058 -0.00122 0.00117
Cl8 0.05401 -0.06265 0.00271
Cl9 0.00196 -0.00039 0.00279
Cl10 -0.00294 0.00687 -0.00443
Cl11 0.00003 0.00008 0.00016
Cl12 0.00044 -0.00144 -0.00009
Cl13 0.00108 -0.00004 0.00218
Cl14 -0.00191 0.00046 -0.00060
Cl15 -0.00154 0.00005 0.00097
Cl16 0.00042 0.00022 -0.00005
Cr1 0.00194 0.00066 -0.00038
Cr2 -0.01796 0.02263 0.01231
Cr3 -0.00127 -0.00229 0.00056
Cr4 -0.01928 0.02294 -0.01558
Cr5 0.00009 -0.00076 0.00041
Cr6 0.00271 -0.00229 0.00163

Cl8 moved by 0.00152 -0.01492 0.00000
O1 -0.00046 -0.00020 -0.00237
O2 0.01466 -0.00269 0.00305
Na1 -0.00415 -0.00513 -0.00104
Na2 0.00169 0.00104 0.00098
Cl1 0.00125 0.00015 0.00178
Cl2 0.00241 -0.00001 -0.00255
Cl3 -0.00142 0.00148 0.00187
Cl4 -0.00203 -0.00019 0.00294
Cl5 0.00557 -0.00841 -0.00499
Cl6 0.00046 0.00130 -0.00090
Cl7 -0.00028 -0.00150 0.00080
Cl8 -0.05149 0.06231 -0.00164
Cl9 -0.00223 0.00014 -0.00318
Cl10 0.00492 -0.00668 0.00570
Cl11 -0.00002 0.00006 0.00019
Cl12 0.00036 -0.00146 -0.00020
Cl13 -0.00081 0.00028 -0.00180
Cl14 -0.00160 0.00014 -0.00040
Cl15 -0.00164 0.00004 0.00104
Cl16 0.00032 0.00020 -0.00028
Cr1 0.00222 0.00069 -0.00023
Cr2 0.01800 -0.02123 -0.01362
Cr3 -0.00292 0.00092 0.00008
Cr4 0.01604 -0.02136 0.01227
Cr5 0.00031 -0.00064 0.00040
Cr6 0.00084 0.00077 0.00211

Cl8 moved by -0.00051 -0.00301 0.01469
O1 -0.00044 -0.00017 0.00142
O2 0.00248 -0.00019 -0.01472
Na1 -0.00232 -0.00202 0.00301
Na2 0.00166 0.00124 -0.00079
Cl1 0.00395 -0.00295 0.00332
Cl2 -0.00398 0.00343 0.00228
Cl3 -0.00292 0.00054 0.00902
Cl4 -0.00236 -0.00222 0.00209
Cl5 0.00035 0.00117 0.00149
Cl6 0.00016 0.00131 0.00082
Cl7 -0.00056 -0.00146 0.00306
Cl8 -0.00730 0.01255 -0.08908
Cl9 0.00107 0.00196 0.00002
Cl10 0.00409 -0.00498 0.00530
Cl11 -0.00042 0.00071 0.00117
Cl12 0.00079 -0.00199 0.00101
Cl13 0.00222 0.00098 0.00935
Cl14 -0.00172 0.00018 0.00108
Cl15 -0.00230 0.00069 0.00214
Cl16 0.00088 -0.00036 0.00112
Cr1 0.00219 0.00076 -0.00456
Cr2 -0.01583 0.00475 0.03157
Cr3 -0.00156 -0.00059 -0.00280
Cr4 0.02054 -0.01227 0.03817
Cr5 0.00033 -0.00048 -0.00407
Cr6 0.00101 -0.00059 -0.00143

Cl8 moved by 0.00051 0.00301 -0.01469
O1 -0.00051 -0.00001 -0.00612
O2 -0.00180 0.00051 0.01939
Na1 -0.00152 -0.00024 -0.00509
Na2 0.00216 0.00102 0.00286
Cl1 -0.00577 0.00264 -0.00432
Cl2 0.00400 -0.00362 -0.00265
Cl3 0.00220 0.00238 -0.00910
Cl4 0.00164 0.00183 -0.00177
Cl5 0.00282 -0.00119 -0.00349
Cl6 0.00071 0.00141 -0.00279
Cl7 -0.00031 -0.00126 -0.00109
Cl8 0.00743 -0.01182 0.08945
Cl9 -0.00136 -0.00220 -0.00046
Cl10 -0.00215 0.00512 -0.00418
Cl11 0.00044 -0.00056 -0.00081
Cl12 0.00001 -0.00091 -0.00129
Cl13 -0.00189 -0.00069 -0.00859
Cl14 -0.00179 0.00042 -0.00208
Cl15 -0.00089 -0.00061 -0.00013
Cl16 -0.00013 0.00078 -0.00145
Cr1 0.00197 0.00059 0.00394
Cr2 0.01676 -0.00399 -0.03340
Cr3 -0.00258 -0.00075 0.00339
Cr4 -0.02208 0.01297 -0.04029
Cr5 0.00007 -0.00091 0.00488
Cr6 0.00257 -0.00090 0.00520

Cl9 moved by 0.01500 0.00000 0.00000
O1 -0.00062 -0.00204 -0.00840
O2 -0.00336 -0.00134 0.00353
Na1 -0.00269 -0.00100 -0.00164
Na2 0.00118 0.00097 0.00099
Cl1 -0.00395 -0.00103 0.00156
Cl2 0.00003 -0.00010 -0.00023
Cl3 -0.00055 0.00140 0.00001
Cl4 -0.00246 0.00004 -0.00173
Cl5 0.00150 -0.00006 -0.00110
Cl6 0.00034 0.00150 -0.00175
Cl7 -0.00045 -0.00127 0.00030
Cl8 0.00584 0.00217 0.00236
Cl9 -0.07020 -0.02546 0.03139
Cl10 0.00994 0.00290 -0.00037
Cl11 -0.00002 -0.00010 -0.00024
Cl12 0.00011 -0.00115 -0.00049
Cl13 0.01172 0.00694 -0.00826
Cl14 -0.00381 0.00104 0.00165
Cl15 -0.00161 -0.00018 0.00076
Cl16 0.00020 0.00046 -0.00058
Cr1 0.00223 0.00068 0.00096
Cr2 0.00031 0.00108 -0.00007
Cr3 -0.00127 -0.00141 0.00182
Cr4 0.02784 0.02354 -0.00649
Cr5 0.00226 -0.00217 0.00175
Cr6 0.02749 -0.00541 -0.01575

Cl9 moved by -0.01500 0.00000 0.00000
O1 -0.00027 0.00187 0.00375
O2 0.00429 0.00160 0.00122
Na1 -0.00114 -0.00126 -0.00042
Na2 0.00264 0.00129 0.00107
Cl1 0.00206 0.00073 -0.00264
Cl2 -0.00004 -0.00005 -0.00013
Cl3 -0.00026 0.00150 0.00028
Cl4 0.00169 -0.00045 0.00213
Cl5 0.00169 -0.00002 -0.00091
Cl6 0.00053 0.00121 -0.00023
Cl7 -0.00042 -0.00144 0.00167
Cl8 -0.00237 -0.00288 -0.00145
Cl9 0.07130 0.02596 -0.03316
Cl10 -0.00810 -0.00243 0.00149
Cl11 0.00004 0.00024 0.00059
Cl12 0.00069 -0.00175 0.00019
Cl13 -0.01168 -0.00687 0.00896
Cl14 0.00029 -0.00045 -0.00271
Cl15 -0.00158 0.00026 0.00124
Cl16 0.00054 -0.00005 0.00025
Cr1 0.00193 0.00067 -0.00157
Cr2 -0.00072 0.00031 -0.00075
Cr3 -0.00289 0.00006 -0.00120
Cr4 -0.03181 -0.02324 0.00270
Cr5 -0.00186 0.00078 -0.00093
Cr6 -0.02455 0.00440 0.02054

Cl9 moved by -0.00152 0.01492 0.00000
O1 -0.00344 0.00004 0.00393
O2 -0.00005 0.00974 0.00949
Na1 -0.00013 0.00227 -0.00361
Na2 0.00214 0.00044 0.00160
Cl1 -0.00243 0.02213 0.00006
Cl2 -0.00028 0.00026 0.00033
Cl3 -0.00021 0.00115 0.00072
Cl4 -0.00009 -0.00183 0.00024
Cl5 0.00162 0.00031 -0.00060
Cl6 0.00041 0.00129 -0.00011
Cl7 -0.00053 -0.00138 0.00180
Cl8 0.00285 -0.00063 0.00244
Cl9 -0.01736 -0.09511 -0.01503
Cl10 0.00273 0.01436 -0.00072
Cl11 -0.00016 0.00046 0.00082
Cl12 0.00068 -0.00183 0.00046
Cl13 0.00584 0.00122 -0.00469
Cl14 -0.00157 0.00005 0.00007
Cl15 -0.00167 0.00043 0.00138
Cl16 0.00034 -0.00009 0.00003
Cr1 0.00221 0.00050 -0.00184
Cr2 -0.00068 0.00130 -0.00345
Cr3 -0.00203 -0.00065 -0.00103
Cr4 0.01593 0.03394 -0.00137
Cr5 -0.00104 -0.00011 -0.00144
Cr6 -0.00312 0.01171 0.01051

Cl9 moved by 0.00152 -0.01492 0.00000
O1 0.00248 -0.00028 -0.00856
O2 0.00094 -0.00962 -0.00491
Na1 -0.00355 -0.00428 0.00131
Na2 0.00168 0.00182 0.00046
Cl1 0.00049 -0.02237 -0.00072
Cl2 0.00026 -0.00041 -0.00069
Cl3 -0.00059 0.00175 -0.00044
Cl4 -0.00065 0.00142 0.00018
Cl5 0.00156 -0.00039 -0.00141
Cl6 0.00046 0.00142 -0.00186
Cl7 -0.00034 -0.00133 0.00018
Cl8 0.00068 0.00010 -0.00147
Cl9 0.01955 0.09763 0.01417
Cl10 -0.00101 -0.01413 0.00186
Cl11 0.00017 -0.00031 -0.00046
Cl12 0.00012 -0.00107 -0.00075
Cl13 -0.00552 -0.00088 0.00504
Cl14 -0.00192 0.00052 -0.00113
Cl15 -0.00151 -0.00035 0.00063
Cl16 0.00040 0.00051 -0.00036
Cr1 0.00194 0.00085 0.00123
Cr2 0.00028 0.00007 0.00266
Cr3 -0.00214 -0.00069 0.00164
Cr4 -0.02148 -0.03586 -0.00265
Cr5 0.00142 -0.00128 0.00225
Cr6 0.00627 -0.01282 -0.00621

Cl9 moved by -0.00051 -0.00301 0.01469
O1 -0.00544 0.00408 0.00335
O2 0.00441 0.00436 0.00265
Na1 -0.00346 -0.00531 0.00292
Na2 0.00248 0.00088 0.00148
Cl1 -0.00215 -0.00481 -0.00061
Cl2 -0.00013 0.00019 0.00014
Cl3 -0.00006 0.00140 0.00060
Cl4 0.00125 0.00028 0.01458
Cl5 0.00144 0.00028 -0.00074
Cl6 0.00056 0.00108 0.00084
Cl7 -0.00042 -0.00156 0.00275
Cl8 0.00281 0.00272 0.00094
Cl9 0.03964 0.00901 -0.08269
Cl10 -0.00075 -0.00204 -0.00373
Cl11 -0.00046 0.00078 0.00126
Cl12 0.00066 -0.00205 0.00095
Cl13 -0.01019 -0.00614 0.00479
Cl14 -0.00272 0.00220 0.00874
Cl15 -0.00188 0.00066 0.00173
Cl16 0.00059 -0.00039 0.00053
Cr1 0.00208 0.00063 -0.00352
Cr2 -0.00059 -0.00006 -0.00186
Cr3 -0.00362 0.00073 -0.00303
Cr4 -0.01124 -0.01146 0.01668
Cr5 0.00047 -0.00009 -0.00325
Cr6 -0.01327 0.00462 0.03457

Cl9 moved by 0.00051 0.00301 -0.01469
O1 0.00438 -0.00418 -0.00797
O2 -0.00349 -0.00421 0.00210
Na1 -0.00023 0.00331 -0.00513
Na2 0.00135 0.00137 0.00061
Cl1 0.00028 0.00437 -0.00043
Cl2 0.00012 -0.00033 -0.00049
Cl3 -0.00074 0.00149 -0.00031
Cl4 -0.00203 -0.00073 -0.01485
Cl5 0.00174 -0.00035 -0.00126
Cl6 0.00030 0.00165 -0.00283
Cl7 -0.00045 -0.00115 -0.00079
Cl8 0.00070 -0.00333 0.00008
Cl9 -0.03871 -0.01032 0.08141
Cl10 0.00269 0.00230 0.00476
Cl11 0.00047 -0.00064 -0.00090
Cl12 0.00014 -0.00085 -0.00124
Cl13 0.01023 0.00633 -0.00431
Cl14 -0.00080 -0.00153 -0.00940
Cl15 -0.00130 -0.00058 0.00027
Cl16 0.00015 0.00080 -0.00087
Cr1 0.00208 0.00072 0.00293
Cr2 0.00019 0.00146 0.00101
Cr3 -0.00049 -0.00212 0.00364
Cr4 0.00776 0.01309 -0.02063
Cr5 -0.00007 -0.00130 0.00407
Cr6 0.01573 -0.00528 -0.02951

Cr1 moved by 0.01500 0.00000 0.00000
O1 0.00372 0.00265 -0.00218
O2 0.00088 -0.00004 0.00283
Na1 -0.00176 -0.00112 -0.00123
Na2 0.00586 0.00227 0.00193
Cl1 -0.00010 -0.00014 0.00046
Cl2 0.00148 0.00031 -0.00009
Cl3 0.00109 0.00174 0.00079
Cl4 0.00134 -0.00079 0.00023
Cl5 0.00267 -0.00031 -0.00023
Cl6 0.05126 -0.01605 -0.02468
Cl7 0.03838 -0.01783 0.02464
Cl8 0.00202 -0.00041 0.00060
Cl9 0.00002 0.00002 -0.00017
Cl10 0.00117 0.00005 0.00082
Cl11 0.03391 0.02310 0.00007
Cl12 0.03698 0.02929 0.00730
Cl13 0.00095 0.00026 -0.00133
Cl14 0.00047 0.00135 0.00031
Cl15 0.03813 -0.00559 -0.02047
Cl16 0.03898 -0.00967 0.02771
Cr1 -0.20231 0.00107 -0.00675
Cr2 -0.00182 0.00016 -0.00116
Cr3 -0.02048 0.00749 -0.00445
Cr4 -0.00305 0.00146 -0.00221
Cr5 -0.02955 -0.01724 -0.00431
Cr6 -0.00020 -0.00206 0.00156

Cr1 moved by -0.01500 0.00000 0.00000
O1 -0.00466 -0.00282 -0.00251
O2 0.00007 0.00021 0.00188
Na1 -0.00207 -0.00114 -0.00084
Na2 -0.00205 -0.00002 0.00015
Cl1 -0.00178 -0.00014 -0.00150
Cl2 -0.00150 -0.00046 -0.00028
Cl3 -0.00188 0.00116 -0.00052
Cl4 -0.00208 0.00037 0.00010
Cl5 0.00051 0.00024 -0.00177
Cl6 -0.05244 0.01977 0.02494
Cl7 -0.03865 0.01448 -0.02148
Cl8 0.00150 -0.00019 0.00041
Cl9 -0.00028 -0.00028 -0.00025
Cl10 0.00071 0.00023 0.00023
Cl11 -0.03439 -0.02403 0.00011
Cl12 -0.03575 -0.03093 -0.00751
Cl13 -0.00068 -0.00001 0.00175
Cl14 -0.00400 -0.00076 -0.00132
Cl15 -0.03955 0.00470 0.02070
Cl16 -0.03910 0.01082 -0.02951
Cr1 0.20712 -0.00005 0.00606
Cr2 0.00143 0.00123 0.00035
Cr3 0.01633 -0.00883 0.00503
Cr4 -0.00053 0.00005 -0.00156
Cr5 0.02996 0.01585 0.00515
Cr6 0.00378 0.00056 0.00219

Cr1 moved by -0.00152 0.01492 0.00000
O1 0.00138 -0.00337 -0.00327
O2 0.00039 0.00005 0.00226
Na1 -0.00194 -0.00120 -0.00089
Na2 0.00042 -0.00095 0.00403
Cl1 -0.00145 -0.00013 -0.00119
Cl2 0.00003 0.00018 -0.00047
Cl3 -0.00037 0.00174 0.00064
Cl4 -0.00144 -0.00003 0.00027
Cl5 0.00090 0.00016 -0.00125
Cl6 -0.02153 0.02405 0.01152
Cl7 -0.01936 0.02403 -0.01752
Cl8 0.00172 -0.00030 0.00057
Cl9 -0.00014 -0.00032 -0.00029
Cl10 0.00092 0.00011 0.00054
Cl11 0.02301 0.04295 -0.00044
Cl12 0.02908 0.05576 0.00889
Cl13 -0.00068 0.00006 0.00178
Cl14 -0.00065 -0.00128 -0.00075
Cl15 -0.01321 0.01379 0.01053
Cl16 -0.01525 0.02260 -0.01974
Cr1 0.02295 -0.20864 0.00661
Cr2 -0.00061 0.00185 -0.00039
Cr3 0.00791 -0.00802 0.00085
Cr4 -0.00080 0.00011 -0.00204
Cr5 -0.01319 0.03620 -0.00295
Cr6 0.00191 0.00060 0.00270

Cr1 moved by 0.00152 -0.01492 0.00000
O1 -0.00234 0.00320 -0.00142
O2 0.00056 0.00013 0.00243
Na1 -0.00189 -0.00106 -0.00118
Na2 0.00340 0.00320 -0.00197
Cl1 -0.00043 -0.00015 0.00014
Cl2 -0.00004 -0.00033 0.00010
Cl3 -0.00043 0.00116 -0.00037
Cl4 0.00069 -0.00039 0.00007
Cl5 0.00227 -0.00024 -0.00074
Cl6 0.02202 -0.02142 -0.01320
Cl7 0.01896 -0.02684 0.02015
Cl8 0.00179 -0.00030 0.00043
Cl9 -0.00012 0.00006 -0.00012
Cl10 0.00096 0.00017 0.00050
Cl11 -0.02494 -0.04621 0.00006
Cl12 -0.02585 -0.05456 -0.00912
Cl13 0.00095 0.00020 -0.00135
Cl14 -0.00286 0.00187 -0.00024
Cl15 0.01062 -0.01399 -0.00908
Cl16 0.01540 -0.02180 0.01856
Cr1 -0.01938 0.20941 -0.00567
Cr2 0.00021 -0.00046 -0.00041
Cr3 -0.01205 0.00668 -0.00027
Cr4 -0.00278 0.00139 -0.00171
Cr5 0.01361 -0.03761 0.00333
Cr6 0.00167 -0.00211 0.00106

Cr1 moved by -0.00051 -0.00301 0.01469
O1 0.00089 -0.00071 -0.00987
O2 0.00084 0.00000 -0.00879
Na1 -0.00193 -0.00102 0.00342
Na2 0.00199 0.00336 0.00604
Cl1 -0.00260 0.00157 -0.00382
Cl2 0.00091 -0.00200 -0.00287
Cl3 -0.00074 0.00332 -0.00292
Cl4 -0.00111 0.00136 -0.00287
Cl5 0.00355 -0.00203 -0.00399
Cl6 -0.02874 0.01151 0.03920
Cl7 0.03043 -0.02585 0.05508
Cl8 0.00176 -0.00036 -0.00378
Cl9 0.00110 -0.00148 -0.00366
Cl10 -0.00054 0.00187 -0.00271
Cl11 -0.00438 -0.00423 0.01699
Cl12 -0.00061 -0.01177 0.01811
Cl13 0.00173 -0.00103 -0.00355
Cl14 -0.00306 0.00068 -0.00360
Cl15 -0.02436 0.00538 0.03152
Cl16 0.03067 -0.02017 0.05093
Cr1 0.00299 0.04803 -0.23179
Cr2 -0.00072 -0.00014 0.01115
Cr3 -0.00776 0.00044 0.02616
Cr4 -0.00246 0.00160 0.01097
Cr5 0.00072 -0.00762 0.00073
Cr6 0.00141 -0.00071 0.01392

Cr1 moved by 0.00051 0.00301 -0.01469
O1 -0.00184 0.00058 0.00514
O2 0.00012 0.00018 0.01348
Na1 -0.00190 -0.00124 -0.00549
Na2 0.00181 -0.00112 -0.00397
Cl1 0.00071 -0.00185 0.00278
Cl2 -0.00092 0.00185 0.00250
Cl3 -0.00006 -0.00043 0.00320
Cl4 0.00037 -0.00178 0.00322
Cl5 -0.00037 0.00196 0.00199
Cl6 0.02786 -0.00803 -0.03971
Cl7 -0.02891 0.02149 -0.04963
Cl8 0.00176 -0.00024 0.00479
Cl9 -0.00137 0.00123 0.00324
Cl10 0.00242 -0.00159 0.00375
Cl11 0.00459 0.00474 -0.01658
Cl12 0.00124 0.00857 -0.01835
Cl13 -0.00146 0.00128 0.00396
Cl14 -0.00045 -0.00011 0.00258
Cl15 0.02244 -0.00604 -0.03039
Cl16 -0.03242 0.02240 -0.05401
Cr1 0.00186 -0.04703 0.22930
Cr2 0.00031 0.00153 -0.01196
Cr3 0.00354 -0.00178 -0.02510
Cr4 -0.00113 -0.00010 -0.01472
Cr5 -0.00036 0.00634 0.00013
Cr6 0.00217 -0.00079 -0.01016

Cr2 moved by 0.01500 0.00000 0.00000
O1 -0.00019 -0.00028 -0.00219
O2 0.08032 -0.03548 0.06106
Na1 0.00759 -0.00116 0.00262
Na2 0.00204 0.00114 0.00093
Cl1 -0.00021 -0.00048 -0.00021
Cl2 0.04830 -0.00929 -0.02211
Cl3 0.02371 0.00327 0.01182
Cl4 0.02909 0.02061 0.00471
Cl5 0.03077 0.01921 -0.00401
Cl6 0.00271 0.00194 -0.00009
Cl7 0.00161 -0.00036 0.00157
Cl8 0.04222 -0.01366 -0.01648
Cl9 0.00037 -0.00056 -0.00068
Cl10 0.00311 0.00053 0.00115
Cl11 0.00047 0.00018 -0.00005
Cl12 0.00086 -0.00143 0.00049
Cl13 0.00219 -0.00091 0.00033
Cl14 -0.00150 0.00022 -0.00038
Cl15 -0.00151 0.00006 0.00100
Cl16 0.00054 0.00016 0.00012
Cr1 0.00045 0.00010 -0.00099
Cr2 -0.21412 0.02078 -0.03779
Cr3 -0.03188 -0.01719 -0.00353
Cr4 -0.02652 0.01365 0.00092
Cr5 -0.00052 -0.00024 0.00002
Cr6 0.00007 -0.00080 0.00176

Cr2 moved by -0.01500 0.00000 0.00000
O1 -0.00076 0.00009 -0.00254
O2 -0.07916 0.03463 -0.05384
Na1 -0.01134 -0.00123 -0.00464
Na2 0.00179 0.00112 0.00115
Cl1 -0.00166 0.00020 -0.00082
Cl2 -0.04642 0.00804 0.01993
Cl3 -0.02511 0.00003 -0.01237
Cl4 -0.02937 -0.02001 -0.00442
Cl5 -0.02815 -0.02053 0.00185
Cl6 -0.00184 0.00079 -0.00189
Cl7 -0.00247 -0.00236 0.00038
Cl8 -0.04089 0.01405 0.01960
Cl9 -0.00065 0.00029 0.00026
Cl10 -0.00124 -0.00025 -0.00013
Cl11 -0.00046 -0.00004 0.00040
Cl12 -0.00006 -0.00146 -0.00078
Cl13 -0.00192 0.00115 0.00006
Cl14 -0.00202 0.00038 -0.00063
Cl15 -0.00167 0.00001 0.00100
Cl16 0.00021 0.00026 -0.00045
Cr1 0.00370 0.00125 0.00040
Cr2 0.21455 -0.01840 0.03504
Cr3 0.02762 0.01582 0.00420
Cr4 0.02287 -0.01198 -0.00459
Cr5 0.00091 -0.00116 0.00081
Cr6 0.00350 -0.00070 0.00203

Cr2 moved by -0.00152 0.01492 0.00000
O1 -0.00036 -0.00021 -0.00156
O2 -0.03929 0.04530 -0.03599
Na1 -0.00317 0.00211 -0.00339
Na2 0.00188 0.00113 0.00058
Cl1 -0.00108 -0.00021 -0.00031
Cl2 -0.01696 0.01435 0.01104
Cl3 -0.00713 0.00984 -0.00735
Cl4 0.02005 0.03081 0.00493
Cl5 0.02046 0.03913 -0.00249
Cl6 0.00161 -0.00009 -0.00013
Cl7 0.00074 -0.00269 0.00097
Cl8 -0.01538 0.02181 0.01081
Cl9 0.00020 0.00056 -0.00080
Cl10 0.00075 -0.00062 0.00118
Cl11 -0.00041 0.00011 0.00056
Cl12 0.00018 -0.00157 -0.00042
Cl13 -0.00154 0.00068 0.00084
Cl14 -0.00176 0.00025 -0.00031
Cl15 -0.00163 0.00005 0.00109
Cl16 0.00049 0.00002 0.00009
Cr1 0.00171 0.00183 -0.00085
Cr2 0.04087 -0.18976 0.02497
Cr3 -0.01548 0.03624 0.00007
Cr4 0.01368 -0.00839 -0.00472
Cr5 0.00073 -0.00098 -0.00031
Cr6 0.00081 0.00031 0.00152

Cr2 moved by 0.00152 -0.01492 0.00000
O1 -0.00059 0.00003 -0.00319
O2 0.04030 -0.04415 0.04082
Na1 -0.00058 -0.00440 0.00130
Na2 0.00195 0.00113 0.00151
Cl1 -0.00080 -0.00007 -0.00072
Cl2 0.01764 -0.01484 -0.01205
Cl3 0.00601 -0.00663 0.00717
Cl4 -0.01881 -0.02773 -0.00491
Cl5 -0.01926 -0.04280 -0.00033
Cl6 -0.00076 0.00281 -0.00187
Cl7 -0.00159 -0.00003 0.00099
Cl8 0.01832 -0.02227 -0.00930
Cl9 -0.00046 -0.00083 0.00036
Cl10 0.00114 0.00092 -0.00017
Cl11 0.00043 0.00002 -0.00021
Cl12 0.00061 -0.00133 0.00012
Cl13 0.00181 -0.00041 -0.00043
Cl14 -0.00175 0.00035 -0.00071
Cl15 -0.00155 0.00002 0.00091
Cl16 0.00025 0.00040 -0.00043
Cr1 0.00245 -0.00048 0.00029
Cr2 -0.04126 0.19026 -0.02386
Cr3 0.01141 -0.03756 0.00020
Cr4 -0.01733 0.00985 0.00105
Cr5 -0.00033 -0.00042 0.00117
Cr6 0.00276 -0.00181 0.00231

Cr2 moved by -0.00051 -0.00301 0.01469
O1 -0.00029 0.00000 -0.01437
O2 0.07703 -0.05019 0.15295
Na1 0.00117 -0.00785 -0.00950
Na2 0.00215 0.00109 0.00599
Cl1 -0.00334 0.00270 -0.00534
Cl2 -0.02253 0.00682 0.02960
Cl3 0.01459 -0.00191 0.03335
Cl4 -0.00019 -0.00552 0.01525
Cl5 -0.00626 -0.00378 0.01639
Cl6 0.00225 0.00169 -0.00483
Cl7 -0.00140 -0.00045 -0.00336
Cl8 -0.01864 0.00696 0.03394
Cl9 0.00012 -0.00322 -0.00210
Cl10 0.00080 0.00308 -0.00283
Cl11 0.00144 -0.00173 -0.00267
Cl12 -0.00068 0.00007 -0.00332
Cl13 0.00166 -0.00160 -0.00388
Cl14 -0.00165 0.00033 -0.00504
Cl15 0.00029 -0.00175 -0.00205
Cl16 -0.00096 0.00182 -0.00337
Cr1 0.00150 0.00040 0.01141
Cr2 -0.03551 0.05939 -0.31815
Cr3 -0.00238 -0.01069 -0.00003
Cr4 -0.01039 0.00684 0.05383
Cr5 -0.00025 -0.00144 0.01339
Cr6 0.00149 -0.00107 0.01474

Cr2 moved by 0.00051 0.00301 -0.01469
O1 -0.00067 -0.00017 0.00956
O2 -0.06873 0.04660 -0.13720
Na1 -0.00485 0.00550 0.00730
Na2 0.00168 0.00117 -0.00387
Cl1 0.00145 -0.00295 0.00426
Cl2 0.02373 -0.00770 -0.03066
Cl3 -0.01699 0.00612 -0.03544
Cl4 -0.00047 0.00509 -0.01476
Cl5 0.00960 0.00408 -0.01832
Cl6 -0.00140 0.00106 0.00278
Cl7 0.00055 -0.00230 0.00527
Cl8 0.02081 -0.00695 -0.03186
Cl9 -0.00036 0.00295 0.00167
Cl10 0.00109 -0.00278 0.00383
Cl11 -0.00141 0.00186 0.00300
Cl12 0.00147 -0.00295 0.00300
Cl13 -0.00141 0.00187 0.00430
Cl14 -0.00186 0.00027 0.00399
Cl15 -0.00345 0.00182 0.00403
Cl16 0.00169 -0.00139 0.00301
Cr1 0.00266 0.00094 -0.01192
Cr2 0.02922 -0.05603 0.30683
Cr3 -0.00177 0.00950 0.00070
Cr4 0.00669 -0.00518 -0.05619
Cr5 0.00066 0.00003 -0.01246
Cr6 0.00208 -0.00046 -0.01086

Cr4 moved by 0.01500 0.00000 0.00000
O1 0.00377 0.00202 -0.00192
O2 0.08596 -0.04057 -0.05859
Na1 0.00784 -0.00105 -0.00375
Na2 0.00581 0.00233 0.00012
Cl1 0.03533 -0.00599 0.01639
Cl2 0.00068 -0.00033 -0.00019
Cl3 0.00160 0.00029 0.00014
Cl4 0.00032 -0.00092 0.00061
Cl5 0.00404 0.00080 -0.00133
Cl6 0.00068 0.00116 -0.00063
Cl7 -0.00007 -0.00151 0.00125
Cl8 0.04313 -0.01330 0.01989
Cl9 0.02986 0.02218 -0.00435
Cl10 0.02783 0.01605 0.00303
Cl11 0.00010 0.00009 0.00013
Cl12 0.00060 -0.00146 0.00001
Cl13 0.02576 -0.00170 -0.01359
Cl14 0.00040 0.00145 -0.00098
Cl15 -0.00079 0.00011 0.00030
Cl16 0.00127 0.00014 0.00128
Cr1 0.00082 0.00154 -0.00087
Cr2 -0.02494 0.01385 -0.00737
Cr3 -0.00407 -0.00076 -0.00019
Cr4 -0.21538 0.02444 0.04568
Cr5 -0.00152 -0.00185 -0.00021
Cr6 -0.02904 -0.01700 0.00513

Cr4 moved by -0.01500 0.00000 0.00000
O1 -0.00470 -0.00219 -0.00275
O2 -0.08449 0.03936 0.06033
Na1 -0.01158 -0.00133 0.00164
Na2 -0.00198 -0.00008 0.00193
Cl1 -0.03576 0.00487 -0.01587
Cl2 -0.00068 0.00018 -0.00018
Cl3 -0.00241 0.00260 0.00016
Cl4 -0.00108 0.00049 -0.00027
Cl5 -0.00085 -0.00088 -0.00065
Cl6 0.00019 0.00155 -0.00133
Cl7 -0.00080 -0.00121 0.00074
Cl8 -0.04169 0.01360 -0.02110
Cl9 -0.02978 -0.02144 0.00404
Cl10 -0.02666 -0.01705 -0.00177
Cl11 -0.00009 0.00006 0.00024
Cl12 0.00021 -0.00144 -0.00029
Cl13 -0.02628 0.00245 0.01505
Cl14 -0.00392 -0.00086 0.00000
Cl15 -0.00240 -0.00002 0.00171
Cl16 -0.00052 0.00027 -0.00161
Cr1 0.00334 -0.00019 0.00023
Cr2 0.02444 -0.01231 0.00644
Cr3 -0.00009 -0.00059 0.00076
Cr4 0.21312 -0.02179 -0.04699
Cr5 0.00192 0.00045 0.00099
Cr6 0.03255 0.01551 -0.00144

Cr4 moved by -0.00152 0.01492 0.00000
O1 0.00119 -0.00340 -0.00201
O2 -0.04553 0.04967 0.04686
Na1 -0.00245 0.00247 0.00100
Na2 0.00032 -0.00070 -0.00142
Cl1 -0.01235 0.01180 -0.00883
Cl2 -0.00015 -0.00016 -0.00048
Cl3 -0.00200 0.00206 -0.00056
Cl4 0.00014 0.00038 0.00067
Cl5 0.00168 -0.00086 -0.00165
Cl6 0.00053 0.00134 -0.00134
Cl7 -0.00045 -0.00135 0.00063
Cl8 -0.01529 0.02197 -0.01078
Cl9 0.02125 0.03694 -0.00362
Cl10 0.01709 0.03463 0.00224
Cl11 0.00007 -0.00005 0.00000
Cl12 0.00034 -0.00152 -0.00022
Cl13 -0.00755 0.01227 0.00916
Cl14 -0.00071 -0.00122 -0.00053
Cl15 -0.00207 -0.00001 0.00144
Cl16 -0.00041 0.00030 -0.00150
Cr1 0.00291 0.00002 0.00050
Cr2 0.01501 -0.00846 0.00520
Cr3 -0.00318 0.00055 0.00057
Cr4 0.04251 -0.19004 -0.03954
Cr5 0.00032 0.00047 0.00034
Cr6 -0.01122 0.03288 0.00387

Cr4 moved by 0.00152 -0.01492 0.00000
O1 -0.00217 0.00322 -0.00264
O2 0.04686 -0.04853 -0.04277
Na1 -0.00129 -0.00478 -0.00304
Na2 0.00350 0.00294 0.00348
Cl1 0.01103 -0.01235 0.00837
Cl2 0.00014 0.00001 0.00011
Cl3 0.00121 0.00085 0.00086
Cl4 -0.00088 -0.00081 -0.00031
Cl5 0.00150 0.00079 -0.00033
Cl6 0.00033 0.00138 -0.00060
Cl7 -0.00042 -0.00137 0.00137
Cl8 0.01831 -0.02251 0.01131
Cl9 -0.01931 -0.03318 0.00360
Cl10 -0.01702 -0.03738 -0.00035
Cl11 -0.00007 0.00020 0.00037
Cl12 0.00047 -0.00139 -0.00006
Cl13 0.00747 -0.01169 -0.00827
Cl14 -0.00281 0.00181 -0.00045
Cl15 -0.00112 0.00010 0.00058
Cl16 0.00115 0.00010 0.00117
Cr1 0.00125 0.00133 -0.00116
Cr2 -0.01548 0.00984 -0.00611
Cr3 -0.00098 -0.00191 -0.00002
Cr4 -0.04665 0.18958 0.03431
Cr5 0.00008 -0.00187 0.00041
Cr6 0.01488 -0.03440 0.00017

Cr4 moved by -0.00051 -0.00301 0.01469
O1 -0.00292 0.00136 -0.01102
O2 -0.06311 0.03539 0.12846
Na1 -0.00530 0.00410 -0.00996
Na2 0.00221 -0.00038 0.00760
Cl1 0.01997 -0.00998 0.02753
Cl2 0.00187 -0.00296 -0.00401
Cl3 -0.00116 0.00314 -0.00326
Cl4 -0.00092 0.00264 -0.00210
Cl5 0.00182 -0.00270 -0.00388
Cl6 0.00095 0.00170 -0.00716
Cl7 -0.00003 -0.00099 -0.00520
Cl8 0.02515 -0.01502 0.03847
Cl9 -0.01043 -0.00839 0.01928
Cl10 -0.00291 -0.01332 0.01826
Cl11 0.00109 -0.00168 -0.00245
Cl12 -0.00070 0.00001 -0.00332
Cl13 -0.01819 0.00471 0.03274
Cl14 -0.00106 0.00040 -0.00376
Cl15 0.00058 -0.00180 -0.00237
Cl16 -0.00125 0.00171 -0.00356
Cr1 0.00166 0.00056 0.01230
Cr2 0.00076 -0.00081 0.05274
Cr3 -0.00207 -0.00015 0.01241
Cr4 0.04453 0.00826 -0.30248
Cr5 0.00014 -0.00127 0.01312
Cr6 0.00932 -0.00455 0.00161

Cr4 moved by 0.00051 0.00301 -0.01469
O1 0.00195 -0.00150 0.00641
O2 0.06955 -0.03929 -0.13129
Na1 0.00158 -0.00643 0.00799
Na2 0.00158 0.00263 -0.00555
Cl1 -0.02011 0.00864 -0.02713
Cl2 -0.00189 0.00285 0.00368
Cl3 0.00035 -0.00023 0.00356
Cl4 0.00021 -0.00306 0.00245
Cl5 0.00137 0.00265 0.00189
Cl6 -0.00009 0.00102 0.00523
Cl7 -0.00083 -0.00174 0.00722
Cl8 -0.02370 0.01517 -0.03919
Cl9 0.00998 0.00776 -0.01969
Cl10 0.00459 0.01308 -0.01720
Cl11 -0.00109 0.00183 0.00282
Cl12 0.00151 -0.00292 0.00305
Cl13 0.01717 -0.00354 -0.03078
Cl14 -0.00245 0.00018 0.00279
Cl15 -0.00378 0.00189 0.00440
Cl16 0.00201 -0.00131 0.00326
Cr1 0.00250 0.00079 -0.01301
Cr2 -0.00116 0.00207 -0.05489
Cr3 -0.00211 -0.00121 -0.01190
Cr4 -0.05169 -0.00218 0.30620
Cr5 0.00027 -0.00012 -0.01239
Cr6 -0.00573 0.00294 0.00209
```

### The modes' shifts

Each relaxed mode's eigenvector was applied to the two cells' dynamical matrices, which gives its frequency in each to first order and keeps the modes paired. The bulk modulus from the two cells is 0.6109/0.02400 = 25.5 GPa. For the highest mode the slope is (667.30 − 662.02)/0.6109 = 8.64 cm⁻¹ per GPa, and its Grüneisen parameter, the modulus times the slope over the frequency, is 25.5 × 8.64/664.7 = 0.33. An error bar is half the difference between the slopes from squeezing and from stretching, so it holds both the noise and the curvature.

| cm⁻¹ | Symmetry | Squeezed | Stretched | Slope (cm⁻¹ per GPa) | Grüneisen parameter | Kinetic energy and motion |
| --- | --- | --- | --- | --- | --- | --- |
| 38.09 | Ag | 38.60 | 37.67 | 1.52 ± 0.10 | 1.01 | Cl 67%, Cr 27% |
| 38.84 | Au | 39.35 | 38.38 | 1.59 ± 0.06 | 1.04 | Cl 74%, Cr 22% |
| 51.06 | Ag | 51.51 | 50.64 | 1.41 ± 0.01 | 0.70 | Cl 63%, Cr 30% |
| 54.27 | Au | 54.94 | 53.65 | 2.10 ± 0.02 | 0.99 | Cl 68%, Cr 27% |
| 98.90 | Au | 99.51 | 98.34 | 1.92 ± 0.03 | 0.49 | Cl 80%, Cr 17% |
| 99.14 | Ag | 100.02 | 98.32 | 2.78 ± 0.01 | 0.71 | Cl 72%, Cr 18% |
| 102.08 | Ag | 103.15 | 101.08 | 3.39 ± 0.01 | 0.85 | Cl 75%, Cr 18% |
| 106.07 | Ag | 108.14 | 104.16 | 6.51 ± 0.06 | 1.56 | Cl 50%, Na 39% |
| 108.60 | Au | 110.68 | 106.66 | 6.58 ± 0.02 | 1.54 | Cl 57%, Na 34% |
| 110.48 | Ag | 112.48 | 108.55 | 6.44 ± 0.10 | 1.48 | Cl 48%, Na 44% |
| 110.64 | Au | 113.43 | 108.05 | 8.81 ± 0.04 | 2.03 | Cl 42%, Na 40%, Cr 16% |
| 114.50 | Au | 116.86 | 112.19 | 7.64 ± 0.18 | 1.70 | Na 60%, Cl 33% |
| 117.95 | Ag | 120.06 | 115.96 | 6.71 ± 0.01 | 1.45 | Cl 77%, Na 20% |
| 119.66 | Ag | 121.52 | 117.91 | 5.90 ± 0.02 | 1.26 | Cl 81% |
| 122.71 | Au | 124.39 | 121.07 | 5.44 ± 0.11 | 1.13 | Cl 82% |
| 124.13 | Ag | 126.71 | 121.66 | 8.26 ± 0.11 | 1.69 | Cl 58%, Na 35% |
| 128.80 | Ag | 129.85 | 127.82 | 3.33 ± 0.01 | 0.66 | Cl 61%, Cr 21% |
| 130.40 | Au | 131.82 | 129.06 | 4.52 ± 0.02 | 0.88 | Cl 73%, Cr 16% |
| 133.52 | Au | 134.88 | 132.22 | 4.34 ± 0.04 | 0.83 | Cl 79% |
| 137.17 | Ag | 139.14 | 135.33 | 6.24 ± 0.02 | 1.16 | Cl 87% |
| 140.86 | Au | 142.79 | 139.01 | 6.19 ± 0.07 | 1.12 | Cl 68%, Na 19% |
| 144.65 | Au | 145.95 | 143.42 | 4.14 ± 0.01 | 0.73 | Cl 81%, Cr 15% |
| 145.45 | Ag | 146.92 | 144.04 | 4.71 ± 0.05 | 0.82 | Cl 74% |
| 156.10 | Au | 157.49 | 154.78 | 4.45 ± 0.04 | 0.72 | Cl 90% |
| 164.01 | Ag | 165.37 | 162.71 | 4.35 ± 0.03 | 0.68 | Cl 76%, Cr 21% |
| 164.71 | Au | 166.08 | 163.40 | 4.39 ± 0.04 | 0.68 | Cl 86% |
| 167.90 | Ag | 168.43 | 167.39 | 1.69 ± 0.01 | 0.26 | Cl 53%, Cr 43% |
| 171.54 | Ag | 172.75 | 170.38 | 3.87 ± 0.05 | 0.57 | Cl 74%, Cr 19% |
| 178.50 | Au | 179.36 | 177.66 | 2.78 ± 0.05 | 0.40 | Cl 71%, Cr 24% |
| 188.90 | Ag | 190.74 | 187.19 | 5.81 ± 0.02 | 0.78 | Cl 57%, Cr 29% |
| 189.71 | Ag | 191.33 | 188.17 | 5.18 ± 0.04 | 0.70 | Cl 60%, Cr 24% |
| 194.35 | Au | 196.16 | 192.66 | 5.72 ± 0.01 | 0.75 | Cl 59%, Cr 23% |
| 201.08 | Au | 202.09 | 200.12 | 3.23 ± 0.04 | 0.41 | Cl 61%, Cr 29% |
| 205.27 | Ag | 207.00 | 203.59 | 5.58 ± 0.12 | 0.69 | Na 43%, Cl 36%, Cr 20% |
| 207.16 | Ag | 207.75 | 206.57 | 1.92 ± 0.05 | 0.24 | Cl 59%, Cr 39% |
| 213.80 | Au | 216.96 | 210.72 | 10.22 ± 0.18 | 1.22 | Cl 53%, Na 46% |
| 225.44 | Ag | 227.54 | 223.38 | 6.80 ± 0.15 | 0.77 | Cl 91% |
| 228.83 | Ag | 230.88 | 226.85 | 6.60 ± 0.13 | 0.73 | Cl 90%; stretches Cr–Cl |
| 230.76 | Au | 232.33 | 229.24 | 5.06 ± 0.08 | 0.56 | Cl 94%; stretches Cr–Cl |
| 235.26 | Ag | 236.95 | 233.61 | 5.48 ± 0.10 | 0.59 | Cl 76%, Cr 18%; stretches Cr–Cl |
| 236.80 | Au | 238.71 | 234.94 | 6.17 ± 0.13 | 0.66 | Cl 80%; stretches Cr–Cl |
| 241.93 | Ag | 243.70 | 240.19 | 5.75 ± 0.13 | 0.60 | Cl 94%; stretches Cr–Cl |
| 242.41 | Au | 244.36 | 240.53 | 6.27 ± 0.11 | 0.66 | Cl 77%; stretches Cr–Cl |
| 243.64 | Ag | 245.72 | 241.61 | 6.72 ± 0.14 | 0.70 | Cl 92%; stretches Cr–Cl |
| 249.99 | Au | 252.29 | 247.75 | 7.42 ± 0.12 | 0.76 | Cl 75%; stretches Cr–Cl |
| 254.27 | Au | 256.50 | 252.10 | 7.20 ± 0.16 | 0.72 | Cl 82%; stretches Cr–Cl |
| 255.95 | Ag | 257.91 | 254.05 | 6.31 ± 0.10 | 0.63 | Cl 83%; stretches Cr–Cl |
| 264.23 | Au | 266.48 | 262.03 | 7.28 ± 0.14 | 0.70 | Cl 70%, O 20%; stretches Cr–Cl |
| 264.57 | Ag | 266.00 | 263.19 | 4.60 ± 0.07 | 0.44 | Cl 57%, O 33% |
| 267.23 | Au | 269.89 | 264.63 | 8.61 ± 0.17 | 0.82 | Cl 84%; stretches Cr–Cl |
| 267.68 | Ag | 269.62 | 265.79 | 6.27 ± 0.14 | 0.60 | Cl 69%, O 21%; stretches Cr–Cl |
| 270.72 | Au | 272.75 | 268.71 | 6.61 ± 0.18 | 0.62 | Cl 75%, Cr 16%; stretches Cr–Cl |
| 272.95 | Ag | 276.10 | 269.92 | 10.12 ± 0.12 | 0.94 | Cl 80% |
| 286.53 | Ag | 289.30 | 283.79 | 9.01 ± 0.23 | 0.80 | Cl 67%, Cr 31%; stretches Cr–Cl |
| 287.36 | Au | 289.29 | 285.43 | 6.33 ± 0.20 | 0.56 | Cl 58%, Cr 40%; stretches Cr–Cl |
| 292.62 | Au | 294.70 | 290.60 | 6.72 ± 0.11 | 0.58 | Cl 93%; stretches Cr–Cl |
| 293.68 | Ag | 295.97 | 291.43 | 7.43 ± 0.17 | 0.64 | Cl 69%, Cr 30%; stretches Cr–Cl |
| 295.10 | Ag | 297.35 | 292.86 | 7.35 ± 0.21 | 0.63 | Cl 70%, Cr 29%; stretches Cr–Cl |
| 297.64 | Au | 300.17 | 295.11 | 8.28 ± 0.28 | 0.71 | Cr 52%, Cl 46%; stretches Cr–Cl |
| 299.94 | Ag | 301.93 | 297.98 | 6.48 ± 0.18 | 0.55 | Cl 49%, Cr 47%; stretches Cr–Cl |
| 302.21 | Au | 304.03 | 300.42 | 5.90 ± 0.16 | 0.50 | Cl 47%, Cr 42%; stretches Cr–Cl |
| 317.89 | Ag | 319.93 | 315.88 | 6.63 ± 0.18 | 0.53 | Cr 48%, Cl 45%; stretches Cr–Cl |
| 331.02 | Au | 332.73 | 329.32 | 5.59 ± 0.17 | 0.43 | Cr 55%, Cl 35%; stretches Cr–Cl |
| 333.23 | Ag | 335.46 | 331.02 | 7.27 ± 0.20 | 0.56 | Cr 53%, Cl 40%; stretches Cr–Cl |
| 335.05 | Au | 337.08 | 333.01 | 6.66 ± 0.24 | 0.51 | Cr 58%, Cl 39%; stretches Cr–Cl |
| 338.63 | Ag | 340.31 | 336.95 | 5.50 ± 0.18 | 0.41 | Cr 65%, Cl 30%; stretches Cr–Cl |
| 343.66 | Au | 345.41 | 341.92 | 5.71 ± 0.19 | 0.42 | Cr 58%, Cl 39%; stretches Cr–Cl |
| 350.82 | Ag | 352.11 | 349.53 | 4.21 ± 0.15 | 0.31 | Cr 65%, Cl 34%; stretches Cr–Cl |
| 366.98 | Au | 368.52 | 365.46 | 5.01 ± 0.15 | 0.35 | Cr 69%, Cl 29%; stretches Cr–Cl |
| 367.81 | Ag | 370.11 | 365.53 | 7.49 ± 0.21 | 0.52 | Cr 62%, Cl 36%; stretches Cr–Cl |
| 370.73 | Au | 372.86 | 368.61 | 6.97 ± 0.22 | 0.48 | Cr 60%, Cl 35%; stretches Cr–Cl |
| 611.02 | Ag | 614.14 | 607.91 | 10.20 ± 0.30 | 0.42 | O 80%, Cr 19%; stretches Cr–O symmetrically |
| 611.74 | Au | 614.71 | 608.78 | 9.70 ± 0.30 | 0.40 | O 80%, Cr 19%; stretches Cr–O symmetrically |
| 639.96 | Au | 642.58 | 637.32 | 8.60 ± 0.30 | 0.34 | O 84%, Cr 16%; stretches Cr–O out of phase |
| 664.67 | Ag | 667.30 | 662.02 | 8.64 ± 0.31 | 0.33 | O 83%, Cr 17%; stretches Cr–O out of phase |

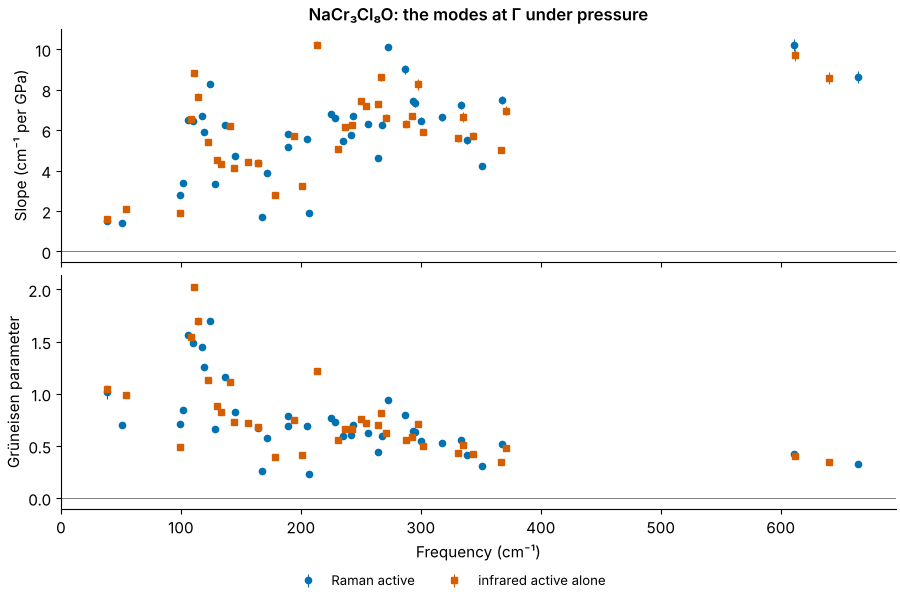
The slope with pressure (top) and the Grüneisen parameter (bottom) of each mode at Γ of polymorph F1 of NaCr3Cl8O. An error bar is half the difference between the slopes from squeezing and from stretching.

The error bars are numerical, and rounded up. They leave out the functional's own error, which is usually the larger, and all effects of temperature.


```
Our DFT code, r²SCAN+rVV10+U with spin, the forces in the squeezed cell: 26 atoms (P-1 at rest), 5×5×2 k-points, 500 eV, 8 s (median of 79 runs) on one NVIDIA GB200 GPU
Our DFT code, r²SCAN+rVV10+U with spin, the forces in the stretched cell: 26 atoms (P-1 at rest), 5×5×2 k-points, 500 eV, 8 s (median of 79 runs) on one NVIDIA GB200 GPU
```

## Photoelasticity: polymorph F1 of NaCr3Cl8O

The state of this polymorph that was run is S1.

The modes are from r²SCAN+rVV10 with a Hubbard U of 3.52 eV on Cr, and the response to a field from HSE06, in our DFT code. The log of the vibrations tells of the spins and the U.

A strain changes the refractive indices. The photoelastic tensor p is the slope of the inverse of ε∞ against the strain.

The relaxed cell was strained in each of the six ways, in both senses, with the atoms held at their fractional places. The stress in GPa, positive in tension, and the forces in eV/Å are from r²SCAN+rVV10 with a Hubbard U of 3.52 eV on Cr on a mesh of 6×6×3 k-points. ε∞ is from HSE06 on a mesh of 3×3×1. Shears are engineering strains, and tensors are listed as xx, yy, zz, yz, xz and xy. Our DFT code returned:

```
strain xx +1%
stress 0.9705 0.3867 0.4431 0.0115 -0.0269 -0.0702
ε∞ 3.001407 3.711503 3.817058 -0.002476 -0.049413 -0.001485
O1 0.10528 -0.03745 -0.00449
O2 -0.10528 0.03745 0.00449
Na1 -0.02910 0.03054 -0.00004
Na2 0.02910 -0.03054 0.00004
Cl1 -0.08538 -0.01672 -0.03114
Cl2 -0.10831 -0.01502 0.03798
Cl3 0.07785 0.02859 0.03144
Cl4 -0.08085 -0.01045 -0.03996
Cl5 0.09359 0.01851 -0.03607
Cl6 0.11987 -0.04313 -0.00794
Cl7 -0.11987 0.04313 0.00794
Cl8 0.14009 -0.04953 0.00145
Cl9 -0.07416 -0.01692 0.03388
Cl10 0.08538 0.01672 0.03114
Cl11 0.10831 0.01502 -0.03798
Cl12 -0.07785 -0.02859 -0.03144
Cl13 0.07416 0.01692 -0.03388
Cl14 -0.14009 0.04953 -0.00145
Cl15 -0.09359 -0.01851 0.03607
Cl16 0.08085 0.01045 0.03996
Cr1 -0.00735 0.00221 0.00219
Cr2 0.03071 -0.02519 0.03507
Cr3 0.00735 -0.00221 -0.00219
Cr4 0.02324 -0.02230 -0.04078
Cr5 -0.03071 0.02519 -0.03507
Cr6 -0.02324 0.02230 0.04078

strain xx -1%
stress -1.0160 -0.4091 -0.4772 -0.0122 0.0297 0.0773
ε∞ 3.026040 3.750150 3.848972 -0.003087 -0.047376 0.002130
O1 -0.10633 0.03758 0.00019
O2 0.10633 -0.03758 -0.00019
Na1 0.02939 -0.03620 -0.00199
Na2 -0.02939 0.03620 0.00199
Cl1 0.08839 0.01645 0.03360
Cl2 0.11378 0.01448 -0.04156
Cl3 -0.08152 -0.02667 -0.03239
Cl4 0.08351 0.01054 0.04238
Cl5 -0.09571 -0.01809 0.03768
Cl6 -0.12440 0.04868 0.00794
Cl7 0.12440 -0.04868 -0.00794
Cl8 -0.14471 0.05278 -0.00057
Cl9 0.07686 0.01748 -0.03596
Cl10 -0.08839 -0.01645 -0.03360
Cl11 -0.11378 -0.01448 0.04156
Cl12 0.08152 0.02667 0.03239
Cl13 -0.07686 -0.01748 0.03596
Cl14 0.14471 -0.05278 0.00057
Cl15 0.09571 0.01809 -0.03768
Cl16 -0.08351 -0.01054 -0.04238
Cr1 0.01231 -0.00116 -0.00315
Cr2 -0.03148 0.02712 -0.03707
Cr3 -0.01231 0.00116 0.00315
Cr4 -0.02659 0.02412 0.03877
Cr5 0.03148 -0.02712 0.03707
Cr6 0.02659 -0.02412 -0.03877

strain yy +1%
stress 0.3827 1.1604 0.3113 0.0118 0.0061 0.1670
ε∞ 3.001513 3.734706 3.816356 -0.003260 -0.048023 0.000346
O1 0.02904 -0.04456 -0.00438
O2 -0.02904 0.04456 0.00438
Na1 -0.02293 -0.00239 -0.00202
Na2 0.02293 0.00239 0.00202
Cl1 -0.04565 -0.07381 -0.00683
Cl2 -0.05380 -0.08003 0.01130
Cl3 0.05889 0.09783 0.02115
Cl4 -0.04908 -0.05290 -0.02172
Cl5 0.05139 0.07434 -0.00155
Cl6 0.03043 -0.03837 0.00778
Cl7 -0.03043 0.03837 -0.00778
Cl8 0.03770 -0.04249 0.00001
Cl9 -0.04973 -0.06924 0.01607
Cl10 0.04565 0.07381 0.00683
Cl11 0.05380 0.08003 -0.01130
Cl12 -0.05889 -0.09783 -0.02115
Cl13 0.04973 0.06924 -0.01607
Cl14 -0.03770 0.04249 -0.00001
Cl15 -0.05139 -0.07434 0.00155
Cl16 0.04908 0.05290 0.02172
Cr1 0.01224 0.02461 -0.03931
Cr2 0.01224 -0.01166 -0.02902
Cr3 -0.01224 -0.02461 0.03931
Cr4 0.01442 0.00768 0.01998
Cr5 -0.01224 0.01166 0.02902
Cr6 -0.01442 -0.00768 -0.01998

strain yy -1%
stress -0.4134 -1.2463 -0.3307 -0.0135 -0.0090 -0.2052
ε∞ 3.025767 3.727746 3.849619 -0.002307 -0.048738 0.000480
O1 -0.02989 0.04531 -0.00010
O2 0.02989 -0.04531 0.00010
Na1 0.02208 -0.00022 0.00015
Na2 -0.02208 0.00022 -0.00015
Cl1 0.05085 0.08147 0.00615
Cl2 0.06038 0.08838 -0.01081
Cl3 -0.06680 -0.10507 -0.02179
Cl4 0.05417 0.06002 0.02298
Cl5 -0.05597 -0.08270 -0.00070
Cl6 -0.03147 0.04186 -0.01033
Cl7 0.03147 -0.04186 0.01033
Cl8 -0.03598 0.04331 0.00091
Cl9 0.05536 0.07765 -0.01666
Cl10 -0.05085 -0.08147 -0.00615
Cl11 -0.06038 -0.08838 0.01081
Cl12 0.06680 0.10507 0.02179
Cl13 -0.05536 -0.07765 0.01666
Cl14 0.03598 -0.04331 -0.00091
Cl15 0.05597 0.08270 0.00070
Cl16 -0.05417 -0.06002 -0.02298
Cr1 -0.00908 -0.02485 0.04058
Cr2 -0.01223 0.01423 0.03042
Cr3 0.00908 0.02485 -0.04058
Cr4 -0.01849 -0.00681 -0.02575
Cr5 0.01223 -0.01423 -0.03042
Cr6 0.01849 0.00681 0.02575

strain zz +1%
stress 0.4400 0.3143 1.3193 -0.0207 0.0066 -0.1638
ε∞ 3.001876 3.714481 3.839419 -0.002715 -0.048293 0.001598
O1 0.15330 -0.09743 0.01038
O2 -0.15330 0.09743 -0.01038
Na1 0.00186 -0.00967 0.00108
Na2 -0.00186 0.00967 -0.00108
Cl1 -0.03267 0.00083 -0.03059
Cl2 -0.04204 0.00437 0.03619
Cl3 0.03711 -0.00512 0.07262
Cl4 -0.04710 0.01937 -0.05549
Cl5 0.03446 -0.00255 -0.04020
Cl6 0.07844 -0.04078 0.01895
Cl7 -0.07844 0.04078 -0.01895
Cl8 0.06186 -0.02790 0.00808
Cl9 -0.03588 0.01152 0.03880
Cl10 0.03267 -0.00083 0.03059
Cl11 0.04204 -0.00437 -0.03619
Cl12 -0.03711 0.00512 -0.07262
Cl13 0.03588 -0.01152 -0.03880
Cl14 -0.06186 0.02790 -0.00808
Cl15 -0.03446 0.00255 0.04020
Cl16 0.04710 -0.01937 0.05549
Cr1 -0.01079 -0.00201 0.04826
Cr2 0.05711 -0.03099 0.18493
Cr3 0.01079 0.00201 -0.04826
Cr4 0.05310 -0.03939 -0.18150
Cr5 -0.05711 0.03099 -0.18493
Cr6 -0.05310 0.03939 0.18150

strain zz -1%
stress -0.4804 -0.3275 -1.4151 0.0257 -0.0114 0.1814
ε∞ 3.025487 3.746937 3.827737 -0.002964 -0.048496 -0.001121
O1 -0.17037 0.10718 -0.01719
O2 0.17037 -0.10718 0.01719
Na1 -0.00367 0.00732 -0.00297
Na2 0.00367 -0.00732 0.00297
Cl1 0.03528 -0.00192 0.03237
Cl2 0.04576 -0.00535 -0.03818
Cl3 -0.04202 0.01019 -0.07771
Cl4 0.05111 -0.02206 0.05896
Cl5 -0.03618 0.00344 0.04150
Cl6 -0.08493 0.04662 -0.02367
Cl7 0.08493 -0.04662 0.02367
Cl8 -0.06429 0.02883 -0.00803
Cl9 0.03942 -0.01354 -0.04139
Cl10 -0.03528 0.00192 -0.03237
Cl11 -0.04576 0.00535 0.03818
Cl12 0.04202 -0.01019 0.07771
Cl13 -0.03942 0.01354 0.04139
Cl14 0.06429 -0.02883 0.00803
Cl15 0.03618 -0.00344 -0.04150
Cl16 -0.05111 0.02206 -0.05896
Cr1 0.01546 0.00386 -0.05244
Cr2 -0.06299 0.03530 -0.20015
Cr3 -0.01546 -0.00386 0.05244
Cr4 -0.06182 0.04432 0.19059
Cr5 0.06299 -0.03530 0.20015
Cr6 0.06182 -0.04432 -0.19059

strain yz +2%
stress 0.0079 0.0068 -0.0632 0.7489 -0.3432 0.0164
ε∞ 3.013925 3.731543 3.834001 0.016395 -0.045153 0.000096
O1 0.00368 -0.00365 -0.20684
O2 -0.00368 0.00365 0.20684
Na1 -0.00057 -0.00111 -0.02723
Na2 0.00057 0.00111 0.02723
Cl1 0.02263 -0.02360 -0.00773
Cl2 -0.03281 0.02410 0.00343
Cl3 -0.01027 0.05188 -0.00631
Cl4 0.02988 -0.06595 0.03711
Cl5 0.02547 -0.01565 0.00627
Cl6 -0.00769 0.02444 -0.09983
Cl7 0.00769 -0.02444 0.09983
Cl8 -0.00201 0.00044 -0.05901
Cl9 -0.01549 0.04716 0.01403
Cl10 -0.02263 0.02360 0.00773
Cl11 0.03281 -0.02410 -0.00343
Cl12 0.01027 -0.05188 0.00631
Cl13 0.01549 -0.04716 -0.01403
Cl14 0.00201 -0.00044 0.05901
Cl15 -0.02547 0.01565 -0.00627
Cl16 -0.02988 0.06595 -0.03711
Cr1 0.00111 -0.06850 -0.00522
Cr2 -0.02374 -0.03691 -0.06961
Cr3 -0.00111 0.06850 0.00522
Cr4 0.03485 0.01811 -0.07929
Cr5 0.02374 0.03691 0.06961
Cr6 -0.03485 -0.01811 0.07929

strain yz -2%
stress -0.0394 -0.0437 0.0293 -0.7455 0.3387 -0.0072
ε∞ 3.013580 3.731540 3.833293 -0.022053 -0.051616 0.000549
O1 -0.01313 0.00814 0.20299
O2 0.01313 -0.00814 -0.20299
Na1 0.00045 0.00122 0.02543
Na2 -0.00045 -0.00122 -0.02543
Cl1 -0.01938 0.02428 0.00882
Cl2 0.03739 -0.02300 -0.00465
Cl3 0.00538 -0.04807 0.00312
Cl4 -0.02559 0.06355 -0.03335
Cl5 -0.02764 0.01619 -0.00634
Cl6 0.00054 -0.01779 0.09474
Cl7 -0.00054 0.01779 -0.09474
Cl8 -0.00111 0.00176 0.05958
Cl9 0.01884 -0.04898 -0.01673
Cl10 0.01938 -0.02428 -0.00882
Cl11 -0.03739 0.02300 0.00465
Cl12 -0.00538 0.04807 -0.00312
Cl13 -0.01884 0.04898 0.01673
Cl14 0.00111 -0.00176 -0.05958
Cl15 0.02764 -0.01619 0.00634
Cl16 0.02559 -0.06355 0.03335
Cr1 0.00374 0.07064 0.00573
Cr2 0.02244 0.03794 0.06964
Cr3 -0.00374 -0.07064 -0.00573
Cr4 -0.03975 -0.01586 0.07612
Cr5 -0.02244 -0.03794 -0.06964
Cr6 0.03975 0.01586 -0.07612

strain xz +2%
stress -0.0972 0.0023 -0.0308 -0.3415 1.0305 0.0404
ε∞ 3.011651 3.731635 3.834843 -0.001401 -0.031137 0.000615
O1 -0.01233 0.01474 0.30775
O2 0.01233 -0.01474 -0.30775
Na1 -0.00086 -0.00046 0.01372
Na2 0.00086 0.00046 -0.01372
Cl1 -0.06233 0.03091 -0.08801
Cl2 0.08446 -0.04252 -0.11317
Cl3 0.06795 -0.00448 0.09224
Cl4 -0.10056 0.02719 -0.11411
Cl5 -0.08800 0.03562 0.09829
Cl6 -0.02546 0.00044 0.18465
Cl7 0.02546 -0.00044 -0.18465
Cl8 -0.00690 0.00455 0.14922
Cl9 0.08956 -0.02101 -0.09790
Cl10 0.06233 -0.03091 0.08801
Cl11 -0.08446 0.04252 0.11317
Cl12 -0.06795 0.00448 -0.09224
Cl13 -0.08956 0.02101 0.09790
Cl14 0.00690 -0.00455 -0.14922
Cl15 0.08800 -0.03562 -0.09829
Cl16 0.10056 -0.02719 0.11411
Cr1 -0.00020 0.01806 -0.03013
Cr2 0.07888 0.00123 0.09424
Cr3 0.00020 -0.01806 0.03013
Cr4 -0.08295 0.01467 0.09432
Cr5 -0.07888 -0.00123 -0.09424
Cr6 0.08295 -0.01467 -0.09432

strain xz -2%
stress 0.0163 -0.0278 -0.0668 0.3413 -1.0299 -0.0076
ε∞ 3.016525 3.730221 3.833204 -0.004198 -0.065755 -0.000126
O1 -0.00587 -0.00503 -0.31172
O2 0.00587 0.00503 0.31172
Na1 -0.00422 -0.00151 -0.01587
Na2 0.00422 0.00151 0.01587
Cl1 0.07035 -0.03419 0.09298
Cl2 -0.07224 0.03823 0.10688
Cl3 -0.07664 0.00948 -0.10000
Cl4 0.11021 -0.03090 0.12488
Cl5 0.07998 -0.03199 -0.09367
Cl6 0.00658 0.01036 -0.18618
Cl7 -0.00658 -0.01036 0.18618
Cl8 -0.01184 0.00341 -0.14935
Cl9 -0.08086 0.01824 0.08900
Cl10 -0.07035 0.03419 -0.09298
Cl11 0.07224 -0.03823 -0.10688
Cl12 0.07664 -0.00948 0.10000
Cl13 0.08086 -0.01824 -0.08900
Cl14 0.01184 -0.00341 0.14935
Cl15 -0.07998 0.03199 0.09367
Cl16 -0.11021 0.03090 -0.12488
Cr1 0.00766 -0.01716 0.02733
Cr2 -0.08089 0.00216 -0.10453
Cr3 -0.00766 0.01716 -0.02733
Cr4 0.07898 -0.01028 -0.08817
Cr5 0.08089 -0.00216 0.10453
Cr6 -0.07898 0.01028 0.08817

strain xy +2%
stress -0.1807 0.3368 -0.3607 0.0106 0.0234 0.9119
ε∞ 3.011987 3.732594 3.834499 -0.003336 -0.047652 0.015572
O1 -0.08601 0.07336 0.00651
O2 0.08601 -0.07336 -0.00651
Na1 0.06365 -0.05866 -0.00120
Na2 -0.06365 0.05866 0.00120
Cl1 -0.03830 -0.11650 0.03160
Cl2 -0.03377 -0.13299 -0.04011
Cl3 0.06422 0.13167 -0.00505
Cl4 -0.02335 -0.11554 0.03785
Cl5 0.04109 0.12642 0.03156
Cl6 -0.10825 0.08825 -0.00426
Cl7 0.10825 -0.08825 0.00426
Cl8 -0.10775 0.08541 0.00105
Cl9 -0.04146 -0.11160 -0.02474
Cl10 0.03830 0.11650 -0.03160
Cl11 0.03377 0.13299 0.04011
Cl12 -0.06422 -0.13167 0.00505
Cl13 0.04146 0.11160 0.02474
Cl14 0.10775 -0.08541 -0.00105
Cl15 -0.04109 -0.12642 -0.03156
Cl16 0.02335 0.11554 -0.03785
Cr1 0.01630 0.02083 -0.01294
Cr2 -0.04992 0.03968 -0.05412
Cr3 -0.01630 -0.02083 0.01294
Cr4 -0.04563 0.05103 0.06477
Cr5 0.04992 -0.03968 0.05412
Cr6 0.04563 -0.05103 -0.06477

strain xy -2%
stress 0.1142 -0.4073 0.3290 -0.0131 -0.0243 -0.9427
ε∞ 3.016251 3.730370 3.831772 -0.002172 -0.049136 -0.014680
O1 0.08553 -0.07792 -0.01038
O2 -0.08553 0.07792 0.01038
Na1 -0.05874 0.05124 -0.00088
Na2 0.05874 -0.05124 0.00088
Cl1 0.04854 0.12379 -0.03097
Cl2 0.04626 0.14077 0.03919
Cl3 -0.07562 -0.13988 0.00256
Cl4 0.03353 0.12433 -0.03456
Cl5 -0.05033 -0.13419 -0.03161
Cl6 0.10168 -0.08461 0.00207
Cl7 -0.10168 0.08461 -0.00207
Cl8 0.10310 -0.08357 0.00008
Cl9 0.05120 0.12109 0.02271
Cl10 -0.04854 -0.12379 0.03097
Cl11 -0.04626 -0.14077 -0.03919
Cl12 0.07562 0.13988 -0.00256
Cl13 -0.05120 -0.12109 -0.02271
Cl14 -0.10310 0.08357 -0.00008
Cl15 0.05033 0.13419 0.03161
Cl16 -0.03353 -0.12433 0.03456
Cr1 -0.01278 -0.02091 0.01502
Cr2 0.04750 -0.03926 0.05490
Cr3 0.01278 0.02091 -0.01502
Cr4 0.04066 -0.05107 -0.06981
Cr5 -0.04750 0.03926 -0.05490
Cr6 -0.04066 0.05107 0.06981
```

For the strain xx, ε∞ xx has the slope (3.001407 − 3.026040)/0.02 = -1.2317. The slope of the inverse is −ε∞⁻¹ (slope) ε∞⁻¹. Here and for the indices, ε∞ is the unstrained one of the permittivity's run, from a mesh of 4×4×2, whose xx, yy, zz, yz, xz and xy are 3.0185, 3.7428, 3.8560, -0.0082, -0.0499, -0.0010. With the light's pairs xx, yy, zz, yz, xz and xy as rows and the strains as columns, and averaged over the symmetry, p with the atoms held is:

```
 0.136   0.133   0.130  -0.001   0.011   0.012
 0.138  -0.025   0.116   0.000  -0.003  -0.004
 0.108   0.112  -0.039  -0.002  -0.005  -0.005
-0.001   0.004  -0.001  -0.067  -0.005   0.001
 0.012   0.001   0.000  -0.014  -0.074  -0.003
 0.016   0.001  -0.012   0.000  -0.002  -0.067
```

The strain's forces shift the atoms by the inverse of the force constants times those forces, and the Raman tensors turn the shifts into a further change of ε∞, 4π/V times their product. That adds:

```
 0.297   0.126   0.131   0.005   0.019   0.015
 0.070   0.117   0.037   0.001   0.002   0.024
 0.074   0.061   0.096  -0.002   0.008  -0.004
-0.002   0.000   0.001   0.022   0.005   0.001
 0.011   0.005   0.011  -0.012   0.045  -0.001
 0.019   0.032  -0.012   0.002  -0.002   0.053
```

So the whole tensor is:

```
 0.433   0.259   0.260   0.004   0.030   0.026
 0.208   0.092   0.153   0.001  -0.001   0.020
 0.182   0.173   0.057  -0.004   0.004  -0.009
-0.004   0.003   0.000  -0.045   0.000   0.002
 0.023   0.005   0.011  -0.026  -0.030  -0.004
 0.035   0.033  -0.024   0.002  -0.004  -0.014
```

The strain xx was repeated from a mesh of 4×4×2, which returned these values of ε∞ for its two senses:

```
3.006213 3.724006 3.840754 -0.007861 -0.050961 -0.002800
3.031380 3.762773 3.872457 -0.008446 -0.048930 0.000807
```

Its largest entry is p₁₁ = 0.433. The tests of the frequencies move the ions' part by up to 0.0005, and an error of 2% in every Raman tensor, half of the largest change that the finer mesh made in a tensor's square, by up to 0.0048. That repeat moves its column by up to 0.0029. In quadrature, and rounded up, that is ±0.006. The cutoff and the size of the strains weren't tested.

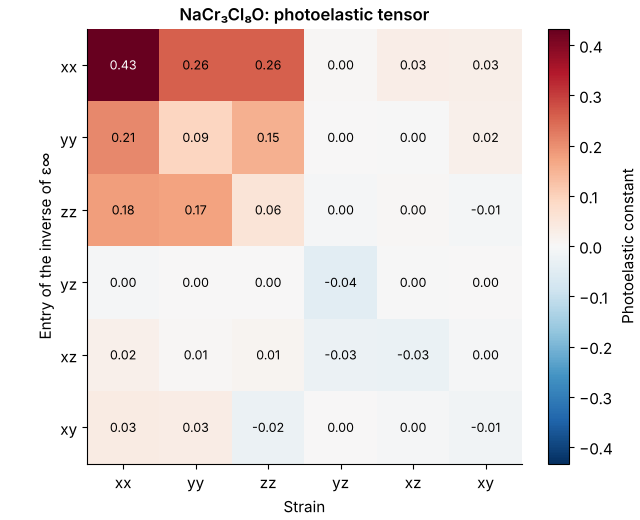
The photoelastic constants of polymorph F1 of NaCr3Cl8O, with the atoms free: the change of each entry of the inverse of ε∞ for each strain.

The same stresses and forces give the elastic constants in GPa, with the atoms free:

```
33.9  12.5  10.3   0.1   0.5   2.3
12.5  69.3  23.4  -0.1  -1.6  -2.2
10.3  23.4  83.4  -0.6  -4.0  -3.5
 0.1  -0.1  -0.6  24.9  -2.5  -1.2
 0.5  -1.6  -4.0  -2.5   4.5  -1.2
 2.3  -2.2  -3.5  -1.2  -1.2   8.4
```

Their inverse gives the strains for a pressure of 1 GPa as -2.4384, -0.7779, -0.7118, -0.0768, -0.6720, 0.0486%. Through p, ε∞ then changes by 0.13307, 0.09608 and 0.09231 along x, y and z, and over 2n that is 0.03830, 0.02483 and 0.02350 in the index for each GPa.

Sound bends light in proportion to n⁶p²/ρv³. The density ρ is 2906 kg/m³, and the speed v of a compression along each axis, taken as √(C/ρ) with that axis's own constant, is 3417, 4882 and 5358 m/s. With the light's polarisation as rows and the sound's direction as columns, the figures in 10⁻¹⁵ s³/kg are:

```
44.48   5.48   4.17
19.53   1.32   2.75
16.39   5.08   0.42
```

That leaves out the coupling to shear waves along an axis of low symmetry.

The error bars are numerical, and rounded up. They leave out the functional's own error, which is usually the larger, and all effects of temperature.


```
Our DFT code, r²SCAN+rVV10+U with spin, the stress and forces of a strained cell: 26 atoms (P-1 at rest), 6×6×3 k-points, 500 eV, 12 s (median of 12 runs) on one NVIDIA GB200 GPU
Our DFT code, HSE06 with spin, ε∞ of a strained cell: 26 atoms (P-1 at rest), 3×3×1 k-points, 500 eV, 60 s (median of 12 runs) on one NVIDIA GB200 GPU
Our DFT code, HSE06 with spin, ε∞ of a strained cell, from a finer mesh: 26 atoms (P-1 at rest), 4×4×2 k-points, 500 eV, 3.5 min (median of 2 runs) on one NVIDIA GB200 GPU
```

## Thermal expansion and heat capacity of polymorph F1

The phonons here are calculated in the learned interatomic potential that was used for the structure search.

A harmonic crystal doesn't expand. A real one does because its frequencies change with strain, so that straining it can lower the phonons' free energy at the cost of some elastic energy. Two routes are taken. The first expands to first order about the static structure, which gives every direction. The second finds the least of the free energy over several volumes, which also gives the bulk modulus against temperature, but it keeps the static shape of the cell at each volume. Neither includes the change of frequency that the phonons' own amplitudes bring.

Polymorph F1's values are those of ordering S1 (P-1, 26 atoms) alone. It stands for 100% of the weight at 300 K, which is its own and that of any other orderings that weren't calculated and are assigned to it. It is periodic, so disorder among the sites isn't included.

### Polymorph F1

The ordering (P-1, 26 atoms) was taken from DFT and relaxed again in the learned potential, since phonons need a structure at rest in the forces that are used. Its volume went from 20.665 to 20.638 Å³ per atom, a change of −0.1%, and the furthest that an atom moved within the cell was 0.034 Å. The conventional cell is then a = 5.993, b = 5.998 and c = 15.309 Å, with α = 101.2°, β = 91.8° and γ = 95.5°.

The force constants come from moving each of the 26 atoms of the primitive cell by ±0.02 Å along three axes, in a supercell of 1846 atoms. On a mesh of 12×12×4 wave vectors, which avoids Γ, the frequencies reach 20.15 THz and average 6.92 THz. The lowest is 0.23 THz, so none is imaginary.

The mesh's modes are spread as follows, per atom of the crystal. Each mode is divided among the elements by their shares of its kinetic energy.

| Frequency (THz) | All | O | Na | Cl | Cr |
| --- | --- | --- | --- | --- | --- |
| 0.00 to 0.67 | 0.0069 | 0.0002 | 0.0003 | 0.0042 | 0.0022 |
| 0.67 to 1.34 | 0.0477 | 0.0015 | 0.0018 | 0.0298 | 0.0146 |
| 1.34 to 2.02 | 0.1350 | 0.0039 | 0.0051 | 0.0890 | 0.0370 |
| 2.02 to 2.69 | 0.1098 | 0.0028 | 0.0088 | 0.0708 | 0.0274 |
| 2.69 to 3.36 | 0.2293 | 0.0030 | 0.0663 | 0.1332 | 0.0269 |
| 3.36 to 4.03 | 0.2619 | 0.0034 | 0.0530 | 0.1781 | 0.0273 |
| 4.03 to 4.70 | 0.2531 | 0.0042 | 0.0208 | 0.1924 | 0.0357 |
| 4.70 to 5.37 | 0.1807 | 0.0055 | 0.0119 | 0.1241 | 0.0392 |
| 5.37 to 6.05 | 0.1441 | 0.0032 | 0.0183 | 0.0854 | 0.0372 |
| 6.05 to 6.72 | 0.1315 | 0.0026 | 0.0267 | 0.0723 | 0.0299 |
| 6.72 to 7.39 | 0.1923 | 0.0084 | 0.0030 | 0.1626 | 0.0183 |
| 7.39 to 8.06 | 0.2374 | 0.0169 | 0.0038 | 0.2003 | 0.0164 |
| 8.06 to 8.73 | 0.2241 | 0.0309 | 0.0034 | 0.1691 | 0.0206 |
| 8.73 to 9.40 | 0.2260 | 0.0036 | 0.0013 | 0.1496 | 0.0715 |
| 9.40 to 10.08 | 0.1465 | 0.0061 | 0.0031 | 0.0676 | 0.0697 |
| 10.08 to 10.75 | 0.1537 | 0.0057 | 0.0018 | 0.0581 | 0.0881 |
| 10.75 to 11.42 | 0.1466 | 0.0038 | 0.0005 | 0.0517 | 0.0906 |
| 11.42 to 12.09 | 0.0195 | 0.0006 | 0.0000 | 0.0070 | 0.0119 |
| 17.47 to 18.14 | 0.0457 | 0.0354 | 0.0003 | 0.0002 | 0.0098 |
| 18.14 to 18.81 | 0.0313 | 0.0241 | 0.0002 | 0.0001 | 0.0068 |
| 18.81 to 19.48 | 0.0232 | 0.0197 | 0.0000 | 0.0002 | 0.0033 |
| 19.48 to 20.15 | 0.0537 | 0.0452 | 0.0000 | 0.0004 | 0.0080 |

#### Heat capacity and entropy

With x = hν/kT, a mode adds k·x²eˣ/(eˣ − 1)² to the heat capacity, k[x/(eˣ − 1) − ln(1 − e⁻ˣ)] to the entropy, and hν/2 + kT ln(1 − e⁻ˣ) to the free energy. These are averaged over the mesh, and given per atom. The mean square frequency is 63.30 THz², which corresponds to a Debye temperature of (h/k)·√(5⟨ν²⟩/3) = 493 K.

| T (K) | Free energy (meV) | Energy (meV) | Entropy (k) | Cv (k) | Cv (J/(g K)) |
| --- | --- | --- | --- | --- | --- |
| 0 | 42.91 | 42.91 | 0.0000 | 0.0000 | 0.0000 |
| 30 | 42.84 | 43.10 | 0.1041 | 0.2429 | 0.0549 |
| 40 | 42.71 | 43.39 | 0.1979 | 0.4210 | 0.0951 |
| 50 | 42.49 | 43.83 | 0.3122 | 0.6118 | 0.1382 |
| 75 | 41.46 | 45.66 | 0.6502 | 1.0802 | 0.2440 |
| 100 | 39.67 | 48.44 | 1.0180 | 1.4819 | 0.3347 |
| 125 | 37.08 | 51.98 | 1.3840 | 1.7961 | 0.4057 |
| 150 | 33.72 | 56.12 | 1.7335 | 2.0338 | 0.4594 |
| 200 | 24.85 | 65.63 | 2.3660 | 2.3504 | 0.5308 |
| 250 | 13.45 | 76.20 | 2.9126 | 2.5398 | 0.5736 |
| 300 | −0.14 | 87.42 | 3.3870 | 2.6596 | 0.6007 |
| 350 | −15.65 | 99.06 | 3.8034 | 2.7394 | 0.6187 |
| 400 | −32.85 | 110.99 | 4.1730 | 2.7947 | 0.6312 |
| 450 | −51.56 | 123.12 | 4.5046 | 2.8344 | 0.6402 |
| 500 | −71.62 | 135.40 | 4.8048 | 2.8639 | 0.6468 |
| 600 | −115.36 | 160.26 | 5.3307 | 2.9035 | 0.6558 |
| 700 | −163.28 | 185.40 | 5.7803 | 2.9282 | 0.6614 |
| 800 | −214.82 | 210.71 | 6.1725 | 2.9446 | 0.6650 |
| 900 | −269.53 | 236.13 | 6.5200 | 2.9560 | 0.6676 |
| 1000 | −327.08 | 261.64 | 6.8319 | 2.9642 | 0.6695 |

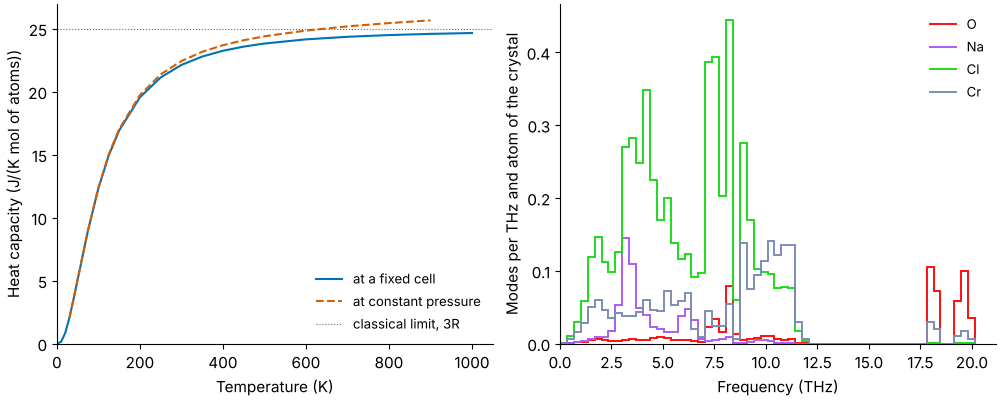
The lattice's heat capacity in F1 (left), and the density of the phonons from which it comes, divided among the elements by their shares of each mode's kinetic energy (right). The curve at constant pressure ends before the strain from warming passes 1.7% in the mean or 3% in one direction.

#### Stiffness

The cell was strained by ±0.6% in each of the six Voigt directions, with shears as engineering strains, and its atoms were relaxed each time. x, y and z are the Cartesian axes in which the conventional cell's unit vectors are a = (1.000, 0.000, −0.001), b = (−0.095, 0.995, 0.000), c = (−0.030, −0.199, 0.980). Stresses are in GPa, and positive in tension.

| Strain | xx | yy | zz | yz | xz | xy | Energy (meV/atom) | Largest shift (Å) |
| --- | --- | --- | --- | --- | --- | --- | --- | --- |
| +xx | 0.184 | 0.069 | 0.060 | 0.001 | 0.000 | 0.013 | 0.072 | 0.011 |
| −xx | −0.199 | −0.074 | −0.064 | −0.001 | −0.001 | −0.014 | 0.079 | 0.011 |
| +yy | 0.071 | 0.424 | 0.143 | 0.000 | −0.009 | −0.020 | 0.168 | 0.012 |
| −yy | −0.074 | −0.434 | −0.144 | −0.001 | 0.009 | 0.019 | 0.167 | 0.012 |
| +zz | 0.061 | 0.143 | 0.509 | −0.003 | −0.023 | −0.018 | 0.201 | 0.013 |
| −zz | −0.064 | −0.145 | −0.523 | 0.002 | 0.024 | 0.019 | 0.204 | 0.013 |
| +yz | 0.000 | 0.000 | −0.002 | 0.155 | −0.014 | −0.007 | 0.063 | 0.006 |
| −yz | −0.001 | 0.000 | 0.003 | −0.156 | 0.013 | 0.007 | 0.064 | 0.006 |
| +xz | 0.000 | −0.010 | −0.024 | −0.014 | 0.027 | −0.004 | 0.010 | 0.011 |
| −xz | −0.002 | 0.008 | 0.023 | 0.014 | −0.028 | 0.005 | 0.011 | 0.011 |
| +xy | 0.012 | −0.021 | −0.019 | −0.007 | −0.005 | 0.038 | 0.018 | 0.011 |
| −xy | −0.015 | 0.018 | 0.019 | 0.007 | 0.004 | −0.041 | 0.016 | 0.010 |

Each column of the stiffness is the difference between two such stresses over 0.012. So C₁₁ = (0.184 − (−0.199))/0.012 = 31.9 GPa. Making the matrix symmetric and giving it the relaxed structure's symmetry changes no entry by more than 0.1 GPa.

| C (GPa) | xx | yy | zz | yz | xz | xy |
| --- | --- | --- | --- | --- | --- | --- |
| xx | 31.9 | 12.0 | 10.4 | 0.1 | 0.2 | 2.2 |
| yy | 12.0 | 71.5 | 23.9 | 0.1 | −1.5 | −3.2 |
| zz | 10.4 | 23.9 | 86.0 | −0.4 | −3.9 | −3.2 |
| yz | 0.1 | 0.1 | −0.4 | 26.0 | −2.3 | −1.1 |
| xz | 0.2 | −1.5 | −3.9 | −2.3 | 4.6 | −0.8 |
| xy | 2.2 | −3.2 | −3.2 | −1.1 | −0.8 | 6.6 |

Its least eigenvalue is 3.6 GPa, so it resists every strain. Its inverse is the compliance S, and one over the sum of S's upper left nine entries is the static bulk modulus under even pressure, 24.7 GPa.

#### Grüneisen parameters

The force constants were calculated again in each of the twelve strained cells. A mode with eigenvector e and angular frequency ω then has γᵢ = −⟨e|∂D/∂εᵢ|e⟩/(2ω²) = −∂ln ω/∂εᵢ, where D is the dynamical matrix, and its volume parameter is the mean of γ along x, y and z. The optical modes at Γ are these. Modes within 0.005 THz share their mean. No separate long-range electric term is added to the phonons, so the splitting of longitudinal from transverse optical modes is missing at Γ and rough near it.

| Mode | THz | Mostly | γ xx | γ yy | γ zz | γ volume |
| --- | --- | --- | --- | --- | --- | --- |
| 4 | 1.14 | Cl 68% | 0.82 | 1.34 | 0.22 | 0.79 |
| 5 | 1.16 | Cl 74% | 0.95 | 1.03 | −0.39 | 0.53 |
| 6 | 1.55 | Cl 63% | 0.29 | 1.70 | 0.14 | 0.71 |
| 7 | 1.66 | Cl 68% | 1.02 | 1.15 | −0.01 | 0.72 |
| 8 | 2.99 | Cl 61% | 0.53 | 1.33 | 1.45 | 1.10 |
| 9 | 3.02 | Cl 79% | 0.32 | 0.32 | 1.33 | 0.66 |
| 10 | 3.08 | Cl 74% | 0.54 | 0.85 | 1.60 | 1.00 |
| 11 | 3.25 | Cl 52% | 1.79 | 0.93 | 1.29 | 1.34 |
| 12 | 3.31 | Na 59% | 2.35 | 1.68 | 1.44 | 1.82 |
| 13 | 3.33 | Cl 48% | 1.63 | 1.25 | 0.86 | 1.25 |
| 14 | 3.35 | Cl 60% | 0.90 | 0.89 | 1.60 | 1.13 |
| 15 | 3.40 | Na 70% | 3.04 | 2.80 | 1.42 | 2.42 |
| 16 | 3.58 | Cl 88% | 1.35 | 0.70 | 1.18 | 1.08 |
| 17 | 3.62 | Cl 77% | 1.24 | 1.15 | 0.77 | 1.06 |
| 18 | 3.68 | Cl 90% | 0.48 | 2.03 | 0.63 | 1.04 |
| 19 | 3.69 | Cl 55% | 1.47 | 2.01 | 0.88 | 1.45 |
| 20 | 3.91 | Cl 60% | 0.55 | 0.70 | 1.26 | 0.84 |
| 21 | 3.98 | Cl 74% | 0.61 | 1.32 | 1.12 | 1.02 |
| 22 | 4.04 | Cl 77% | 0.64 | 1.10 | 0.94 | 0.89 |
| 23 | 4.14 | Cl 90% | 1.21 | 1.64 | −0.14 | 0.91 |
| 24 | 4.26 | Cl 73% | 0.98 | 1.14 | 0.60 | 0.91 |
| 25 | 4.40 | Cl 80% | 0.46 | 1.27 | 0.47 | 0.73 |
| 26 | 4.41 | Cl 79% | 0.62 | 1.40 | 0.64 | 0.88 |
| 27 | 4.78 | Cl 90% | 0.54 | 1.32 | 0.15 | 0.67 |
| 28 | 5.00 | Cl 79% | 0.44 | 1.12 | 1.13 | 0.90 |
| 29 | 5.01 | Cl 86% | 0.43 | 0.94 | 0.76 | 0.71 |
| 30 | 5.16 | Cr 50% | −0.15 | 0.69 | 0.41 | 0.31 |
| 31 | 5.21 | Cl 72% | 0.21 | 0.90 | 0.92 | 0.68 |
| 32 | 5.45 | Cl 70% | 0.10 | 0.34 | 1.19 | 0.54 |
| 33 | 5.70 | Cl 59% | 0.84 | 0.39 | −0.04 | 0.40 |
| 34 | 5.79 | Cl 47% | 0.54 | 1.20 | 1.32 | 1.02 |
| 35 | 5.87 | Cl 49% | 0.99 | 0.77 | 0.81 | 0.86 |
| 36 | 6.06 | Cl 39% | 0.80 | −0.02 | 0.44 | 0.41 |
| 37 | 6.07 | Cl 55% | 0.32 | 0.02 | 0.17 | 0.17 |
| 38 | 6.31 | Cl 56% | 0.14 | −0.16 | 0.20 | 0.06 |
| 39 | 6.46 | Cl 63% | 0.88 | 1.10 | 1.65 | 1.21 |
| 40 | 6.97 | Cl 89% | 0.32 | 0.79 | 1.29 | 0.80 |
| 41 | 7.10 | Cl 92% | 0.48 | 1.05 | 1.19 | 0.91 |
| 42 | 7.21 | Cl 93% | 0.30 | 0.49 | 1.07 | 0.62 |
| 43 | 7.24 | Cl 80% | 0.37 | 0.58 | 1.23 | 0.73 |
| 44 | 7.32 | Cl 80% | 0.36 | 0.90 | 1.25 | 0.84 |
| 45 | 7.46 | Cl 93% | 0.44 | 0.68 | 0.73 | 0.62 |
| 46 | 7.48 | Cl 75% | 0.38 | 0.81 | 1.27 | 0.82 |
| 47 | 7.55 | Cl 95% | 0.42 | 0.64 | 1.35 | 0.80 |
| 48 | 7.68 | Cl 79% | 0.57 | 0.85 | 1.28 | 0.90 |
| 49 | 7.84 | Cl 80% | 0.43 | 0.90 | 1.03 | 0.79 |
| 50 | 7.84 | Cl 83% | 0.43 | 0.90 | 1.03 | 0.79 |
| 51 | 8.17 | Cl 74% | 0.51 | 0.70 | 0.42 | 0.55 |
| 52 | 8.19 | Cl 71% | 0.52 | 0.90 | 0.90 | 0.78 |
| 53 | 8.25 | Cl 83% | 0.62 | 1.59 | 0.61 | 0.94 |
| 54 | 8.28 | Cl 50% | 0.29 | 0.59 | 0.70 | 0.53 |
| 55 | 8.33 | Cl 78% | 0.84 | 1.04 | 0.70 | 0.86 |
| 56 | 8.37 | Cl 74% | 0.31 | 1.24 | 0.74 | 0.76 |
| 57 | 8.87 | Cl 66% | 0.56 | 1.21 | 1.00 | 0.92 |
| 58 | 8.91 | Cl 54% | 0.27 | 0.83 | 1.08 | 0.73 |
| 59 | 9.09 | Cl 91% | 0.41 | 0.57 | 0.90 | 0.63 |
| 60 | 9.10 | Cl 72% | 0.43 | 0.88 | 0.70 | 0.67 |
| 61 | 9.17 | Cl 66% | 0.44 | 0.85 | 0.73 | 0.67 |
| 62 | 9.19 | Cl 56% | 0.37 | 1.10 | 0.53 | 0.67 |
| 63 | 9.25 | Cr 50% | 0.37 | 1.56 | 0.42 | 0.79 |
| 64 | 9.37 | Cl 53% | 0.33 | 0.87 | 0.51 | 0.57 |
| 65 | 9.79 | Cr 47% | 0.36 | 0.81 | 0.63 | 0.60 |
| 66 | 10.20 | Cr 57% | 0.19 | 0.79 | 0.64 | 0.54 |
| 67 | 10.21 | Cr 54% | 0.29 | 0.74 | 0.68 | 0.57 |
| 68 | 10.24 | Cr 55% | 0.24 | 0.63 | 0.85 | 0.57 |
| 69 | 10.36 | Cr 59% | 0.37 | 0.64 | 0.72 | 0.58 |
| 70 | 10.56 | Cr 57% | 0.25 | 0.77 | 0.53 | 0.52 |
| 71 | 10.75 | Cr 62% | 0.06 | 0.61 | 0.47 | 0.38 |
| 72 | 11.10 | Cr 65% | 0.25 | 0.32 | 0.70 | 0.42 |
| 73 | 11.24 | Cr 60% | 0.31 | 0.44 | 1.00 | 0.58 |
| 74 | 11.36 | Cr 61% | 0.09 | 0.61 | 1.07 | 0.59 |
| 75 | 18.11 | O 77% | 0.31 | 0.36 | 0.95 | 0.54 |
| 76 | 18.12 | O 77% | 0.27 | 0.37 | 0.93 | 0.52 |
| 77 | 19.54 | O 84% | 0.19 | 0.32 | 0.85 | 0.45 |
| 78 | 20.17 | O 84% | 0.17 | 0.31 | 0.80 | 0.43 |

Over the whole mesh, with the branches numbered by frequency at each wave vector:

| Branch | Range (THz) | Mean γ | Its standard deviation | Heat capacity at 300 K (k) | Mostly |
| --- | --- | --- | --- | --- | --- |
| 1 | 0.23 to 1.75 | 1.90 | 0.55 | 0.997 | Cl 64% |
| 2 | 0.30 to 1.90 | 1.64 | 0.69 | 0.996 | Cl 64% |
| 3 | 0.52 to 2.06 | 1.48 | 0.75 | 0.995 | Cl 64% |
| 4 | 1.01 to 2.20 | 1.18 | 0.67 | 0.994 | Cl 65% |
| 5 | 1.28 to 2.29 | 1.05 | 0.54 | 0.992 | Cl 66% |
| 6 | 1.42 to 2.49 | 1.01 | 0.45 | 0.991 | Cl 68% |
| 7 | 1.77 to 2.83 | 0.99 | 0.22 | 0.988 | Cl 64% |
| 8 | 2.17 to 2.93 | 1.02 | 0.18 | 0.986 | Cl 62% |
| 9 | 2.48 to 2.98 | 1.02 | 0.21 | 0.984 | Cl 60% |
| 10 | 2.79 to 3.15 | 1.47 | 0.37 | 0.981 | Cl 49% |
| 11 | 2.87 to 3.26 | 1.33 | 0.37 | 0.980 | Cl 56% |
| 12 | 3.07 to 3.33 | 1.24 | 0.28 | 0.978 | Cl 59% |
| 13 | 3.16 to 3.45 | 1.27 | 0.29 | 0.977 | Cl 59% |
| 14 | 3.22 to 3.47 | 1.28 | 0.32 | 0.977 | Cl 62% |
| 15 | 3.30 to 3.56 | 1.21 | 0.25 | 0.976 | Cl 68% |
| 16 | 3.38 to 3.62 | 1.29 | 0.26 | 0.974 | Cl 65% |
| 17 | 3.46 to 3.68 | 1.28 | 0.21 | 0.973 | Cl 67% |
| 18 | 3.52 to 3.92 | 1.12 | 0.20 | 0.971 | Cl 68% |
| 19 | 3.65 to 4.00 | 1.10 | 0.25 | 0.969 | Cl 68% |
| 20 | 3.81 to 4.04 | 0.93 | 0.18 | 0.968 | Cl 74% |
| 21 | 3.86 to 4.12 | 0.88 | 0.16 | 0.966 | Cl 77% |
| 22 | 3.99 to 4.22 | 0.94 | 0.16 | 0.965 | Cl 77% |
| 23 | 4.10 to 4.33 | 0.91 | 0.20 | 0.963 | Cl 75% |
| 24 | 4.15 to 4.43 | 0.89 | 0.15 | 0.962 | Cl 77% |
| 25 | 4.23 to 4.51 | 0.89 | 0.16 | 0.960 | Cl 77% |
| 26 | 4.26 to 4.57 | 0.89 | 0.18 | 0.959 | Cl 74% |
| 27 | 4.50 to 4.90 | 0.83 | 0.14 | 0.956 | Cl 76% |
| 28 | 4.56 to 4.98 | 0.76 | 0.11 | 0.953 | Cl 72% |
| 29 | 4.62 to 5.10 | 0.75 | 0.13 | 0.950 | Cl 68% |
| 30 | 4.76 to 5.29 | 0.76 | 0.15 | 0.946 | Cl 69% |
| 31 | 4.93 to 5.38 | 0.68 | 0.20 | 0.944 | Cl 68% |
| 32 | 5.04 to 5.50 | 0.61 | 0.13 | 0.942 | Cl 64% |
| 33 | 5.26 to 5.76 | 0.56 | 0.10 | 0.938 | Cl 65% |
| 34 | 5.45 to 5.86 | 0.58 | 0.14 | 0.934 | Cl 63% |
| 35 | 5.67 to 6.00 | 0.58 | 0.16 | 0.930 | Cl 51% |
| 36 | 5.84 to 6.26 | 0.43 | 0.14 | 0.926 | Cl 56% |
| 37 | 6.06 to 6.35 | 0.52 | 0.24 | 0.922 | Cl 50% |
| 38 | 6.15 to 6.45 | 0.59 | 0.27 | 0.919 | Cl 49% |
| 39 | 6.45 to 6.66 | 0.81 | 0.17 | 0.913 | Cl 66% |
| 40 | 6.84 to 6.99 | 0.77 | 0.03 | 0.904 | Cl 85% |
| 41 | 7.06 to 7.12 | 0.82 | 0.06 | 0.899 | Cl 92% |
| 42 | 7.14 to 7.24 | 0.72 | 0.07 | 0.897 | Cl 84% |
| 43 | 7.20 to 7.31 | 0.78 | 0.07 | 0.895 | Cl 86% |
| 44 | 7.23 to 7.36 | 0.79 | 0.04 | 0.894 | Cl 77% |
| 45 | 7.42 to 7.52 | 0.78 | 0.06 | 0.889 | Cl 92% |
| 46 | 7.49 to 7.62 | 0.77 | 0.05 | 0.887 | Cl 85% |
| 47 | 7.53 to 7.67 | 0.71 | 0.10 | 0.886 | Cl 83% |
| 48 | 7.59 to 7.73 | 0.79 | 0.12 | 0.884 | Cl 85% |
| 49 | 7.72 to 7.92 | 0.78 | 0.07 | 0.880 | Cl 85% |
| 50 | 7.78 to 8.01 | 0.84 | 0.08 | 0.877 | Cl 79% |
| 51 | 8.02 to 8.20 | 0.62 | 0.06 | 0.871 | Cl 70% |
| 52 | 8.06 to 8.27 | 0.65 | 0.06 | 0.869 | Cl 80% |
| 53 | 8.13 to 8.31 | 0.68 | 0.12 | 0.867 | Cl 78% |
| 54 | 8.17 to 8.35 | 0.74 | 0.08 | 0.866 | Cl 77% |
| 55 | 8.29 to 8.40 | 0.70 | 0.07 | 0.864 | Cl 76% |
| 56 | 8.34 to 8.50 | 0.67 | 0.05 | 0.861 | Cl 71% |
| 57 | 8.83 to 8.93 | 0.71 | 0.11 | 0.848 | Cl 72% |
| 58 | 8.87 to 9.04 | 0.63 | 0.06 | 0.846 | Cl 63% |
| 59 | 8.92 to 9.09 | 0.69 | 0.10 | 0.844 | Cl 60% |
| 60 | 9.00 to 9.15 | 0.77 | 0.07 | 0.842 | Cl 70% |
| 61 | 9.10 to 9.22 | 0.76 | 0.04 | 0.839 | Cl 74% |
| 62 | 9.19 to 9.54 | 0.67 | 0.05 | 0.832 | Cl 55% |
| 63 | 9.28 to 9.68 | 0.64 | 0.06 | 0.828 | Cl 51% |
| 64 | 9.37 to 9.88 | 0.68 | 0.06 | 0.823 | Cl 48% |
| 65 | 9.76 to 10.02 | 0.65 | 0.05 | 0.816 | Cr 50% |
| 66 | 9.93 to 10.18 | 0.65 | 0.05 | 0.810 | Cr 53% |
| 67 | 10.02 to 10.36 | 0.60 | 0.05 | 0.805 | Cr 54% |
| 68 | 10.23 to 10.54 | 0.52 | 0.04 | 0.799 | Cr 59% |
| 69 | 10.35 to 10.71 | 0.50 | 0.05 | 0.795 | Cr 59% |
| 70 | 10.48 to 10.98 | 0.51 | 0.03 | 0.788 | Cr 60% |
| 71 | 10.75 to 11.12 | 0.46 | 0.05 | 0.780 | Cr 63% |
| 72 | 10.87 to 11.26 | 0.51 | 0.07 | 0.775 | Cr 61% |
| 73 | 11.02 to 11.44 | 0.50 | 0.06 | 0.769 | Cr 62% |
| 74 | 11.27 to 11.85 | 0.59 | 0.04 | 0.761 | Cr 61% |
| 75 | 18.08 to 18.13 | 0.52 | 0.00 | 0.519 | O 78% |
| 76 | 18.11 to 18.26 | 0.52 | 0.00 | 0.516 | O 77% |
| 77 | 19.39 to 19.85 | 0.44 | 0.01 | 0.471 | O 85% |
| 78 | 19.53 to 20.15 | 0.42 | 0.01 | 0.462 | O 84% |

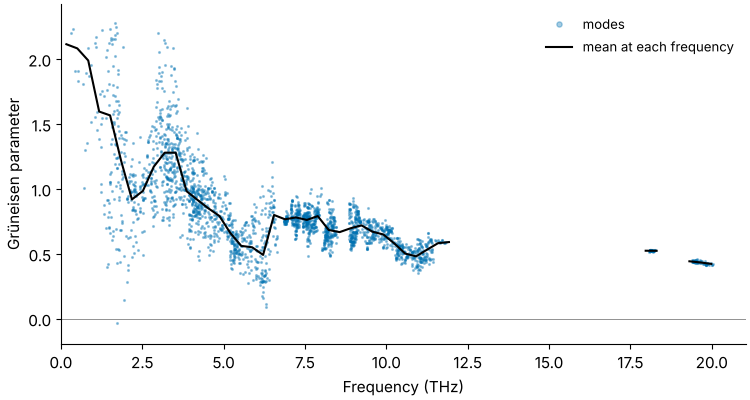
The volume Grüneisen parameters of 2,500 modes of F1 picked at random from the mesh, of which 22 lie outside the plot. A positive one softens as the crystal swells. Modes with a negative one hold 0.0% of the heat capacity at 300 K.

#### Expansion to first order

Warming at a fixed cell builds up a thermal pressure, positive in compression, whose slope with temperature is Σ c·γᵢ/V over the modes, where c is a mode's heat capacity. Letting the cell yield turns that into α = S·Σ c·γ/V. At 300 K, Cv = 2.6596 k per atom and V = 20.638 Å³ per atom, so Cv/V = 1.7792 MPa/K.

| Direction | γ, weighted by heat capacity | Thermal pressure's slope (MPa/K) | α (10⁻⁶/K) |
| --- | --- | --- | --- |
| xx | 0.730 | 1.299 | 30.18 |
| yy | 0.956 | 1.700 | 16.00 |
| zz | 0.857 | 1.525 | 10.55 |
| yz | −0.035 | −0.062 | −1.00 |
| xz | −0.016 | −0.028 | 8.95 |
| xy | 0.041 | 0.072 | 14.49 |

The first three add up to a volume coefficient of 56.7×10⁻⁶/K, and the shears are engineering strains. The tensor's principal values are 8.8, 14.1, 33.9×10⁻⁶/K. Zero-point motion alone swells the static cell by 0.79% in volume. The heat capacity at constant pressure adds T·V·α·C·α, which is 0.0374 k per atom at 300 K.

| T (K) | γ = αBV/Cv | α along a (10⁻⁶/K) | along b | along c | α volume | Volume over the static one (%) | Cp (J/(K mol of atoms)) |
| --- | --- | --- | --- | --- | --- | --- | --- |
| 30 | 1.524 | 7.54 | 1.26 | 0.63 | 10.03 | 0.802 | 2.021 |
| 40 | 1.345 | 10.82 | 2.43 | 1.26 | 15.34 | 0.814 | 3.504 |
| 50 | 1.225 | 13.64 | 3.67 | 1.98 | 20.29 | 0.832 | 5.094 |
| 75 | 1.043 | 18.95 | 6.48 | 3.90 | 30.52 | 0.896 | 9.005 |
| 100 | 0.947 | 22.47 | 8.74 | 5.61 | 38.02 | 0.982 | 12.368 |
| 125 | 0.892 | 24.84 | 10.44 | 6.97 | 43.41 | 1.085 | 15.009 |
| 150 | 0.858 | 26.47 | 11.70 | 8.01 | 47.28 | 1.198 | 17.018 |
| 200 | 0.820 | 28.44 | 13.30 | 9.40 | 52.20 | 1.448 | 19.717 |
| 250 | 0.800 | 29.53 | 14.20 | 10.26 | 55.01 | 1.717 | 21.360 |
| 300 | 0.788 | 30.17 | 14.75 | 10.80 | 56.73 | 1.996 | 22.424 |
| 350 | 0.780 | 30.59 | 15.10 | 11.17 | 57.86 | 2.283 | 23.154 |
| 400 | 0.775 | 30.87 | 15.34 | 11.43 | 58.63 | 2.574 | 23.679 |
| 450 | 0.771 | 31.06 | 15.51 | 11.62 | 59.18 | 2.869 | 24.075 |
| 500 | 0.768 | 31.21 | 15.63 | 11.75 | 59.58 | 3.166 | 24.384 |
| 600 | 0.765 | 31.40 | 15.80 | 11.94 | 60.12 | 3.765 | 24.841 |
| 700 | 0.762 | 31.51 | 15.90 | 12.06 | 60.46 | 4.368 | 25.173 |
| 800 | 0.761 | 31.59 | 15.96 | 12.14 | 60.68 | 4.974 | 25.434 |
| 900 | 0.760 | 31.65 | 16.01 | 12.19 | 60.83 | 5.581 | 25.653 |

Under 30 K the mesh is too coarse for the few modes that count. By 1000 K the strain from warming has passed 1.7% in the mean or 3% in one direction, and a theory of first order gives no value.

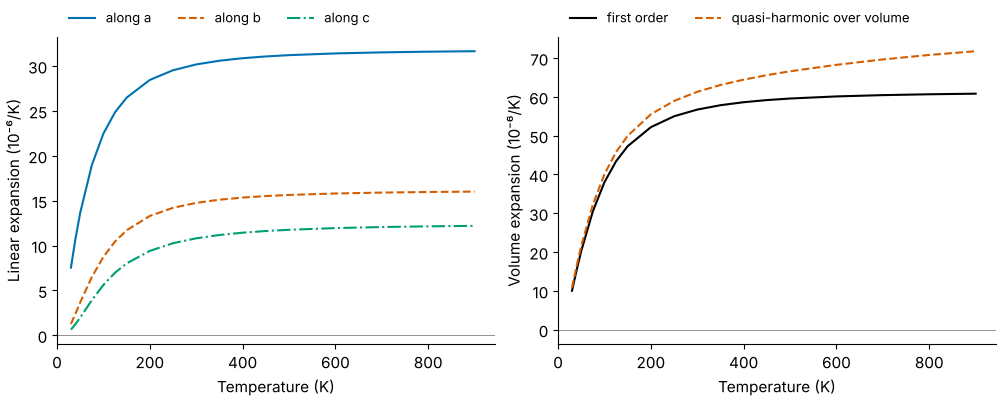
The coefficients of thermal expansion of F1, along the conventional cell's axes to first order (left) and of its volume (right). The first-order curves end before the strain from warming passes 1.7% in the mean or 3% in one direction. The quasi-harmonic curve ends where its least free energy leaves the volumes in the fit, or at 1,000 K.

#### The quasi-harmonic approximation over volume

At each of these volumes the cell's shape and the atoms were relaxed in the static potential, and the phonons were calculated again. Energies are in meV per atom, the static one being measured from the static minimum.

| Change (%) | Volume (Å³/atom) | Static energy | Static pressure (GPa) | Lowest mode (THz) | Mean (THz) | Phonons' free energy at 0 K | 300 K | 600 K | 900 K | In the fit |
| --- | --- | --- | --- | --- | --- | --- | --- | --- | --- | --- |
| −3.5 | 19.916 | 2.18 | 1.023 | 0.26 | 7.076 | 43.89 | 2.24 | −110.88 | −262.89 | yes |
| −2.0 | 20.225 | 0.68 | 0.544 | 0.24 | 7.004 | 43.45 | 1.18 | −112.87 | −265.84 | yes |
| −1.0 | 20.432 | 0.16 | 0.259 | 0.24 | 6.959 | 43.17 | 0.50 | −114.14 | −267.73 | yes |
| 0.0 | 20.638 | 0.00 | 0.000 | 0.23 | 6.917 | 42.91 | −0.14 | −115.36 | −269.53 | yes |
| 1.0 | 20.844 | 0.15 | −0.235 | 0.22 | 6.877 | 42.66 | −0.78 | −116.56 | −271.31 | yes |
| 2.0 | 21.051 | 0.60 | −0.447 | 0.21 | 6.840 | 42.43 | −1.38 | −117.70 | −273.01 | yes |
| 3.5 | 21.360 | 1.74 | −0.725 | 0.19 | 6.788 | 42.11 | −2.26 | −119.36 | −275.48 | yes |
| 5.0 | 21.670 | 3.37 | −0.957 | 0.17 | 6.741 | 41.82 | −3.10 | −120.96 | −277.85 | yes |
| 7.0 | 22.083 | 6.16 | −1.194 | 0.13 | 6.688 | 41.49 | −4.13 | −122.93 | −280.78 | yes |
| 9.5 | 22.599 | 10.30 | −1.329 | 0.05 | 6.651 | 41.26 | −5.00 | −124.62 | −283.30 | no |

Modes that are imaginary or under 0.1 THz are left out of the sums, and take their entropy with them. So the fit uses the longest run of volumes round the static one in which a real lowest mode keeps a third of its frequency, the share that is left out changes by under 0.05%, the cell relaxed, and the results lie on smooth curves.

The static energy is fitted by a third-order Birch–Murnaghan curve, which gives the calculated pressures within 0.02 GPa, and the phonons' free energy by a parabola, which misses it at 300 K by at most 0.007 meV per atom. Their sum F is least at the equilibrium volume. There B = V·∂²F/∂V², α = (∂s/∂V)/B with s the entropy, and Cp = Cv + T·V·B·α².

| T (K) | Volume (Å³/atom) | B (GPa) | α volume (10⁻⁶/K) | The same to first order | Cp (J/(K mol of atoms)) |
| --- | --- | --- | --- | --- | --- |
| 0 | 20.8003 | 24.0 | 0.0 | 0.0 | 0.000 |
| 50 | 20.8095 | 23.9 | 21.6 | 20.3 | 5.155 |
| 75 | 20.8241 | 23.7 | 32.2 | 30.5 | 9.078 |
| 100 | 20.8425 | 23.5 | 40.1 | 38.0 | 12.445 |
| 125 | 20.8653 | 23.3 | 45.8 | 43.4 | 15.086 |
| 150 | 20.8902 | 23.1 | 50.0 | 47.3 | 17.091 |
| 200 | 20.9455 | 22.7 | 55.5 | 52.2 | 19.783 |
| 250 | 21.0061 | 22.3 | 59.0 | 55.0 | 21.418 |
| 300 | 21.0690 | 21.9 | 61.3 | 56.7 | 22.475 |
| 350 | 21.1351 | 21.4 | 63.1 | 57.9 | 23.200 |
| 400 | 21.2023 | 21.0 | 64.4 | 58.6 | 23.721 |
| 450 | 21.2716 | 20.6 | 65.6 | 59.2 | 24.113 |
| 500 | 21.3420 | 20.2 | 66.6 | 59.6 | 24.419 |
| 600 | 21.4861 | 19.4 | 68.3 | 60.1 | 24.870 |
| 700 | 21.6351 | 18.6 | 69.7 | 60.5 | 25.194 |
| 800 | 21.7873 | 17.9 | 70.8 | 60.7 | 25.446 |
| 900 | 21.9434 | 17.2 | 71.8 | 60.8 | 25.651 |

By 1000 K the least free energy has left the volumes in the fit, and no value is given.

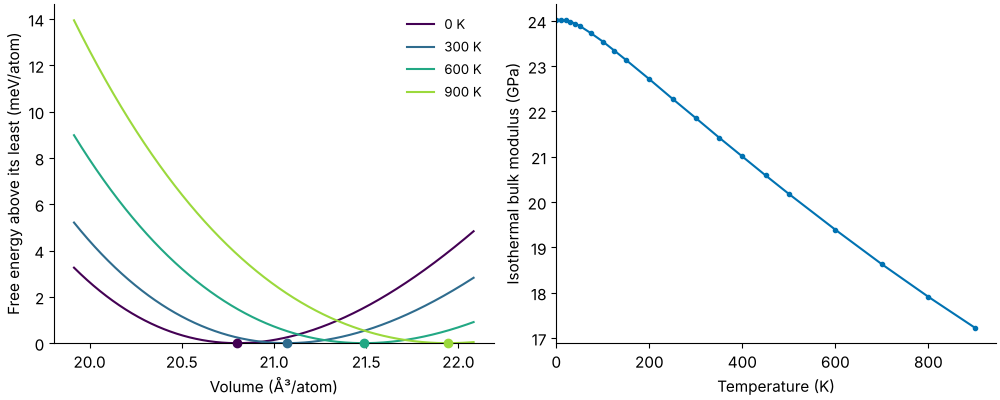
The fitted quasi-harmonic free energy of F1 against volume, each curve measured from its own lowest value, with a dot on each minimum that lies inside the range (left). The bulk modulus is the curvature at the minimum (right).

#### Error bars

The first-order calculation was repeated with a supercell of 910 atoms, a mesh of 8×8×4 and strains of ±1.0%. Its lowest mode is 0.32 THz. At 300 K the two runs give the following.

| Run | α along a (10⁻⁶/K) | along b | along c | α volume | γ = αBV/Cv | Static B (GPa) | Cp (J/(K mol of atoms)) | Entropy (J/(K mol of atoms)) |
| --- | --- | --- | --- | --- | --- | --- | --- | --- |
| Main | 30.17 | 14.75 | 10.80 | 56.73 | 0.79 | 24.70 | 22.42 | 28.16 |
| Repeated | 30.38 | 14.45 | 10.69 | 56.93 | 0.79 | 24.73 | 22.43 | 28.16 |

The fit over volume was repeated without an outer volume.

| Fit | B (GPa) | α volume (10⁻⁶/K) |
| --- | --- | --- |
| All volumes | 21.85 | 61.31 |
| Without the smallest | 21.84 | 61.28 |
| Without the largest | 21.99 | 60.90 |

The potential was tested against r²SCAN+rVV10 (with parallel spins, and no U) in a cell of 26 atoms of F1, at rest and with every atom moved at random by about 0.06 Å along each axis, one way and then the opposite way. The part of the forces that changes sign is harmonic, and the part that keeps its sign is anharmonic.

| Part | DFT's rms force (eV/Å) | The potential's over DFT's, by least squares | Rms miss |
| --- | --- | --- | --- |
| Harmonic | 0.7146 | 1.02 | 4% |
| Anharmonic | 0.1520 | 1.03 | 8% |

Scaling each set of constants to match DFT gives a further row. The expansion goes as the cubic constants over the square of the harmonic ones, γ as their plain ratio, B as the harmonic ones, and the entropy as −1.5R times their logarithm.

| Value | Source | Arithmetic | Change |
| --- | --- | --- | --- |
| Volume expansion, first order (10⁻⁶/K) | supercell, mesh and strain | 56.93 − 56.73 | 0.20 |
| Volume expansion, first order (10⁻⁶/K) | the two theories | 61.31 − 56.73 | 4.58 |
| Volume expansion, first order (10⁻⁶/K) | the potential against DFT | 56.73 × (1.02²/1.03 − 1) | 0.57 |
| Volume expansion, quasi-harmonic over volume (10⁻⁶/K) | the two theories | 56.73 − 61.31 | −4.58 |
| Volume expansion, quasi-harmonic over volume (10⁻⁶/K) | the fit's range | 60.90 − 61.31 | −0.41 |
| Volume expansion, quasi-harmonic over volume (10⁻⁶/K) | the potential against DFT | 61.31 × (1.02²/1.03 − 1) | 0.62 |
| Grüneisen parameter, αBV/Cv | supercell, mesh and strain | 0.79 − 0.79 | 0.00 |
| Grüneisen parameter, αBV/Cv | the two theories | 4.58 × 0.0139, which is BV/Cv in 10⁶ K | 0.06 |
| Grüneisen parameter, αBV/Cv | the potential against DFT | 0.79 × (1.02/1.03 − 1) | −0.01 |
| Cp (J/(K mol of atoms)) | supercell, mesh and strain | 22.43 − 22.42 | 0.01 |
| Cp (J/(K mol of atoms)) | the expansion's bar | 2 × 4.62/56.73 × 0.31, which is Cp − Cv | 0.05 |
| Vibrational entropy (J/(K mol of atoms)) | supercell, mesh and strain | 28.16 − 28.16 | 0.00 |
| Vibrational entropy (J/(K mol of atoms)) | the potential against DFT | 1.5R × ln 1.02 | 0.25 |
| Static bulk modulus (GPa) | supercell, mesh and strain | 24.73 − 24.70 | 0.03 |
| Static bulk modulus (GPa) | the potential against DFT | 24.70 × (1/1.02 − 1) | −0.48 |
| Bulk modulus, quasi-harmonic over volume (GPa) | the fit's range | 21.99 − 21.85 | 0.14 |
| Bulk modulus, quasi-harmonic over volume (GPa) | the potential against DFT | 21.85 × (1/1.02 − 1) | −0.43 |

A value's bar is the root of the sum of the squares of its changes, and at least one in the last place that is printed.

### The polymorph's values

| At 300 K | Value | Error bar | The bar covers |
| --- | --- | --- | --- |
| Volume expansion, first order (10⁻⁶/K) | 56.7 | ±4.6 | supercell, mesh and strain; the two theories; the potential against DFT |
| Volume expansion, quasi-harmonic over volume (10⁻⁶/K) | 61.3 | ±4.6 | the two theories; the fit's range; the potential against DFT |
| Grüneisen parameter, αBV/Cv | 0.79 | ±0.06 | supercell, mesh and strain; the two theories; the potential against DFT |
| Cp (J/(K mol of atoms)) | 22.42 | ±0.05 | supercell, mesh and strain; the expansion's bar |
| Vibrational entropy (J/(K mol of atoms)) | 28.16 | ±0.25 | supercell, mesh and strain; the potential against DFT |
| Static bulk modulus (GPa) | 24.7 | ±0.5 | supercell, mesh and strain; the potential against DFT |
| Bulk modulus, quasi-harmonic over volume (GPa) | 21.9 | ±0.5 | the fit's range; the potential against DFT |
| Cp (J/(g K)) | 0.609 | ±0.001 | supercell, mesh and strain; the expansion's bar |
| Debye temperature of the hot limit, from the mean square frequency (K) | 493 | not calculated | nothing |

The linear expansion of F1 at 300 K, to first order and in 10⁻⁶/K, is:

| Run | Along a | Along b | Along c | Least principal value | Middle | Greatest |
| --- | --- | --- | --- | --- | --- | --- |
| Main | 30.2 | 14.8 | 10.8 | 8.8 | 14.1 | 33.9 |
| Repeated with other settings | 30.4 | 14.4 | 10.7 | 8.0 | 13.5 | 35.4 |

As a test, six supercells were drawn from the harmonic phonons' own distribution of displacements, with zero-point motion. This is the rms force that the harmonic constants miss in them, as a share of the whole, at the first of 100, 300 and 600 K where it passes 40%. The test's supercell is smaller than the phonons', and has harmonic constants of its own. A large share need not shift an element's mean frequency much.

| T (K) | All atoms of F1 | O | Na | Cl | Cr |
| --- | --- | --- | --- | --- | --- |
| 600 | 30% | 24% | 53% | 30% | 30% |

No bar covers anharmonicity beyond the quasi-harmonic level or the functional's error. The test against DFT enters only as overall ratios of the forces in a fixed cell, and strains nothing, so the potential's error can be far over these bars, most of all in the bulk modulus. The potential has no spins, so magnetic order, its heat capacity and its coupling to the lattice are left out. For Na in F1 53% of the rms force isn't harmonic at 600 K, so that element's motion is rough from there. No separate long-range electric term is added to the phonons, so the splitting of longitudinal from transverse optical modes is missing at Γ and rough near it. Values above room temperature assume that the phase survives.

## Thermal conductivity of the lattice of polymorph F1

The phonons here are calculated in the learned interatomic potential that was used for the structure search.

Phonons carry heat in two ways. Each mode travels as a particle until it is scattered, which gives κ = Σ c·v·v·τ/V from its heat capacity c, group velocity v and lifetime τ. Where branches lie closer together than their widths, heat also passes between them like a wave. That second part, the coherence, comes from the terms of the Green–Kubo formula that join two different branches at one wave vector, each weighted by a Lorentzian of their difference in frequency with the sum of their widths. It is negligible in simple crystals, but its share grows with temperature, and it can dominate in large or soft cells. Both need the modes' widths, and so the cubic part of the energy.

Polymorph F1's values are those of ordering S1 (P-1, 26 atoms) alone. It stands for 100% of the weight at 300 K, which is its own and that of any other orderings that weren't calculated and are assigned to it. It is periodic, so disorder among the sites isn't included.

### Polymorph F1

The structure (26 atoms in the primitive cell) is at rest in the potential, and its harmonic constants come from a supercell of 1846 atoms.

#### How anharmonic it is

Six supercells were drawn at each temperature from the harmonic phonons' own distribution of displacements, with zero-point motion and without modes under 0.3 THz. The measure is the rms of the force that the harmonic constants miss, over the rms of the whole force. The test's supercell is smaller than the phonons', and has harmonic constants of its own. Perturbation theory is taken here to be rough where that passes 0.4.

| T (K) | All atoms | O | Na | Cl | Cr |
| --- | --- | --- | --- | --- | --- |
| 100 | 0.167 | 0.163 | 0.285 | 0.167 | 0.164 |
| 300 | 0.220 | 0.178 | 0.375 | 0.224 | 0.219 |
| 600 | 0.304 | 0.235 | 0.529 | 0.299 | 0.300 |

#### Third-order force constants

Each atom of the primitive cell was moved by ±0.03 Å along each axis, together with each atom within 6.24 Å of it, in a supercell of 156 atoms. That took 49,392 supercells. From the force F on a third atom, Φ = −[F(+,+) − F(+,−) − F(−,+) + F(−,−)]/(4h²), where h is the step. The constants were kept for the 36,168 ordered sets of three atoms, the first in the primitive cell, that all lie within that range of one another. They should not depend on the order of the three, and averaging over the orders changed them by 1.62%. They should also sum to zero over any one atom, since moving the whole crystal costs nothing. The cut-off breaks that rule slightly, and restoring it changed them by 0.60%.

#### Widths

A mode decays into two others, or merges with one, at a rate given by the golden rule, and its width is that rate over 2π. The sum runs over a mesh of 243 wave vectors, of which 122 are distinct, with tetrahedra for the conservation of energy. Natural isotopes add a width that doesn't depend on temperature. Widths here are full widths in THz, and a lifetime is τ = 1/(2π × width). These are the optical modes at Γ. The rule fails for a mode that is wider than its frequency, and overstates the isotopes' width in a flat branch. No separate long-range electric term is added to the phonons, so the splitting of longitudinal from transverse optical modes is missing at Γ and rough near it.

| Mode | THz | Width at 100 K | 300 K | 600 K | From isotopes | Lifetime at 300 K (ps) |
| --- | --- | --- | --- | --- | --- | --- |
| 4 | 1.14 | 0.0038 | 0.0155 | 0.0321 | 0.0000 | 10.3 |
| 5 | 1.16 | 0.0040 | 0.0158 | 0.0326 | 0.0000 | 10.1 |
| 6 | 1.55 | 0.0050 | 0.0191 | 0.0392 | 0.0001 | 8.31 |
| 7 | 1.66 | 0.0076 | 0.0305 | 0.0629 | 0.0002 | 5.20 |
| 8 | 2.99 | 0.0226 | 0.0827 | 0.1693 | 0.0009 | 1.90 |
| 9 | 3.02 | 0.0091 | 0.0347 | 0.0715 | 0.0010 | 4.46 |
| 10 | 3.08 | 0.0110 | 0.0402 | 0.0823 | 0.0017 | 3.80 |
| 11 | 3.25 | 0.0247 | 0.0975 | 0.2009 | 0.0021 | 1.60 |
| 12 | 3.31 | 0.0370 | 0.1429 | 0.2939 | 0.0017 | 1.10 |
| 13 | 3.33 | 0.0255 | 0.0967 | 0.1989 | 0.0019 | 1.61 |
| 14 | 3.35 | 0.0160 | 0.0607 | 0.1249 | 0.0022 | 2.53 |
| 15 | 3.40 | 0.0494 | 0.1868 | 0.3833 | 0.0009 | 0.848 |
| 16 | 3.58 | 0.0176 | 0.0651 | 0.1337 | 0.0034 | 2.33 |
| 17 | 3.62 | 0.0214 | 0.0804 | 0.1654 | 0.0038 | 1.89 |
| 18 | 3.68 | 0.0143 | 0.0513 | 0.1050 | 0.0027 | 2.95 |
| 19 | 3.69 | 0.0365 | 0.1278 | 0.2607 | 0.0015 | 1.23 |
| 20 | 3.91 | 0.0145 | 0.0557 | 0.1148 | 0.0033 | 2.70 |
| 21 | 3.98 | 0.0202 | 0.0722 | 0.1476 | 0.0034 | 2.11 |
| 22 | 4.04 | 0.0142 | 0.0545 | 0.1124 | 0.0061 | 2.62 |
| 23 | 4.14 | 0.0265 | 0.0963 | 0.1974 | 0.0066 | 1.55 |
| 24 | 4.26 | 0.0272 | 0.0988 | 0.2024 | 0.0037 | 1.55 |
| 25 | 4.40 | 0.0124 | 0.0441 | 0.0902 | 0.0036 | 3.33 |
| 26 | 4.41 | 0.0237 | 0.0789 | 0.1602 | 0.0030 | 1.94 |
| 27 | 4.78 | 0.0168 | 0.0582 | 0.1186 | 0.0026 | 2.62 |
| 28 | 5.00 | 0.0169 | 0.0540 | 0.1092 | 0.0035 | 2.77 |
| 29 | 5.01 | 0.0238 | 0.0752 | 0.1517 | 0.0042 | 2.01 |
| 30 | 5.16 | 0.0104 | 0.0349 | 0.0708 | 0.0022 | 4.30 |
| 31 | 5.21 | 0.0232 | 0.0713 | 0.1436 | 0.0038 | 2.12 |
| 32 | 5.45 | 0.0169 | 0.0544 | 0.1102 | 0.0018 | 2.83 |
| 33 | 5.70 | 0.0311 | 0.0952 | 0.1915 | 0.0010 | 1.66 |
| 34 | 5.79 | 0.0531 | 0.1573 | 0.3153 | 0.0015 | 1.00 |
| 35 | 5.87 | 0.0528 | 0.1549 | 0.3101 | 0.0020 | 1.01 |
| 36 | 6.06 | 0.0619 | 0.1707 | 0.3390 | 0.0016 | 0.924 |
| 37 | 6.07 | 0.0252 | 0.0742 | 0.1487 | 0.0021 | 2.09 |
| 38 | 6.31 | 0.0306 | 0.0874 | 0.1743 | 0.0024 | 1.77 |
| 39 | 6.46 | 0.0937 | 0.2640 | 0.5263 | 0.0007 | 0.601 |
| 40 | 6.97 | 0.0403 | 0.1174 | 0.2349 | 0.0070 | 1.28 |
| 41 | 7.10 | 0.0429 | 0.1269 | 0.2544 | 0.0603 | 0.850 |
| 42 | 7.21 | 0.0267 | 0.0815 | 0.1642 | 0.0612 | 1.12 |
| 43 | 7.24 | 0.0307 | 0.0926 | 0.1863 | 0.0482 | 1.13 |
| 44 | 7.32 | 0.0293 | 0.0881 | 0.1776 | 0.0301 | 1.35 |
| 45 | 7.46 | 0.0402 | 0.1123 | 0.2237 | 0.0353 | 1.08 |
| 46 | 7.48 | 0.0211 | 0.0703 | 0.1457 | 0.0108 | 1.96 |
| 47 | 7.55 | 0.0292 | 0.0858 | 0.1724 | 0.0433 | 1.23 |
| 48 | 7.68 | 0.0322 | 0.0945 | 0.1906 | 0.0107 | 1.51 |
| 49 | 7.84 | 0.0299 | 0.0911 | 0.1862 | 0.0172 | 1.47 |
| 50 | 7.84 | 0.0264 | 0.0789 | 0.1590 | 0.0191 | 1.63 |
| 51 | 8.17 | 0.0348 | 0.0972 | 0.1964 | 0.0322 | 1.23 |
| 52 | 8.19 | 0.0331 | 0.0914 | 0.1827 | 0.0250 | 1.37 |
| 53 | 8.25 | 0.0558 | 0.1474 | 0.2937 | 0.0420 | 0.840 |
| 54 | 8.28 | 0.0312 | 0.0891 | 0.1802 | 0.0148 | 1.53 |
| 55 | 8.33 | 0.0848 | 0.2165 | 0.4287 | 0.0426 | 0.614 |
| 56 | 8.37 | 0.0350 | 0.0940 | 0.1871 | 0.0527 | 1.09 |
| 57 | 8.87 | 0.0272 | 0.0752 | 0.1503 | 0.0508 | 1.26 |
| 58 | 8.91 | 0.0280 | 0.0785 | 0.1573 | 0.0284 | 1.49 |
| 59 | 9.09 | 0.0288 | 0.0741 | 0.1465 | 0.0070 | 1.96 |
| 60 | 9.10 | 0.0255 | 0.0692 | 0.1382 | 0.0025 | 2.22 |
| 61 | 9.17 | 0.0318 | 0.0843 | 0.1679 | 0.0069 | 1.75 |
| 62 | 9.19 | 0.0395 | 0.1050 | 0.2102 | 0.0045 | 1.45 |
| 63 | 9.25 | 0.0248 | 0.0713 | 0.1457 | 0.0028 | 2.15 |
| 64 | 9.37 | 0.0308 | 0.0818 | 0.1639 | 0.0093 | 1.75 |
| 65 | 9.79 | 0.0431 | 0.1150 | 0.2321 | 0.0067 | 1.31 |
| 66 | 10.20 | 0.0422 | 0.1139 | 0.2305 | 0.0071 | 1.32 |
| 67 | 10.21 | 0.0521 | 0.1654 | 0.3490 | 0.0103 | 0.906 |
| 68 | 10.24 | 0.0277 | 0.0692 | 0.1364 | 0.0076 | 2.07 |
| 69 | 10.36 | 0.0353 | 0.0909 | 0.1818 | 0.0049 | 1.66 |
| 70 | 10.56 | 0.0339 | 0.0868 | 0.1736 | 0.0144 | 1.57 |
| 71 | 10.75 | 0.0318 | 0.0742 | 0.1445 | 0.0040 | 2.03 |
| 72 | 11.10 | 0.0518 | 0.1180 | 0.2284 | 0.0089 | 1.25 |
| 73 | 11.24 | 0.0493 | 0.1110 | 0.2145 | 0.0145 | 1.27 |
| 74 | 11.36 | 0.0347 | 0.0794 | 0.1537 | 0.0246 | 1.53 |
| 75 | 18.11 | 0.1428 | 0.2306 | 0.4144 | 0.1337 | 0.437 |
| 76 | 18.12 | 0.1911 | 0.3072 | 0.5513 | 0.0776 | 0.414 |
| 77 | 19.54 | 0.0652 | 0.1020 | 0.1810 | 0.0300 | 1.21 |
| 78 | 20.17 | 0.0396 | 0.0645 | 0.1154 | 0.0000 | 2.47 |

Over the whole mesh at 300 K, with the branches numbered by frequency and the means weighted by heat capacity:

| Branch | Mean THz | Heat capacity (kJ/(m³ K)) | Mean speed (km/s) | Mean width (THz) | Particle conductivity (mW/(m K)) |
| --- | --- | --- | --- | --- | --- |
| 1 | 1.17 | 25.5 | 1.688 | 0.0210 | 253.9 |
| 2 | 1.36 | 25.5 | 1.724 | 0.0216 | 407.8 |
| 3 | 1.55 | 25.5 | 1.470 | 0.0228 | 290.4 |
| 4 | 1.73 | 25.6 | 1.577 | 0.0237 | 277.2 |
| 5 | 1.89 | 25.5 | 1.498 | 0.0267 | 177.8 |
| 6 | 2.08 | 25.5 | 1.538 | 0.0308 | 206.1 |
| 7 | 2.35 | 25.4 | 1.714 | 0.0395 | 140.1 |
| 8 | 2.60 | 25.4 | 1.769 | 0.0484 | 188.0 |
| 9 | 2.78 | 25.3 | 1.287 | 0.0584 | 54.2 |
| 10 | 3.00 | 25.2 | 0.672 | 0.1129 | 9.3 |
| 11 | 3.09 | 25.2 | 0.641 | 0.1072 | 8.5 |
| 12 | 3.20 | 25.2 | 0.565 | 0.0929 | 8.4 |
| 13 | 3.29 | 25.1 | 0.457 | 0.0946 | 4.4 |
| 14 | 3.34 | 25.1 | 0.404 | 0.0891 | 4.1 |
| 15 | 3.41 | 25.1 | 0.476 | 0.0834 | 5.3 |
| 16 | 3.49 | 25.1 | 0.474 | 0.0915 | 4.8 |
| 17 | 3.59 | 25.0 | 0.525 | 0.0871 | 6.5 |
| 18 | 3.70 | 25.0 | 0.919 | 0.0737 | 23.5 |
| 19 | 3.83 | 24.9 | 0.591 | 0.0843 | 7.1 |
| 20 | 3.94 | 24.9 | 0.571 | 0.0694 | 8.6 |
| 21 | 4.02 | 24.9 | 0.543 | 0.0740 | 11.8 |
| 22 | 4.09 | 24.8 | 0.534 | 0.0836 | 10.2 |
| 23 | 4.19 | 24.8 | 0.567 | 0.0747 | 8.7 |
| 24 | 4.29 | 24.7 | 0.537 | 0.0827 | 7.0 |
| 25 | 4.36 | 24.7 | 0.588 | 0.0805 | 9.5 |
| 26 | 4.46 | 24.7 | 0.757 | 0.0869 | 12.7 |
| 27 | 4.62 | 24.6 | 0.759 | 0.0903 | 13.7 |
| 28 | 4.78 | 24.5 | 0.530 | 0.0897 | 5.7 |
| 29 | 4.92 | 24.4 | 0.781 | 0.0846 | 11.8 |
| 30 | 5.09 | 24.4 | 1.022 | 0.0889 | 17.0 |
| 31 | 5.21 | 24.3 | 0.703 | 0.0860 | 12.0 |
| 32 | 5.31 | 24.2 | 0.727 | 0.0767 | 11.9 |
| 33 | 5.48 | 24.1 | 0.867 | 0.0793 | 14.4 |
| 34 | 5.66 | 24.0 | 0.762 | 0.0915 | 9.9 |
| 35 | 5.85 | 23.9 | 0.882 | 0.1298 | 10.8 |
| 36 | 6.04 | 23.8 | 0.632 | 0.1234 | 6.4 |
| 37 | 6.19 | 23.7 | 0.550 | 0.1827 | 2.9 |
| 38 | 6.32 | 23.6 | 0.456 | 0.2311 | 1.5 |
| 39 | 6.55 | 23.5 | 0.385 | 0.2550 | 1.1 |
| 40 | 6.91 | 23.3 | 0.296 | 0.1359 | 1.0 |
| 41 | 7.09 | 23.1 | 0.093 | 0.2033 | 0.1 |
| 42 | 7.19 | 23.1 | 0.149 | 0.1347 | 0.2 |
| 43 | 7.25 | 23.0 | 0.150 | 0.1560 | 0.2 |
| 44 | 7.30 | 23.0 | 0.147 | 0.1184 | 0.3 |
| 45 | 7.46 | 22.9 | 0.129 | 0.1571 | 0.2 |
| 46 | 7.54 | 22.8 | 0.208 | 0.1266 | 0.5 |
| 47 | 7.60 | 22.8 | 0.242 | 0.1167 | 0.7 |
| 48 | 7.66 | 22.7 | 0.217 | 0.1165 | 0.6 |
| 49 | 7.80 | 22.6 | 0.281 | 0.1144 | 1.0 |
| 50 | 7.89 | 22.6 | 0.278 | 0.1234 | 0.9 |
| 51 | 8.10 | 22.4 | 0.241 | 0.1507 | 0.5 |
| 52 | 8.17 | 22.4 | 0.257 | 0.1561 | 0.6 |
| 53 | 8.23 | 22.3 | 0.247 | 0.1495 | 0.6 |
| 54 | 8.29 | 22.3 | 0.220 | 0.1533 | 0.5 |
| 55 | 8.35 | 22.2 | 0.158 | 0.1514 | 0.3 |
| 56 | 8.42 | 22.2 | 0.212 | 0.1112 | 0.6 |
| 57 | 8.88 | 21.8 | 0.109 | 0.1186 | 0.1 |
| 58 | 8.93 | 21.8 | 0.197 | 0.1145 | 0.6 |
| 59 | 8.99 | 21.7 | 0.199 | 0.1024 | 0.6 |
| 60 | 9.05 | 21.7 | 0.185 | 0.1240 | 0.5 |
| 61 | 9.15 | 21.6 | 0.215 | 0.1249 | 0.7 |
| 62 | 9.36 | 21.4 | 0.441 | 0.1124 | 2.3 |
| 63 | 9.51 | 21.3 | 0.466 | 0.0941 | 3.2 |
| 64 | 9.65 | 21.2 | 0.708 | 0.1073 | 6.6 |
| 65 | 9.88 | 21.0 | 0.501 | 0.1268 | 2.7 |
| 66 | 10.05 | 20.8 | 0.536 | 0.1147 | 3.3 |
| 67 | 10.20 | 20.7 | 0.512 | 0.1272 | 2.7 |
| 68 | 10.37 | 20.6 | 0.427 | 0.1181 | 2.1 |
| 69 | 10.50 | 20.4 | 0.539 | 0.1138 | 3.7 |
| 70 | 10.70 | 20.3 | 0.620 | 0.1009 | 5.0 |
| 71 | 10.93 | 20.1 | 0.478 | 0.1057 | 3.0 |
| 72 | 11.08 | 19.9 | 0.581 | 0.1186 | 3.9 |
| 73 | 11.24 | 19.8 | 0.581 | 0.1168 | 4.0 |
| 74 | 11.47 | 19.6 | 0.664 | 0.0999 | 6.2 |
| 75 | 18.10 | 13.4 | 0.061 | 0.4046 | 0.0 |
| 76 | 18.18 | 13.3 | 0.200 | 0.2778 | 0.1 |
| 77 | 19.49 | 12.1 | 0.439 | 0.1471 | 1.7 |
| 78 | 19.76 | 11.9 | 0.606 | 0.1092 | 2.4 |

The heat capacity comes to 1.78 MJ/(m³ K), and the last column to 2.33 W/(m K). The mean mode moves at 0.61 km/s and has a width of 0.11 THz, against a mean spacing between branches of 20.15/78 = 0.26 THz. Weighted by the particle conductivity, the median speed is 2.30 km/s, the median lifetime 7.6 ps and the median mean free path 18 nm.

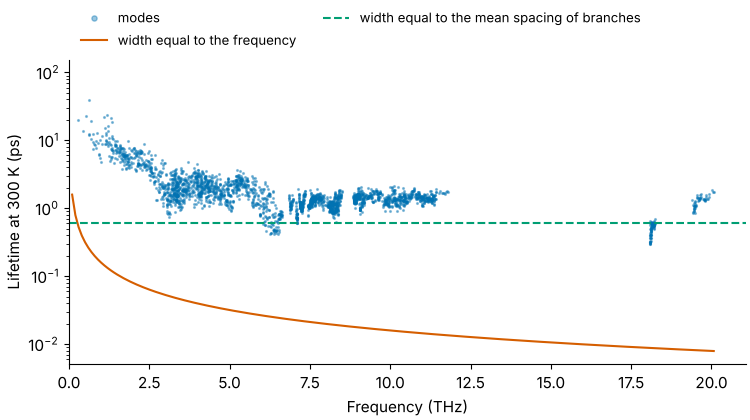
The lifetimes at 300 K of 2,500 modes of F1, picked at random from the mesh's distinct wave vectors. Modes below the dashed line overlap their neighbours, as do some above it where branches crowd. Below the solid line a mode would hardly oscillate, and none of those drawn lies there.

#### The conductivity

Conductivities are in W/(m K). x, y and z are the Cartesian axes in which the conventional cell's unit vectors are a = (1.000, 0.000, −0.001), b = (−0.095, 0.995, 0.000), c = (−0.030, −0.199, 0.980).

| T (K) | xx | yy | zz | yz | xz | xy | Mean as particles | Mean between branches | Mean in total | Width ÷ frequency, capped at 100%, mean by heat capacity |
| --- | --- | --- | --- | --- | --- | --- | --- | --- | --- | --- |
| 50 | 7.426 | 30.731 | 25.373 | −0.061 | −1.248 | −1.826 | 21.148 | 0.029 | 21.177 | 0.2% |
| 100 | 2.604 | 11.532 | 10.130 | −0.038 | −0.497 | −0.701 | 7.979 | 0.110 | 8.089 | 0.5% |
| 150 | 1.619 | 7.155 | 6.448 | −0.021 | −0.314 | −0.426 | 4.902 | 0.172 | 5.074 | 0.8% |
| 200 | 1.204 | 5.284 | 4.854 | −0.016 | −0.233 | −0.309 | 3.565 | 0.216 | 3.781 | 1.1% |
| 300 | 0.825 | 3.580 | 3.393 | −0.014 | −0.158 | −0.205 | 2.329 | 0.270 | 2.599 | 1.7% |
| 400 | 0.646 | 2.775 | 2.699 | −0.013 | −0.123 | −0.157 | 1.737 | 0.303 | 2.040 | 2.2% |
| 500 | 0.542 | 2.305 | 2.291 | −0.013 | −0.102 | −0.129 | 1.387 | 0.326 | 1.712 | 2.7% |
| 600 | 0.474 | 1.995 | 2.020 | −0.012 | −0.089 | −0.111 | 1.155 | 0.342 | 1.497 | 3.3% |
| 750 | 0.409 | 1.689 | 1.749 | −0.010 | −0.075 | −0.093 | 0.924 | 0.359 | 1.283 | 4.1% |
| 900 | 0.369 | 1.487 | 1.567 | −0.009 | −0.066 | −0.082 | 0.770 | 0.371 | 1.141 | 4.9% |

At 300 K the principal values are 0.800, 3.40 and 3.59, and the terms between branches give 10% of the mean. From 300 to 600 K the mean goes as T to the power −0.80, where particles with a classical heat capacity would give −1. The value at 50 K hangs on few modes, and is the least sure.

With the heat capacity C, the mean conductivity gives the diffusivity κ/C, which sets how fast a change of temperature spreads, and the effusivity √(κC), which sets how much heat a surface takes up.

| T (K) | κ (W/(m K)) | C (MJ/(m³ K)) | Diffusivity (mm²/s) | Effusivity (W √s/(m² K)) |
| --- | --- | --- | --- | --- |
| 100 | 8.09 | 0.991 | 8.16 | 2830 |
| 300 | 2.60 | 1.78 | 1.46 | 2150 |
| 600 | 1.50 | 1.94 | 0.771 | 1700 |

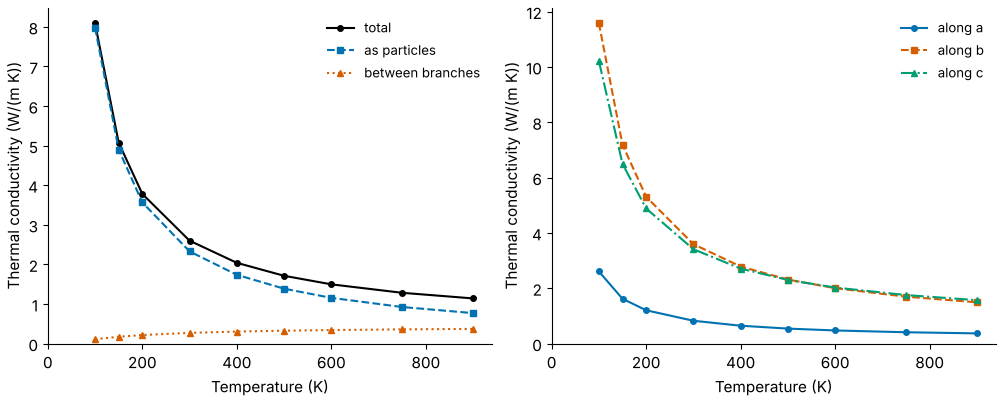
The lattice's thermal conductivity of F1, from the first run (on a mesh, with Lorentzian lines), as the mean over directions with its two parts (left), and in total along the conventional cell's axes (right).

#### Which phonons carry it

| Frequency (THz) | Particle conductivity at 300 K (mW/(m K)) |
| --- | --- |
| 0.00 to 1.01 | 494.2 |
| 1.01 to 2.02 | 977.6 |
| 2.02 to 3.03 | 533.9 |
| 3.03 to 4.03 | 90.7 |
| 4.03 to 5.04 | 89.0 |
| 5.04 to 6.05 | 72.2 |
| 6.05 to 7.06 | 8.3 |
| 7.06 to 8.07 | 4.7 |
| 8.07 to 9.08 | 4.6 |
| 9.08 to 10.09 | 17.9 |
| 10.09 to 11.09 | 19.5 |
| 11.09 to 12.10 | 12.0 |
| 12.10 to 13.11 | 0.0 |
| 13.11 to 14.12 | 0.0 |
| 14.12 to 15.13 | 0.0 |
| 15.13 to 16.14 | 0.0 |
| 16.14 to 17.15 | 0.0 |
| 17.15 to 18.15 | 0.0 |
| 18.15 to 19.16 | 0.1 |
| 19.16 to 20.17 | 4.1 |

| Mean free path up to (nm) | Share of the particle conductivity |
| --- | --- |
| 0.48 | 0.6% |
| 0.96 | 2.5% |
| 1.9 | 7.1% |
| 3.9 | 13.7% |
| 7.7 | 22.3% |
| 15 | 42.5% |
| 31 | 68.1% |
| 62 | 83.2% |
| 124 | 92.9% |

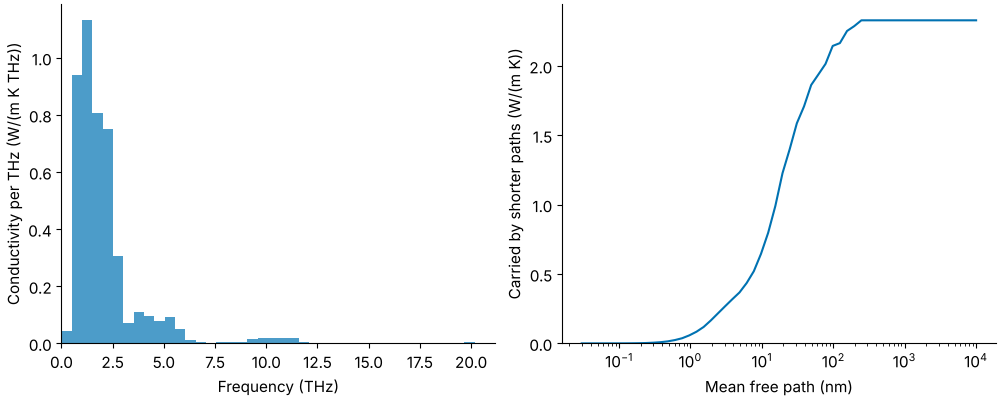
Which phonons of F1 carry the particle part of the conductivity at 300 K, by frequency (left) and accumulated over mean free path (right). Half of it comes from under 1.6 THz, and half from paths shorter than 18 nm.

Walls a distance L apart add a rate of about v/L to each mode. This is the mean conductivity with them, taking the terms between branches as unchanged, beside that of an isotopically pure crystal.

| T (K) | Large crystal | L = 10 nm | L = 30 nm | L = 100 nm | L = 1,000 nm | No isotopes |
| --- | --- | --- | --- | --- | --- | --- |
| 100 | 8.09 | 1.38 | 2.59 | 4.38 | 7.16 | 8.35 |
| 300 | 2.60 | 1.18 | 1.66 | 2.12 | 2.52 | 2.63 |
| 600 | 1.50 | 0.956 | 1.18 | 1.36 | 1.48 | 1.51 |

#### Convergence

At 300 K, as means over directions in W/(m K):

| Run | Wave vectors | Range of the constants (Å) | As particles | Between branches | Total |
| --- | --- | --- | --- | --- | --- |
| Main | 243 | 6.24 | 2.329 | 0.270 | 2.599 |
| Coarser mesh | 108 | 6.24 | 2.088 | 0.286 | 2.374 |
| Coarser mesh and shorter range | 108 | 5.11 | 2.067 | 0.288 | 2.354 |

The bar below also uses the test against r²SCAN+rVV10 that was made for the thermal expansion, in which the potential's harmonic forces were 1.02 times DFT's, and its anharmonic ones 1.03 times.

The runs' differences give an error bar on the mean at 300 K. Where the finer mesh gives more, what a mesh misses is taken to go as its spacing. The particle part goes as the harmonic constants to the power 3.5, over the square of the cubic ones, and the coherence roughly as the root of the harmonic ones. Scaling each set to match DFT's forces gives the last two rows.

| Source | Arithmetic | Change (W/(m K)) |
| --- | --- | --- |
| Mesh, carried on to an endless one | (2.599 − 2.374)/(∛(243/108) − 1) | 0.725 |
| Range of the constants | 2.354 − 2.374 | −0.020 |
| The potential against DFT, in the particle part | 2.329 × (1.03²/1.02^3.5 − 1) | −0.024 |
| The potential against DFT, in the coherence | 0.270 × (1/√1.02 − 1) | −0.003 |

The root of the sum of their squares is 0.726 W/(m K).

A finite mesh misses the longest sound waves, and relaxation times treat collisions that keep the crystal momentum as if they resisted the flow. Both tend to make the value too low, and leaving out four-phonon scattering and defects makes it too high.

### The polymorph's values

At 300 K the mean is 2.6 ± 0.7 W/(m K). That bar is the mean's alone, and covers the mesh and the range of the third-order constants, and the potential's difference from DFT. It doesn't cover the harmonic supercell's size, four-phonon scattering, the shift of frequencies with temperature or defects, which may matter more.

At 300 K F1 conducts 0.825, 3.59 and 3.41 W/(m K) along its conventional axes a, b and c. Half of its particle part comes from mean free paths under 18 nm, and grains of 30 nm would bring the mean down to 1.66 W/(m K).

The potential has no spins, so magnetic order, its heat capacity and its coupling to the lattice are left out. For Na in F1 53% of the rms force isn't harmonic at 600 K, so that element's motion is rough from there. No separate long-range electric term is added to the phonons, so the splitting of longitudinal from transverse optical modes is missing at Γ and rough near it. The values are for a perfect crystal, and assume that the phase survives at each temperature.



## Powder patterns and thermal motion of polymorph F1

DFT here is VASP in r²SCAN+rVV10.

The phonons here are calculated in the learned interatomic potential that was used for the structure search.

A powder pattern is how a laboratory would recognise the phase. The lines' places follow from the cell by Bragg's law, λ = 2d sin θ, and their strengths from the structure factor F = Σ f·exp(−2π² g·U·g)·exp(2πi g·r), summed over the atoms. Here g is the reciprocal vector of length 1/d, r an atom's place, U its tensor of mean square displacements, and f its scattering strength. For X-rays f starts at the atomic number and falls with sin θ/λ, and for neutrons it's a fixed length, which doesn't grow with the atomic number. Both come from standard tables for neutral, natural atoms. The wavelength is set to λ = 1.5406 Å (copper Kα₁) throughout.

Polymorph F1's values are those of ordering S1 (P-1, 26 atoms) alone. It stands for 100% of the weight at 300 K, which is its own and that of any other orderings that weren't calculated and are assigned to it. It is periodic, so disorder among the sites isn't included.

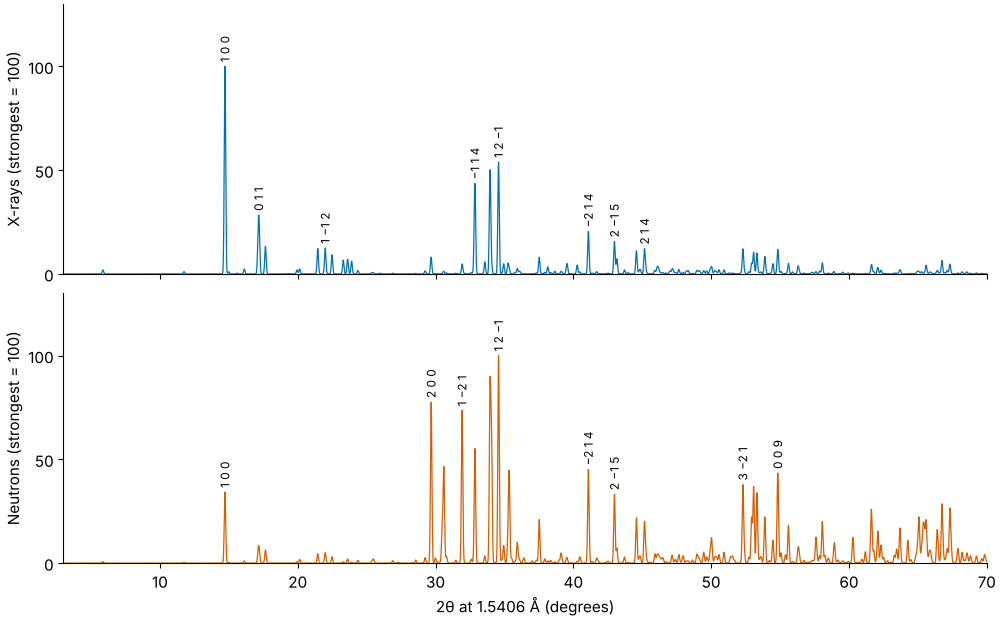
The calculated powder pattern of F1, for X-rays (top) and neutrons (bottom). Lines are given a full width of 0.12°, and some strong peaks are labelled, in the conventional cell of F1, by the reflection that adds the most at their top.

### Polymorph F1

DFT's static cell, in P-1, has a = 5.989, b = 6.013 and c = 15.310 Å, with α = 101.3°, β = 91.8° and γ = 95.7°. The thermal strain comes from the learned potential's phonons in twelve strained cells. To first order it is the elastic compliance times Σ E·γ/V, where E is a mode's energy with its zero-point part, γ its Grüneisen tensor and V the volume. At 300 K that gives 1.01%, 0.53% and 0.43% along a, b and c. The cell then has a = 6.049, b = 6.045 and c = 15.376 Å, with α = 101.3°, β = 91.7° and γ = 95.5°, which is 2.0% larger in volume. The fractional coordinates are left as DFT's.

#### Thermal motion

An atom of mass m has U = Σ E·e·e*/(m·ω²), averaged over the mesh's wave vectors and summed over the branches, where E is a mode's energy with its zero-point part and e the atom's part of its eigenvector. These come from the learned potential's harmonic phonons, on a mesh of 12×12×4. A finite mesh misses a little of the longest waves' motion. At 300 K the distinct sites have the following, in Å², with B = 8π²U for the mean.

| Element and Wyckoff letter | x | y | z | Least U | Middle | Greatest | Mean U | B |
| --- | --- | --- | --- | --- | --- | --- | --- | --- |
| O i | 0.8912 | 0.9334 | 0.1636 | 0.0095 | 0.0114 | 0.0183 | 0.0130 | 1.03 |
| Na i | 0.3927 | 0.8581 | 0.8345 | 0.0165 | 0.0282 | 0.0313 | 0.0253 | 2.00 |
| Cl i | 0.2431 | 0.1154 | 0.0386 | 0.0108 | 0.0120 | 0.0234 | 0.0154 | 1.21 |
| Cl i | 0.2065 | 0.8962 | 0.6379 | 0.0114 | 0.0122 | 0.0217 | 0.0151 | 1.19 |
| Cl i | 0.7561 | 0.1999 | 0.6075 | 0.0112 | 0.0118 | 0.0235 | 0.0155 | 1.23 |
| Cl i | 0.1925 | 0.4399 | 0.7262 | 0.0100 | 0.0116 | 0.0240 | 0.0152 | 1.20 |
| Cl i | 0.7394 | 0.7427 | 0.7136 | 0.0114 | 0.0116 | 0.0240 | 0.0157 | 1.24 |
| Cl i | 0.7794 | 0.6235 | 0.4914 | 0.0108 | 0.0122 | 0.0224 | 0.0151 | 1.19 |
| Cl i | 0.7034 | 0.2786 | 0.8323 | 0.0115 | 0.0125 | 0.0213 | 0.0151 | 1.19 |
| Cl i | 0.2082 | 0.5625 | 0.9437 | 0.0104 | 0.0111 | 0.0243 | 0.0153 | 1.20 |
| Cr i | 0.0209 | 0.4578 | 0.3871 | 0.0081 | 0.0092 | 0.0146 | 0.0107 | 0.84 |
| Cr i | 0.9600 | 0.1000 | 0.7331 | 0.0083 | 0.0093 | 0.0143 | 0.0106 | 0.84 |
| Cr i | 0.9796 | 0.2150 | 0.9356 | 0.0082 | 0.0093 | 0.0138 | 0.0104 | 0.82 |

| T (K) | Mean U of O | Mean U of Na | Mean U of Cl | Mean U of Cr |
| --- | --- | --- | --- | --- |
| 0 | 0.0036 | 0.0059 | 0.0032 | 0.0019 |
| 100 | 0.0058 | 0.0099 | 0.0060 | 0.0041 |
| 200 | 0.0093 | 0.0174 | 0.0105 | 0.0072 |
| 300 | 0.0130 | 0.0253 | 0.0153 | 0.0106 |
| 400 | 0.0170 | 0.0334 | 0.0202 | 0.0139 |
| 600 | 0.0249 | 0.0498 | 0.0300 | 0.0208 |
| 900 | 0.0371 | 0.0745 | 0.0449 | 0.0310 |

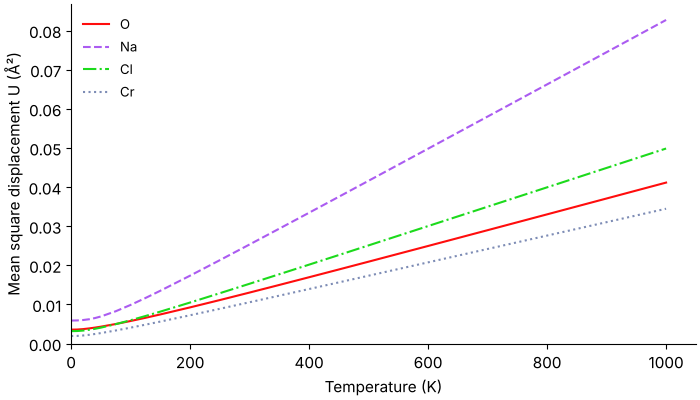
The harmonic mean square displacement along one direction in F1, averaged over directions and over each element's atoms. What remains at 0 K is zero-point motion.

#### The strongest X-ray line, worked through

For 1 0 0, d = 6.0138 Å, so 2θ = 14.72° and sin θ/λ = 0.0831 per Å. Each element's sum is over its atoms in the calculated cell of 26, and holds their phases and thermal factors.

| Element | f (electrons) | Sum, real part | Imaginary part |
| --- | --- | --- | --- |
| O | 7.46 | 1.536 | 0.000 |
| Na | 10.04 | −1.546 | 0.000 |
| Cl | 15.73 | 1.570 | 0.000 |
| Cr | 22.36 | 5.858 | 0.000 |

Adding f times each sum gives |F| = 151.6 electrons. The line's strength is |F|² times the number of equivalent reflections, 2, times the Lorentz and polarisation factor (1 + cos²2θ)/(sin²θ·cos θ) = 118.9. Neutrons have the same form without the factor 1 + cos²2θ.

#### Lines

From 2θ = 3.1° to 70°, 217 distinct reflections reach 1% of the strongest for X-rays or for neutrons. These are the 150 strongest. Reflections that overlap are listed apart.

| h k l | d (Å) | 2θ (°) | Equivalents | X-ray F (electrons) | X-ray strength (strongest = 100) | Neutron F (fm) | Neutron strength (strongest = 100) |
| --- | --- | --- | --- | --- | --- | --- | --- |
| 1 0 0 | 6.0138 | 14.72 | 2 | 151.6 | 100.0 | 39.6 | 34.4 |
| 1 0 1 | 5.4925 | 16.12 | 2 | 25.5 | 2.4 | 7.7 | 1.1 |
| 0 1 −2 | 5.1717 | 17.13 | 2 | 74.9 | 17.9 | 18.1 | 5.3 |
| 0 1 1 | 5.1503 | 17.20 | 2 | 76.3 | 18.4 | 18.6 | 5.6 |
| 0 0 3 | 5.0191 | 17.66 | 2 | 66.6 | 13.3 | 20.4 | 6.4 |
| 1 −1 1 | 4.4051 | 20.14 | 2 | 32.9 | 2.5 | 12.3 | 1.8 |
| −1 1 1 | 4.1384 | 21.45 | 2 | 78.0 | 12.2 | 20.8 | 4.5 |
| 1 −1 2 | 4.0377 | 22.00 | 2 | 80.1 | 12.2 | 21.9 | 4.8 |
| 1 0 −3 | 3.9501 | 22.49 | 2 | 71.3 | 9.2 | 18.0 | 3.1 |
| 1 1 −2 | 3.8141 | 23.30 | 2 | 62.9 | 6.7 | 8.8 | 0.7 |
| 1 0 3 | 3.7634 | 23.62 | 2 | 65.7 | 7.1 | 14.6 | 1.9 |
| 1 1 1 | 3.7188 | 23.91 | 2 | 62.4 | 6.2 | 7.6 | 0.5 |
| 0 1 3 | 3.4919 | 25.49 | 2 | 20.5 | 0.6 | 16.4 | 2.0 |
| 1 −1 4 | 3.0513 | 29.25 | 2 | 38.0 | 1.5 | 21.5 | 2.7 |
| 1 1 −4 | 3.0087 | 29.67 | 2 | 30.8 | 1.0 | 39.4 | 8.7 |
| 0 2 −1 | 3.0085 | 29.67 | 2 | 48.6 | 2.4 | 21.4 | 2.6 |
| 2 0 0 | 3.0069 | 29.69 | 2 | 69.2 | 4.8 | 109.3 | 67.1 |
| 2 0 −1 | 2.9769 | 29.99 | 2 | 3.4 | 0.0 | 21.2 | 2.5 |
| 0 1 −5 | 2.9302 | 30.48 | 2 | 12.3 | 0.1 | 55.1 | 16.2 |
| 2 0 1 | 2.9212 | 30.58 | 2 | 27.6 | 0.7 | 40.9 | 8.9 |
| 0 1 4 | 2.9185 | 30.61 | 2 | 25.6 | 0.6 | 84.4 | 37.8 |
| 1 1 3 | 2.9013 | 30.79 | 2 | 23.5 | 0.5 | 25.0 | 3.3 |
| 1 −2 1 | 2.8009 | 31.93 | 2 | 66.8 | 3.9 | 119.7 | 70.3 |
| 2 −1 0 | 2.7991 | 31.95 | 2 | 28.7 | 0.7 | 28.0 | 3.8 |
| −2 1 1 | 2.7279 | 32.80 | 2 | 83.3 | 5.7 | 25.9 | 3.1 |
| −1 1 4 | 2.7233 | 32.86 | 2 | 222.9 | 40.4 | 107.5 | 53.7 |
| 2 −1 2 | 2.6670 | 33.58 | 2 | 86.6 | 5.8 | 27.7 | 3.4 |
| 1 −1 5 | 2.6382 | 33.95 | 2 | 254.4 | 49.0 | 134.3 | 78.8 |
| 2 0 −3 | 2.6372 | 33.97 | 2 | 0.2 | 0.0 | 23.3 | 2.4 |
| 1 1 −5 | 2.6301 | 34.06 | 2 | 76.9 | 4.4 | 115.7 | 58.1 |
| 1 2 −1 | 2.5924 | 34.57 | 2 | 270.9 | 53.4 | 153.8 | 100.0 |
| 1 2 −2 | 2.5657 | 34.94 | 2 | 82.6 | 4.9 | 45.5 | 8.6 |
| 1 2 0 | 2.5441 | 35.25 | 2 | 81.5 | 4.6 | 47.4 | 9.2 |
| 1 1 4 | 2.5378 | 35.34 | 2 | 54.8 | 2.1 | 102.8 | 42.9 |
| 2 0 3 | 2.5253 | 35.52 | 2 | 2.6 | 0.0 | 24.7 | 2.5 |
| 2 −1 3 | 2.4977 | 35.93 | 2 | 60.0 | 2.4 | 44.4 | 7.8 |
| 0 1 −6 | 2.4963 | 35.95 | 2 | 20.7 | 0.3 | 25.3 | 2.5 |
| 0 1 5 | 2.4875 | 36.08 | 2 | 38.2 | 1.0 | 23.1 | 2.1 |
| −1 2 2 | 2.4653 | 36.41 | 2 | 7.4 | 0.0 | 24.9 | 2.4 |
| −2 1 3 | 2.3949 | 37.52 | 2 | 115.3 | 8.1 | 76.1 | 21.1 |
| −1 1 5 | 2.3705 | 37.93 | 2 | 35.7 | 0.8 | 23.8 | 2.0 |
| 1 0 −6 | 2.3576 | 38.14 | 2 | 72.5 | 3.1 | 12.4 | 0.5 |
| 2 −1 4 | 2.3012 | 39.11 | 2 | 48.3 | 1.3 | 35.7 | 4.3 |
| 1 0 6 | 2.2765 | 39.55 | 2 | 86.8 | 4.1 | 23.2 | 1.8 |
| 2 −2 1 | 2.2374 | 40.28 | 2 | 90.6 | 4.3 | 16.8 | 0.9 |
| 1 −2 5 | 2.2274 | 40.46 | 2 | 43.3 | 1.0 | 30.3 | 2.9 |
| −2 1 4 | 2.1949 | 41.09 | 2 | 203.1 | 20.5 | 121.1 | 45.3 |
| 2 −1 5 | 2.1026 | 42.98 | 2 | 186.5 | 15.6 | 108.0 | 33.3 |
| 2 1 −5 | 2.0945 | 43.16 | 2 | 127.9 | 7.3 | 50.5 | 7.2 |
| −2 2 2 | 2.0692 | 43.71 | 2 | 62.3 | 1.7 | 27.7 | 2.1 |
| 2 2 −1 | 2.0311 | 44.58 | 2 | 162.9 | 11.0 | 89.5 | 21.4 |
| 2 2 −2 | 2.0226 | 44.77 | 2 | 55.7 | 1.3 | 29.1 | 2.3 |
| 2 −2 4 | 2.0189 | 44.86 | 2 | 66.7 | 1.8 | 32.4 | 2.8 |
| 2 1 4 | 2.0063 | 45.16 | 2 | 166.4 | 11.1 | 82.9 | 18.0 |
| 2 2 0 | 2.0032 | 45.23 | 2 | 52.3 | 1.1 | 31.4 | 2.6 |
| 3 0 1 | 1.9744 | 45.93 | 2 | 23.8 | 0.2 | 38.2 | 3.7 |
| 0 3 −3 | 1.9686 | 46.07 | 2 | 82.7 | 2.6 | 35.2 | 3.1 |
| 0 3 0 | 1.9650 | 46.16 | 2 | 84.6 | 2.7 | 36.0 | 3.3 |
| 3 0 −2 | 1.9612 | 46.25 | 2 | 41.4 | 0.7 | 29.6 | 2.2 |
| −2 2 3 | 1.9519 | 46.49 | 2 | 41.4 | 0.6 | 30.9 | 2.4 |
| 2 1 −6 | 1.9253 | 47.17 | 2 | 74.9 | 2.0 | 39.6 | 3.8 |
| 2 2 −4 | 1.9071 | 47.65 | 2 | 62.8 | 1.4 | 35.5 | 3.0 |
| 2 −2 5 | 1.8960 | 47.94 | 2 | 48.3 | 0.8 | 34.9 | 2.9 |
| 2 2 2 | 1.8594 | 48.95 | 2 | 60.6 | 1.2 | 34.8 | 2.8 |
| −1 1 7 | 1.8548 | 49.08 | 2 | 44.6 | 0.7 | 30.2 | 2.1 |
| 2 1 5 | 1.8417 | 49.45 | 2 | 58.1 | 1.1 | 44.9 | 4.5 |
| 3 1 −2 | 1.8339 | 49.67 | 2 | 68.6 | 1.5 | 36.0 | 2.9 |
| 1 0 −8 | 1.8220 | 50.02 | 2 | 80.5 | 2.1 | 59.6 | 7.8 |
| 0 3 −5 | 1.8211 | 50.05 | 2 | 68.2 | 1.5 | 44.2 | 4.3 |
| 1 3 0 | 1.8130 | 50.29 | 2 | 62.9 | 1.2 | 33.1 | 2.4 |
| 1 −1 8 | 1.8095 | 50.39 | 2 | 51.2 | 0.8 | 35.6 | 2.8 |
| 3 1 1 | 1.8035 | 50.57 | 2 | 81.4 | 2.1 | 43.9 | 4.2 |
| −1 3 2 | 1.7916 | 50.93 | 2 | 45.1 | 0.6 | 38.6 | 3.2 |
| 1 −3 5 | 1.7762 | 51.40 | 2 | 30.8 | 0.3 | 33.7 | 2.4 |
| 1 0 8 | 1.7716 | 51.55 | 2 | 31.2 | 0.3 | 38.8 | 3.2 |
| 3 −2 1 | 1.7478 | 52.30 | 2 | 202.9 | 11.9 | 134.8 | 37.2 |
| 3 1 2 | 1.7449 | 52.39 | 2 | 27.6 | 0.2 | 35.9 | 2.6 |
| 3 −2 0 | 1.7442 | 52.42 | 2 | 57.0 | 0.9 | 31.5 | 2.0 |
| 3 0 4 | 1.7343 | 52.74 | 2 | 60.7 | 1.0 | 38.4 | 3.0 |
| 3 1 −4 | 1.7284 | 52.93 | 2 | 107.3 | 3.2 | 87.0 | 15.2 |
| 3 −2 2 | 1.7282 | 52.94 | 2 | 74.3 | 1.5 | 55.1 | 6.1 |
| 0 3 −6 | 1.7239 | 53.08 | 2 | 191.4 | 10.2 | 135.2 | 36.4 |
| 0 3 3 | 1.7168 | 53.32 | 2 | 189.0 | 9.8 | 128.9 | 32.9 |
| 3 0 −5 | 1.7079 | 53.62 | 2 | 59.3 | 1.0 | 37.0 | 2.7 |
| −1 3 3 | 1.6999 | 53.89 | 2 | 167.4 | 7.5 | 103.1 | 20.7 |
| 1 −3 6 | 1.6830 | 54.48 | 2 | 137.5 | 5.0 | 76.1 | 11.1 |
| 0 0 9 | 1.6730 | 54.83 | 2 | 205.5 | 10.9 | 145.5 | 40.1 |
| −3 2 2 | 1.6716 | 54.88 | 2 | 66.5 | 1.1 | 47.7 | 4.3 |
| 3 1 3 | 1.6707 | 54.91 | 2 | 52.2 | 0.7 | 39.6 | 3.0 |
| −2 1 7 | 1.6663 | 55.07 | 2 | 58.1 | 0.9 | 38.4 | 2.8 |
| −1 1 8 | 1.6661 | 55.08 | 2 | 34.8 | 0.3 | 33.2 | 2.1 |
| 3 −1 5 | 1.6575 | 55.39 | 2 | 13.5 | 0.0 | 45.6 | 3.9 |
| 3 1 −5 | 1.6515 | 55.61 | 2 | 142.3 | 5.1 | 99.3 | 18.3 |
| 1 0 −9 | 1.6327 | 56.30 | 2 | 103.8 | 2.6 | 57.6 | 6.0 |
| 3 −2 4 | 1.6304 | 56.39 | 2 | 60.3 | 0.9 | 43.1 | 3.4 |
| 0 2 −9 | 1.5990 | 57.60 | 2 | 38.6 | 0.3 | 50.7 | 4.5 |
| 3 2 −1 | 1.5986 | 57.61 | 2 | 18.6 | 0.1 | 59.6 | 6.2 |
| 0 2 7 | 1.5923 | 57.86 | 2 | 56.4 | 0.7 | 45.4 | 3.6 |
| 3 1 4 | 1.5873 | 58.06 | 2 | 152.0 | 5.3 | 107.6 | 20.0 |
| 3 2 0 | 1.5827 | 58.25 | 2 | 15.1 | 0.1 | 46.8 | 3.8 |
| 3 1 −6 | 1.5667 | 58.90 | 2 | 74.4 | 1.2 | 53.3 | 4.8 |
| −2 3 3 | 1.5653 | 58.96 | 2 | 5.5 | 0.0 | 63.5 | 6.8 |
| 2 −3 6 | 1.5341 | 60.28 | 2 | 24.6 | 0.1 | 83.3 | 11.3 |
| 2 3 −5 | 1.5136 | 61.18 | 2 | 36.8 | 0.3 | 58.6 | 5.5 |
| 0 4 −2 | 1.5043 | 61.60 | 2 | 25.2 | 0.1 | 88.9 | 12.5 |
| 4 0 0 | 1.5034 | 61.64 | 2 | 120.1 | 2.9 | 84.1 | 11.2 |
| 4 0 −1 | 1.5033 | 61.65 | 2 | 68.1 | 0.9 | 41.3 | 2.7 |
| 3 1 5 | 1.5001 | 61.79 | 2 | 74.6 | 1.1 | 61.9 | 6.0 |
| 1 −4 2 | 1.4936 | 62.09 | 2 | 116.7 | 2.7 | 63.2 | 6.3 |
| 2 0 −9 | 1.4935 | 62.10 | 2 | 15.8 | 0.0 | 64.5 | 6.5 |
| 4 0 1 | 1.4888 | 62.32 | 2 | 91.4 | 1.6 | 68.6 | 7.3 |
| 2 3 2 | 1.4843 | 62.53 | 2 | 19.6 | 0.1 | 39.4 | 2.4 |
| 2 −1 9 | 1.4683 | 63.28 | 2 | 37.4 | 0.3 | 48.4 | 3.6 |
| −2 2 7 | 1.4644 | 63.47 | 2 | 40.2 | 0.3 | 57.7 | 5.0 |
| 4 0 −3 | 1.4601 | 63.68 | 2 | 60.0 | 0.7 | 43.0 | 2.8 |
| 2 3 −6 | 1.4597 | 63.70 | 2 | 37.7 | 0.3 | 86.5 | 11.3 |
| −1 2 8 | 1.4482 | 64.27 | 2 | 23.1 | 0.1 | 86.0 | 11.0 |
| 3 −3 4 | 1.4368 | 64.84 | 2 | 26.9 | 0.1 | 38.7 | 2.2 |
| −1 4 1 | 1.4345 | 64.95 | 2 | 79.7 | 1.1 | 62.6 | 5.7 |
| 4 −1 3 | 1.4331 | 65.03 | 2 | 42.0 | 0.3 | 44.1 | 2.8 |
| 2 0 9 | 1.4324 | 65.07 | 2 | 27.8 | 0.1 | 86.2 | 10.9 |
| 3 0 7 | 1.4318 | 65.09 | 2 | 41.5 | 0.3 | 39.2 | 2.2 |
| −4 1 3 | 1.4317 | 65.10 | 2 | 45.7 | 0.4 | 73.0 | 7.8 |
| 1 −4 5 | 1.4286 | 65.26 | 2 | 77.2 | 1.0 | 61.0 | 5.4 |
| 1 4 −2 | 1.4273 | 65.33 | 2 | 5.1 | 0.0 | 51.6 | 3.9 |
| 2 3 3 | 1.4262 | 65.38 | 2 | 37.9 | 0.3 | 93.6 | 12.7 |
| 1 −2 10 | 1.4247 | 65.46 | 2 | 21.3 | 0.1 | 84.0 | 10.2 |
| −3 3 2 | 1.4240 | 65.50 | 2 | 28.7 | 0.1 | 54.0 | 4.2 |
| 0 3 −9 | 1.4223 | 65.58 | 2 | 52.3 | 0.5 | 38.3 | 2.1 |
| 1 2 −10 | 1.4222 | 65.59 | 2 | 135.3 | 3.2 | 102.5 | 15.2 |
| 4 0 3 | 1.4211 | 65.64 | 2 | 55.8 | 0.5 | 43.3 | 2.7 |
| 2 −2 9 | 1.4174 | 65.84 | 2 | 57.7 | 0.6 | 57.2 | 4.7 |
| 0 3 6 | 1.4156 | 65.93 | 2 | 69.8 | 0.8 | 57.5 | 4.7 |
| 3 0 −8 | 1.4071 | 66.38 | 2 | 55.7 | 0.5 | 79.0 | 8.9 |
| 2 2 −9 | 1.4063 | 66.43 | 2 | 79.2 | 1.1 | 70.0 | 7.0 |
| −2 1 9 | 1.4058 | 66.45 | 2 | 28.7 | 0.1 | 41.0 | 2.4 |
| 2 −4 2 | 1.4004 | 66.74 | 2 | 183.8 | 5.7 | 135.8 | 26.0 |
| 2 3 −7 | 1.3990 | 66.82 | 2 | 20.7 | 0.1 | 51.9 | 3.8 |
| 0 1 10 | 1.3935 | 67.12 | 2 | 83.2 | 1.1 | 50.5 | 3.6 |
| 3 1 −8 | 1.3930 | 67.14 | 2 | 54.3 | 0.5 | 45.8 | 2.9 |
| 1 2 8 | 1.3898 | 67.32 | 2 | 166.9 | 4.6 | 131.9 | 24.3 |
| −4 1 4 | 1.3882 | 67.41 | 2 | 22.5 | 0.1 | 60.5 | 5.1 |
| −3 3 3 | 1.3795 | 67.89 | 2 | 11.1 | 0.0 | 58.9 | 4.8 |
| 1 4 −5 | 1.3787 | 67.93 | 2 | 21.1 | 0.1 | 40.7 | 2.3 |
| 4 1 −4 | 1.3738 | 68.21 | 2 | 59.5 | 0.6 | 40.8 | 2.3 |
| 1 1 −11 | 1.3680 | 68.54 | 2 | 76.4 | 0.9 | 45.0 | 2.8 |
| 1 4 1 | 1.3670 | 68.59 | 2 | 24.3 | 0.1 | 44.9 | 2.7 |
| 2 3 4 | 1.3630 | 68.82 | 2 | 25.9 | 0.1 | 46.3 | 2.9 |
| 2 2 7 | 1.3562 | 69.22 | 2 | 39.9 | 0.2 | 39.9 | 2.1 |
| 3 −3 6 | 1.3459 | 69.83 | 2 | 7.0 | 0.0 | 40.9 | 2.2 |

### Limits

As a test, six supercells were drawn from the harmonic phonons' own distribution of displacements, with zero-point motion. This is the rms force that the harmonic constants miss in them, as a share of the whole, at the first of 100, 300 and 600 K where it passes 40%. The test's supercell is smaller than the phonons', and has harmonic constants of its own. A large share need not shift an element's mean frequency much.

| T (K) | All atoms of F1 | O | Na | Cl | Cr |
| --- | --- | --- | --- | --- | --- |
| 600 | 30% | 24% | 53% | 30% | 30% |

Texture, absorption, anomalous scattering and diffuse scattering are left out. Each ordering is periodic, so lines that come only from its order would be weaker, broader or absent in a disordered sample. The neutron pattern is the nuclei's alone, with no magnetic lines. For Na in F1 53% of the rms force isn't harmonic at 600 K, so that element's motion is rough from there. No separate long-range electric term is added to the phonons, so the splitting of longitudinal from transverse optical modes is missing at Γ and rough near it.



Further known sources of error: the mesh of k-points or wave vectors.

## Carrier masses and polarons of NaCr3Cl8O (F1)

The bands are VASP's, in r²SCAN, with a Hubbard U where the polymorph has one.

The values are those of one ordering, S1, which stands for 100% of the polymorph at 300 K. The other orderings are left out, and so is the scattering by disorder.

### The bands

The cell, in Å, is the one relaxed in r²SCAN+rVV10, with 26 atoms. Tensors below are in its Cartesian frame, directions in square brackets are the nearest short multiples of its vectors, within 8°, and k-points are fractions of its reciprocal vectors.

```
    5.9888    -0.0152    -0.0089
   -0.5868     5.9846    -0.0009
   -0.4536    -3.0514    14.9962
```

The density was found in r²SCAN+U without spin–orbit coupling, in VASP, with plane waves to 500 eV on a 5×5×2 mesh. rVV10, which serves the forces, is left out. U − J is 2.2 eV on Cr d, as fixed by matching HSE06's moment in this compound. The moments were started parallel, as in the lowest of the calculated orders, and the cell ended with 18.0 μB. That state is kept at every temperature. That parts the two spins' edges by over 1.2 eV for holes and 1058 meV for electrons. Once heat disorders the moments both spins would count alike, which can double a band's effective density of states and add up to (k/e) ln 2 to the size of its Seebeck coefficient.

VASP printed these iterations, with the energy, its change and the residuals:

```
       N       E                     dE             d eps       ncg     rms          rms(c)
DAV:   1     0.420240811931E+04    0.42024E+04   -0.92887E+04 17570   0.160E+03
DAV:   2     0.648211993146E+03   -0.35542E+04   -0.33732E+04 22940   0.952E+02
DAV:   3    -0.182533807642E+03   -0.83075E+03   -0.78162E+03 28640   0.520E+02
DAV:   4    -0.324267276321E+03   -0.14173E+03   -0.13602E+03 29010   0.287E+02
DAV:   5    -0.339886202642E+03   -0.15619E+02   -0.14692E+02 28830   0.794E+01
DAV:   6    -0.342574097646E+03   -0.26879E+01   -0.25283E+01 28970   0.261E+01    0.441E+01
DAV:   7    -0.250962237999E+03    0.91612E+02   -0.10175E+02 27070   0.953E+01    0.233E+01
DAV:   8    -0.250909754883E+03    0.52483E-01   -0.36265E+01 28650   0.489E+01    0.187E+01
DAV:   9    -0.252060601548E+03   -0.11508E+01   -0.36390E+00 26480   0.145E+01    0.146E+01
DAV:  10    -0.252414659341E+03   -0.35406E+00   -0.33466E+00 27480   0.174E+01    0.387E+00
DAV:  11    -0.252749823002E+03   -0.33516E+00   -0.58976E-01 27710   0.715E+00    0.245E+00
DAV:  12    -0.252784081260E+03   -0.34258E-01   -0.11144E-01 28020   0.607E+00    0.106E+00
DAV:  13    -0.252786019716E+03   -0.19385E-02   -0.25266E-02 28190   0.113E+00    0.619E-01
DAV:  14    -0.252784302231E+03    0.17175E-02   -0.15171E-02 26640   0.676E-01    0.264E-01
DAV:  15    -0.252784631612E+03   -0.32938E-03   -0.33127E-03 27230   0.473E-01    0.154E-01
DAV:  16    -0.252784606071E+03    0.25542E-04   -0.29494E-04 17660   0.240E-01    0.102E-01
DAV:  17    -0.252784713026E+03   -0.10696E-03   -0.52349E-04 17720   0.224E-01    0.445E-02
DAV:  18    -0.252784725564E+03   -0.12538E-04   -0.79461E-05 13060   0.122E-01    0.280E-02
DAV:  19    -0.252784736383E+03   -0.10818E-04   -0.45872E-05 11620   0.111E-01    0.166E-02
DAV:  20    -0.252784745895E+03   -0.95121E-05   -0.60387E-05 11060   0.800E-02    0.998E-03
DAV:  21    -0.252784749551E+03   -0.36565E-05   -0.32457E-05 10660   0.939E-02
   1 F= -.25278475E+03 E0= -.25278475E+03  d E =-.228670E-17  mag=    18.0000
```

Transport needs the bands' slopes within a few kT of each edge, which a uniform mesh smooths over where a valley is narrow. So the levels were found on an 8×8×4 mesh. No band bends sharply enough near an edge to need a finer spacing there. The mesh has 132 distinct k-points. 4 valence and 13 conduction levels come within 1.2 eV of the edges, and BoltzTraP2 fitted each by a Fourier series that reaches 111 Å in real space.

These are the levels in eV that VASP returned at those k-points, beginning with the nearest to either edge. V1 is the highest valence level and C1 the lowest conduction level.

| k | V3 | V2 | V1 | C1 | C2 | C3 |
| --- | --- | --- | --- | --- | --- | --- |
| (0.5, 0.5, 0.5) | 1.8368 | 2.5330 | 2.5854 | 4.5147 | 4.6175 | 4.6373 |
| (0, 0, 0.5) | 1.7539 | 2.5498 | 2.6490 | 4.5624 | 4.6138 | 4.6737 |
| (0, 0, 0.25) | 1.7541 | 2.5519 | 2.6470 | 4.5630 | 4.6168 | 4.6600 |
| (0.5, 0.5, 0.25) | 1.8302 | 2.5338 | 2.5847 | 4.5186 | 4.6157 | 4.6193 |
| (0, 0, 0) | 1.7534 | 2.5542 | 2.6448 | 4.5634 | 4.6209 | 4.6521 |
| (0.125, −0.125, 0.5) | 1.7769 | 2.5460 | 2.6416 | 4.5527 | 4.6157 | 4.6543 |
| (0.375, −0.375, 0.25) | 1.8249 | 2.5351 | 2.5963 | 4.5222 | 4.6127 | 4.6202 |
| (0.5, 0.5, 0) | 1.8200 | 2.5346 | 2.5840 | 4.5227 | 4.6117 | 4.6141 |
| (0.125, 0, 0.5) | 1.7704 | 2.5463 | 2.6403 | 4.5758 | 4.6180 | 4.6805 |
| (0.125, −0.125, 0.25) | 1.7633 | 2.5475 | 2.6400 | 4.5495 | 4.6210 | 4.6589 |
| (0.125, −0.125, −0.25) | 1.7744 | 2.5478 | 2.6398 | 4.5506 | 4.6224 | 4.6514 |
| (0.125, 0, 0.25) | 1.7574 | 2.5481 | 2.6386 | 4.5777 | 4.6183 | 4.6784 |
| (0.125, 0, −0.25) | 1.7671 | 2.5482 | 2.6385 | 4.5739 | 4.6246 | 4.6709 |
| (0.375, −0.375, 0.5) | 1.8316 | 2.5348 | 2.5964 | 4.5255 | 4.6127 | 4.6198 |
| (0.125, −0.125, 0) | 1.7664 | 2.5494 | 2.6381 | 4.5477 | 4.6279 | 4.6560 |
| (0, 0.125, 0.5) | 1.7668 | 2.5388 | 2.6375 | 4.5694 | 4.6295 | 4.6668 |
| (0.375, −0.375, 0) | 1.8108 | 2.5360 | 2.5953 | 4.5270 | 4.6116 | 4.6307 |
| (0.125, 0, 0) | 1.7581 | 2.5500 | 2.6367 | 4.5755 | 4.6261 | 4.6679 |
| (0, 0.125, 0.25) | 1.7663 | 2.5411 | 2.6355 | 4.5699 | 4.6292 | 4.6626 |
| (0, 0.125, −0.25) | 1.7656 | 2.5406 | 2.6355 | 4.5700 | 4.6362 | 4.6646 |
| (0.5, 0.375, −0.25) | 1.8262 | 2.5308 | 2.5917 | 4.5303 | 4.6196 | 4.6323 |
| (0, 0.125, 0) | 1.7665 | 2.5430 | 2.6334 | 4.5706 | 4.6369 | 4.6572 |
| (0.375, −0.375, −0.25) | 1.8230 | 2.5356 | 2.5954 | 4.5305 | 4.6099 | 4.6329 |
| (0.25, −0.25, 0.25) | 1.8028 | 2.5401 | 2.6202 | 4.5322 | 4.6243 | 4.6372 |
| (0.375, −0.25, 0) | 1.7959 | 2.5384 | 2.6114 | 4.5323 | 4.6256 | 4.6547 |
| (0.375, −0.25, 0.25) | 1.8098 | 2.5375 | 2.6122 | 4.5329 | 4.6165 | 4.6520 |
| (0.25, −0.25, 0) | 1.7884 | 2.5412 | 2.6192 | 4.5332 | 4.6235 | 4.6398 |
| (0.25, −0.125, 0.5) | 1.7902 | 2.5449 | 2.6301 | 4.5594 | 4.6142 | 4.6788 |
| (0.5, 0.375, 0.5) | 1.8324 | 2.5303 | 2.5920 | 4.5337 | 4.6174 | 4.6453 |
| (0.25, −0.125, 0.25) | 1.7803 | 2.5457 | 2.6294 | 4.5524 | 4.6184 | 4.6791 |
| (0.25, −0.125, −0.25) | 1.7827 | 2.5461 | 2.6290 | 4.5545 | 4.6247 | 4.6756 |
| (0.25, −0.125, 0) | 1.7718 | 2.5470 | 2.6282 | 4.5485 | 4.6280 | 4.6760 |
| (0.5, 0.375, 0) | 1.8155 | 2.5316 | 2.5909 | 4.5356 | 4.6237 | 4.6269 |
| (0.375, 0.5, 0.5) | 1.8381 | 2.5296 | 2.5795 | 4.5362 | 4.6253 | 4.6441 |
| (0.5, 0.375, 0.25) | 1.8251 | 2.5312 | 2.5912 | 4.5393 | 4.6173 | 4.6436 |
| (0.375, 0.5, 0.25) | 1.8309 | 2.5302 | 2.5789 | 4.5394 | 4.6274 | 4.6330 |
| (0.375, 0.5, −0.25) | 1.8315 | 2.5304 | 2.5785 | 4.5398 | 4.6251 | 4.6522 |
| (0.25, −0.25, 0.5) | 1.8115 | 2.5393 | 2.6208 | 4.5403 | 4.6173 | 4.6345 |
| (0.25, −0.25, −0.25) | 1.8033 | 2.5403 | 2.6197 | 4.5411 | 4.6183 | 4.6349 |
| (0.375, −0.25, −0.25) | 1.8056 | 2.5380 | 2.6115 | 4.5416 | 4.6186 | 4.6562 |
| (0.125, 0.125, 0.5) | 1.7847 | 2.5286 | 2.6217 | 4.5917 | 4.6445 | 4.6966 |
| (0.375, −0.25, 0.5) | 1.8154 | 2.5372 | 2.6124 | 4.5430 | 4.6094 | 4.6527 |
| (0.375, 0.5, 0) | 1.8196 | 2.5310 | 2.5779 | 4.5432 | 4.6259 | 4.6385 |
| (0.125, 0.125, 0.25) | 1.7746 | 2.5307 | 2.6198 | 4.5957 | 4.6389 | 4.6997 |
| (0.125, 0.125, −0.25) | 1.7806 | 2.5303 | 2.6197 | 4.5938 | 4.6477 | 4.6906 |
| (0.25, 0, 0.5) | 1.7882 | 2.5392 | 2.6195 | 4.5948 | 4.6248 | 4.7093 |
| (0.25, 0, 0.25) | 1.7777 | 2.5401 | 2.6186 | 4.5991 | 4.6177 | 4.7089 |
| (0.25, 0, −0.25) | 1.7808 | 2.5403 | 2.6183 | 4.5913 | 4.6301 | 4.7057 |
| (0.125, 0.125, 0) | 1.7730 | 2.5325 | 2.6177 | 4.5981 | 4.6411 | 4.6939 |
| (0.125, −0.25, 0.5) | 1.8070 | 2.5317 | 2.6174 | 4.5610 | 4.6352 | 4.6488 |
| (0.25, 0, 0) | 1.7679 | 2.5413 | 2.6174 | 4.5937 | 4.6249 | 4.7056 |
| (0.125, −0.25, 0.25) | 1.7965 | 2.5329 | 2.6163 | 4.5558 | 4.6457 | 4.6476 |
| (0.125, −0.25, −0.25) | 1.8034 | 2.5331 | 2.6160 | 4.5623 | 4.6350 | 4.6464 |
| (0.25, −0.375, 0.25) | 1.8243 | 2.5310 | 2.5897 | 4.5486 | 4.6363 | 4.6403 |
| (0.125, −0.25, 0) | 1.7929 | 2.5343 | 2.6148 | 4.5571 | 4.6444 | 4.6466 |
| (0.5, 0.25, 0) | 1.8039 | 2.5293 | 2.5977 | 4.5513 | 4.6270 | 4.7009 |
| (0.25, −0.375, 0.5) | 1.8331 | 2.5307 | 2.5898 | 4.5515 | 4.6305 | 4.6398 |
| (0.25, −0.375, 0) | 1.8065 | 2.5319 | 2.5886 | 4.5531 | 4.6306 | 4.6424 |
| (0.375, −0.125, 0.25) | 1.7935 | 2.5379 | 2.6105 | 4.5670 | 4.6120 | 4.7258 |
| (0.375, −0.125, 0.5) | 1.7988 | 2.5378 | 2.6104 | 4.5737 | 4.6128 | 4.7235 |
| (0.375, −0.125, 0) | 1.7821 | 2.5387 | 2.6098 | 4.5599 | 4.6229 | 4.7236 |
| (0.375, −0.125, −0.25) | 1.7892 | 2.5386 | 2.6097 | 4.5654 | 4.6253 | 4.7211 |
| (0.5, 0.25, −0.25) | 1.8143 | 2.5284 | 2.5983 | 4.5542 | 4.6165 | 4.7027 |
| (0.25, −0.375, −0.25) | 1.8264 | 2.5315 | 2.5886 | 4.5559 | 4.6288 | 4.6378 |
| (0.5, 0.25, 0.25) | 1.8127 | 2.5290 | 2.5978 | 4.5583 | 4.6279 | 4.7067 |
| (0, 0.25, 0.5) | 1.8027 | 2.5180 | 2.6054 | 4.5886 | 4.6445 | 4.6997 |
| (0, 0.25, 0.25) | 1.7997 | 2.5199 | 2.6036 | 4.5905 | 4.6371 | 4.7025 |
| (0, 0.25, −0.25) | 1.7980 | 2.5196 | 2.6036 | 4.5883 | 4.6501 | 4.6985 |
| (0.25, 0.125, 0.5) | 1.8016 | 2.5228 | 2.6034 | 4.5978 | 4.6450 | 4.7400 |
| (0.25, 0.125, 0.25) | 1.7930 | 2.5241 | 2.6023 | 4.6016 | 4.6403 | 4.7433 |
| (0.25, 0.125, −0.25) | 1.7935 | 2.5240 | 2.6020 | 4.6013 | 4.6407 | 4.7395 |
| (0, 0.25, 0) | 1.7967 | 2.5215 | 2.6017 | 4.5900 | 4.6420 | 4.7013 |
| (0.5, 0.25, 0.5) | 1.8201 | 2.5281 | 2.5985 | 4.5623 | 4.6156 | 4.7077 |
| (0.25, 0.125, 0) | 1.7821 | 2.5253 | 2.6008 | 4.6061 | 4.6351 | 4.7429 |
| (0.375, 0, 0.25) | 1.7895 | 2.5337 | 2.5990 | 4.5996 | 4.6146 | 4.7499 |
| (0.375, 0, 0.5) | 1.7962 | 2.5335 | 2.5990 | 4.5937 | 4.6271 | 4.7480 |
| (0.375, 0, −0.25) | 1.7883 | 2.5339 | 2.5987 | 4.5924 | 4.6252 | 4.7455 |
| (0.375, 0, 0) | 1.7765 | 2.5340 | 2.5986 | 4.5973 | 4.6141 | 4.7476 |
| (0.375, 0.375, −0.25) | 1.8279 | 2.5208 | 2.5799 | 4.5668 | 4.6341 | 4.6846 |
| (0.375, 0.375, 0.5) | 1.8339 | 2.5200 | 2.5807 | 4.5673 | 4.6365 | 4.6841 |
| (0.5, 0.125, −0.25) | 1.7998 | 2.5295 | 2.5953 | 4.5831 | 4.6087 | 4.7647 |
| (0.5, 0.125, 0.5) | 1.8052 | 2.5297 | 2.5950 | 4.5818 | 4.6198 | 4.7595 |
| (0.5, 0.125, 0) | 1.7903 | 2.5302 | 2.5949 | 4.5746 | 4.6184 | 4.7649 |
| (0.5, 0.125, 0.25) | 1.7978 | 2.5303 | 2.5946 | 4.5750 | 4.6278 | 4.7590 |
| (0.375, 0.375, 0) | 1.8178 | 2.5217 | 2.5792 | 4.5698 | 4.6373 | 4.6768 |
| (0.375, 0.375, 0.25) | 1.8272 | 2.5209 | 2.5801 | 4.5703 | 4.6403 | 4.6751 |
| (0.125, 0.25, 0.5) | 1.8083 | 2.5084 | 2.5926 | 4.6006 | 4.6497 | 4.7468 |
| (0.375, 0.125, 0.5) | 1.8080 | 2.5238 | 2.5925 | 4.5915 | 4.6340 | 4.7689 |
| (0.375, 0.125, −0.25) | 1.7999 | 2.5241 | 2.5921 | 4.5960 | 4.6226 | 4.7704 |
| (0.375, 0.125, 0.25) | 1.8013 | 2.5245 | 2.5920 | 4.5905 | 4.6340 | 4.7704 |
| (0.375, 0.125, 0) | 1.7896 | 2.5248 | 2.5916 | 4.5944 | 4.6233 | 4.7720 |
| (0.5, 0, 0) | 1.7803 | 2.5315 | 2.5911 | 4.5976 | 4.6056 | 4.7676 |
| (0.125, 0.25, 0.25) | 1.7984 | 2.5104 | 2.5909 | 4.6043 | 4.6422 | 4.7530 |
| (0.5, 0, 0.25) | 1.7910 | 2.5315 | 2.5909 | 4.5911 | 4.6179 | 4.7662 |
| (0.5, 0, 0.5) | 1.7972 | 2.5316 | 2.5907 | 4.5879 | 4.6275 | 4.7644 |
| (0.125, 0.25, −0.25) | 1.8059 | 2.5101 | 2.5905 | 4.6023 | 4.6501 | 4.7474 |
| (0.125, 0.25, 0) | 1.7991 | 2.5122 | 2.5888 | 4.6066 | 4.6417 | 4.7533 |
| (0.375, 0.25, 0.5) | 1.8225 | 2.5172 | 2.5881 | 4.5831 | 4.6348 | 4.7583 |
| (0.375, 0.25, 0.25) | 1.8163 | 2.5182 | 2.5874 | 4.5810 | 4.6401 | 4.7571 |
| (0.375, 0.25, −0.25) | 1.8153 | 2.5179 | 2.5874 | 4.5834 | 4.6285 | 4.7586 |
| (0.375, 0.25, 0) | 1.8060 | 2.5188 | 2.5866 | 4.5812 | 4.6337 | 4.7588 |
| (0.25, 0.25, 0.5) | 1.8184 | 2.5090 | 2.5858 | 4.5969 | 4.6481 | 4.7697 |
| (0.25, 0.25, 0.25) | 1.8107 | 2.5103 | 2.5847 | 4.5992 | 4.6453 | 4.7744 |
| (0.25, 0.5, 0.5) | 1.8410 | 2.5212 | 2.5640 | 4.5795 | 4.6455 | 4.6774 |
| (0.25, 0.25, −0.25) | 1.8125 | 2.5103 | 2.5842 | 4.6005 | 4.6434 | 4.7736 |
| (0.25, 0.25, 0) | 1.8028 | 2.5118 | 2.5831 | 4.6035 | 4.6399 | 4.7789 |
| (0.25, 0.5, 0.25) | 1.8316 | 2.5218 | 2.5635 | 4.5818 | 4.6483 | 4.6752 |
| (0.25, 0.5, −0.25) | 1.8367 | 2.5222 | 2.5627 | 4.5833 | 4.6391 | 4.6804 |
| (0.125, −0.375, 0.25) | 1.8253 | 2.5196 | 2.5753 | 4.5848 | 4.6526 | 4.6842 |
| (0.25, 0.5, 0) | 1.8204 | 2.5228 | 2.5622 | 4.5862 | 4.6404 | 4.6792 |
| (0.125, −0.375, 0.5) | 1.8346 | 2.5192 | 2.5756 | 4.5882 | 4.6467 | 4.6886 |
| (0.125, −0.375, 0) | 1.8192 | 2.5206 | 2.5739 | 4.5893 | 4.6476 | 4.6789 |
| (0.125, −0.375, −0.25) | 1.8327 | 2.5201 | 2.5743 | 4.5934 | 4.6409 | 4.6834 |
| (0.25, 0.375, 0.5) | 1.8336 | 2.5088 | 2.5685 | 4.5959 | 4.6507 | 4.7278 |
| (0.25, 0.375, 0.25) | 1.8249 | 2.5098 | 2.5675 | 4.5991 | 4.6479 | 4.7306 |
| (0.25, 0.375, −0.25) | 1.8301 | 2.5098 | 2.5671 | 4.5983 | 4.6455 | 4.7277 |
| (0.25, 0.375, 0) | 1.8182 | 2.5109 | 2.5662 | 4.6023 | 4.6419 | 4.7306 |
| (0, 0.375, 0.5) | 1.8323 | 2.5070 | 2.5638 | 4.6076 | 4.6530 | 4.7394 |
| (0, 0.375, −0.25) | 1.8288 | 2.5078 | 2.5629 | 4.6075 | 4.6536 | 4.7353 |
| (0, 0.375, 0.25) | 1.8320 | 2.5082 | 2.5624 | 4.6113 | 4.6443 | 4.7415 |
| (0, 0.375, 0) | 1.8264 | 2.5090 | 2.5614 | 4.6112 | 4.6446 | 4.7377 |
| (0.125, 0.375, 0.5) | 1.8315 | 2.5028 | 2.5613 | 4.6086 | 4.6540 | 4.7559 |
| (0.125, 0.375, 0.25) | 1.8236 | 2.5041 | 2.5601 | 4.6128 | 4.6463 | 4.7586 |
| (0.125, 0.375, −0.25) | 1.8311 | 2.5039 | 2.5598 | 4.6102 | 4.6515 | 4.7526 |
| (0.125, 0.375, 0) | 1.8228 | 2.5052 | 2.5585 | 4.6157 | 4.6423 | 4.7558 |
| (0.125, 0.5, 0.5) | 1.8430 | 2.5130 | 2.5469 | 4.6071 | 4.6567 | 4.7196 |
| (0.125, 0.5, 0.25) | 1.8353 | 2.5137 | 2.5462 | 4.6086 | 4.6542 | 4.7184 |
| (0.125, 0.5, −0.25) | 1.8432 | 2.5139 | 2.5455 | 4.6125 | 4.6486 | 4.7186 |
| (0, 0.5, 0.5) | 1.8431 | 2.5098 | 2.5393 | 4.6149 | 4.6592 | 4.7403 |
| (0.125, 0.5, 0) | 1.8319 | 2.5147 | 2.5448 | 4.6149 | 4.6450 | 4.7174 |
| (0, 0.5, 0.25) | 1.8432 | 2.5105 | 2.5381 | 4.6175 | 4.6535 | 4.7407 |
| (0, 0.5, 0) | 1.8396 | 2.5113 | 2.5370 | 4.6213 | 4.6462 | 4.7414 |

BoltzTraP2 returned 2.6490 eV for the valence band's top and 4.5147 eV for the conduction band's bottom. Their difference is a gap of 1.866 eV, against 1.263 eV in the run that relaxed the cell, which had rVV10 and other settings, and no Hubbard term. The gap is left as it is, with no hybrid's correction.

A series can swing between its points, so 40 further k-points beside the edges were calculated and kept out of the fit:

| k | V1 calculated | V1 fitted | C1 calculated | C1 fitted |
| --- | --- | --- | --- | --- |
| (0.009, −0.004, 0.011) | 2.6448 | 2.6448 | 4.5634 | 4.5634 |
| (0.006, 0.02, −0.028) | 2.6444 | 2.6444 | 4.5640 | 4.5639 |
| (−0.024, 0.012, 0.071) | 2.6449 | 2.6449 | 4.5630 | 4.5631 |
| (−0.044, 0.051, −0.057) | 2.6439 | 2.6439 | 4.5605 | 4.5609 |
| (0.009, −0.004, 0.261) | 2.6471 | 2.6471 | 4.5631 | 4.5631 |
| (0.006, 0.02, 0.222) | 2.6461 | 2.6462 | 4.5636 | 4.5637 |
| (−0.024, 0.012, 0.321) | 2.6477 | 2.6477 | 4.5623 | 4.5625 |
| (−0.044, 0.051, 0.193) | 2.6451 | 2.6451 | 4.5598 | 4.5604 |
| (0.009, −0.004, −0.489) | 2.6490 | 2.6490 | 4.5624 | 4.5624 |
| (0.006, 0.02, 0.472) | 2.6485 | 2.6486 | 4.5629 | 4.5629 |
| (−0.024, 0.012, −0.429) | 2.6486 | 2.6486 | 4.5626 | 4.5627 |
| (−0.044, 0.051, 0.443) | 2.6477 | 2.6477 | 4.5603 | 4.5607 |
| (0.134, −0.004, −0.489) | 2.6394 | 2.6394 | 4.5765 | 4.5765 |
| (0.131, 0.02, 0.472) | 2.6373 | 2.6374 | 4.5814 | 4.5810 |
| (0.101, 0.012, −0.429) | 2.6419 | 2.6420 | 4.5733 | 4.5732 |
| (0.081, 0.051, 0.443) | 2.6402 | 2.6402 | 4.5768 | 4.5765 |
| (0.134, −0.129, −0.489) | 2.6409 | 2.6410 | 4.5522 | 4.5521 |
| (0.131, −0.105, 0.472) | 2.6425 | 2.6426 | 4.5547 | 4.5550 |
| (0.101, −0.113, −0.429) | 2.6430 | 2.6430 | 4.5545 | 4.5547 |
| (0.081, −0.074, 0.443) | 2.6461 | 2.6461 | 4.5584 | 4.5589 |
| (0.384, −0.379, 0.261) | 2.5958 | 2.5958 | 4.5214 | 4.5215 |
| (0.381, −0.355, 0.222) | 2.5994 | 2.5994 | 4.5221 | 4.5219 |
| (0.351, −0.363, 0.321) | 2.5984 | 2.5984 | 4.5247 | 4.5247 |
| (0.331, −0.324, 0.193) | 2.6054 | 2.6053 | 4.5255 | 4.5254 |
| (0.384, −0.379, −0.489) | 2.5958 | 2.5958 | 4.5249 | 4.5249 |
| (0.381, −0.355, 0.472) | 2.5997 | 2.5997 | 4.5259 | 4.5257 |
| (0.351, −0.363, −0.429) | 2.5981 | 2.5981 | 4.5301 | 4.5301 |
| (0.331, −0.324, 0.443) | 2.6058 | 2.6057 | 4.5300 | 4.5298 |
| (−0.491, 0.496, 0.011) | 2.5840 | 2.5840 | 4.5228 | 4.5228 |
| (−0.494, −0.48, −0.028) | 2.5841 | 2.5841 | 4.5236 | 4.5236 |
| (0.476, −0.488, 0.071) | 2.5841 | 2.5841 | 4.5224 | 4.5225 |
| (0.456, −0.449, −0.057) | 2.5860 | 2.5860 | 4.5240 | 4.5242 |
| (−0.491, 0.496, 0.261) | 2.5847 | 2.5847 | 4.5186 | 4.5186 |
| (−0.494, −0.48, 0.222) | 2.5847 | 2.5847 | 4.5194 | 4.5193 |
| (0.476, −0.488, 0.321) | 2.5851 | 2.5851 | 4.5168 | 4.5169 |
| (0.456, −0.449, 0.193) | 2.5867 | 2.5867 | 4.5191 | 4.5194 |
| (−0.491, 0.496, −0.489) | 2.5854 | 2.5854 | 4.5147 | 4.5148 |
| (−0.494, −0.48, 0.472) | 2.5855 | 2.5855 | 4.5155 | 4.5156 |
| (0.476, −0.488, −0.429) | 2.5854 | 2.5853 | 4.5158 | 4.5158 |
| (0.456, −0.449, 0.443) | 2.5874 | 2.5874 | 4.5161 | 4.5163 |

Over all the bands, weighted by how near each level is to its edge, the root mean square miss is 0.9 meV. The series doesn't overshoot the calculated edges.

### Valleys and band edges

A valley is a minimum of a band's distance from the gap. Minima with a barrier of under 15 meV between them count as one valley, which is placed at a point of symmetry if it holds one, and its depth is that of its lowest point. These lie within 0.3 eV of their edge. Copies are those that symmetry makes, less any that are joined in that way, and more copies or bands hold more carriers at the same energy. Each band here holds one electron to a cell, since the two spins are counted apart.

| Carriers | k | Depth (eV) | Copies | Bands |
| --- | --- | --- | --- | --- |
| holes | (0, 0, 0.5) | 0.000 | 1 | 1 |
| holes | (0, 0, 0) | 0.095 | 1 | 1 |
| electrons | (0.5, 0.5, 0.5) | 0.000 | 1 | 1 |
| electrons | (0.5, 0, 0) | 0.091 | 1 | 1 |
| electrons | (0.5, 0.5, 0) | 0.098 | 1 | 1 |
| electrons | (0.5, 0.5, 0.5) | 0.130 | 1 | 1 |
| electrons | (0, 0, 0.5) | 0.161 | 1 | 1 |
| electrons | (0, 0, 0.5) | 0.298 | 1 | 1 |

The highest valence band is 0.11 eV wide among the calculated points, and the lowest conduction band 0.11 eV.

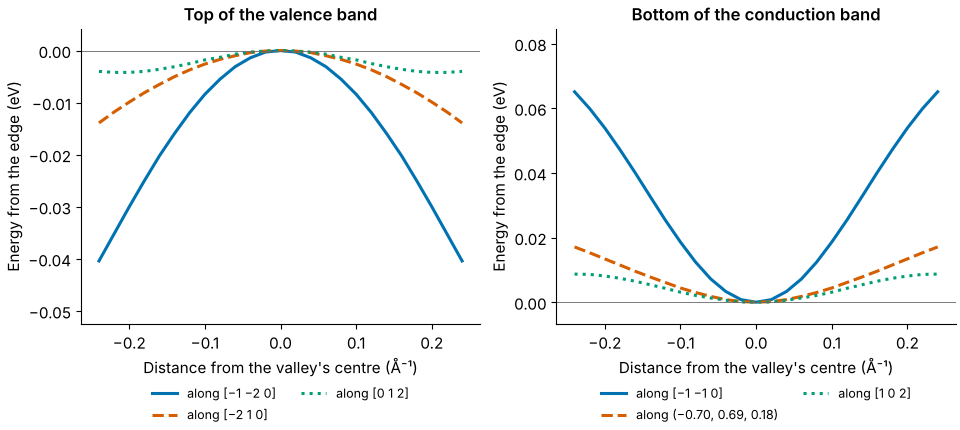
The interpolated bands of NaCr3Cl8O (F1) near each edge, in r²SCAN+U, along the three principal axes of that side's conductivity. Thick lines are the band at the edge, and thin ones any of the next three that come into view. The two panels have their own scales.

The band at the holes' edge, in eV from that edge, through k = (0, 0, 0.5):

| Distance (Å⁻¹) | Along [−1 −2 0] | Along [−2 1 0] | Along [0 1 2] |
| --- | --- | --- | --- |
| −0.24 | −0.0404 | −0.0139 | −0.0040 |
| −0.22 | −0.0352 | −0.0118 | −0.0042 |
| −0.20 | −0.0300 | −0.0099 | −0.0042 |
| −0.18 | −0.0250 | −0.0081 | −0.0040 |
| −0.16 | −0.0202 | −0.0065 | −0.0036 |
| −0.14 | −0.0159 | −0.0050 | −0.0031 |
| −0.12 | −0.0119 | −0.0037 | −0.0025 |
| −0.10 | −0.0084 | −0.0026 | −0.0018 |
| −0.08 | −0.0055 | −0.0017 | −0.0013 |
| −0.06 | −0.0031 | −0.0010 | −0.0007 |
| −0.04 | −0.0014 | −0.0004 | −0.0003 |
| −0.02 | −0.0003 | −0.0001 | −0.0001 |
| 0.00 | 0.0000 | 0.0000 | 0.0000 |
| 0.02 | −0.0003 | −0.0001 | −0.0001 |
| 0.04 | −0.0014 | −0.0004 | −0.0003 |
| 0.06 | −0.0031 | −0.0010 | −0.0007 |
| 0.08 | −0.0055 | −0.0017 | −0.0013 |
| 0.10 | −0.0084 | −0.0026 | −0.0018 |
| 0.12 | −0.0119 | −0.0037 | −0.0025 |
| 0.14 | −0.0159 | −0.0050 | −0.0031 |
| 0.16 | −0.0202 | −0.0065 | −0.0036 |
| 0.18 | −0.0250 | −0.0081 | −0.0040 |
| 0.20 | −0.0300 | −0.0099 | −0.0042 |
| 0.22 | −0.0352 | −0.0118 | −0.0042 |
| 0.24 | −0.0404 | −0.0139 | −0.0040 |

Its rise is its mean move away from the gap at ±0.04 Å⁻¹, and a parabola has m/mₑ = 3.81 eV Å² × k² over that rise. These masses are the fitted series' at this one point, and the next section's average over all the warm carriers. A rise that is smaller than the fit's miss of 0.9 meV gives only a rough one.

| Along | Rise (meV) | Mass (mₑ) |
| --- | --- | --- |
| [−1 −2 0] | 1.40 | 4.4 |
| [−2 1 0] | 0.40 | 15 |
| [0 1 2] | 0.30 | 20 |

The band at the electrons' edge, in eV from that edge, through k = (0.5, 0.5, 0.5):

| Distance (Å⁻¹) | Along [−1 −1 0] | Along (−0.70, 0.69, 0.18) | Along [1 0 2] |
| --- | --- | --- | --- |
| −0.24 | 0.0651 | 0.0171 | 0.0087 |
| −0.22 | 0.0599 | 0.0153 | 0.0086 |
| −0.20 | 0.0539 | 0.0134 | 0.0081 |
| −0.18 | 0.0472 | 0.0115 | 0.0074 |
| −0.16 | 0.0401 | 0.0096 | 0.0065 |
| −0.14 | 0.0327 | 0.0078 | 0.0054 |
| −0.12 | 0.0254 | 0.0061 | 0.0043 |
| −0.10 | 0.0186 | 0.0044 | 0.0031 |
| −0.08 | 0.0124 | 0.0030 | 0.0021 |
| −0.06 | 0.0072 | 0.0018 | 0.0013 |
| −0.04 | 0.0033 | 0.0008 | 0.0006 |
| −0.02 | 0.0008 | 0.0002 | 0.0001 |
| 0.00 | 0.0000 | 0.0000 | 0.0000 |
| 0.02 | 0.0008 | 0.0002 | 0.0001 |
| 0.04 | 0.0033 | 0.0008 | 0.0006 |
| 0.06 | 0.0072 | 0.0018 | 0.0013 |
| 0.08 | 0.0124 | 0.0030 | 0.0021 |
| 0.10 | 0.0186 | 0.0044 | 0.0031 |
| 0.12 | 0.0254 | 0.0061 | 0.0043 |
| 0.14 | 0.0327 | 0.0078 | 0.0054 |
| 0.16 | 0.0401 | 0.0096 | 0.0065 |
| 0.18 | 0.0472 | 0.0115 | 0.0074 |
| 0.20 | 0.0539 | 0.0134 | 0.0081 |
| 0.22 | 0.0599 | 0.0153 | 0.0086 |
| 0.24 | 0.0651 | 0.0171 | 0.0087 |

Its rises and masses are found in the same way. A rise that is smaller than the fit's miss gives only a rough mass.

| Along | Rise (meV) | Mass (mₑ) |
| --- | --- | --- |
| [−1 −1 0] | 3.30 | 1.8 |
| (−0.70, 0.69, 0.18) | 0.80 | 7.6 |
| [1 0 2] | 0.60 | 10 |

### Effective masses

The mass that counts for conduction averages over every valley and band that the carriers occupy. With one time τ between collisions, σ = ne²τ/m, so the calculated σ/τ and n give the tensor 1/m without any knowledge of τ.

For holes at 300 K, BoltzTraP2 returned these densities and conductivities, with σ/τ in 10¹⁶ S/(m s):

| Fermi level into the band (eV) | Holes per cm³ | xx | xy | xz | yy | yz | zz |
| --- | --- | --- | --- | --- | --- | --- | --- |
| −0.270 | 1.16×10¹⁶ | 0.0013 | 0.0010 | 0.0000 | 0.0031 | 0.0000 | 0.0000 |
| −0.250 | 2.51×10¹⁶ | 0.0027 | 0.0021 | 0.0000 | 0.0067 | 0.0000 | 0.0001 |
| −0.230 | 5.45×10¹⁶ | 0.0059 | 0.0046 | 0.0000 | 0.0145 | 0.0000 | 0.0002 |
| −0.210 | 1.18×10¹⁷ | 0.0128 | 0.0101 | 0.0000 | 0.0314 | −0.0001 | 0.0004 |
| −0.190 | 2.56×10¹⁷ | 0.0277 | 0.0218 | 0.0000 | 0.0681 | −0.0002 | 0.0008 |
| −0.170 | 5.54×10¹⁷ | 0.0600 | 0.0472 | −0.0001 | 0.1476 | −0.0005 | 0.0018 |
| −0.150 | 1.20×10¹⁸ | 0.1299 | 0.1023 | −0.0002 | 0.3197 | −0.0011 | 0.0040 |
| −0.130 | 2.60×10¹⁸ | 0.2808 | 0.2211 | −0.0004 | 0.6916 | −0.0023 | 0.0086 |
| −0.110 | 5.62×10¹⁸ | 0.6053 | 0.4768 | −0.0010 | 1.4924 | −0.0050 | 0.0185 |
| −0.090 | 1.21×10¹⁹ | 1.2970 | 1.0218 | −0.0020 | 3.2039 | −0.0107 | 0.0394 |
| −0.070 | 2.59×10¹⁹ | 2.7423 | 2.1619 | −0.0043 | 6.8037 | −0.0224 | 0.0824 |
| −0.050 | 5.46×10¹⁹ | 5.6439 | 4.4550 | −0.0089 | 14.1290 | −0.0453 | 0.1659 |

Between those rows, the 1.0×10¹⁷ holes per cm³ of a net doping of 10¹⁷ have this σ/τ, in the same unit:

```
    0.010822     0.008522    -0.000017
    0.008522     0.026634    -0.000090
   -0.000017    -0.000090     0.000332
```

Dividing by ne²/mₑ = 0.2818, also in that unit, gives 1/m in 1/mₑ:

```
    0.03840     0.03024    -0.00006
    0.03024     0.09452    -0.00032
   -0.00006    -0.00032     0.00118
```

Its principal masses are 9.3 along [1 2 0], over 30 along [2 −1 0] and over 30 along [0 1 2]. The conductivity mass of grains side by side is their harmonic mean, 22.4 mₑ. The Fermi level lies 0.214 eV from the edge, inside the gap, where one parabolic band of free electrons would hold 6.30×10¹⁵ per cm³. The density-of-states mass is therefore (1.00×10¹⁷/6.30×10¹⁵)^(2/3) = 6.31 mₑ.

With four different tenths of the k-points left out of the fit, though never the two at the edges, the conductivity mass is 22.36, 22.38, 22.39 and 22.39. Its largest change, 0.019 mₑ, is taken as the error from the sampling.

For electrons at 300 K, BoltzTraP2 returned these densities and conductivities, with σ/τ in 10¹⁶ S/(m s):

| Fermi level into the band (eV) | Electrons per cm³ | xx | xy | xz | yy | yz | zz |
| --- | --- | --- | --- | --- | --- | --- | --- |
| −0.266 | 1.14×10¹⁶ | 0.0036 | 0.0029 | 0.0000 | 0.0036 | 0.0001 | 0.0004 |
| −0.246 | 2.46×10¹⁶ | 0.0077 | 0.0062 | 0.0000 | 0.0079 | 0.0002 | 0.0009 |
| −0.226 | 5.34×10¹⁶ | 0.0167 | 0.0135 | 0.0001 | 0.0172 | 0.0005 | 0.0019 |
| −0.206 | 1.16×10¹⁷ | 0.0362 | 0.0292 | 0.0002 | 0.0372 | 0.0011 | 0.0041 |
| −0.186 | 2.51×10¹⁷ | 0.0785 | 0.0634 | 0.0004 | 0.0807 | 0.0025 | 0.0088 |
| −0.166 | 5.44×10¹⁷ | 0.1702 | 0.1373 | 0.0010 | 0.1748 | 0.0054 | 0.0190 |
| −0.146 | 1.18×10¹⁸ | 0.3685 | 0.2973 | 0.0021 | 0.3785 | 0.0116 | 0.0412 |
| −0.126 | 2.55×10¹⁸ | 0.7968 | 0.6430 | 0.0045 | 0.8186 | 0.0251 | 0.0891 |
| −0.106 | 5.51×10¹⁸ | 1.7186 | 1.3870 | 0.0098 | 1.7663 | 0.0541 | 0.1920 |
| −0.086 | 1.19×10¹⁹ | 3.6857 | 2.9752 | 0.0216 | 3.7910 | 0.1155 | 0.4112 |
| −0.066 | 2.54×10¹⁹ | 7.8095 | 6.3070 | 0.0476 | 8.0459 | 0.2427 | 0.8684 |
| −0.046 | 5.35×10¹⁹ | 16.1462 | 13.0518 | 0.1070 | 16.6914 | 0.4934 | 1.7844 |

Between those rows, the 1.0×10¹⁷ electrons per cm³ of a net doping of 10¹⁷ have this σ/τ, in the same unit:

```
    0.031285     0.025242     0.000176
    0.025242     0.032130     0.000988
    0.000176     0.000988     0.003501
```

Dividing by ne²/mₑ = 0.2818, also in that unit, gives 1/m in 1/mₑ:

```
    0.11102     0.08958     0.00062
    0.08958     0.11402     0.00351
    0.00062     0.00351     0.01242
```

Its principal masses are 4.9 along [1 1 0], over 30 along (0.70, −0.69, −0.18) and over 30 along [1 0 2]. The conductivity mass of grains side by side is their harmonic mean, 12.6 mₑ. The Fermi level lies 0.210 eV from the edge, inside the gap, where one parabolic band of free electrons would hold 7.58×10¹⁵ per cm³. The density-of-states mass is therefore (1.00×10¹⁷/7.58×10¹⁵)^(2/3) = 5.59 mₑ.

With four different tenths of the k-points left out of the fit, though never the two at the edges, the conductivity mass is 12.65, 12.71, 12.77 and 12.71. Its largest change, 0.14 mₑ, is taken as the error from the sampling. BoltzTraP2's four fits and sums, for both carriers, took 21 s on 4 CPUs (Intel Xeon @ 2.80GHz).

Hotter carriers reach further from the edge, where a band is no longer a parabola and other valleys begin:

| Carriers | T (K) | Lightest | Middle | Heaviest | Conductivity mass | Density-of-states mass |
| --- | --- | --- | --- | --- | --- | --- |
| holes | 300 | 9.28 | over 30 | over 30 | 22.4 | 6.31 |
| holes | 600 | 18.9 | over 30 | over 30 | over 30 | 5.59 |
| holes | 900 | 29.9 | over 30 | over 30 | over 30 | 4.84 |
| electrons | 300 | 4.95 | over 30 | over 30 | 12.6 | 5.59 |
| electrons | 600 | 8.99 | over 30 | over 30 | 22.7 | 5.75 |
| electrons | 900 | 11.5 | over 30 | over 30 | 29.3 | 5.60 |

### Polarons

A carrier in a polar crystal polarises the ions round it, and drags that cloud along. The coupling comes from the gap between the electronic permittivity ε∞ and the static one ε₀, which were calculated with the infrared response:

```
    3.018     0.001    -0.047
    0.001     3.743    -0.008
   -0.047    -0.008     3.856
```

```
    4.280     0.344    -0.183
    0.344     6.409    -0.035
   -0.183    -0.035     6.965
```

For long waves along x, y and z the longitudinal modes are the zeros of ε(ω), and each contributes a part of 1/ε∞ − 1/ε₀, here divided by three for the mean over the directions. The strongest are:

| Wave along | Energy (meV) | Frequency (THz) | Part of 1/ε∞ − 1/ε₀ |
| --- | --- | --- | --- |
| y | 47.0 | 11.36 | 0.0200 |
| x | 47.8 | 11.56 | 0.0103 |
| z | 83.8 | 20.26 | 0.0099 |
| z | 43.8 | 10.58 | 0.0083 |
| x | 27.4 | 6.62 | 0.0063 |
| z | 46.6 | 11.26 | 0.0047 |
| z | 38.7 | 9.35 | 0.0045 |
| z | 14.6 | 3.54 | 0.0044 |
| x | 16.4 | 3.97 | 0.0034 |
| y | 45.7 | 11.05 | 0.0033 |
| y | 40.3 | 9.74 | 0.0030 |
| x | 14.6 | 3.53 | 0.0028 |
| x | 15.4 | 3.73 | 0.0023 |
| x | 76.6 | 18.51 | 0.0022 |
| y | 14.5 | 3.50 | 0.0018 |
| x | 17.6 | 4.25 | 0.0017 |
| y | 45.4 | 10.99 | 0.0014 |
| y | 76.3 | 18.45 | 0.0012 |
| z | 4.9 | 1.18 | 0.0009 |
| y | 42.0 | 10.16 | 0.0008 |
| z | 6.8 | 1.64 | 0.0008 |
| y | 17.6 | 4.25 | 0.0008 |
| y | 20.6 | 4.97 | 0.0008 |
| z | 14.0 | 3.39 | 0.0007 |
| y | 33.7 | 8.16 | 0.0006 |
| z | 17.5 | 4.24 | 0.0006 |
| x | 24.2 | 5.85 | 0.0006 |
| y | 16.6 | 4.03 | 0.0006 |
| z | 15.3 | 3.69 | 0.0006 |
| z | 37.2 | 8.98 | 0.0005 |

All of them add up to 0.1082. They are replaced by the one phonon that a slow carrier would absorb as often, which is 32.6 meV at 300 K.

For holes, with their conductivity mass at 300 K, Fröhlich's coupling is α = (1/ε∞ − 1/ε₀) √(m Ry/ħω) = 0.1082 × √(22.4 × 13.606/0.0326) = 10.45. Feynman's model ties the carrier by a spring to a second particle that stands for the cloud, and chooses its two frequencies v and w, in units of ω, to make the energy least. At 0 K they are 13.76 and 1.19, which binds the polaron by 472 meV. At 300 K the free energy is least for 18.10 and 2.28. The length √(ħ/mω) is 3.2 Å, so the radius is 3.2 × √(3v/(2(v² − w²))) = 0.94 Å. That is under 5 Å, no more than a few bonds, so the continuum fails: its binding isn't to be believed, and its mass and mobility aren't given. Such a carrier is likely to trap itself on one site and move by hopping.

For electrons, with their conductivity mass at 300 K, Fröhlich's coupling is α = (1/ε∞ − 1/ε₀) √(m Ry/ħω) = 0.1082 × √(12.6 × 13.606/0.0326) = 7.85. Feynman's model ties the carrier by a spring to a second particle that stands for the cloud, and chooses its two frequencies v and w, in units of ω, to make the energy least. At 0 K they are 7.29 and 1.43, which binds the polaron by 308 meV. At 300 K the free energy is least for 12.16 and 2.98. The length √(ħ/mω) is 4.3 Å, so the radius is 4.3 × √(3v/(2(v² − w²))) = 1.6 Å. That is under 5 Å, no more than a few bonds, so the continuum fails: its binding isn't to be believed, and its mass and mobility aren't given. Such a carrier is likely to trap itself on one site and move by hopping.

| Carriers | T (K) | Phonon (meV) | α | v | w | Radius (Å) |
| --- | --- | --- | --- | --- | --- | --- |
| holes | 300 | 32.6 | 10.45 | 18.10 | 2.28 | 0.94 |
| holes | 600 | 33.5 | 10.32 | 21.96 | 5.52 | 0.86 |
| holes | 900 | 33.5 | 10.31 | 27.00 | 9.55 | 0.80 |
| electrons | 300 | 32.6 | 7.85 | 12.16 | 2.98 | 1.6 |
| electrons | 600 | 33.5 | 7.75 | 16.98 | 6.85 | 1.4 |
| electrons | 900 | 33.5 | 7.75 | 22.41 | 11.18 | 1.3 |

The model takes one round, parabolic band, with its mass at 300 K in every row, and one phonon, and leaves out the short-range pull of the lattice, which can trap a carrier even where the radius is large.

### The undoped crystal, and its dopants

A band holds carriers as N = 2(m kT/2πħ²)^(3/2) levels at its edge would, with m the density-of-states mass above. Heat then excites nᵢ = √(N_c N_v) exp(−E_g/2kT) of each kind. The gap is 1.866 eV, as these bands have it, and is kept at its value for atoms at rest.

| T (K) | N_c (per cm³) | N_v (per cm³) | E_g/2kT | nᵢ (per cm³) | Fermi level above the valence top (eV) |
| --- | --- | --- | --- | --- | --- |
| 300 | 3.31×10²⁰ | 3.98×10²⁰ | 36.09 | 77400 | 0.935 |
| 600 | 9.79×10²⁰ | 9.38×10²⁰ | 18.04 | 1.40×10¹³ | 0.932 |
| 900 | 1.73×10²¹ | 1.39×10²¹ | 12.03 | 9.25×10¹⁵ | 0.924 |

A singly charged acceptor that kept the band's shape would hold one of its holes as a hydrogen atom does. With the mean static permittivity of 5.884, it is bound by 13.606 eV × 22.4/5.884² = 8790 meV, at a radius of 0.529 Å × 5.884/22.4 = 0.14 Å. That is under 5 Å, too small for this picture, so the real level depends on the dopant and is likely to be deep.

A singly charged donor that kept the band's shape would hold one of its electrons as a hydrogen atom does. With the mean static permittivity of 5.884, it is bound by 13.606 eV × 12.6/5.884² = 4960 meV, at a radius of 0.529 Å × 5.884/12.6 = 0.25 Å. That is under 5 Å, too small for this picture, so the real level depends on the dopant and is likely to be deep.

### Limits

A mass's error bar is its largest change when a tenth of the k-points is left out of the fit. That covers the sampling alone, and not the functional or the model. Any open shell's filling is the one in which the run settled, and wasn't compared with others. No Boltzmann mobility is given. Moments that heat has disordered would scatter the carriers and change their bands, which this calculation leaves out. Whether the crystal can be doped is a question for its defects.

## The gap against temperature of NaCr3Cl8O in polymorph F1

Structure: S1 (P-1), 26 atoms; these results are for that ordering alone
Spins: parallel (Cr↑, Cr↑, Cr↑, Cr↑, Cr↑, Cr↑), held fully ordered at every temperature; U − J: Cr 2.2 eV, from the calculation of the Hubbard U

Atoms move even at 0 K, and that moves the band edges. The shift is found here by freezing the motion. In a supercell every phonon is given its root mean square amplitude at a temperature, with a random sign, and DFT gives the levels of that one arrangement. Each pattern of signs is calculated forward and reversed, which cancels every term that is odd in the displacements, and several patterns show how much is left of the cross terms between modes. The same signs serve at every temperature. Freezing the atoms is sound between levels that lie far more than a phonon's energy apart, and is rough for closer ones.

The levels are from VASP with r²SCAN+rVV10+U at a cutoff of 500 eV. The density is summed at the one wave vector (¼, ¼, ¼) of the supercell, which can split degenerate levels a little, and the wave vectors of the band edges are added with no weight. The weighted point alone sets the Fermi level, so the occupations that VASP prints at the others mean nothing, and the edges are found by counting bands. Only differences from the same supercell at rest are used. A single edge's shift is measured from the cell's mean electrostatic potential, and only the gap's is free of that reference.

### The magnetic state

The crystal's own cell was first run in r²SCAN+rVV10+U with its moment free, at 600 eV and on a 4×4×2 mesh. VASP's last line, and its levels at the edges, were:

```
   1 F= -.24637650E+03 E0= -.24637650E+03  d E =-.187601E-14  mag=    17.9997
 spin component 1
 k-point    11 :       0.0000    0.0000    0.5000
  band No.  band energies     occupation
    119       2.5406      1.00000
    120       2.6404      1.00000
    121       4.5550      0.00000
    122       4.6072      0.00000
 spin component 1
 k-point    20 :       0.5000    0.5000    0.5000
  band No.  band energies     occupation
    119       2.5232      1.00000
    120       2.5757      1.00000
    121       4.5060      0.00000
    122       4.6116      0.00000
```

The moments within the atoms' spheres, in μB, are +2.38 on Cr, +2.34 on Cr, +2.38 on Cr, +2.34 on Cr, +2.34 on Cr and +2.34 on Cr, and the gap is 1.866 eV. Every supercell is held at this cell's net moment, 18 μB for each cell in it, and takes these edges' wave vectors. The supercells' energies can't be compared with this one, as their cutoff and wave vectors differ.

### The supercells and their phonons

A displaced supercell samples only the phonons whose waves fit it, so it should be wide in every direction. Among the multiples of the cell of its size, the roundest was taken, and a smaller one to show how much the size matters.

| Supercell | Atoms | Rows, in the cell's vectors | Lengths (Å) | Volume (Å³) |
| --- | --- | --- | --- | --- |
| Main | 78 | 1 −1 0; 2 1 0; 0 0 1 | 8.90, 12.85, 15.31 | 1612 |
| Small | 26 | 1 0 0; 0 1 0; 0 0 1 | 5.99, 6.01, 15.31 | 537 |

The phonons come from PET-MAD, a potential learned from r²SCAN, which is the one meant here unless another is named, by displacements of 0.02 Å at DFT's lattice. Relaxed in it, the atoms moved by up to 0.42 Å, to another structure, so its curvatures were taken at DFT's own positions, where its forces reach 2.19 eV/Å. The main supercell has 231 modes besides the translations, of which 13 lie under 0.25 THz or are imaginary and are given no amplitude. Their frequencies in THz are:

```
8.38i 8.27i 8.27i 7.78i 7.76i 7.76i 2.57i 2.57i 2.16i 1.68i 0.65i 0.20i 0.20i 1.12 1.12 1.26
1.33 1.51 1.51 1.52 1.75 1.75 1.86 1.86 1.94 1.94 2.01 2.01 2.04 2.08 2.13 2.13
2.25 2.25 2.33 2.33 2.54 2.67 2.67 2.68 2.71 2.71 2.79 2.79 2.90 2.90 2.93 2.96
3.11 3.11 3.12 3.16 3.19 3.19 3.27 3.37 3.37 3.40 3.40 3.43 3.50 3.50 3.52 3.52
3.68 3.68 3.68 3.71 3.72 3.76 3.76 3.79 3.85 3.85 3.86 3.96 4.01 4.01 4.03 4.03
4.09 4.12 4.12 4.17 4.17 4.20 4.27 4.31 4.31 4.35 4.40 4.40 4.46 4.56 4.56 4.61
4.68 4.68 4.77 4.92 4.92 4.93 4.93 4.95 5.04 5.06 5.10 5.10 5.21 5.25 5.25 5.62
5.62 5.62 5.75 5.75 5.80 5.83 5.83 5.85 6.03 6.08 6.08 6.09 6.17 6.18 6.18 6.27
6.27 6.32 6.36 6.36 6.38 6.44 6.44 6.50 6.52 6.54 6.54 6.60 6.60 6.65 6.65 6.65
6.87 6.92 6.94 6.94 6.97 6.97 6.99 6.99 7.01 7.01 7.01 7.03 7.10 7.10 7.10 7.20
7.20 7.35 7.38 7.38 7.41 7.41 7.52 7.52 7.58 7.58 7.63 7.66 7.68 7.68 7.74 7.74
7.76 7.84 7.84 7.84 7.87 7.87 7.88 7.93 7.97 7.99 7.99 7.99 8.03 8.05 8.05 8.09
8.10 8.10 8.21 8.21 8.21 8.29 8.29 8.33 8.33 8.48 8.48 8.49 8.60 8.61 8.61 8.69
8.69 8.72 8.81 8.83 8.83 9.12 9.27 9.27 9.33 9.51 9.51 10.85 10.91 10.91 11.14 11.14
11.30 14.31 14.31 14.33 14.49 14.49 14.66
```

A mode of angular frequency ω has the mean square amplitude σ² = (ħ/2ω) coth(ħω/2kT), in coordinates weighted by the square root of the mass. Summed over the modes, that gives each element's root mean square displacement along one axis, in pm:

| T (K) | O | Na | Cl | Cr |
| --- | --- | --- | --- | --- |
| 0 | 5.8 | 7.9 | 5.5 | 4.5 |
| 75 | 6.4 | 9.4 | 6.4 | 5.7 |
| 150 | 7.4 | 12.1 | 8.0 | 7.3 |
| 300 | 9.6 | 16.6 | 10.8 | 10.1 |
| 600 | 13.2 | 23.3 | 15.1 | 14.2 |

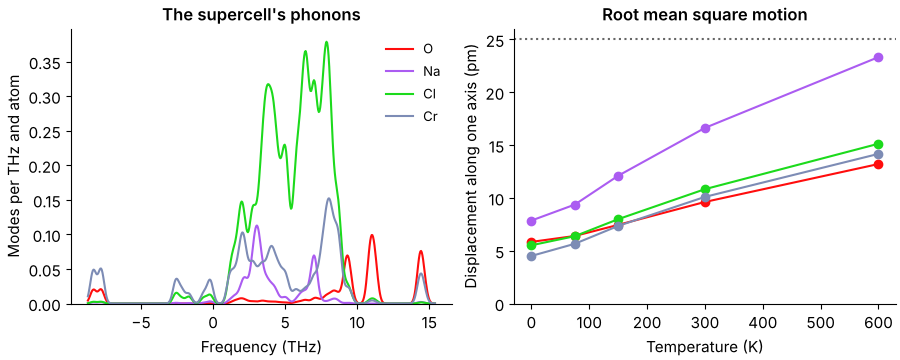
The phonons from which the supercell of 78 atoms is displaced, divided among the elements by their shares of each mode's kinetic energy (left), and each element's harmonic motion (right). Temperatures at which any element passes the dotted line aren't used.

Harmonic motion is taken as a guide only up to 25 pm, and the supercells are displaced as at 0, 300 and 600 K.

### The main supercell, of 78 atoms

At rest its 666 electrons fill 360 and 306 bands in the two spins. VASP's settings, its cycles and its levels round the gap were:

```
ENCUT = 500
EDIFF = 2.34e-05
NBANDS = 431
ISMEAR = 0
SIGMA = 0.02
ISPIN = 2
NUPDOWN = 54
LDAU = True
LDAUL = -1 -1 -1 2
LDAUU = 0.0 0.0 0.0 2.2
METAGGA = R2SCAN
LUSE_VDW = True
BPARAM = 11.95
CPARAM = 0.0093
ISYM = -1
```

```
       N       E                     dE             d eps       ncg     rms          rms(c)
DAV:   1     0.132021909338E+05    0.13202E+05   -0.27132E+05  6090   0.160E+03
DAV:   2     0.231302801768E+04   -0.10889E+05   -0.10310E+05  7755   0.975E+02
DAV:   3    -0.391605972438E+03   -0.27046E+04   -0.25238E+04 10215   0.570E+02
DAV:   4    -0.932598951347E+03   -0.54099E+03   -0.52070E+03 10110   0.340E+02
DAV:   5    -0.996471928431E+03   -0.63873E+02   -0.60765E+02 10125   0.133E+02
DAV:   6    -0.100754365558E+04   -0.11072E+02   -0.10419E+02 10080   0.290E+01    0.746E+01
DAV:   7    -0.728411703974E+03    0.27913E+03   -0.35173E+02  9285   0.984E+01    0.424E+01
DAV:   8    -0.732602061275E+03   -0.41904E+01   -0.11981E+02  9720   0.479E+01    0.333E+01
DAV:   9    -0.736596011904E+03   -0.39940E+01   -0.13827E+01  9090   0.172E+01    0.251E+01
DAV:  10    -0.737609733940E+03   -0.10137E+01   -0.98607E+00  9600   0.172E+01    0.797E+00
DAV:  11    -0.738670356487E+03   -0.10606E+01   -0.19736E+00  9525   0.769E+00    0.471E+00
DAV:  12    -0.738740052926E+03   -0.69696E-01   -0.40347E-01  9705   0.643E+00    0.187E+00
DAV:  13    -0.738749435885E+03   -0.93830E-02   -0.76946E-02  9750   0.148E+00    0.113E+00
DAV:  14    -0.738743947385E+03    0.54885E-02   -0.46277E-02  9345   0.783E-01    0.505E-01
DAV:  15    -0.738744880165E+03   -0.93278E-03   -0.12041E-02  9795   0.523E-01    0.281E-01
DAV:  16    -0.738744881695E+03   -0.15298E-05   -0.15054E-03  8940   0.273E-01    0.178E-01
DAV:  17    -0.738745107792E+03   -0.22610E-03   -0.65489E-04  8715   0.145E-01    0.815E-02
DAV:  18    -0.738745142907E+03   -0.35115E-04   -0.33150E-04  7470   0.154E-01    0.429E-02
DAV:  19    -0.738745160625E+03   -0.17718E-04   -0.28646E-05  4560   0.624E-02
   1 F= -.73874516E+03 E0= -.73874516E+03  d E =-.302805E-36  mag=    54.0001
```

```
 spin component 1
 k-point     2 :       0.0000    0.0000   -0.5000
  band No.  band energies     occupation
    355       2.5054      1.00000
    356       2.5054      1.00000
    357       2.5422      1.00000
    358       2.5715      1.00000
    359       2.5716      1.00000
    360       2.6419      1.00000
    361       4.5563      0.00000
    362       4.5784      0.00000
    363       4.5785      0.00000
    364       4.6086      0.00000
    365       4.6374      0.00000
    366       4.6375      0.00000
 spin component 1
 k-point     3 :       0.0000   -0.5000   -0.5000
  band No.  band energies     occupation
    355       2.5105      1.00000
    356       2.5106      1.00000
    357       2.5247      1.00000
    358       2.5772      1.00000
    359       2.5995      1.00000
    360       2.5997      1.00000
    361       4.5072      0.00000
    362       4.5919      0.00000
    363       4.5920      0.00000
    364       4.6127      0.00000
    365       4.6307      0.00000
    366       4.6356      0.00000
```
The first 8 conduction levels, from the gap outwards: 4.5072 4.5919 4.5920 4.6127 4.6307 4.6356 4.6444 4.6445

In the supercell's zone the valence edge lies at (0, 0, −0.5) in spin 1, and the conduction edge at (0, −0.5, −0.5) in spin 1. The gap at rest is 4.5072 − 2.6419 = 1.8653 eV, the energy is −738.7452 eV, and the root mean square force 0.093 eV/Å.

Vibrations mix levels that are closer than a phonon's energy, which here reaches 61 meV. So each edge is followed as the mean of a group of levels, cut off at the widest spacing that starts within 61 meV of the edge and ends beyond 35 meV. That is one level for the valence edge, at 2.6419 eV, and one level for the conduction edge, at 4.5072 eV. Their separation at rest is 1.8653 eV, and its change is taken as the gap's shift.

#### Main supercell at 0 K

Pattern 1, forward: 21 cycles, energy −736.3290 eV, root mean square force 0.680 eV/Å.

```
 spin component 1
 k-point     2 :       0.0000    0.0000   -0.5000
  band No.  band energies     occupation
    355       2.3606      1.00000
    356       2.5736      1.00000
    357       2.6688      1.00000
    358       2.7174      1.00000
    359       2.8805      1.00000
    360       3.0084      1.00000
    361       4.3240      0.00000
    362       4.3732      0.00000
    363       4.4310      0.00000
    364       4.4529      0.00000
    365       4.4804      0.00000
    366       4.5461      0.00000
 spin component 1
 k-point     3 :       0.0000   -0.5000   -0.5000
  band No.  band energies     occupation
    355       2.3589      1.00000
    356       2.5700      1.00000
    357       2.6736      1.00000
    358       2.7099      1.00000
    359       2.8784      1.00000
    360       3.0035      1.00000
    361       4.3202      0.00000
    362       4.3729      0.00000
    363       4.4177      0.00000
    364       4.4416      0.00000
    365       4.5054      0.00000
    366       4.5253      0.00000
```
The first 8 conduction levels, from the gap outwards: 4.3202 4.3729 4.4177 4.4416 4.5054 4.5253 4.5978 4.6279

Pattern 1, reversed: 19 cycles, energy −736.6042 eV, root mean square force 0.565 eV/Å.

```
 spin component 1
 k-point     2 :       0.0000    0.0000   -0.5000
  band No.  band energies     occupation
    355       2.4317      1.00000
    356       2.4599      1.00000
    357       2.4972      1.00000
    358       2.5542      1.00000
    359       2.6004      1.00000
    360       2.8248      1.00000
    361       4.3199      0.00000
    362       4.4107      0.00000
    363       4.4349      0.00000
    364       4.4974      0.00000
    365       4.5304      0.00000
    366       4.5741      0.00000
 spin component 1
 k-point     3 :       0.0000   -0.5000   -0.5000
  band No.  band energies     occupation
    355       2.4368      1.00000
    356       2.4709      1.00000
    357       2.4747      1.00000
    358       2.5654      1.00000
    359       2.5844      1.00000
    360       2.8211      1.00000
    361       4.3109      0.00000
    362       4.4050      0.00000
    363       4.4308      0.00000
    364       4.4914      0.00000
    365       4.5302      0.00000
    366       4.5782      0.00000
```
The first 8 conduction levels, from the gap outwards: 4.3109 4.4050 4.4308 4.4914 4.5302 4.5782 4.6087 4.6299

Pattern 2, forward: 19 cycles, energy −736.4817 eV, root mean square force 0.628 eV/Å.

```
 spin component 1
 k-point     2 :       0.0000    0.0000   -0.5000
  band No.  band energies     occupation
    355       2.4291      1.00000
    356       2.4614      1.00000
    357       2.4997      1.00000
    358       2.5597      1.00000
    359       2.6456      1.00000
    360       2.7062      1.00000
    361       4.4432      0.00000
    362       4.4865      0.00000
    363       4.5072      0.00000
    364       4.5547      0.00000
    365       4.6149      0.00000
    366       4.6599      0.00000
 spin component 1
 k-point     3 :       0.0000   -0.5000   -0.5000
  band No.  band energies     occupation
    355       2.4325      1.00000
    356       2.4556      1.00000
    357       2.5019      1.00000
    358       2.5557      1.00000
    359       2.6435      1.00000
    360       2.6979      1.00000
    361       4.4307      0.00000
    362       4.4725      0.00000
    363       4.5074      0.00000
    364       4.5677      0.00000
    365       4.6020      0.00000
    366       4.6449      0.00000
```
The first 8 conduction levels, from the gap outwards: 4.4307 4.4725 4.5074 4.5677 4.6020 4.6449 4.6869 4.7021

Pattern 2, reversed: 22 cycles, energy −736.6081 eV, root mean square force 0.573 eV/Å.

```
 spin component 1
 k-point     2 :       0.0000    0.0000   -0.5000
  band No.  band energies     occupation
    355       2.5280      1.00000
    356       2.5893      1.00000
    357       2.6478      1.00000
    358       2.6807      1.00000
    359       2.6991      1.00000
    360       2.7583      1.00000
    361       4.2290      0.00000
    362       4.3010      0.00000
    363       4.3544      0.00000
    364       4.4246      0.00000
    365       4.4412      0.00000
    366       4.5007      0.00000
 spin component 1
 k-point     3 :       0.0000   -0.5000   -0.5000
  band No.  band energies     occupation
    355       2.5345      1.00000
    356       2.5833      1.00000
    357       2.6433      1.00000
    358       2.6855      1.00000
    359       2.7173      1.00000
    360       2.7234      1.00000
    361       4.2211      0.00000
    362       4.2996      0.00000
    363       4.3511      0.00000
    364       4.4235      0.00000
    365       4.4424      0.00000
    366       4.4852      0.00000
```
The first 8 conduction levels, from the gap outwards: 4.2211 4.2996 4.3511 4.4235 4.4424 4.4852 4.5446 4.5550

Pattern 3, forward: 19 cycles, energy −736.8453 eV, root mean square force 0.477 eV/Å.

```
 spin component 1
 k-point     2 :       0.0000    0.0000   -0.5000
  band No.  band energies     occupation
    355       2.4124      1.00000
    356       2.5263      1.00000
    357       2.5528      1.00000
    358       2.5820      1.00000
    359       2.6702      1.00000
    360       2.7153      1.00000
    361       4.3735      0.00000
    362       4.4699      0.00000
    363       4.5167      0.00000
    364       4.5586      0.00000
    365       4.5634      0.00000
    366       4.5682      0.00000
 spin component 1
 k-point     3 :       0.0000   -0.5000   -0.5000
  band No.  band energies     occupation
    355       2.4124      1.00000
    356       2.5327      1.00000
    357       2.5559      1.00000
    358       2.5682      1.00000
    359       2.6750      1.00000
    360       2.6996      1.00000
    361       4.3724      0.00000
    362       4.4629      0.00000
    363       4.5085      0.00000
    364       4.5479      0.00000
    365       4.5507      0.00000
    366       4.5701      0.00000
```
The first 8 conduction levels, from the gap outwards: 4.3724 4.4629 4.5085 4.5479 4.5507 4.5701 4.5752 4.6094

Pattern 3, reversed: 19 cycles, energy −736.7688 eV, root mean square force 0.547 eV/Å.

```
 spin component 1
 k-point     2 :       0.0000    0.0000   -0.5000
  band No.  band energies     occupation
    355       2.4827      1.00000
    356       2.5188      1.00000
    357       2.5611      1.00000
    358       2.5868      1.00000
    359       2.6123      1.00000
    360       2.6875      1.00000
    361       4.4366      0.00000
    362       4.4774      0.00000
    363       4.5066      0.00000
    364       4.5122      0.00000
    365       4.5577      0.00000
    366       4.5717      0.00000
 spin component 1
 k-point     3 :       0.0000   -0.5000   -0.5000
  band No.  band energies     occupation
    355       2.4917      1.00000
    356       2.5083      1.00000
    357       2.5670      1.00000
    358       2.5841      1.00000
    359       2.6094      1.00000
    360       2.6733      1.00000
    361       4.4261      0.00000
    362       4.4633      0.00000
    363       4.5027      0.00000
    364       4.5235      0.00000
    365       4.5313      0.00000
    366       4.5898      0.00000
```
The first 8 conduction levels, from the gap outwards: 4.4261 4.4633 4.5027 4.5235 4.5313 4.5898 4.5965 4.6235

| Pattern | Separation, forward (eV) | Reversed (eV) | Their mean (eV) | Less that at rest (meV) | Valence edge's shift (meV) | Conduction edge's shift (meV) |
| --- | --- | --- | --- | --- | --- | --- |
| 1 | 1.3118 | 1.4861 | 1.3989 | −466.4 | +274.7 | −191.7 |
| 2 | 1.7245 | 1.4628 | 1.5936 | −271.7 | +90.3 | −181.3 |
| 3 | 1.6571 | 1.7386 | 1.6978 | −167.5 | +59.5 | −107.9 |

The mean shift of the gap is −301.8 meV, with a standard error of 87.6 meV over the 3 patterns.

#### Main supercell at 300 K

Pattern 1, forward: 22 cycles, energy −732.2413 eV, root mean square force 1.141 eV/Å.

```
 spin component 1
 k-point     2 :       0.0000    0.0000   -0.5000
  band No.  band energies     occupation
    355       2.6232      1.00000
    356       2.7144      1.00000
    357       2.7525      1.00000
    358       2.7698      1.00000
    359       3.1412      1.00000
    360       3.3854      1.00000
    361       4.1368      0.00000
    362       4.1891      0.00000
    363       4.2965      0.00000
    364       4.3572      0.00000
    365       4.3801      0.00000
    366       4.3961      0.00000
 spin component 1
 k-point     3 :       0.0000   -0.5000   -0.5000
  band No.  band energies     occupation
    355       2.6199      1.00000
    356       2.7181      1.00000
    357       2.7442      1.00000
    358       2.7726      1.00000
    359       3.1395      1.00000
    360       3.3827      1.00000
    361       4.1433      0.00000
    362       4.1969      0.00000
    363       4.2789      0.00000
    364       4.3378      0.00000
    365       4.3684      0.00000
    366       4.4319      0.00000
```
The first 8 conduction levels, from the gap outwards: 4.1433 4.1969 4.2789 4.3378 4.3684 4.4319 4.5110 4.5372

Pattern 1, reversed: 21 cycles, energy −732.9056 eV, root mean square force 0.971 eV/Å.

```
 spin component 1
 k-point     2 :       0.0000    0.0000   -0.5000
  band No.  band energies     occupation
    355       2.4579      1.00000
    356       2.4829      1.00000
    357       2.5753      1.00000
    358       2.7008      1.00000
    359       2.9541      1.00000
    360       2.9975      1.00000
    361       4.0768      0.00000
    362       4.1453      0.00000
    363       4.3050      0.00000
    364       4.3205      0.00000
    365       4.3693      0.00000
    366       4.4579      0.00000
 spin component 1
 k-point     3 :       0.0000   -0.5000   -0.5000
  band No.  band energies     occupation
    355       2.4602      1.00000
    356       2.4832      1.00000
    357       2.5702      1.00000
    358       2.6974      1.00000
    359       2.9592      1.00000
    360       2.9866      1.00000
    361       4.0704      0.00000
    362       4.1423      0.00000
    363       4.2994      0.00000
    364       4.3171      0.00000
    365       4.3807      0.00000
    366       4.4543      0.00000
```
The first 8 conduction levels, from the gap outwards: 4.0704 4.1423 4.2994 4.3171 4.3807 4.4543 4.4984 4.5320

Pattern 2, forward: 21 cycles, energy −732.8762 eV, root mean square force 0.940 eV/Å.

```
 spin component 1
 k-point     2 :       0.0000    0.0000   -0.5000
  band No.  band energies     occupation
    355       2.3397      1.00000
    356       2.3539      1.00000
    357       2.3946      1.00000
    358       2.4401      1.00000
    359       2.8510      1.00000
    360       2.9316      1.00000
    361       4.2159      0.00000
    362       4.3124      0.00000
    363       4.3942      0.00000
    364       4.4339      0.00000
    365       4.5262      0.00000
    366       4.5602      0.00000
 spin component 1
 k-point     3 :       0.0000   -0.5000   -0.5000
  band No.  band energies     occupation
    355       2.3427      1.00000
    356       2.3571      1.00000
    357       2.3871      1.00000
    358       2.4358      1.00000
    359       2.8463      1.00000
    360       2.9313      1.00000
    361       4.1880      0.00000
    362       4.3243      0.00000
    363       4.3902      0.00000
    364       4.4395      0.00000
    365       4.5251      0.00000
    366       4.5350      0.00000
```
The first 8 conduction levels, from the gap outwards: 4.1880 4.3243 4.3902 4.4395 4.5251 4.5350 4.5957 4.6160

Pattern 2, reversed: 22 cycles, energy −732.6898 eV, root mean square force 0.979 eV/Å.

```
 spin component 1
 k-point     2 :       0.0000    0.0000   -0.5000
  band No.  band energies     occupation
    355       2.6992      1.00000
    356       2.7263      1.00000
    357       2.7509      1.00000
    358       2.7995      1.00000
    359       2.8562      1.00000
    360       2.9631      1.00000
    361       3.9483      0.00000
    362       4.0636      0.00000
    363       4.1701      0.00000
    364       4.2621      0.00000
    365       4.2806      0.00000
    366       4.3172      0.00000
 spin component 1
 k-point     3 :       0.0000   -0.5000   -0.5000
  band No.  band energies     occupation
    355       2.7070      1.00000
    356       2.7324      1.00000
    357       2.7404      1.00000
    358       2.8041      1.00000
    359       2.8470      1.00000
    360       2.9500      1.00000
    361       3.9463      0.00000
    362       4.0659      0.00000
    363       4.1693      0.00000
    364       4.2484      0.00000
    365       4.2829      0.00000
    366       4.3207      0.00000
```
The first 8 conduction levels, from the gap outwards: 3.9463 4.0659 4.1693 4.2484 4.2829 4.3207 4.3392 4.3826

Pattern 3, forward: 20 cycles, energy −733.4010 eV, root mean square force 0.766 eV/Å.

```
 spin component 1
 k-point     2 :       0.0000    0.0000   -0.5000
  band No.  band energies     occupation
    355       2.3651      1.00000
    356       2.5277      1.00000
    357       2.6138      1.00000
    358       2.6708      1.00000
    359       2.7267      1.00000
    360       2.7653      1.00000
    361       4.2034      0.00000
    362       4.2756      0.00000
    363       4.3764      0.00000
    364       4.4283      0.00000
    365       4.4761      0.00000
    366       4.5018      0.00000
 spin component 1
 k-point     3 :       0.0000   -0.5000   -0.5000
  band No.  band energies     occupation
    355       2.3649      1.00000
    356       2.5273      1.00000
    357       2.6223      1.00000
    358       2.6611      1.00000
    359       2.7271      1.00000
    360       2.7535      1.00000
    361       4.2027      0.00000
    362       4.2854      0.00000
    363       4.3656      0.00000
    364       4.4021      0.00000
    365       4.4660      0.00000
    366       4.4874      0.00000
```
The first 8 conduction levels, from the gap outwards: 4.2027 4.2854 4.3656 4.4021 4.4660 4.4874 4.5158 4.5302

Pattern 3, reversed: 19 cycles, energy −733.3071 eV, root mean square force 0.847 eV/Å.

```
 spin component 1
 k-point     2 :       0.0000    0.0000   -0.5000
  band No.  band energies     occupation
    355       2.4752      1.00000
    356       2.5579      1.00000
    357       2.5978      1.00000
    358       2.6678      1.00000
    359       2.7686      1.00000
    360       2.8209      1.00000
    361       4.2745      0.00000
    362       4.3062      0.00000
    363       4.3587      0.00000
    364       4.3894      0.00000
    365       4.4487      0.00000
    366       4.4571      0.00000
 spin component 1
 k-point     3 :       0.0000   -0.5000   -0.5000
  band No.  band energies     occupation
    355       2.4800      1.00000
    356       2.5502      1.00000
    357       2.5983      1.00000
    358       2.6630      1.00000
    359       2.7739      1.00000
    360       2.8080      1.00000
    361       4.2785      0.00000
    362       4.2937      0.00000
    363       4.3532      0.00000
    364       4.3948      0.00000
    365       4.4078      0.00000
    366       4.4519      0.00000
```
The first 8 conduction levels, from the gap outwards: 4.2785 4.2937 4.3532 4.3948 4.4078 4.4519 4.4937 4.5093

| Pattern | Separation, forward (eV) | Reversed (eV) | Their mean (eV) | Less that at rest (meV) | Valence edge's shift (meV) | Conduction edge's shift (meV) |
| --- | --- | --- | --- | --- | --- | --- |
| 1 | 0.7579 | 1.0729 | 0.9154 | −949.9 | +549.5 | −400.4 |
| 2 | 1.2564 | 0.9832 | 1.1198 | −745.5 | +305.4 | −440.1 |
| 3 | 1.4374 | 1.4576 | 1.4475 | −417.8 | +151.2 | −266.6 |

The mean shift of the gap is −704.4 meV, with a standard error of 155.0 meV over the 3 patterns.

#### Main supercell at 600 K

Pattern 1, forward: 21 cycles, energy −725.9896 eV, root mean square force 1.721 eV/Å.

```
 spin component 1
 k-point     2 :       0.0000    0.0000   -0.5000
  band No.  band energies     occupation
    355       2.7754      1.00000
    356       2.7963      1.00000
    357       2.8566      1.00000
    358       3.1814      1.00000
    359       3.3921      1.00000
    360       3.8130      0.99937
    361       3.9023      0.00101
    362       4.0322      0.00000
    363       4.1485      0.00000
    364       4.2311      0.00000
    365       4.2658      0.00000
    366       4.3033      0.00000
 spin component 1
 k-point     3 :       0.0000   -0.5000   -0.5000
  band No.  band energies     occupation
    355       2.7763      1.00000
    356       2.8016      1.00000
    357       2.8490      1.00000
    358       3.1847      1.00000
    359       3.3920      1.00000
    360       3.8117      0.99955
    361       3.9209      0.00001
    362       4.0393      0.00000
    363       4.1116      0.00000
    364       4.2126      0.00000
    365       4.2646      0.00000
    366       4.3426      0.00000
```
The first 8 conduction levels, from the gap outwards: 3.9209 4.0393 4.1116 4.2126 4.2646 4.3426 4.3912 4.4417

Pattern 1, reversed: 21 cycles, energy −727.4980 eV, root mean square force 1.436 eV/Å.

```
 spin component 1
 k-point     2 :       0.0000    0.0000   -0.5000
  band No.  band energies     occupation
    355       2.5085      1.00000
    356       2.6540      1.00000
    357       2.7047      1.00000
    358       2.8339      1.00000
    359       3.1240      1.00000
    360       3.2504      1.00000
    361       3.8516      0.00000
    362       3.8834      0.00000
    363       4.1783      0.00000
    364       4.2274      0.00000
    365       4.2436      0.00000
    366       4.3175      0.00000
 spin component 1
 k-point     3 :       0.0000   -0.5000   -0.5000
  band No.  band energies     occupation
    355       2.5090      1.00000
    356       2.6405      1.00000
    357       2.7146      1.00000
    358       2.8292      1.00000
    359       3.1251      1.00000
    360       3.2457      1.00000
    361       3.8455      0.00000
    362       3.8834      0.00000
    363       4.1753      0.00000
    364       4.2222      0.00000
    365       4.2484      0.00000
    366       4.3193      0.00000
```
The first 8 conduction levels, from the gap outwards: 3.8455 3.8834 4.1753 4.2222 4.2484 4.3193 4.3480 4.3981

Pattern 2, forward: 23 cycles, energy −727.7046 eV, root mean square force 1.287 eV/Å.

```
 spin component 1
 k-point     2 :       0.0000    0.0000   -0.5000
  band No.  band energies     occupation
    355       2.3277      1.00000
    356       2.3922      1.00000
    357       2.4498      1.00000
    358       2.5633      1.00000
    359       3.0162      1.00000
    360       3.0622      1.00000
    361       3.9623      0.00000
    362       4.1096      0.00000
    363       4.2322      0.00000
    364       4.2852      0.00000
    365       4.4120      0.00000
    366       4.4403      0.00000
 spin component 1
 k-point     3 :       0.0000   -0.5000   -0.5000
  band No.  band energies     occupation
    355       2.3146      1.00000
    356       2.3855      1.00000
    357       2.4533      1.00000
    358       2.5655      1.00000
    359       3.0059      1.00000
    360       3.0683      1.00000
    361       3.9422      0.00000
    362       4.1111      0.00000
    363       4.2416      0.00000
    364       4.2724      0.00000
    365       4.3988      0.00000
    366       4.4466      0.00000
```
The first 8 conduction levels, from the gap outwards: 3.9422 4.1111 4.2416 4.2724 4.3988 4.4466 4.4851 4.5121

Pattern 2, reversed: 23 cycles, energy −726.8815 eV, root mean square force 1.435 eV/Å.

```
 spin component 1
 k-point     2 :       0.0000    0.0000   -0.5000
  band No.  band energies     occupation
    355       2.8061      1.00000
    356       2.8366      1.00000
    357       2.8644      1.00000
    358       2.9093      1.00000
    359       2.9745      1.00000
    360       3.1470      1.00000
    361       3.7005      0.00000
    362       3.8597      0.00000
    363       4.0257      0.00000
    364       4.0841      0.00000
    365       4.1290      0.00000
    366       4.1693      0.00000
 spin component 1
 k-point     3 :       0.0000   -0.5000   -0.5000
  band No.  band energies     occupation
    355       2.8124      1.00000
    356       2.8406      1.00000
    357       2.8595      1.00000
    358       2.9172      1.00000
    359       2.9610      1.00000
    360       3.1355      1.00000
    361       3.6995      0.00000
    362       3.8617      0.00000
    363       4.0250      0.00000
    364       4.0867      0.00000
    365       4.1237      0.00000
    366       4.1619      0.00000
```
The first 8 conduction levels, from the gap outwards: 3.6995 3.8617 4.0250 4.0867 4.1237 4.1619 4.1713 4.2498

Pattern 3, forward: 22 cycles, energy −728.4710 eV, root mean square force 1.076 eV/Å.

```
 spin component 1
 k-point     2 :       0.0000    0.0000   -0.5000
  band No.  band energies     occupation
    355       2.3318      1.00000
    356       2.5256      1.00000
    357       2.6834      1.00000
    358       2.7365      1.00000
    359       2.8146      1.00000
    360       2.8960      1.00000
    361       4.0287      0.00000
    362       4.0431      0.00000
    363       4.2230      0.00000
    364       4.2423      0.00000
    365       4.3126      0.00000
    366       4.4291      0.00000
 spin component 1
 k-point     3 :       0.0000   -0.5000   -0.5000
  band No.  band energies     occupation
    355       2.3305      1.00000
    356       2.5258      1.00000
    357       2.6962      1.00000
    358       2.7249      1.00000
    359       2.8070      1.00000
    360       2.8920      1.00000
    361       4.0334      0.00000
    362       4.0445      0.00000
    363       4.2106      0.00000
    364       4.2324      0.00000
    365       4.3040      0.00000
    366       4.4045      0.00000
```
The first 8 conduction levels, from the gap outwards: 4.0334 4.0445 4.2106 4.2324 4.3040 4.4045 4.4498 4.4581

Pattern 3, reversed: 19 cycles, energy −728.2708 eV, root mean square force 1.189 eV/Å.

```
 spin component 1
 k-point     2 :       0.0000    0.0000   -0.5000
  band No.  band energies     occupation
    355       2.4616      1.00000
    356       2.5878      1.00000
    357       2.6133      1.00000
    358       2.7591      1.00000
    359       2.9173      1.00000
    360       2.9588      1.00000
    361       4.1166      0.00000
    362       4.1484      0.00000
    363       4.2132      0.00000
    364       4.2281      0.00000
    365       4.2855      0.00000
    366       4.3100      0.00000
 spin component 1
 k-point     3 :       0.0000   -0.5000   -0.5000
  band No.  band energies     occupation
    355       2.4651      1.00000
    356       2.5812      1.00000
    357       2.6112      1.00000
    358       2.7565      1.00000
    359       2.9232      1.00000
    360       2.9472      1.00000
    361       4.1177      0.00000
    362       4.1461      0.00000
    363       4.2009      0.00000
    364       4.2310      0.00000
    365       4.2574      0.00000
    366       4.3009      0.00000
```
The first 8 conduction levels, from the gap outwards: 4.1177 4.1461 4.2009 4.2310 4.2574 4.3009 4.3652 4.3806

| Pattern | Separation, forward (eV) | Reversed (eV) | Their mean (eV) | Less that at rest (meV) | Valence edge's shift (meV) | Conduction edge's shift (meV) |
| --- | --- | --- | --- | --- | --- | --- |
| 1 | 0.1079 | 0.5951 | 0.3515 | −1513.8 | +889.8 | −624.0 |
| 2 | 0.8800 | 0.5525 | 0.7163 | −1149.0 | +462.7 | −686.4 |
| 3 | 1.1374 | 1.1589 | 1.1482 | −717.1 | +285.5 | −431.7 |

The mean shift of the gap is −1126.7 meV, with a standard error of 230.2 meV over the 3 patterns.

### The small supercell, of 26 atoms

At rest its 222 electrons fill 120 and 102 bands in the two spins. VASP's settings, its cycles and its levels round the gap were:

```
ENCUT = 500
EDIFF = 7.8e-06
NBANDS = 144
ISMEAR = 0
SIGMA = 0.02
ISPIN = 2
NUPDOWN = 18
LDAU = True
LDAUL = -1 -1 -1 2
LDAUU = 0.0 0.0 0.0 2.2
METAGGA = R2SCAN
LUSE_VDW = True
BPARAM = 11.95
CPARAM = 0.0093
ISYM = -1
```

```
       N       E                     dE             d eps       ncg     rms          rms(c)
DAV:   1     0.434072661577E+04    0.43407E+04   -0.91222E+04  2000   0.160E+03
DAV:   2     0.724212900544E+03   -0.36165E+04   -0.34302E+04  2624   0.956E+02
DAV:   3    -0.153696014024E+03   -0.87791E+03   -0.82130E+03  3304   0.552E+02
DAV:   4    -0.314048210936E+03   -0.16035E+03   -0.15438E+03  3280   0.317E+02
DAV:   5    -0.332756045185E+03   -0.18708E+02   -0.17511E+02  3336   0.100E+02
DAV:   6    -0.336230158711E+03   -0.34741E+01   -0.32288E+01  3376   0.245E+01    0.430E+01
DAV:   7    -0.243170557947E+03    0.93060E+02   -0.11791E+02  3072   0.992E+01    0.243E+01
DAV:   8    -0.244698718309E+03   -0.15282E+01   -0.38731E+01  3224   0.481E+01    0.191E+01
DAV:   9    -0.246021118359E+03   -0.13224E+01   -0.42356E+00  3056   0.166E+01    0.142E+01
DAV:  10    -0.246364179851E+03   -0.34306E+00   -0.32928E+00  3200   0.170E+01    0.469E+00
DAV:  11    -0.246731947934E+03   -0.36777E+00   -0.61686E-01  3176   0.764E+00    0.269E+00
DAV:  12    -0.246749475403E+03   -0.17527E-01   -0.13169E-01  3216   0.610E+00    0.109E+00
DAV:  13    -0.246752548328E+03   -0.30729E-02   -0.24291E-02  3240   0.140E+00    0.619E-01
DAV:  14    -0.246750534445E+03    0.20139E-02   -0.14797E-02  3088   0.672E-01    0.304E-01
DAV:  15    -0.246750810240E+03   -0.27579E-03   -0.37696E-03  3232   0.482E-01    0.158E-01
DAV:  16    -0.246750803201E+03    0.70389E-05   -0.46593E-04  2968   0.263E-01    0.102E-01
DAV:  17    -0.246750884426E+03   -0.81225E-04   -0.23160E-04  2904   0.140E-01    0.476E-02
DAV:  18    -0.246750907556E+03   -0.23130E-04   -0.84288E-05  2344   0.126E-01    0.264E-02
DAV:  19    -0.246750912292E+03   -0.47357E-05   -0.81062E-06  1480   0.618E-02
   1 F= -.24675091E+03 E0= -.24675091E+03  d E =-.785040E-12  mag=    17.9995
```

```
 spin component 1
 k-point     2 :       0.0000    0.0000   -0.5000
  band No.  band energies     occupation
    115       1.2210      1.00000
    116       1.3840      1.00000
    117       1.7565      1.00000
    118       1.7610      1.00000
    119       2.5628      1.00000
    120       2.6621      0.98238
    121       4.5588      0.00000
    122       4.6193      0.00000
    123       4.6716      0.00000
    124       4.6841      0.00000
    125       4.7594      0.00000
    126       4.8109      0.00000
 spin component 1
 k-point     3 :      -0.5000   -0.5000   -0.5000
  band No.  band energies     occupation
    115       1.2308      1.00000
    116       1.3093      1.00000
    117       1.7591      1.00000
    118       1.8455      1.00000
    119       2.5470      1.00000
    120       2.5976      1.00000
    121       4.5113      0.00000
    122       4.6252      0.00000
    123       4.6409      0.00000
    124       4.6436      0.00000
    125       4.7494      0.00000
    126       4.8570      0.00000
```

In the supercell's zone the valence edge lies at (0, 0, −0.5) in spin 1, and the conduction edge at (−0.5, −0.5, −0.5) in spin 1. The gap at rest is 4.5113 − 2.6621 = 1.8492 eV, the energy is −246.7509 eV, and the root mean square force 0.126 eV/Å.

Vibrations mix levels that are closer than a phonon's energy, which here reaches 61 meV. So each edge is followed as the mean of a group of levels, cut off at the widest spacing that starts within 61 meV of the edge and ends beyond 35 meV. That is one level for the valence edge, at 2.6621 eV, and one level for the conduction edge, at 4.5113 eV. Their separation at rest is 1.8492 eV, and its change is taken as the gap's shift.

#### Small supercell at 300 K

Pattern 1, forward: 21 cycles, energy −245.0167 eV, root mean square force 0.969 eV/Å.

```
 spin component 1
 k-point     2 :       0.0000    0.0000   -0.5000
  band No.  band energies     occupation
    115       1.4821      1.00000
    116       1.6386      1.00000
    117       1.8954      1.00000
    118       2.2327      1.00000
    119       2.5727      1.00000
    120       2.9539      1.00000
    121       4.4310      0.00000
    122       4.5934      0.00000
    123       4.6365      0.00000
    124       4.6503      0.00000
    125       4.7604      0.00000
    126       4.8237      0.00000
 spin component 1
 k-point     3 :      -0.5000   -0.5000   -0.5000
  band No.  band energies     occupation
    115       1.4311      1.00000
    116       1.6553      1.00000
    117       1.9422      1.00000
    118       2.2894      1.00000
    119       2.5548      1.00000
    120       2.9070      1.00000
    121       4.4039      0.00000
    122       4.5269      0.00000
    123       4.5943      0.00000
    124       4.6327      0.00000
    125       4.7459      0.00000
    126       4.7657      0.00000
```

Pattern 1, reversed: 22 cycles, energy −245.1869 eV, root mean square force 0.814 eV/Å.

```
 spin component 1
 k-point     2 :       0.0000    0.0000   -0.5000
  band No.  band energies     occupation
    115       1.3752      1.00000
    116       1.4234      1.00000
    117       1.9065      1.00000
    118       1.9349      1.00000
    119       2.6400      1.00000
    120       2.8237      1.00000
    121       4.0226      0.00000
    122       4.3845      0.00000
    123       4.5480      0.00000
    124       4.5738      0.00000
    125       4.6573      0.00000
    126       4.8343      0.00000
 spin component 1
 k-point     3 :      -0.5000   -0.5000   -0.5000
  band No.  band energies     occupation
    115       1.4071      1.00000
    116       1.4352      1.00000
    117       1.9023      1.00000
    118       1.9561      1.00000
    119       2.6359      1.00000
    120       2.7636      1.00000
    121       4.0085      0.00000
    122       4.3817      0.00000
    123       4.5007      0.00000
    124       4.5726      0.00000
    125       4.6101      0.00000
    126       4.8410      0.00000
```

Pattern 2, forward: 19 cycles, energy −245.3696 eV, root mean square force 0.637 eV/Å.

```
 spin component 1
 k-point     2 :       0.0000    0.0000   -0.5000
  band No.  band energies     occupation
    115       1.3023      1.00000
    116       1.5511      1.00000
    117       1.7264      1.00000
    118       1.7688      1.00000
    119       2.4689      1.00000
    120       2.7237      1.00000
    121       4.4527      0.00000
    122       4.4846      0.00000
    123       4.6776      0.00000
    124       4.7227      0.00000
    125       4.8010      0.00000
    126       5.0395      0.00000
 spin component 1
 k-point     3 :      -0.5000   -0.5000   -0.5000
  band No.  band energies     occupation
    115       1.3960      1.00000
    116       1.4836      1.00000
    117       1.7348      1.00000
    118       1.8480      1.00000
    119       2.4425      1.00000
    120       2.6540      1.00000
    121       4.4182      0.00000
    122       4.4550      0.00000
    123       4.5857      0.00000
    124       4.6543      0.00000
    125       4.8054      0.00000
    126       4.9688      0.00000
```

Pattern 2, reversed: 19 cycles, energy −245.4529 eV, root mean square force 0.677 eV/Å.

```
 spin component 1
 k-point     2 :       0.0000    0.0000   -0.5000
  band No.  band energies     occupation
    115       1.3449      1.00000
    116       1.4790      1.00000
    117       1.8592      1.00000
    118       1.9055      1.00000
    119       2.5609      1.00000
    120       2.7153      1.00000
    121       4.0927      0.00000
    122       4.1669      0.00000
    123       4.4422      0.00000
    124       4.5142      0.00000
    125       4.6956      0.00000
    126       4.8595      0.00000
 spin component 1
 k-point     3 :      -0.5000   -0.5000   -0.5000
  band No.  band energies     occupation
    115       1.3289      1.00000
    116       1.3715      1.00000
    117       1.8764      1.00000
    118       1.9681      1.00000
    119       2.5480      1.00000
    120       2.6779      1.00000
    121       4.0843      0.00000
    122       4.1426      0.00000
    123       4.4157      0.00000
    124       4.4782      0.00000
    125       4.6711      0.00000
    126       4.8486      0.00000
```

| Pattern | Separation, forward (eV) | Reversed (eV) | Their mean (eV) | Less that at rest (meV) | Valence edge's shift (meV) | Conduction edge's shift (meV) |
| --- | --- | --- | --- | --- | --- | --- |
| 1 | 1.4500 | 1.1848 | 1.3174 | −531.8 | +226.7 | −305.1 |
| 2 | 1.6945 | 1.3690 | 1.5317 | −317.5 | +57.4 | −260.1 |

The mean shift of the gap is −424.6 meV, with a standard error of 107.2 meV over the 2 patterns.

### Wider groups of levels

Displacements also make the edge's levels repel those a little further out. That narrows the gap in the real crystal too, but a supercell holds only a few of those levels, and one that happens to lie close can push far too hard. In a flat band the outermost level is also just that of the site which the displacements favour most. The mean of a wider group, cut off at the widest spacing between 0.15 and 0.35 eV from the edge, has none of these effects among its own levels, real or not, though it keeps those with deeper ones, and may take in other bands that move differently. Its difference from the edge's own shift is counted as an error. In the main supercell the wide groups have 6 and 8 of the valence and conduction levels, whose means lie 2.0510 eV apart at rest. In the small supercell the wide groups have 2 and 5 of the valence and conduction levels, whose means lie 2.0216 eV apart at rest.

| Supercell | T (K) | Pattern | Separation, forward (eV) | Reversed (eV) | Their mean less that at rest (meV) |
| --- | --- | --- | --- | --- | --- |
| Main | 0 | 1 | 1.7746 | 1.9368 | −195.4 |
| Main | 0 | 2 | 2.0265 | 1.7648 | −155.4 |
| Main | 0 | 3 | 1.9481 | 1.9572 | −98.4 |
| Main | 300 | 1 | 1.4529 | 1.6421 | −503.5 |
| Main | 300 | 2 | 1.8999 | 1.4202 | −391.0 |
| Main | 300 | 3 | 1.7953 | 1.7498 | −278.5 |
| Main | 600 | 1 | 1.0798 | 1.3341 | −844.1 |
| Main | 600 | 2 | 1.6660 | 1.1245 | −655.8 |
| Main | 600 | 3 | 1.6025 | 1.5337 | −483.0 |
| Small | 300 | 1 | 1.8174 | 1.6829 | −271.5 |
| Small | 300 | 2 | 1.9874 | 1.7203 | −167.8 |

### The amplitudes against DFT's forces

The displaced supercells also test the amplitudes. DFT's forces F do the work W = −F·u against the displacements u, which for harmonic motion is twice the energy E above rest. So 2E − W/2 is the quadratic part of DFT's energy, which should equal the potential's harmonic energy, and W/2 − E is the quartic part.

| T (K) | Pattern | Potential's harmonic energy (eV) | E, mean of the pair (eV) | W, mean of the pair (eV) | Quadratic part (eV) | Quartic part (eV) |
| --- | --- | --- | --- | --- | --- | --- |
| 0 | 1 | 1.328 | 2.279 | 4.594 | 2.260 | 0.019 |
| 0 | 2 | 1.328 | 2.200 | 4.420 | 2.191 | 0.010 |
| 0 | 3 | 1.328 | 1.938 | 3.887 | 1.933 | 0.005 |
| 300 | 1 | 3.065 | 6.172 | 12.676 | 6.005 | 0.166 |
| 300 | 2 | 3.065 | 5.962 | 12.029 | 5.910 | 0.052 |
| 300 | 3 | 3.065 | 5.391 | 10.844 | 5.360 | 0.031 |
| 600 | 1 | 5.762 | 12.001 | 25.195 | 11.405 | 0.596 |
| 600 | 2 | 5.762 | 11.452 | 23.191 | 11.309 | 0.143 |
| 600 | 3 | 5.762 | 10.374 | 21.009 | 10.244 | 0.130 |

The mean work over twice the potential's mean harmonic energy is r = 1.619 at 0 K, r = 1.933 at 300 K and r = 2.007 at 600 K. A ratio above 1, from either part, means that DFT's own amplitudes would be smaller. Their squares, and with them the shift, go as 1/√r at 0 K and nearer to 1/r when warm.

### Polar waves longer than the supercell

A periodic supercell holds no wave longer than itself, and so misses the long-range field of those longitudinal optical phonons, which binds a free electron and a free hole. That part is added by Fröhlich's model, to lowest order, over a sphere of wave vectors with the volume of the supercell's zone. Its radius is q = (6π²/1612)^(1/3) = 0.3324 Å⁻¹. A phonon of energy ħω and strength s moves an edge of mass m into the gap by s (e²k/π) [(n + 1) arctan(q/k) + (n/2) ln|(q − k)/(q + k)|], where k = √(2mω/ħ), n is its Bose occupation and e² = 14.400 eV Å. The second term, for absorption, works against the first, so this part need not grow on warming. Its singularity at q = k is rounded off over a tenth of k.

The phonons and strengths are the poles of the inverse of the direction-averaged permittivity, from this structure's Born charges, modes at Γ and electronic permittivity, ε∞ = 3.539. Those three are taken from the calculation of the permittivity and Born charges, by perturbation theory and finite displacements. The strengths add up to 0.1126, which is 1/ε∞ less the inverse of the static permittivity. The bands' curvatures are second differences of VASP's r²SCAN levels in the relaxed structure, at each edge and 0.05 Å⁻¹ to either side of it:

| Inverse mass (1/mₑ) | Along x | Along y | Along z |
| --- | --- | --- | --- |
| Holes | 0.105 | 0.199 | 0.042 |
| Electrons | 0.378 | 0.304 | 0.136 |

The masses are the inverses of these, and are capped at 50 electron masses. An inverse mass under 0.1 means that the level moves by under 1 meV over that step, or the wrong way, so it shows little more than that the band is flat there. The formula is averaged over 400 directions d, along each of which the inverse mass is the sum of d²/m over x, y and z. Those masses are from a run without a U that started from parallel spins, and the permittivity has its own calculation's spin order and U, so they need not be of the supercell's electronic state.

| Phonon (meV) | Strength s | Hole at 0 K (meV) | Electron at 0 K (meV) | Hole at 300 K (meV) | Electron at 300 K (meV) | Hole at 600 K (meV) | Electron at 600 K (meV) |
| --- | --- | --- | --- | --- | --- | --- | --- |
| 4.83 | 0.0013 | 0.8 | 0.6 | 3.7 | 3.0 | 6.9 | 5.6 |
| 6.75 | 0.0011 | 0.8 | 0.6 | 2.5 | 2.1 | 4.5 | 3.9 |
| 12.27 | 0.0001 | 0.1 | 0.1 | 0.2 | 0.2 | 0.3 | 0.3 |
| 13.51 | 0.0005 | 0.4 | 0.3 | 0.6 | 0.6 | 0.9 | 1.0 |
| 13.83 | 0.0015 | 1.3 | 1.0 | 2.0 | 2.0 | 2.9 | 3.2 |
| 14.55 | 0.0084 | 7.7 | 5.7 | 10.8 | 10.8 | 15.0 | 17.5 |
| 15.29 | 0.0024 | 2.2 | 1.6 | 3.0 | 3.0 | 4.0 | 4.8 |
| 16.24 | 0.0016 | 1.5 | 1.1 | 1.9 | 1.9 | 2.4 | 3.0 |
| 16.62 | 0.0018 | 1.7 | 1.2 | 2.1 | 2.1 | 2.6 | 3.4 |
| 17.57 | 0.0027 | 2.6 | 1.9 | 3.0 | 3.2 | 3.7 | 4.9 |
| 17.94 | 0.0002 | 0.2 | 0.2 | 0.2 | 0.3 | 0.3 | 0.4 |
| 19.37 | 0.0003 | 0.3 | 0.2 | 0.3 | 0.3 | 0.3 | 0.5 |
| 20.48 | 0.0011 | 1.1 | 0.8 | 1.2 | 1.3 | 1.2 | 1.9 |
| 22.14 | 0.0002 | 0.2 | 0.2 | 0.2 | 0.2 | 0.2 | 0.3 |
| 24.13 | 0.0005 | 0.5 | 0.4 | 0.5 | 0.5 | 0.4 | 0.7 |
| 24.95 | 0.0002 | 0.2 | 0.2 | 0.2 | 0.2 | 0.2 | 0.3 |
| 26.72 | 0.0025 | 2.7 | 2.1 | 2.4 | 2.7 | 2.0 | 3.6 |
| 28.64 | 0.0003 | 0.4 | 0.3 | 0.3 | 0.4 | 0.3 | 0.5 |
| 29.40 | 0.0003 | 0.4 | 0.3 | 0.3 | 0.4 | 0.3 | 0.5 |
| 30.16 | 0.0010 | 1.1 | 0.8 | 0.9 | 1.0 | 0.7 | 1.3 |
| 31.08 | 0.0008 | 0.9 | 0.7 | 0.8 | 0.8 | 0.6 | 1.1 |
| 31.55 | 0.0002 | 0.2 | 0.2 | 0.2 | 0.2 | 0.1 | 0.3 |
| 32.91 | 0.0008 | 0.9 | 0.7 | 0.8 | 0.8 | 0.5 | 1.0 |
| 33.21 | 0.0007 | 0.8 | 0.6 | 0.7 | 0.7 | 0.5 | 0.9 |
| 33.66 | 0.0009 | 1.0 | 0.8 | 0.9 | 0.9 | 0.6 | 1.2 |
| 36.05 | 0.0017 | 1.9 | 1.5 | 1.6 | 1.7 | 1.1 | 2.1 |
| 36.31 | 0.0002 | 0.3 | 0.2 | 0.2 | 0.3 | 0.2 | 0.3 |
| 37.03 | 0.0004 | 0.4 | 0.4 | 0.4 | 0.4 | 0.3 | 0.5 |
| 39.21 | 0.0147 | 17.0 | 13.7 | 14.7 | 14.9 | 9.8 | 17.4 |
| 41.09 | 0.0003 | 0.3 | 0.3 | 0.3 | 0.3 | 0.2 | 0.3 |
| 42.19 | 0.0034 | 4.0 | 3.3 | 3.5 | 3.5 | 2.3 | 3.9 |
| 43.47 | 0.0144 | 17.0 | 13.9 | 14.9 | 14.6 | 10.0 | 16.3 |
| 45.79 | 0.0009 | 1.1 | 0.9 | 1.0 | 0.9 | 0.6 | 1.0 |
| 47.19 | 0.0292 | 35.0 | 28.7 | 31.1 | 29.7 | 21.4 | 32.0 |
| 76.15 | 0.0016 | 2.1 | 1.8 | 2.1 | 1.8 | 1.8 | 1.6 |
| 81.13 | 0.0145 | 18.9 | 16.2 | 18.4 | 16.0 | 16.4 | 14.6 |
| Sum | 0.1126 | 127.8 | 103.5 | 127.8 | 123.4 | 115.3 | 152.1 |

Both edges move into the gap, so its shift is minus their sum. A band isn't parabolic over the whole sphere, so the sum is repeated with every mass halved and doubled, and the larger change is its error bar.

| T (K) | Shift of the gap (meV) | With the masses halved | Doubled | Error bar |
| --- | --- | --- | --- | --- |
| 0 | −231.3 | −192.7 | −266.1 | 38.6 |
| 300 | −251.2 | −230.8 | −255.7 | 20.5 |
| 600 | −267.4 | −287.2 | −219.3 | 48.1 |

Fröhlich's coupling constant, the sum of s e²k/2ħω averaged over directions, is 7.05 for holes and 4.45 for electrons with these masses. The carriers' calculation uses its own bands' thermally averaged masses and one effective phonon, so its constants differ.

### Thermal expansion

The supercells keep the static lattice. In the calculation of compression and biaxial strain, VASP's relaxations under pressure changed this polymorph's gap by dE/d ln V = −0.38 eV. The calculation of thermal expansion and heat capacity works to first order in the phonons' Grüneisen tensors, in the structure search's learned potential, which isn't PET-MAD. It gave the volume's expansion coefficient, in 10⁻⁶/K, as 38.0 at 100 K, 52.2 at 200 K, 56.7 at 300 K, 58.6 at 400 K and 60.1 at 600 K. That is joined by straight lines from zero at 0 K and integrated. This leaves out the expansion by zero-point motion, and takes the cell to swell in the shape in which it shrinks under pressure.

| T (K) | ΔV/V | Shift of the gap (meV) |
| --- | --- | --- |
| 300 | 0.01185 | −0.38 eV × 0.01185 = −4.5 |
| 600 | 0.02949 | −0.38 eV × 0.02949 = −11.1 |

### Error bars and the sum

The sampling error is the standard error over the patterns. The error from the choice of levels is the difference from the wide groups' mean shifts, of −149.7 meV at 0 K, −391.0 meV at 300 K and −661.0 meV at 600 K. The error from the size is the difference between the two supercells' wide groups at 300 K, |−391.0 − (−219.6)| = 171.4 meV, or that difference's standard error of 83.1 meV if it is more. It includes the smaller supercell's sampling noise and its coarser sum over the electrons' wave vectors, and tests no direction in which the two are equally long. At another temperature it is multiplied by the ratio of the wide groups' shifts, capped at 2. The error from the amplitudes is the shift times |1/√r − 1| at 0 K, and times |1/r − 1| above.

| T (K) | Sampling (meV) | Choice of levels (meV) | Supercell's size, by the wider groups (meV) | Amplitudes (meV) | In quadrature (meV) | DFT's restoring work over the harmonic one |
| --- | --- | --- | --- | --- | --- | --- |
| 0 | 87.6 | 152.1 | 65.6 | 64.6 | 198.2 | 1.62 |
| 300 | 155.0 | 313.4 | 171.4 | 340.0 | 516.9 | 1.93 |
| 600 | 230.2 | 465.7 | 289.7 | 565.4 | 820.6 | 2.01 |

The parts add up as follows, and their bars in quadrature.

| T (K) | In the supercell (meV) | By longer polar waves (meV) | By expansion (meV) | In all (meV) |
| --- | --- | --- | --- | --- |
| 0, with strained bonds | −302 ± 198 | −231 ± 39 | 0 | −533 ± 202 |
| 300, with strained bonds | −704 ± 517 | −251 ± 20 | −4 | −959 ± 517 |
| 600, with strained bonds | −1127 ± 821 | −267 ± 48 | −11 | −1405 ± 822 |

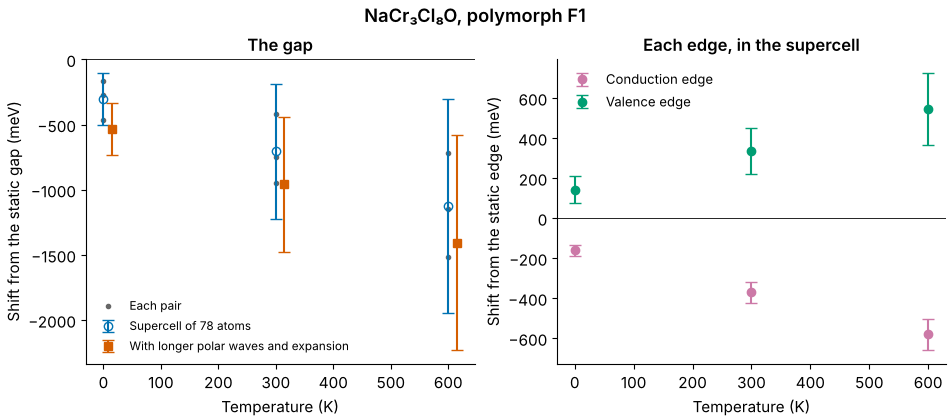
The gap's shift from its value with the atoms at rest, with its error bars (left), and each edge's shift in the main supercell, with its standard error (right). Points of one temperature are set a little apart. The harmonic points at 0, 300 and 600 K have strained bonds.

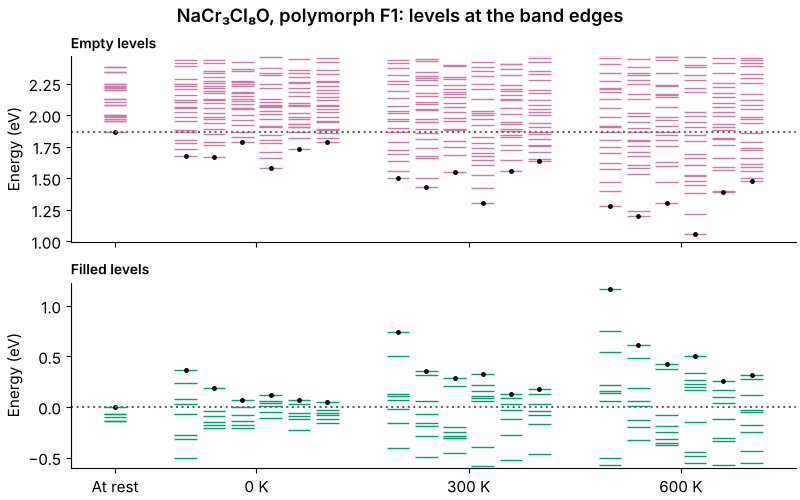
The levels at each band edge's wave vector in the main supercell, at rest and in each displaced arrangement that is used, measured from the highest filled level at rest. Black dots are the means that stand for the edges, and the dotted lines are those at rest.

### Limits

The whole shift at 600 K is over three quarters of the gap at rest. The treatment assumes a shift that is small beside the gap, so such a value is only formal. It shows a strong coupling, and isn't a prediction that the gap closes.

No bar covers the functional's error in the coupling, or the error of the expansion's part. Self-trapping, spin disorder and spin–orbit coupling are left out. Each edge is followed at one wave vector and in one spin, and another may pass it.

The valence edge lies among many close levels, so its outermost ones pick out whichever sites the displacements favour. Reversal doesn't cancel that, and it grows with the supercell. Its wider group moves by +46, +144 and +264 meV, which that edge's standard errors don't cover, and the error from the choice of levels is one-sided, towards a smaller shift.

The conduction edge lies among many close levels, so its outermost ones pick out whichever sites the displacements favour. Reversal doesn't cancel that, and it grows with the supercell. Its wider group moves by −104, −247 and −397 meV, which that edge's standard errors don't cover, and the error from the choice of levels is one-sided, towards a smaller shift.

13 of the supercell's 231 modes are imaginary or under 0.25 THz in the potential. They are given no amplitude, so their part of the harmonic shift is missing and no bar covers it.

The highest filled and the lowest empty level come within 0.15 eV of each other in 1 of 6 arrangements at 600 K. The least gap among them is 0.09 eV. So that row is beyond what frozen displacements can describe well.

The potential has no minimum at this structure, as relaxing moved its atoms by up to 0.42 Å. Its curvatures were taken at DFT's positions, where its forces reach 2.19 eV/Å, and no dynamics was run in it. It has no spins.

At 0, 300 and 600 K DFT's restoring work is over 1.25 times the harmonic one. The amplitudes' error is then one-sided, towards a smaller shift. Rows where it is over 1.5 times are marked as strained. At 600 K the most shortened contact, Na–Cl, closes from 2.87 to 2.21 Å.

Fröhlich's coupling constant is 7.0 for holes and 4.5 for electrons, from the masses at the very edges and summed over all polar phonons (thermally averaged masses and one effective phonon, as used for mobility, give other values). The longer polar waves are taken only to lowest order, which no bar covers.

The longer polar waves' part is for a free electron and a free hole, and would be smaller for a bound pair. Its bar is from halving and doubling the masses. They come from a run without a U that started from parallel spins, so this state's own may lie outside that range.

The expansion by zero-point motion is left out.

### Wall time and hardware

Phonons by finite displacements in PET-MAD, supercells of 78 and 26 atoms: 61 s of wall time on 16 virtual x86-64 CPUs (AMD EPYC), loading included

## Ion migration in NaCr3Cl8O, polymorph F1

Barriers to a vacancy's hops by the climbing-image nudged elastic band, and its diffusion by molecular dynamics, in a learned interatomic potential that is given the cell's charge. It asks whether any ion moves easily enough to conduct. Only single vacancies are followed. Interstitials, the cost of making a vacancy, its trapping by dopants, grain boundaries and electronic conduction are left out, and the nuclei are classical. Runs with vacancies were made only for Na, which needn't be the most mobile ion. No barrier was checked in DFT.

Polymorph F1 has several orderings. Only S1 was run, and it stands for orderings that have 100% of the weight at 300 K. No run is long enough for the orderings to come to equilibrium, so each keeps the one that it began with unless atoms are seen to move.

### The cell

The hops below are between the numbered atoms of the cell as the potential relaxed it.

Relaxed again in the learned potential, the cell has 26 atoms, with a = 5.995, b = 5.998 and c = 15.309 Å, α = 101.2°, β = 91.8° and γ = 95.5°. Its volume is 20.642 Å³ per atom, 0.1% less than in r²SCAN+rVV10. This is the smallest cell with its shortest edges, and all directions below refer to it.

(This table is printed above, under “Molecular dynamics of NaCr3Cl8O, polymorph F1”.)

### Hops of an Na vacancy

Taking out one Na ion leaves a cell of charge -1, by the nominal charges, and that was given to the potential. The box was 2×2×1 cells, with 104 sites and a width of 11.7 Å. All energies are differences at one charge. In P-1 the cell's 2 Na sites are of 1 kind, with 3 distinct hops of up to 6.5 Å. All were calculated. A longer hop, or a way through another element's sites, can be easier, so the barriers below are upper bounds in that respect.

For each hop both ends were relaxed, and a band of seven images between them was relaxed with its highest image climbing to the saddle, until no nudged force was over 0.03 eV/Å. Each band follows, with the moving ion's fractional coordinates. Energies are measured from the lowest point of all the bands, which is the vacancy's lowest form and can lie between two sites. A band can settle on a ridge or fail to converge, so those that failed, and those within 0.25 eV of the highest crossing, were tried twice more from other starts. The lowest is kept.

Hop 1 takes the ion from the site of atom 4 in cell [0 1 1] to that of atom 3. At the highest image its neighbours are Cl at 2.46, Cl at 2.46, Cl at 2.82, Cl at 2.82, O at 3.33, O at 3.34 Å. The tries that converged had saddles at 1.093, 1.086 and 1.085 eV.

| Path (Å) | x | y | z | Energy (eV) |
| --- | --- | --- | --- | --- |
| 0.00 | 0.605 | 1.141 | 1.163 | 0.001 |
| 0.78 | 0.601 | 1.127 | 1.156 | 0.018 |
| 1.56 | 0.596 | 1.072 | 1.124 | 0.153 |
| 2.34 | 0.579 | 1.006 | 1.088 | 0.367 |
| 3.12 | 0.543 | 0.983 | 1.044 | 0.781 |
| 3.89 | 0.499 | 1.000 | 1.000 | 1.085 |
| 5.14 | 0.429 | 1.007 | 0.927 | 0.472 |
| 6.39 | 0.400 | 0.908 | 0.867 | 0.103 |
| 7.64 | 0.395 | 0.859 | 0.837 | 0.000 |

Hop 2 takes the ion from the site of atom 3 in cell [−1 0 0] to that of atom 3. At the highest image its neighbours are Cl at 2.47, Cl at 2.48, Cl at 2.54, O at 2.96, Cl at 3.34, Cl at 3.43 Å. The tries that converged had saddles at 1.073, 1.057 and 1.058 eV.

| Path (Å) | x | y | z | Energy (eV) |
| --- | --- | --- | --- | --- |
| 0.00 | -0.605 | 0.858 | 0.834 | 0.001 |
| 0.91 | -0.543 | 0.761 | 0.835 | 0.344 |
| 1.83 | -0.446 | 0.667 | 0.836 | 0.698 |
| 2.76 | -0.303 | 0.668 | 0.837 | 1.057 |
| 3.74 | -0.144 | 0.681 | 0.836 | 0.726 |
| 4.72 | -0.029 | 0.696 | 0.836 | 0.563 |
| 5.71 | 0.098 | 0.735 | 0.836 | 0.616 |
| 6.71 | 0.258 | 0.789 | 0.835 | 0.403 |
| 7.72 | 0.396 | 0.858 | 0.834 | 0.000 |

Hop 3 takes the ion from the site of atom 4 in cell [0 −1 0] to that of atom 4. At the highest image its neighbours are Cl at 2.45, Cl at 2.45, Cl at 2.72, Cl at 2.74, O at 2.75, Cl at 3.10 Å. The tries that converged had saddles at 1.011, 1.011 and 1.039 eV.

| Path (Å) | x | y | z | Energy (eV) |
| --- | --- | --- | --- | --- |
| 0.00 | 0.608 | -0.857 | 0.167 | 0.001 |
| 1.04 | 0.582 | -0.792 | 0.165 | 0.194 |
| 2.08 | 0.504 | -0.655 | 0.162 | 0.618 |
| 3.12 | 0.493 | -0.574 | 0.149 | 0.820 |
| 4.16 | 0.528 | -0.479 | 0.119 | 1.011 |
| 5.49 | 0.562 | -0.311 | 0.087 | 0.797 |
| 6.83 | 0.566 | -0.107 | 0.100 | 0.530 |
| 8.18 | 0.599 | 0.079 | 0.150 | 0.109 |
| 9.54 | 0.608 | 0.144 | 0.167 | 0.001 |

A hop's forward barrier is its saddle less its start, and its backward one the saddle less its end. The last column is the furthest that any other atom ends from where it began, which is large when the hop rearranges its surroundings.

| Hop | Length (Å) | Start (eV) | Saddle (eV) | End (eV) | Forward (eV) | Back (eV) | Steps | Others move (Å) |
| --- | --- | --- | --- | --- | --- | --- | --- | --- |
| 1 | 5.12 | 0.001 | 1.085 | 0.000 | 1.084 | 1.085 | 108 | 0.05 |
| 2 | 6.00 | 0.001 | 1.057 | 0.000 | 1.057 | 1.057 | 64 | 0.07 |
| 3 | 6.00 | 0.001 | 1.011 | 0.001 | 1.010 | 1.010 | 164 | 0.06 |

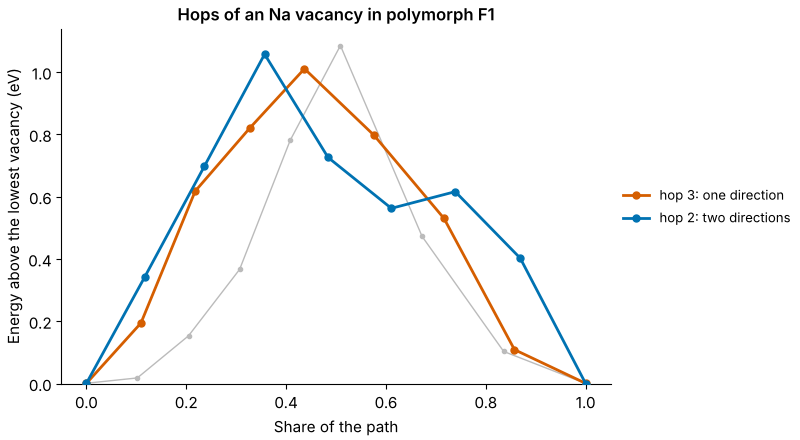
The energy along 3 hops of an Na vacancy in polymorph F1, with a point for each image of the band. The coloured ones are those that first open a way across the crystal.

The ends also give a vacancy's energy on each kind of site. Where the lowest and highest differ, the vacancy can relax in more than one way.

| Atoms | Lowest end (eV) | Highest end (eV) |
| --- | --- | --- |
| 3 and 4 | 0.000 | 0.001 |

An easy hop may only rattle a vacancy between two sites. So the hops and their copies under the symmetry were added in order of their saddles, until they joined a site to its own image in another cell. That saddle, measured from the lowest vacancy, is the barrier to crossing the crystal.

| Crosses | Barrier (eV) | Set by hop |
| --- | --- | --- |
| along [0 1 0] | 1.011 | 3 |
| within the (0 0 1) planes | 1.057 | 2 |

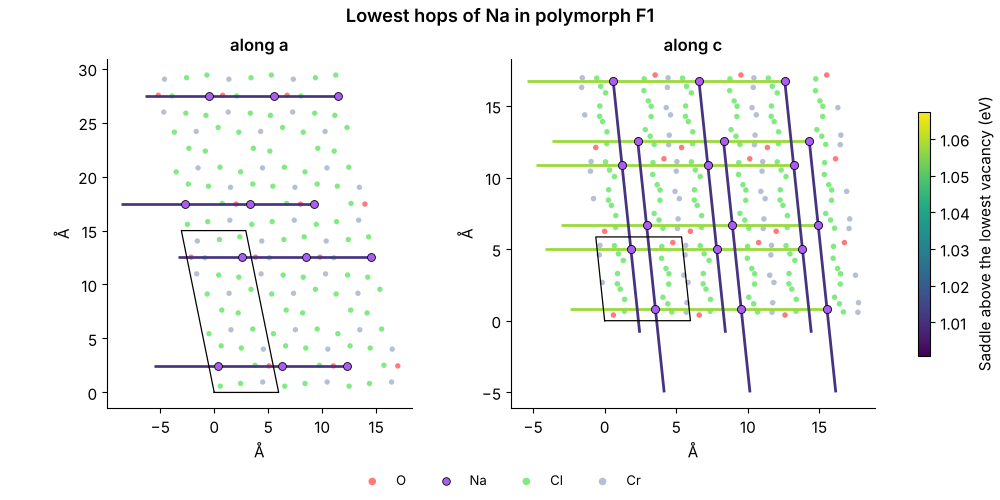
The Na sites of polymorph F1 (outlined) and the hops between them whose saddles lie at most 1.06 eV above the lowest vacancy, drawn as straight lines and coloured by that height. They cross the crystal within the (0 0 1) planes. The black outline is the smallest cell (a, b, c = 6.00, 6.00, 15.31 Å; α, β, γ = 101°, 92°, 96°), whose axes needn't be the conventional cell's. Hops that overlap in projection may lie at different depths.

A vacancy's strain and charge reach its images, so the limiting hops were found again in 3×3×2 cells (468 sites, 17.6 Å wide). The largest of the changes in a hop's forward barrier, its backward barrier and its saddle's height above the band's lowest point is taken as the error, or 0.01 eV if it's less.

| Hop | The band's energies in the larger box (eV) | Forward and back there (eV) | In the first box (eV) |
| --- | --- | --- | --- |
| 2 | 0.000, 0.341, 0.678, 1.014, 0.675, 0.519, 0.570, 0.379, 0.001 | 1.014, 1.014 | 1.057, 1.057 |
| 3 | 0.000, 0.252, 0.565, 0.811, 1.083, 0.834, 0.542, 0.158, 0.000 | 1.083, 1.083 | 1.010, 1.010 |

An Na vacancy crosses the crystal along [0 1 0] over 1.01 ± 0.07 eV and within the (0 0 1) planes over 1.06 ± 0.04 eV. The error is the change in the limiting hop's own barrier in a larger box,
  though a way in more directions may need an earlier row's hop too, and share its error. It leaves out any change in that hop's height above the lowest vacancy, and the potential's own error. No chain of the hops tried crosses it in the third direction.

With no vacancies put in, no diffusion of Na through the framework was resolved in 40 ps at up to 1325 K.

### Hops of an O vacancy

Taking out one O ion leaves a cell of charge +2, by the nominal charges, and that was given to the potential. The box was 2×2×1 cells, with 104 sites and a width of 11.7 Å. All energies are differences at one charge. In P-1 the cell's 2 O sites are of 1 kind, with 3 distinct hops of up to 6.5 Å. All were calculated. A longer hop, or a way through another element's sites, can be easier, so the barriers below are upper bounds in that respect.

For each hop both ends were relaxed, and a band of seven images between them was relaxed with its highest image climbing to the saddle, until no nudged force was over 0.03 eV/Å. Each band follows, with the moving ion's fractional coordinates. Energies are measured from the lowest point of all the bands, which is the vacancy's lowest form and can lie between two sites. A band can settle on a ridge or fail to converge, so those that failed, and those within 0.25 eV of the highest crossing, were tried twice more from other starts. The lowest is kept.

Hop 1 takes the ion from the site of atom 2 in cell [1 1 −1] to that of atom 1. At the highest image its neighbours are Cr at 1.76, Cr at 1.76, Cl at 2.58, Cl at 2.58, Cl at 3.27, Cl at 3.28 Å. The tries that converged had saddles at 3.849, 3.849 and 4.401 eV.

| Path (Å) | x | y | z | Energy (eV) |
| --- | --- | --- | --- | --- |
| 0.00 | 1.104 | 1.066 | -0.164 | 0.001 |
| 1.13 | 1.069 | 1.029 | -0.148 | 0.821 |
| 2.25 | 1.076 | 1.000 | -0.101 | 2.944 |
| 3.38 | 1.062 | 0.964 | -0.051 | 3.252 |
| 4.51 | 0.999 | 0.998 | 0.000 | 3.849 |
| 5.64 | 0.936 | 1.033 | 0.052 | 3.261 |
| 6.76 | 0.923 | 0.996 | 0.102 | 2.945 |
| 7.88 | 0.930 | 0.968 | 0.148 | 0.814 |
| 9.00 | 0.896 | 0.933 | 0.164 | 0.002 |

Hop 2 takes the ion from the site of atom 1 in cell [−1 0 0] to that of atom 1. At the highest image its neighbours are Cl at 1.61, Na at 2.21, Cr at 2.96, Cl at 2.98, Cl at 3.19, Cr at 3.30 Å. The tries that converged had saddles at 4.753 and 4.753 eV.

| Path (Å) | x | y | z | Energy (eV) |
| --- | --- | --- | --- | --- |
| 0.00 | -0.106 | 0.932 | 0.164 | 0.000 |
| 0.91 | -0.059 | 0.944 | 0.166 | 0.141 |
| 1.80 | 0.014 | 0.935 | 0.161 | 1.145 |
| 2.69 | 0.112 | 0.914 | 0.153 | 2.003 |
| 3.58 | 0.217 | 0.888 | 0.129 | 3.263 |
| 4.49 | 0.323 | 0.853 | 0.131 | 4.074 |
| 5.40 | 0.440 | 0.864 | 0.143 | 4.753 |
| 7.24 | 0.712 | 0.883 | 0.130 | 2.384 |
| 9.07 | 0.893 | 0.932 | 0.164 | 0.001 |

Hop 3 takes the ion from the site of atom 1 in cell [0 −1 0] to that of atom 1. At the highest image its neighbours are Cl at 2.39, Cr at 2.45, Cl at 2.58, Cl at 2.68, Cl at 2.85, Cr at 3.04 Å. The tries that converged had saddles at 6.411 and 6.408 eV.

| Path (Å) | x | y | z | Energy (eV) |
| --- | --- | --- | --- | --- |
| 0.00 | 0.893 | -0.067 | 0.165 | 0.000 |
| 1.02 | 0.934 | 0.005 | 0.165 | 0.273 |
| 2.04 | 0.978 | 0.141 | 0.150 | 3.438 |
| 3.05 | 0.998 | 0.292 | 0.150 | 5.797 |
| 4.07 | 1.049 | 0.407 | 0.125 | 6.408 |
| 5.33 | 1.074 | 0.567 | 0.120 | 3.575 |
| 6.60 | 1.021 | 0.728 | 0.152 | 2.672 |
| 7.88 | 0.932 | 0.862 | 0.164 | 1.054 |
| 9.14 | 0.893 | 0.934 | 0.165 | 0.001 |

A hop's forward barrier is its saddle less its start, and its backward one the saddle less its end. The last column is the furthest that any other atom ends from where it began, which is large when the hop rearranges its surroundings.

| Hop | Length (Å) | Start (eV) | Saddle (eV) | End (eV) | Forward (eV) | Back (eV) | Steps | Others move (Å) |
| --- | --- | --- | --- | --- | --- | --- | --- | --- |
| 1 | 5.42 | 0.001 | 3.849 | 0.002 | 3.848 | 3.847 | 112 | 0.47 |
| 2 | 6.00 | 0.000 | 4.753 | 0.001 | 4.753 | 4.752 | 377 | 0.48 |
| 3 | 6.00 | 0.000 | 6.408 | 0.001 | 6.408 | 6.407 | 303 | 0.47 |

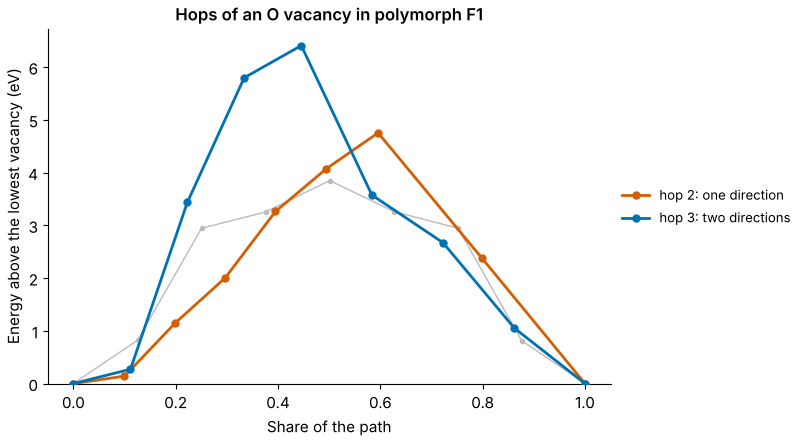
The energy along 3 hops of an O vacancy in polymorph F1, with a point for each image of the band. The coloured ones are those that first open a way across the crystal.

The ends also give a vacancy's energy on each kind of site. Where the lowest and highest differ, the vacancy can relax in more than one way.

| Atoms | Lowest end (eV) | Highest end (eV) |
| --- | --- | --- |
| 1 and 2 | 0.000 | 0.002 |

An easy hop may only rattle a vacancy between two sites. So the hops and their copies under the symmetry were added in order of their saddles, until they joined a site to its own image in another cell. That saddle, measured from the lowest vacancy, is the barrier to crossing the crystal.

| Crosses | Barrier (eV) | Set by hop |
| --- | --- | --- |
| along [1 0 0] | 4.753 | 2 |
| within the (0 0 1) planes | 6.408 | 3 |

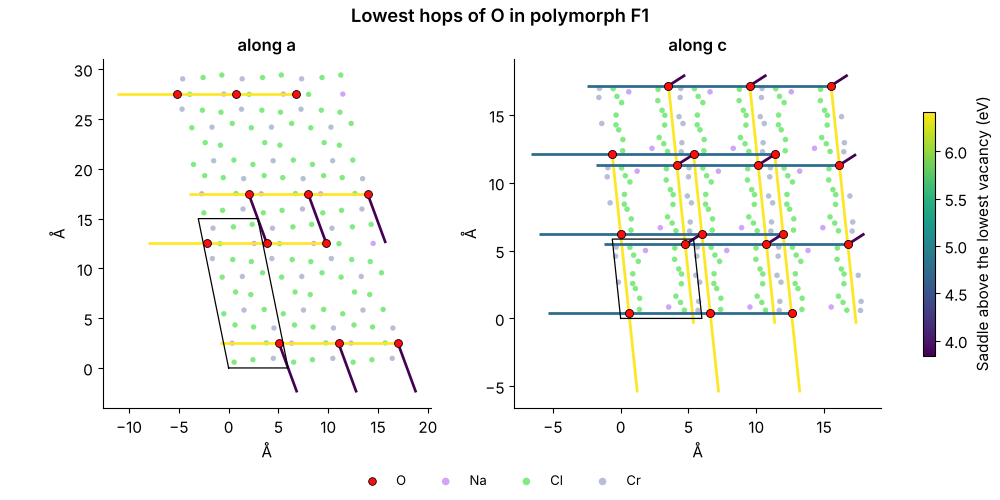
The O sites of polymorph F1 (outlined) and the hops between them whose saddles lie at most 6.41 eV above the lowest vacancy, drawn as straight lines and coloured by that height. They cross the crystal within the (0 0 1) planes. The black outline is the smallest cell (a, b, c = 6.00, 6.00, 15.31 Å; α, β, γ = 101°, 92°, 96°), whose axes needn't be the conventional cell's. Hops that overlap in projection may lie at different depths.

A vacancy's strain and charge reach its images, so the limiting hop was found again in 3×3×2 cells (468 sites, 17.6 Å wide). The largest of the changes in a hop's forward barrier, its backward barrier and its saddle's height above the band's lowest point is taken as the error, or 0.01 eV if it's less.

| Hop | The band's energies in the larger box (eV) | Forward and back there (eV) | In the first box (eV) |
| --- | --- | --- | --- |
| 3 | 0.000, 0.263, 3.441, 5.835, 6.476, 4.132, 3.346, 0.739, -0.001 | 6.476, 6.477 | 6.408, 6.407 |

An O vacancy crosses the crystal along [1 0 0] over 4.75 eV and within the (0 0 1) planes over 6.41 ± 0.07 eV. The error is the change in the limiting hop's own barrier in a larger box,
  though a way in more directions may need an earlier row's hop too, and share its error. It leaves out any change in that hop's height above the lowest vacancy, and the potential's own error. No chain of the hops tried crosses it in the third direction.

With no vacancies put in, no diffusion of O through the framework was resolved in 40 ps at up to 1325 K.

### Hops of a Cl vacancy

Taking out one Cl ion leaves a cell of charge +1, by the nominal charges, and that was given to the potential. The box was 2×2×1 cells, with 104 sites and a width of 11.7 Å. All energies are differences at one charge. In P-1 the cell's 16 Cl sites are of 8 kinds, with 152 distinct hops of up to 6.5 Å. The shortest, and any others needed to join the sites, were calculated, 47 in all. A longer hop, or a way through another element's sites, can be easier, so the barriers below are upper bounds in that respect.

For each hop both ends were relaxed, and a band of seven images between them was relaxed with its highest image climbing to the saddle, until no nudged force was over 0.03 eV/Å. Each band follows, with the moving ion's fractional coordinates. Energies are measured from the lowest point of all the bands, which is the vacancy's lowest form and can lie between two sites. A band can settle on a ridge or fail to converge, so those that failed, and those within 0.25 eV of the highest crossing, were tried twice more from other starts. The lowest is kept.

Hop 1 takes the ion from the site of atom 17 in cell [−1 0 1] to that of atom 13. At the highest image its neighbours are Cr at 2.29, Cr at 2.29, Cl at 3.16, Cl at 3.17, Cl at 3.22, Cl at 3.23 Å. The tries that converged had saddles at 0.688, 0.687 and 0.687 eV.

| Path (Å) | x | y | z | Energy (eV) |
| --- | --- | --- | --- | --- |
| 0.00 | -0.186 | 0.436 | 1.049 | 0.000 |
| 0.53 | -0.151 | 0.442 | 1.046 | 0.064 |
| 1.05 | -0.105 | 0.455 | 1.035 | 0.342 |
| 1.56 | -0.057 | 0.471 | 1.019 | 0.560 |
| 2.05 | 0.002 | 0.497 | 1.001 | 0.687 |
| 2.59 | 0.063 | 0.526 | 0.983 | 0.561 |
| 3.11 | 0.114 | 0.542 | 0.966 | 0.314 |
| 3.62 | 0.157 | 0.555 | 0.955 | 0.055 |
| 4.11 | 0.187 | 0.563 | 0.951 | 0.000 |

Hop 2 takes the ion from the site of atom 9 in cell [−1 0 0] to that of atom 6. At the highest image its neighbours are Cr at 2.24, Cr at 2.33, O at 2.74, Cl at 3.06, Na at 3.15, Cl at 3.16 Å. The tries that converged had saddles at 1.271, 1.271 and 1.274 eV.

| Path (Å) | x | y | z | Energy (eV) |
| --- | --- | --- | --- | --- |
| 0.00 | -0.241 | 0.752 | 0.707 | 0.518 |
| 0.71 | -0.192 | 0.752 | 0.705 | 0.615 |
| 1.44 | -0.114 | 0.767 | 0.697 | 0.948 |
| 2.16 | -0.013 | 0.808 | 0.684 | 1.271 |
| 2.59 | 0.045 | 0.833 | 0.674 | 1.138 |
| 3.02 | 0.101 | 0.855 | 0.663 | 0.855 |
| 3.46 | 0.147 | 0.872 | 0.652 | 0.571 |
| 3.89 | 0.176 | 0.882 | 0.645 | 0.435 |
| 4.30 | 0.193 | 0.889 | 0.641 | 0.407 |

Hop 3 takes the ion from the site of atom 8 in cell [1 0 0] to that of atom 7. At the highest image its neighbours are Cr at 2.22, Cr at 2.35, Cl at 3.13, Cl at 3.13, Cl at 3.17, Cl at 3.17 Å. The tries that converged had saddles at 1.142, 1.142 and 1.141 eV.

| Path (Å) | x | y | z | Energy (eV) |
| --- | --- | --- | --- | --- |
| 0.00 | 1.172 | 0.434 | 0.720 | 0.321 |
| 0.70 | 1.126 | 0.422 | 0.714 | 0.394 |
| 1.41 | 1.054 | 0.386 | 0.698 | 0.788 |
| 2.12 | 0.969 | 0.327 | 0.674 | 1.141 |
| 2.54 | 0.918 | 0.290 | 0.658 | 0.994 |
| 2.98 | 0.867 | 0.257 | 0.642 | 0.752 |
| 3.41 | 0.823 | 0.233 | 0.627 | 0.496 |
| 3.84 | 0.793 | 0.219 | 0.618 | 0.353 |
| 4.25 | 0.772 | 0.210 | 0.615 | 0.318 |

Hop 4 takes the ion from the site of atom 14 in cell [−1 −1 −1] to that of atom 5. At the highest image its neighbours are Cr at 2.30, Cr at 2.31, O at 2.83, O at 2.86, Cl at 3.12, Cl at 3.14 Å. The tries that converged had saddles at 1.125, 1.113 and 1.115 eV.

| Path (Å) | x | y | z | Energy (eV) |
| --- | --- | --- | --- | --- |
| 0.00 | -0.230 | -0.101 | -0.034 | 0.323 |
| 0.55 | -0.203 | -0.092 | -0.030 | 0.384 |
| 1.12 | -0.155 | -0.074 | -0.020 | 0.607 |
| 1.67 | -0.083 | -0.038 | -0.009 | 0.924 |
| 2.22 | -0.002 | 0.005 | 0.002 | 1.113 |
| 2.78 | 0.080 | 0.048 | 0.013 | 0.907 |
| 3.33 | 0.151 | 0.081 | 0.022 | 0.599 |
| 3.90 | 0.201 | 0.096 | 0.030 | 0.380 |
| 4.48 | 0.231 | 0.102 | 0.034 | 0.321 |

Hop 5 takes the ion from the site of atom 11 in cell [1 0 0] to that of atom 10. At the highest image its neighbours are Cr at 2.22, Cr at 2.22, Cl at 3.12, Cl at 3.12, Cl at 3.15, Cl at 3.15 Å. The tries that converged had saddles at 1.626, 1.626 and 1.627 eV.

| Path (Å) | x | y | z | Energy (eV) |
| --- | --- | --- | --- | --- |
| 0.00 | 1.201 | 0.389 | 0.507 | 0.677 |
| 0.50 | 1.167 | 0.401 | 0.507 | 0.730 |
| 0.98 | 1.121 | 0.425 | 0.505 | 1.000 |
| 1.47 | 1.063 | 0.460 | 0.503 | 1.420 |
| 1.97 | 1.001 | 0.500 | 0.500 | 1.626 |
| 2.47 | 0.938 | 0.540 | 0.497 | 1.440 |
| 2.96 | 0.880 | 0.576 | 0.495 | 1.020 |
| 3.44 | 0.834 | 0.602 | 0.493 | 0.740 |
| 3.90 | 0.799 | 0.613 | 0.492 | 0.677 |

Hop 6 takes the ion from the site of atom 8 in cell [0 0 0] to that of atom 6. At the highest image its neighbours are Cr at 2.21, Na at 2.70, O at 3.13, Cl at 3.13, Cl at 3.14, Cl at 3.15 Å. The tries that converged had saddles at 1.155, 1.153 and 1.155 eV.

| Path (Å) | x | y | z | Energy (eV) |
| --- | --- | --- | --- | --- |
| 0.00 | 0.184 | 0.446 | 0.721 | 0.517 |
| 0.65 | 0.199 | 0.501 | 0.715 | 0.710 |
| 1.29 | 0.228 | 0.585 | 0.706 | 1.030 |
| 1.91 | 0.239 | 0.671 | 0.694 | 1.153 |
| 2.34 | 0.235 | 0.731 | 0.686 | 1.040 |
| 2.76 | 0.229 | 0.787 | 0.675 | 0.739 |
| 3.18 | 0.222 | 0.830 | 0.659 | 0.462 |
| 3.60 | 0.213 | 0.861 | 0.645 | 0.336 |
| 4.01 | 0.208 | 0.881 | 0.641 | 0.318 |

Hop 7 takes the ion from the site of atom 20 in cell [0 0 0] to that of atom 10. At the highest image its neighbours are Cr at 2.18, Cl at 3.10, Cl at 3.14, Cl at 3.19, Cr at 3.31, Cl at 3.31 Å. The tries that converged had saddles at 1.343, 1.343 and 1.343 eV.

| Path (Å) | x | y | z | Energy (eV) |
| --- | --- | --- | --- | --- |
| 0.00 | 0.802 | 0.564 | 0.277 | 0.677 |
| 0.43 | 0.787 | 0.576 | 0.290 | 0.717 |
| 0.87 | 0.758 | 0.591 | 0.313 | 0.959 |
| 1.31 | 0.734 | 0.593 | 0.337 | 1.242 |
| 1.76 | 0.721 | 0.598 | 0.365 | 1.343 |
| 2.32 | 0.724 | 0.607 | 0.401 | 1.249 |
| 2.88 | 0.743 | 0.612 | 0.435 | 0.954 |
| 3.44 | 0.770 | 0.611 | 0.468 | 0.428 |
| 4.01 | 0.786 | 0.619 | 0.487 | 0.318 |

Hop 8 takes the ion from the site of atom 20 in cell [0 0 0] to that of atom 17. At the highest image its neighbours are Cr at 2.51, Cr at 2.52, O at 2.79, Na at 2.90, Cl at 3.11, Cl at 3.57 Å. The tries that converged had saddles at 1.029, 1.014 and 1.028 eV.

| Path (Å) | x | y | z | Energy (eV) |
| --- | --- | --- | --- | --- |
| 0.00 | 0.817 | 0.546 | 0.266 | 0.000 |
| 0.53 | 0.841 | 0.541 | 0.251 | 0.065 |
| 1.06 | 0.853 | 0.542 | 0.225 | 0.501 |
| 1.59 | 0.849 | 0.550 | 0.196 | 0.971 |
| 2.12 | 0.851 | 0.559 | 0.166 | 1.014 |
| 2.65 | 0.842 | 0.519 | 0.136 | 1.010 |
| 3.17 | 0.837 | 0.480 | 0.107 | 0.733 |
| 3.69 | 0.828 | 0.448 | 0.081 | 0.384 |
| 4.21 | 0.803 | 0.435 | 0.065 | 0.318 |

Hop 9 takes the ion from the site of atom 8 in cell [0 1 0] to that of atom 6. At the highest image its neighbours are Cr at 2.24, O at 2.89, Cl at 3.15, Cr at 3.19, Cl at 3.21, Cl at 3.32 Å. The tries that converged had saddles at 1.315, 1.315 and 1.315 eV.

| Path (Å) | x | y | z | Energy (eV) |
| --- | --- | --- | --- | --- |
| 0.00 | 0.200 | 1.431 | 0.724 | 0.518 |
| 0.54 | 0.212 | 1.393 | 0.715 | 0.558 |
| 1.10 | 0.231 | 1.334 | 0.699 | 0.750 |
| 1.67 | 0.240 | 1.248 | 0.682 | 1.089 |
| 2.24 | 0.253 | 1.160 | 0.675 | 1.315 |
| 2.76 | 0.250 | 1.079 | 0.667 | 1.177 |
| 3.26 | 0.232 | 1.001 | 0.658 | 0.839 |
| 3.77 | 0.207 | 0.928 | 0.647 | 0.387 |
| 4.27 | 0.201 | 0.895 | 0.641 | 0.318 |

Hop 10 takes the ion from the site of atom 13 in cell [0 0 −1] to that of atom 5. At the highest image its neighbours are Cr at 2.26, O at 2.90, Cr at 3.11, Cl at 3.19, Cl at 3.20, Cl at 3.28 Å. The tries that converged had saddles at 0.822, 0.823 and 0.823 eV.

| Path (Å) | x | y | z | Energy (eV) |
| --- | --- | --- | --- | --- |
| 0.00 | 0.218 | 0.551 | -0.053 | 0.323 |
| 0.63 | 0.235 | 0.509 | -0.043 | 0.394 |
| 1.26 | 0.261 | 0.450 | -0.023 | 0.634 |
| 1.91 | 0.281 | 0.364 | -0.010 | 0.822 |
| 2.40 | 0.287 | 0.296 | -0.001 | 0.730 |
| 2.88 | 0.283 | 0.229 | 0.008 | 0.534 |
| 3.36 | 0.264 | 0.168 | 0.018 | 0.314 |
| 3.83 | 0.242 | 0.120 | 0.028 | 0.038 |
| 4.28 | 0.237 | 0.106 | 0.035 | 0.000 |

Hop 11 takes the ion from the site of atom 13 in cell [0 −1 −1] to that of atom 5. At the highest image its neighbours are Cr at 2.29, Na at 2.71, Cl at 3.17, Cl at 3.18, O at 3.20, Cl at 3.20 Å. The tries that converged had saddles at 0.891, 0.890 and 0.892 eV.

| Path (Å) | x | y | z | Energy (eV) |
| --- | --- | --- | --- | --- |
| 0.00 | 0.195 | -0.426 | -0.051 | 0.321 |
| 0.58 | 0.211 | -0.373 | -0.043 | 0.518 |
| 1.15 | 0.238 | -0.295 | -0.034 | 0.803 |
| 1.71 | 0.254 | -0.211 | -0.023 | 0.890 |
| 2.20 | 0.253 | -0.136 | -0.015 | 0.786 |
| 2.68 | 0.251 | -0.060 | -0.006 | 0.514 |
| 3.16 | 0.256 | 0.004 | 0.009 | 0.260 |
| 3.65 | 0.254 | 0.058 | 0.024 | 0.045 |
| 4.15 | 0.247 | 0.097 | 0.033 | 0.000 |

Hop 12 takes the ion from the site of atom 10 in cell [0 0 0] to that of atom 9. At the highest image its neighbours are Cr at 2.18, Cl at 3.13, Cl at 3.14, Cl at 3.22, Cl at 3.31, Cr at 3.35 Å. The tries that converged had saddles at 1.434, 1.434 and 1.433 eV.

| Path (Å) | x | y | z | Energy (eV) |
| --- | --- | --- | --- | --- |
| 0.00 | 0.788 | 0.621 | 0.493 | 0.406 |
| 0.53 | 0.774 | 0.624 | 0.506 | 0.471 |
| 1.06 | 0.739 | 0.646 | 0.535 | 0.981 |
| 1.59 | 0.709 | 0.668 | 0.565 | 1.332 |
| 2.13 | 0.689 | 0.687 | 0.598 | 1.433 |
| 2.62 | 0.691 | 0.709 | 0.629 | 1.342 |
| 3.12 | 0.706 | 0.734 | 0.659 | 1.004 |
| 3.61 | 0.723 | 0.741 | 0.689 | 0.731 |
| 4.11 | 0.737 | 0.744 | 0.709 | 0.677 |

Hop 13 takes the ion from the site of atom 9 in cell [0 0 0] to that of atom 7. At the highest image its neighbours are Cr at 2.19, Cl at 3.13, Cl at 3.17, Cl at 3.20, Cl at 3.24, Cr at 3.30 Å. The tries that converged had saddles at 1.064, 1.066 and 1.064 eV.

| Path (Å) | x | y | z | Energy (eV) |
| --- | --- | --- | --- | --- |
| 0.00 | 0.744 | 0.741 | 0.707 | 0.323 |
| 0.53 | 0.732 | 0.705 | 0.698 | 0.405 |
| 1.05 | 0.703 | 0.630 | 0.687 | 0.755 |
| 1.58 | 0.684 | 0.549 | 0.674 | 0.965 |
| 2.11 | 0.679 | 0.464 | 0.659 | 1.064 |
| 2.61 | 0.689 | 0.387 | 0.647 | 0.948 |
| 3.11 | 0.711 | 0.315 | 0.634 | 0.656 |
| 3.60 | 0.736 | 0.253 | 0.618 | 0.449 |
| 4.09 | 0.755 | 0.213 | 0.608 | 0.406 |

Hop 14 takes the ion from the site of atom 11 in cell [0 0 0] to that of atom 6. At the highest image its neighbours are Cr at 2.20, Cl at 3.10, Cl at 3.13, Cl at 3.16, Cr at 3.22, Cl at 3.37 Å. The tries that converged had saddles at 1.515, 1.515 and 1.514 eV.

| Path (Å) | x | y | z | Energy (eV) |
| --- | --- | --- | --- | --- |
| 0.00 | 0.220 | 0.378 | 0.508 | 0.518 |
| 0.58 | 0.236 | 0.438 | 0.517 | 0.591 |
| 1.16 | 0.253 | 0.526 | 0.530 | 0.896 |
| 1.72 | 0.264 | 0.612 | 0.549 | 1.328 |
| 2.27 | 0.269 | 0.686 | 0.572 | 1.514 |
| 2.76 | 0.254 | 0.751 | 0.592 | 1.402 |
| 3.24 | 0.230 | 0.809 | 0.611 | 1.079 |
| 3.71 | 0.207 | 0.861 | 0.630 | 0.718 |
| 4.18 | 0.203 | 0.887 | 0.638 | 0.677 |

Hop 15 takes the ion from the site of atom 16 in cell [0 0 0] to that of atom 11. At the highest image its neighbours are Cr at 2.18, Cl at 3.12, Cl at 3.13, Cl at 3.14, Cl at 3.14, Cr at 3.24 Å. The tries that converged had saddles at 1.343, 1.342 and 1.342 eV.

| Path (Å) | x | y | z | Energy (eV) |
| --- | --- | --- | --- | --- |
| 0.00 | 0.241 | 0.788 | 0.391 | 0.677 |
| 0.47 | 0.250 | 0.760 | 0.398 | 0.740 |
| 0.94 | 0.272 | 0.721 | 0.416 | 1.019 |
| 1.42 | 0.286 | 0.676 | 0.436 | 1.246 |
| 1.91 | 0.289 | 0.626 | 0.455 | 1.342 |
| 2.46 | 0.276 | 0.571 | 0.476 | 1.141 |
| 3.02 | 0.260 | 0.500 | 0.493 | 0.684 |
| 3.58 | 0.240 | 0.426 | 0.502 | 0.392 |
| 4.15 | 0.220 | 0.375 | 0.509 | 0.321 |

Hop 16 takes the ion from the site of atom 18 in cell [0 0 1] to that of atom 13. At the highest image its neighbours are Cr at 2.21, Cl at 3.13, Cl at 3.14, Cr at 3.17, Cl at 3.21, Cl at 3.33 Å. The tries that converged had saddles at 1.156, 1.157 and 1.156 eV.

| Path (Å) | x | y | z | Energy (eV) |
| --- | --- | --- | --- | --- |
| 0.00 | 0.285 | 0.723 | 1.165 | 0.000 |
| 0.51 | 0.291 | 0.714 | 1.151 | 0.051 |
| 1.02 | 0.311 | 0.691 | 1.122 | 0.451 |
| 1.53 | 0.323 | 0.666 | 1.091 | 0.805 |
| 2.04 | 0.319 | 0.639 | 1.059 | 1.048 |
| 2.55 | 0.302 | 0.613 | 1.027 | 1.156 |
| 3.09 | 0.268 | 0.588 | 0.999 | 0.977 |
| 3.65 | 0.229 | 0.569 | 0.968 | 0.536 |
| 4.21 | 0.206 | 0.563 | 0.949 | 0.466 |

Hop 17 takes the ion from the site of atom 16 in cell [1 0 0] to that of atom 10. At the highest image its neighbours are Cr at 2.20, Cl at 3.09, Cr at 3.12, Cl at 3.13, Cr at 3.14, Cl at 3.14 Å. The tries that converged had saddles at 1.362, 1.361 and 1.362 eV.

| Path (Å) | x | y | z | Energy (eV) |
| --- | --- | --- | --- | --- |
| 0.00 | 1.230 | 0.800 | 0.394 | 0.676 |
| 0.47 | 1.196 | 0.806 | 0.402 | 0.707 |
| 0.95 | 1.141 | 0.812 | 0.418 | 0.871 |
| 1.44 | 1.085 | 0.808 | 0.437 | 1.175 |
| 1.95 | 1.032 | 0.791 | 0.457 | 1.361 |
| 2.50 | 0.974 | 0.758 | 0.475 | 1.089 |
| 3.06 | 0.903 | 0.712 | 0.487 | 0.635 |
| 3.63 | 0.835 | 0.662 | 0.491 | 0.384 |
| 4.21 | 0.787 | 0.627 | 0.491 | 0.323 |

Hop 18 takes the ion from the site of atom 14 in cell [0 −1 0] to that of atom 12. At the highest image its neighbours are Cr at 2.24, Na at 2.55, O at 2.91, Cl at 3.07, Cl at 3.23, Cr at 3.33 Å. The tries that converged had saddles at 1.540, 1.539 and 1.541 eV.

| Path (Å) | x | y | z | Energy (eV) |
| --- | --- | --- | --- | --- |
| 0.00 | 0.764 | -0.103 | 0.962 | 0.465 |
| 0.51 | 0.754 | -0.078 | 0.956 | 0.529 |
| 1.03 | 0.722 | -0.037 | 0.938 | 0.954 |
| 1.56 | 0.692 | 0.012 | 0.920 | 1.369 |
| 2.10 | 0.673 | 0.067 | 0.901 | 1.539 |
| 2.65 | 0.671 | 0.120 | 0.879 | 1.332 |
| 3.19 | 0.683 | 0.173 | 0.857 | 0.784 |
| 3.73 | 0.698 | 0.235 | 0.842 | 0.401 |
| 4.28 | 0.707 | 0.277 | 0.831 | 0.324 |

Hop 19 takes the ion from the site of atom 12 in cell [0 0 0] to that of atom 7. At the highest image its neighbours are Cr at 2.22, Cl at 3.09, Cr at 3.11, Cl at 3.18, Cl at 3.20, Cl at 3.33 Å. The tries that converged had saddles at 1.362, 1.361 and 1.360 eV.

| Path (Å) | x | y | z | Energy (eV) |
| --- | --- | --- | --- | --- |
| 0.00 | 0.715 | 0.268 | 0.828 | 0.321 |
| 0.54 | 0.713 | 0.262 | 0.813 | 0.380 |
| 1.08 | 0.691 | 0.254 | 0.782 | 0.825 |
| 1.62 | 0.677 | 0.249 | 0.749 | 1.201 |
| 2.18 | 0.684 | 0.250 | 0.715 | 1.360 |
| 2.72 | 0.702 | 0.254 | 0.683 | 1.180 |
| 3.25 | 0.722 | 0.237 | 0.653 | 0.789 |
| 3.77 | 0.744 | 0.215 | 0.626 | 0.517 |
| 4.28 | 0.759 | 0.204 | 0.609 | 0.465 |

Hop 20 takes the ion from the site of atom 19 in cell [0 1 0] to that of atom 18. At the highest image its neighbours are Cr at 2.22, Na at 2.57, O at 2.91, Cl at 3.12, Cl at 3.29, Cl at 3.31 Å. The tries that converged had saddles at 1.593, 1.594 and 1.595 eV.

| Path (Å) | x | y | z | Energy (eV) |
| --- | --- | --- | --- | --- |
| 0.00 | 0.255 | 1.245 | 0.291 | 0.465 |
| 0.55 | 0.268 | 1.212 | 0.288 | 0.531 |
| 1.09 | 0.302 | 1.149 | 0.272 | 1.005 |
| 1.63 | 0.330 | 1.080 | 0.256 | 1.424 |
| 2.17 | 0.346 | 1.004 | 0.237 | 1.593 |
| 2.73 | 0.342 | 0.927 | 0.215 | 1.410 |
| 3.29 | 0.326 | 0.850 | 0.193 | 0.865 |
| 3.86 | 0.307 | 0.770 | 0.178 | 0.481 |
| 4.44 | 0.294 | 0.721 | 0.167 | 0.406 |

Hop 21 takes the ion from the site of atom 15 in cell [−1 0 0] to that of atom 11. At the highest image its neighbours are Cr at 2.22, Cr at 3.05, Cr at 3.06, Cl at 3.11, Cl at 3.13, Cl at 3.14 Å. The tries that converged had saddles at 1.602, 1.602 and 1.601 eV.

| Path (Å) | x | y | z | Energy (eV) |
| --- | --- | --- | --- | --- |
| 0.00 | -0.198 | 0.107 | 0.365 | 0.677 |
| 0.53 | -0.159 | 0.110 | 0.379 | 0.726 |
| 1.05 | -0.106 | 0.118 | 0.400 | 0.938 |
| 1.56 | -0.054 | 0.140 | 0.424 | 1.329 |
| 2.07 | -0.011 | 0.177 | 0.450 | 1.601 |
| 2.65 | 0.042 | 0.230 | 0.476 | 1.269 |
| 3.23 | 0.111 | 0.287 | 0.495 | 0.809 |
| 3.80 | 0.175 | 0.341 | 0.505 | 0.571 |
| 4.35 | 0.219 | 0.376 | 0.510 | 0.517 |

Hop 22 takes the ion from the site of atom 9 in cell [0 −1 0] to that of atom 7. At the highest image its neighbours are Cr at 2.25, Cl at 3.11, Cl at 3.16, Cl at 3.16, Cl at 3.19, Cr at 3.29 Å. The tries that converged had saddles at 1.490, 1.491 and 1.492 eV.

| Path (Å) | x | y | z | Energy (eV) |
| --- | --- | --- | --- | --- |
| 0.00 | 0.740 | -0.256 | 0.711 | 0.322 |
| 0.53 | 0.728 | -0.228 | 0.702 | 0.358 |
| 1.06 | 0.719 | -0.187 | 0.686 | 0.554 |
| 1.59 | 0.716 | -0.133 | 0.669 | 0.946 |
| 2.10 | 0.715 | -0.066 | 0.655 | 1.324 |
| 2.62 | 0.711 | 0.003 | 0.646 | 1.490 |
| 3.28 | 0.730 | 0.090 | 0.633 | 1.241 |
| 3.92 | 0.755 | 0.172 | 0.621 | 0.546 |
| 4.55 | 0.766 | 0.204 | 0.613 | 0.407 |

Hop 23 takes the ion from the site of atom 20 in cell [−1 0 0] to that of atom 19. At the highest image its neighbours are Cr at 2.22, O at 2.98, Na at 3.05, Cl at 3.10, Cl at 3.11, Cr at 3.13 Å. The tries that converged had saddles at 1.274, 1.274 and 1.274 eV.

| Path (Å) | x | y | z | Energy (eV) |
| --- | --- | --- | --- | --- |
| 0.00 | -0.191 | 0.560 | 0.274 | 0.407 |
| 0.57 | -0.145 | 0.537 | 0.269 | 0.451 |
| 1.15 | -0.076 | 0.502 | 0.258 | 0.648 |
| 1.74 | -0.004 | 0.452 | 0.250 | 1.031 |
| 2.34 | 0.055 | 0.391 | 0.248 | 1.274 |
| 2.86 | 0.103 | 0.340 | 0.253 | 1.044 |
| 3.37 | 0.157 | 0.298 | 0.263 | 0.607 |
| 3.88 | 0.214 | 0.275 | 0.276 | 0.370 |
| 4.39 | 0.256 | 0.261 | 0.286 | 0.319 |

Hop 24 takes the ion from the site of atom 17 in cell [−1 0 0] to that of atom 5. At the highest image its neighbours are Cr at 2.27, O at 2.99, Na at 3.06, Cl at 3.06, Cr at 3.08, Cl at 3.12 Å. The tries that converged had saddles at 1.063, 1.063 and 1.063 eV.

| Path (Å) | x | y | z | Energy (eV) |
| --- | --- | --- | --- | --- |
| 0.00 | -0.198 | 0.435 | 0.057 | 0.324 |
| 0.51 | -0.150 | 0.419 | 0.064 | 0.366 |
| 1.02 | -0.086 | 0.398 | 0.074 | 0.542 |
| 1.55 | -0.021 | 0.361 | 0.081 | 0.859 |
| 2.09 | 0.029 | 0.307 | 0.081 | 1.063 |
| 2.63 | 0.078 | 0.248 | 0.077 | 0.821 |
| 3.17 | 0.133 | 0.193 | 0.069 | 0.333 |
| 3.71 | 0.191 | 0.153 | 0.056 | 0.064 |
| 4.25 | 0.234 | 0.125 | 0.044 | 0.001 |

Hop 25 takes the ion from the site of atom 7 in cell [−1 1 0] to that of atom 6. At the highest image its neighbours are Cr at 2.25, Cr at 3.01, Cl at 3.07, Cl at 3.15, Cl at 3.15, Cr at 3.15 Å. The tries that converged had saddles at 1.493, 1.491 and 1.491 eV.

| Path (Å) | x | y | z | Energy (eV) |
| --- | --- | --- | --- | --- |
| 0.00 | -0.235 | 1.199 | 0.607 | 0.519 |
| 0.55 | -0.193 | 1.179 | 0.600 | 0.560 |
| 1.08 | -0.130 | 1.147 | 0.592 | 0.778 |
| 1.60 | -0.066 | 1.103 | 0.589 | 1.180 |
| 2.13 | -0.017 | 1.045 | 0.590 | 1.491 |
| 2.73 | 0.033 | 0.979 | 0.596 | 1.114 |
| 3.33 | 0.100 | 0.934 | 0.608 | 0.601 |
| 3.91 | 0.162 | 0.909 | 0.623 | 0.366 |
| 4.49 | 0.200 | 0.897 | 0.633 | 0.321 |

Hop 26 takes the ion from the site of atom 18 in cell [1 0 0] to that of atom 17. At the highest image its neighbours are Cr at 2.27, O at 2.86, Cr at 2.94, Cr at 3.00, Cl at 3.08, Cl at 3.10 Å. The tries that converged had saddles at 1.458, 1.459 and 1.458 eV.

| Path (Å) | x | y | z | Energy (eV) |
| --- | --- | --- | --- | --- |
| 0.00 | 1.301 | 0.737 | 0.170 | 0.002 |
| 0.70 | 1.252 | 0.690 | 0.167 | 0.090 |
| 1.39 | 1.180 | 0.624 | 0.160 | 0.419 |
| 2.07 | 1.098 | 0.553 | 0.145 | 0.990 |
| 2.75 | 1.026 | 0.485 | 0.121 | 1.458 |
| 3.34 | 0.959 | 0.445 | 0.098 | 1.168 |
| 3.92 | 0.889 | 0.428 | 0.080 | 0.751 |
| 4.48 | 0.823 | 0.428 | 0.064 | 0.517 |
| 5.03 | 0.783 | 0.437 | 0.055 | 0.468 |

Hop 27 takes the ion from the site of atom 20 in cell [−1 0 0] to that of atom 18. At the highest image its neighbours are Cr at 2.29, Cr at 2.81, O at 2.84, Cr at 2.88, Cl at 3.07, Cl at 3.10 Å. The tries that converged had saddles at 1.668, 1.668 and 1.668 eV.

| Path (Å) | x | y | z | Energy (eV) |
| --- | --- | --- | --- | --- |
| 0.00 | -0.201 | 0.560 | 0.277 | 0.465 |
| 0.62 | -0.154 | 0.541 | 0.268 | 0.525 |
| 1.24 | -0.086 | 0.524 | 0.252 | 0.797 |
| 1.88 | -0.012 | 0.522 | 0.234 | 1.284 |
| 2.52 | 0.058 | 0.542 | 0.211 | 1.668 |
| 3.18 | 0.121 | 0.584 | 0.188 | 1.192 |
| 3.83 | 0.194 | 0.638 | 0.175 | 0.685 |
| 4.49 | 0.259 | 0.693 | 0.169 | 0.396 |
| 5.15 | 0.303 | 0.733 | 0.167 | 0.318 |

Hop 28 takes the ion from the site of atom 11 in cell [0 0 0] to that of atom 10. At the highest image its neighbours are Cr at 2.84, Cr at 2.86, Cl at 3.22, Cl at 3.23, Cl at 3.52, Cl at 3.55 Å.

| Path (Å) | x | y | z | Energy (eV) |
| --- | --- | --- | --- | --- |
| 0.00 | 0.224 | 0.379 | 0.509 | 0.677 |
| 0.71 | 0.258 | 0.404 | 0.510 | 0.747 |
| 1.43 | 0.309 | 0.440 | 0.511 | 1.062 |
| 2.16 | 0.396 | 0.472 | 0.501 | 1.896 |
| 2.88 | 0.503 | 0.500 | 0.498 | 2.519 |
| 3.59 | 0.608 | 0.528 | 0.497 | 1.865 |
| 4.28 | 0.691 | 0.561 | 0.489 | 1.062 |
| 4.99 | 0.740 | 0.595 | 0.490 | 0.754 |
| 5.71 | 0.775 | 0.620 | 0.491 | 0.677 |

Hop 29 takes the ion from the site of atom 16 in cell [0 −1 0] to that of atom 11. At the highest image its neighbours are Cr at 2.40, Cr at 2.94, Cl at 3.10, Cl at 3.13, Cr at 3.50, Cl at 3.56 Å.

| Path (Å) | x | y | z | Energy (eV) |
| --- | --- | --- | --- | --- |
| 0.00 | 0.244 | -0.201 | 0.393 | 0.677 |
| 0.69 | 0.224 | -0.160 | 0.397 | 0.765 |
| 1.40 | 0.203 | -0.077 | 0.406 | 1.359 |
| 2.13 | 0.202 | 0.030 | 0.412 | 1.894 |
| 2.77 | 0.197 | 0.130 | 0.423 | 1.689 |
| 3.40 | 0.201 | 0.209 | 0.451 | 1.487 |
| 4.04 | 0.193 | 0.281 | 0.480 | 0.832 |
| 4.70 | 0.207 | 0.345 | 0.500 | 0.391 |
| 5.34 | 0.224 | 0.379 | 0.510 | 0.322 |

Hop 30 takes the ion from the site of atom 19 in cell [0 0 0] to that of atom 18. At the highest image its neighbours are Cr at 2.38, Cr at 2.84, Cl at 3.08, Cl at 3.12, O at 3.19, Cr at 3.38 Å. The tries that converged had saddles at 1.614, 1.614 and 1.614 eV.

| Path (Å) | x | y | z | Energy (eV) |
| --- | --- | --- | --- | --- |
| 0.00 | 0.255 | 0.256 | 0.286 | 0.466 |
| 0.62 | 0.235 | 0.282 | 0.279 | 0.522 |
| 1.24 | 0.220 | 0.344 | 0.270 | 0.914 |
| 1.88 | 0.221 | 0.430 | 0.264 | 1.411 |
| 2.53 | 0.211 | 0.517 | 0.255 | 1.522 |
| 3.18 | 0.217 | 0.565 | 0.233 | 1.614 |
| 3.96 | 0.227 | 0.624 | 0.199 | 1.043 |
| 4.73 | 0.264 | 0.687 | 0.179 | 0.499 |
| 5.51 | 0.293 | 0.719 | 0.168 | 0.411 |

Hop 31 takes the ion from the site of atom 19 in cell [0 0 0] to that of atom 15. At the highest image its neighbours are Na at 2.63, Cr at 3.10, Cl at 3.12, Cr at 3.13, Cl at 3.16, Cl at 3.49 Å.

| Path (Å) | x | y | z | Energy (eV) |
| --- | --- | --- | --- | --- |
| 0.00 | 0.269 | 0.251 | 0.288 | 0.518 |
| 0.61 | 0.300 | 0.239 | 0.298 | 0.573 |
| 1.24 | 0.351 | 0.216 | 0.310 | 0.865 |
| 1.86 | 0.430 | 0.179 | 0.316 | 1.559 |
| 2.49 | 0.522 | 0.178 | 0.327 | 2.120 |
| 3.12 | 0.616 | 0.174 | 0.338 | 1.571 |
| 3.74 | 0.698 | 0.138 | 0.342 | 0.811 |
| 4.37 | 0.755 | 0.115 | 0.352 | 0.465 |
| 4.99 | 0.787 | 0.104 | 0.360 | 0.406 |

Hop 32 takes the ion from the site of atom 20 in cell [0 0 0] to that of atom 19. At the highest image its neighbours are Na at 2.65, Cr at 2.84, Cr at 2.93, Cl at 3.16, Cl at 3.23, Cl at 3.26 Å.

| Path (Å) | x | y | z | Energy (eV) |
| --- | --- | --- | --- | --- |
| 0.00 | 0.803 | 0.560 | 0.274 | 0.409 |
| 0.72 | 0.757 | 0.546 | 0.279 | 0.529 |
| 1.42 | 0.686 | 0.501 | 0.289 | 1.058 |
| 2.12 | 0.607 | 0.453 | 0.300 | 1.533 |
| 2.83 | 0.509 | 0.413 | 0.307 | 1.984 |
| 3.48 | 0.418 | 0.376 | 0.306 | 1.491 |
| 4.13 | 0.347 | 0.312 | 0.298 | 0.884 |
| 4.78 | 0.292 | 0.267 | 0.290 | 0.390 |
| 5.41 | 0.263 | 0.255 | 0.287 | 0.318 |

Hop 33 takes the ion from the site of atom 14 in cell [0 −1 −1] to that of atom 5. At the highest image its neighbours are Na at 2.61, Na at 2.62, Cl at 3.13, Cl at 3.13, Cr at 3.43, Cr at 3.44 Å. The tries that converged had saddles at 1.734, 1.736 and 1.740 eV.

| Path (Å) | x | y | z | Energy (eV) |
| --- | --- | --- | --- | --- |
| 0.00 | 0.748 | -0.110 | -0.037 | 0.323 |
| 0.59 | 0.724 | -0.086 | -0.028 | 0.359 |
| 1.18 | 0.664 | -0.048 | -0.015 | 0.693 |
| 1.75 | 0.583 | -0.022 | -0.007 | 1.423 |
| 2.33 | 0.500 | 0.001 | 0.000 | 1.734 |
| 2.92 | 0.417 | 0.024 | 0.007 | 1.413 |
| 3.50 | 0.334 | 0.050 | 0.015 | 0.674 |
| 4.09 | 0.276 | 0.088 | 0.028 | 0.354 |
| 4.69 | 0.251 | 0.111 | 0.037 | 0.324 |

Hop 34 takes the ion from the site of atom 17 in cell [0 0 0] to that of atom 5. At the highest image its neighbours are Na at 2.61, Cr at 2.96, Cl at 3.20, Na at 3.22, Cl at 3.26, Cr at 3.27 Å. The tries that converged had saddles at 1.610, 1.611 and 1.609 eV.

| Path (Å) | x | y | z | Energy (eV) |
| --- | --- | --- | --- | --- |
| 0.00 | 0.786 | 0.435 | 0.056 | 0.321 |
| 0.69 | 0.760 | 0.419 | 0.051 | 0.368 |
| 1.38 | 0.691 | 0.365 | 0.040 | 0.850 |
| 2.07 | 0.612 | 0.298 | 0.028 | 1.270 |
| 2.76 | 0.511 | 0.248 | 0.021 | 1.609 |
| 3.43 | 0.413 | 0.214 | 0.018 | 1.132 |
| 4.10 | 0.330 | 0.161 | 0.024 | 0.526 |
| 4.79 | 0.266 | 0.123 | 0.038 | 0.055 |
| 5.48 | 0.245 | 0.116 | 0.040 | 0.000 |

Hop 35 takes the ion from the site of atom 16 in cell [0 0 0] to that of atom 6. At the highest image its neighbours are Cr at 2.35, Cr at 2.83, Cl at 3.06, Cl at 3.08, Cl at 3.60, Cr at 3.60 Å. The tries that converged had saddles at 1.472, 1.472 and 1.472 eV.

| Path (Å) | x | y | z | Energy (eV) |
| --- | --- | --- | --- | --- |
| 0.00 | 0.244 | 0.799 | 0.391 | 0.519 |
| 0.70 | 0.222 | 0.793 | 0.403 | 0.583 |
| 1.40 | 0.203 | 0.783 | 0.432 | 0.997 |
| 2.08 | 0.194 | 0.766 | 0.468 | 1.427 |
| 2.76 | 0.171 | 0.744 | 0.502 | 1.412 |
| 3.45 | 0.173 | 0.781 | 0.541 | 1.472 |
| 4.23 | 0.170 | 0.839 | 0.583 | 1.025 |
| 5.01 | 0.184 | 0.878 | 0.620 | 0.424 |
| 5.80 | 0.208 | 0.895 | 0.637 | 0.322 |

Hop 36 takes the ion from the site of atom 7 in cell [0 1 0] to that of atom 6. At the highest image its neighbours are Cr at 2.76, Na at 3.13, Cr at 3.16, Cl at 3.17, Cl at 3.19, Cl at 3.33 Å.

| Path (Å) | x | y | z | Energy (eV) |
| --- | --- | --- | --- | --- |
| 0.00 | 0.756 | 1.202 | 0.608 | 0.518 |
| 0.73 | 0.720 | 1.192 | 0.615 | 0.587 |
| 1.47 | 0.651 | 1.154 | 0.629 | 1.232 |
| 2.22 | 0.572 | 1.086 | 0.643 | 2.045 |
| 2.96 | 0.473 | 1.037 | 0.655 | 2.439 |
| 3.63 | 0.373 | 1.007 | 0.658 | 1.785 |
| 4.30 | 0.292 | 0.946 | 0.650 | 0.915 |
| 4.99 | 0.232 | 0.908 | 0.640 | 0.400 |
| 5.68 | 0.206 | 0.896 | 0.638 | 0.321 |

Hop 37 takes the ion from the site of atom 14 in cell [0 0 0] to that of atom 9. At the highest image its neighbours are Cr at 2.55, Cr at 2.56, Na at 2.62, O at 2.72, Cl at 3.08, Cl at 3.59 Å. The tries that converged had saddles at 1.775, 1.772 and 1.770 eV.

| Path (Å) | x | y | z | Energy (eV) |
| --- | --- | --- | --- | --- |
| 0.00 | 0.753 | 0.883 | 0.961 | 0.410 |
| 0.66 | 0.777 | 0.872 | 0.941 | 0.510 |
| 1.31 | 0.790 | 0.865 | 0.909 | 1.032 |
| 1.95 | 0.793 | 0.865 | 0.873 | 1.614 |
| 2.58 | 0.800 | 0.868 | 0.837 | 1.770 |
| 3.22 | 0.787 | 0.825 | 0.800 | 1.594 |
| 3.86 | 0.781 | 0.784 | 0.764 | 0.964 |
| 4.51 | 0.763 | 0.755 | 0.731 | 0.417 |
| 5.17 | 0.736 | 0.743 | 0.712 | 0.321 |

Hop 38 takes the ion from the site of atom 12 in cell [0 0 0] to that of atom 8. At the highest image its neighbours are Na at 2.95, Na at 2.99, Cr at 3.01, O at 3.05, Cl at 3.18, Cr at 3.27 Å.

| Path (Å) | x | y | z | Energy (eV) |
| --- | --- | --- | --- | --- |
| 0.00 | 0.706 | 0.280 | 0.833 | 0.319 |
| 0.74 | 0.680 | 0.283 | 0.827 | 0.393 |
| 1.48 | 0.620 | 0.281 | 0.803 | 1.021 |
| 2.21 | 0.548 | 0.286 | 0.778 | 1.720 |
| 2.93 | 0.451 | 0.313 | 0.770 | 2.420 |
| 3.62 | 0.360 | 0.335 | 0.756 | 1.911 |
| 4.31 | 0.287 | 0.378 | 0.737 | 1.122 |
| 5.01 | 0.218 | 0.419 | 0.728 | 0.509 |
| 5.70 | 0.192 | 0.439 | 0.726 | 0.466 |

Hop 39 takes the ion from the site of atom 14 in cell [0 0 0] to that of atom 12. At the highest image its neighbours are Cr at 2.38, Cr at 2.80, Cl at 3.06, Cl at 3.10, O at 3.30, Na at 3.51 Å. The tries that converged had saddles at 1.743, 1.743 and 1.743 eV.

| Path (Å) | x | y | z | Energy (eV) |
| --- | --- | --- | --- | --- |
| 0.00 | 0.763 | 0.888 | 0.959 | 0.463 |
| 0.79 | 0.782 | 0.846 | 0.949 | 0.552 |
| 1.56 | 0.793 | 0.755 | 0.939 | 1.135 |
| 2.32 | 0.793 | 0.645 | 0.930 | 1.681 |
| 3.09 | 0.791 | 0.529 | 0.910 | 1.743 |
| 3.79 | 0.771 | 0.446 | 0.879 | 1.437 |
| 4.49 | 0.757 | 0.364 | 0.852 | 0.713 |
| 5.18 | 0.726 | 0.306 | 0.838 | 0.391 |
| 5.86 | 0.705 | 0.278 | 0.831 | 0.323 |

Hop 40 takes the ion from the site of atom 11 in cell [0 1 0] to that of atom 6. At the highest image its neighbours are Cr at 2.36, Cr at 2.83, Cl at 3.06, Cl at 3.10, O at 3.44, Cl at 3.54 Å.

| Path (Å) | x | y | z | Energy (eV) |
| --- | --- | --- | --- | --- |
| 0.00 | 0.224 | 1.378 | 0.508 | 0.519 |
| 0.88 | 0.194 | 1.353 | 0.517 | 0.648 |
| 1.77 | 0.171 | 1.296 | 0.543 | 1.417 |
| 2.64 | 0.165 | 1.235 | 0.583 | 2.092 |
| 3.51 | 0.162 | 1.132 | 0.612 | 2.172 |
| 4.22 | 0.166 | 1.037 | 0.620 | 1.738 |
| 4.90 | 0.175 | 0.956 | 0.628 | 0.984 |
| 5.58 | 0.196 | 0.917 | 0.634 | 0.728 |
| 6.24 | 0.210 | 0.893 | 0.638 | 0.676 |

Hop 41 takes the ion from the site of atom 16 in cell [0 0 0] to that of atom 10. At the highest image its neighbours are Cr at 2.59, Cr at 2.84, Cl at 3.10, Cl at 3.19, Cl at 3.23, Cl at 3.57 Å.

| Path (Å) | x | y | z | Energy (eV) |
| --- | --- | --- | --- | --- |
| 0.00 | 0.242 | 0.799 | 0.392 | 0.677 |
| 0.84 | 0.288 | 0.780 | 0.394 | 0.809 |
| 1.66 | 0.361 | 0.734 | 0.409 | 1.429 |
| 2.49 | 0.441 | 0.679 | 0.424 | 2.038 |
| 3.32 | 0.538 | 0.628 | 0.434 | 2.480 |
| 4.08 | 0.636 | 0.617 | 0.452 | 1.859 |
| 4.84 | 0.710 | 0.615 | 0.478 | 0.846 |
| 5.59 | 0.754 | 0.620 | 0.487 | 0.404 |
| 6.34 | 0.780 | 0.624 | 0.491 | 0.322 |

Hop 42 takes the ion from the site of atom 18 in cell [0 0 0] to that of atom 17. At the highest image its neighbours are Na at 2.87, Na at 2.98, O at 3.04, Cr at 3.08, Cl at 3.19, Cl at 3.24 Å.

| Path (Å) | x | y | z | Energy (eV) |
| --- | --- | --- | --- | --- |
| 0.00 | 0.293 | 0.720 | 0.169 | 0.001 |
| 0.77 | 0.309 | 0.710 | 0.163 | 0.046 |
| 1.54 | 0.362 | 0.690 | 0.142 | 0.547 |
| 2.31 | 0.440 | 0.654 | 0.115 | 1.459 |
| 3.08 | 0.540 | 0.617 | 0.104 | 2.219 |
| 3.81 | 0.633 | 0.581 | 0.087 | 1.647 |
| 4.55 | 0.707 | 0.514 | 0.067 | 0.972 |
| 5.30 | 0.772 | 0.459 | 0.057 | 0.498 |
| 6.08 | 0.793 | 0.438 | 0.055 | 0.468 |

Hop 43 takes the ion from the site of atom 17 in cell [0 0 1] to that of atom 13. At the highest image its neighbours are Cl at 3.07, Cl at 3.08, Cl at 3.17, Cl at 3.18, Na at 3.48, Na at 3.48 Å.

| Path (Å) | x | y | z | Energy (eV) |
| --- | --- | --- | --- | --- |
| 0.00 | 0.787 | 0.437 | 1.055 | 0.000 |
| 0.69 | 0.758 | 0.452 | 1.045 | 0.061 |
| 1.37 | 0.690 | 0.470 | 1.029 | 0.510 |
| 2.06 | 0.595 | 0.474 | 1.013 | 1.514 |
| 2.75 | 0.499 | 0.499 | 1.000 | 2.020 |
| 3.45 | 0.403 | 0.523 | 0.986 | 1.502 |
| 4.13 | 0.307 | 0.528 | 0.970 | 0.490 |
| 4.82 | 0.240 | 0.547 | 0.954 | 0.060 |
| 5.51 | 0.211 | 0.561 | 0.945 | 0.001 |

Hop 44 takes the ion from the site of atom 8 in cell [0 0 0] to that of atom 7. At the highest image its neighbours are Cr at 2.89, Cr at 2.93, Cl at 2.96, Cl at 3.01, Cl at 3.31, Cl at 3.32 Å.

| Path (Å) | x | y | z | Energy (eV) |
| --- | --- | --- | --- | --- |
| 0.00 | 0.193 | 0.441 | 0.726 | 0.321 |
| 0.94 | 0.210 | 0.424 | 0.719 | 0.374 |
| 1.86 | 0.255 | 0.402 | 0.707 | 0.655 |
| 2.79 | 0.350 | 0.401 | 0.683 | 1.567 |
| 3.71 | 0.471 | 0.382 | 0.660 | 2.479 |
| 4.67 | 0.592 | 0.327 | 0.643 | 1.573 |
| 5.62 | 0.683 | 0.258 | 0.631 | 0.675 |
| 6.58 | 0.736 | 0.220 | 0.617 | 0.353 |
| 7.54 | 0.755 | 0.201 | 0.608 | 0.319 |

Hop 45 takes the ion from the site of atom 12 in cell [0 1 0] to that of atom 6. At the highest image its neighbours are Cr at 2.58, Na at 2.64, Cr at 2.65, O at 2.86, Cl at 3.03, Cl at 3.09 Å.

| Path (Å) | x | y | z | Energy (eV) |
| --- | --- | --- | --- | --- |
| 0.00 | 0.708 | 1.281 | 0.833 | 0.518 |
| 0.93 | 0.685 | 1.260 | 0.825 | 0.594 |
| 1.87 | 0.615 | 1.212 | 0.798 | 1.313 |
| 2.80 | 0.541 | 1.162 | 0.760 | 2.082 |
| 3.72 | 0.451 | 1.096 | 0.728 | 2.549 |
| 4.61 | 0.350 | 1.022 | 0.697 | 1.949 |
| 5.50 | 0.266 | 0.939 | 0.667 | 0.942 |
| 6.41 | 0.220 | 0.909 | 0.647 | 0.513 |
| 7.33 | 0.207 | 0.894 | 0.638 | 0.467 |

Hop 46 takes the ion from the site of atom 10 in cell [0 0 0] to that of atom 6. At the highest image its neighbours are Cr at 2.58, Cr at 2.69, Cl at 3.03, Cl at 3.07, Cl at 3.28, Cl at 3.30 Å.

| Path (Å) | x | y | z | Energy (eV) |
| --- | --- | --- | --- | --- |
| 0.00 | 0.778 | 0.624 | 0.491 | 0.518 |
| 1.11 | 0.763 | 0.634 | 0.498 | 0.560 |
| 2.22 | 0.713 | 0.645 | 0.511 | 1.051 |
| 3.33 | 0.612 | 0.682 | 0.551 | 2.438 |
| 4.44 | 0.485 | 0.710 | 0.584 | 3.158 |
| 5.50 | 0.368 | 0.779 | 0.600 | 2.457 |
| 6.57 | 0.271 | 0.860 | 0.625 | 1.200 |
| 7.65 | 0.221 | 0.884 | 0.631 | 0.729 |
| 8.74 | 0.206 | 0.896 | 0.637 | 0.677 |

Hop 47 takes the ion from the site of atom 11 in cell [0 0 0] to that of atom 9. At the highest image its neighbours are Cr at 2.56, Cr at 2.62, Cl at 2.97, Cl at 2.98, Cl at 3.05, Cl at 3.15 Å.

| Path (Å) | x | y | z | Energy (eV) |
| --- | --- | --- | --- | --- |
| 0.00 | 0.222 | 0.377 | 0.509 | 0.409 |
| 1.06 | 0.236 | 0.395 | 0.518 | 0.436 |
| 2.12 | 0.277 | 0.434 | 0.530 | 0.743 |
| 3.17 | 0.368 | 0.496 | 0.569 | 2.053 |
| 4.21 | 0.484 | 0.561 | 0.611 | 2.930 |
| 5.24 | 0.595 | 0.634 | 0.648 | 2.203 |
| 6.28 | 0.685 | 0.716 | 0.684 | 1.062 |
| 7.33 | 0.725 | 0.734 | 0.702 | 0.729 |
| 8.37 | 0.739 | 0.745 | 0.712 | 0.677 |

A hop's forward barrier is its saddle less its start, and its backward one the saddle less its end. The last column is the furthest that any other atom ends from where it began, which is large when the hop rearranges its surroundings.

| Hop | Length (Å) | Start (eV) | Saddle (eV) | End (eV) | Forward (eV) | Back (eV) | Steps | Others move (Å) |
| --- | --- | --- | --- | --- | --- | --- | --- | --- |
| 1 | 3.17 | 0.000 | 0.687 | 0.000 | 0.687 | 0.687 | 76 | 0.30 |
| 2 | 3.17 | 0.518 | 1.271 | 0.407 | 0.753 | 0.864 | 68 | 0.29 |
| 3 | 3.17 | 0.321 | 1.141 | 0.318 | 0.820 | 0.824 | 68 | 0.29 |
| 4 | 3.18 | 0.323 | 1.113 | 0.321 | 0.790 | 0.792 | 66 | 0.32 |
| 5 | 3.18 | 0.677 | 1.626 | 0.677 | 0.949 | 0.949 | 60 | 0.21 |
| 6 | 3.27 | 0.517 | 1.153 | 0.318 | 0.636 | 0.834 | 85 | 0.30 |
| 7 | 3.28 | 0.677 | 1.343 | 0.318 | 0.666 | 1.024 | 65 | 0.31 |
| 8 | 3.29 | 0.000 | 1.014 | 0.318 | 1.014 | 0.696 | 41 | 0.35 |
| 9 | 3.29 | 0.518 | 1.315 | 0.318 | 0.797 | 0.997 | 57 | 0.39 |
| 10 | 3.31 | 0.323 | 0.822 | 0.000 | 0.500 | 0.822 | 80 | 0.40 |
| 11 | 3.32 | 0.321 | 0.890 | 0.000 | 0.569 | 0.890 | 68 | 0.35 |
| 12 | 3.34 | 0.406 | 1.433 | 0.677 | 1.027 | 0.756 | 61 | 0.35 |
| 13 | 3.35 | 0.323 | 1.064 | 0.406 | 0.741 | 0.657 | 69 | 0.36 |
| 14 | 3.35 | 0.518 | 1.514 | 0.677 | 0.996 | 0.837 | 61 | 0.38 |
| 15 | 3.36 | 0.677 | 1.342 | 0.321 | 0.665 | 1.021 | 64 | 0.39 |
| 16 | 3.37 | 0.000 | 1.156 | 0.466 | 1.155 | 0.689 | 75 | 0.44 |
| 17 | 3.38 | 0.676 | 1.361 | 0.323 | 0.685 | 1.038 | 59 | 0.41 |
| 18 | 3.39 | 0.465 | 1.539 | 0.324 | 1.074 | 1.216 | 58 | 0.38 |
| 19 | 3.39 | 0.321 | 1.360 | 0.465 | 1.039 | 0.895 | 60 | 0.48 |
| 20 | 3.40 | 0.465 | 1.593 | 0.406 | 1.128 | 1.187 | 54 | 0.39 |
| 21 | 3.41 | 0.677 | 1.601 | 0.517 | 0.925 | 1.084 | 65 | 0.39 |
| 22 | 3.42 | 0.322 | 1.490 | 0.407 | 1.168 | 1.083 | 81 | 0.37 |
| 23 | 3.44 | 0.407 | 1.274 | 0.319 | 0.867 | 0.955 | 69 | 0.36 |
| 24 | 3.46 | 0.324 | 1.063 | 0.001 | 0.739 | 1.062 | 48 | 0.30 |
| 25 | 3.46 | 0.519 | 1.491 | 0.321 | 0.972 | 1.170 | 68 | 0.36 |
| 26 | 3.51 | 0.002 | 1.458 | 0.468 | 1.456 | 0.990 | 55 | 0.47 |
| 27 | 3.52 | 0.465 | 1.668 | 0.318 | 1.203 | 1.349 | 54 | 0.46 |
| 28 | 3.57 | 0.677 | 2.519 | 0.677 | 1.842 | 1.842 | 57 | 0.23 |
| 29 | 3.60 | 0.677 | 1.894 | 0.322 | 1.217 | 1.571 | 67 | 0.28 |
| 30 | 3.62 | 0.466 | 1.614 | 0.411 | 1.148 | 1.203 | 118 | 0.37 |
| 31 | 3.62 | 0.518 | 2.120 | 0.406 | 1.603 | 1.714 | 51 | 0.28 |
| 32 | 3.63 | 0.409 | 1.984 | 0.318 | 1.574 | 1.666 | 54 | 0.29 |
| 33 | 3.64 | 0.323 | 1.734 | 0.324 | 1.411 | 1.410 | 50 | 0.32 |
| 34 | 3.64 | 0.321 | 1.609 | 0.000 | 1.289 | 1.609 | 74 | 0.34 |
| 35 | 3.70 | 0.519 | 1.472 | 0.322 | 0.953 | 1.150 | 99 | 0.30 |
| 36 | 3.71 | 0.518 | 2.439 | 0.321 | 1.920 | 2.118 | 71 | 0.28 |
| 37 | 3.74 | 0.410 | 1.770 | 0.321 | 1.360 | 1.449 | 57 | 0.37 |
| 38 | 3.74 | 0.319 | 2.420 | 0.466 | 2.101 | 1.954 | 63 | 0.36 |
| 39 | 3.77 | 0.463 | 1.743 | 0.323 | 1.279 | 1.420 | 118 | 0.36 |
| 40 | 3.79 | 0.519 | 2.172 | 0.676 | 1.652 | 1.495 | 100 | 0.26 |
| 41 | 3.84 | 0.677 | 2.480 | 0.322 | 1.804 | 2.159 | 78 | 0.28 |
| 42 | 3.88 | 0.001 | 2.219 | 0.468 | 2.217 | 1.751 | 84 | 0.36 |
| 43 | 4.04 | 0.000 | 2.020 | 0.001 | 2.020 | 2.019 | 47 | 0.33 |
| 44 | 4.13 | 0.321 | 2.479 | 0.319 | 2.158 | 2.160 | 81 | 0.29 |
| 45 | 4.32 | 0.518 | 2.549 | 0.467 | 2.031 | 2.082 | 98 | 0.37 |
| 46 | 4.43 | 0.518 | 3.158 | 0.677 | 2.640 | 2.481 | 90 | 0.26 |
| 47 | 4.43 | 0.409 | 2.930 | 0.677 | 2.521 | 2.253 | 94 | 0.28 |

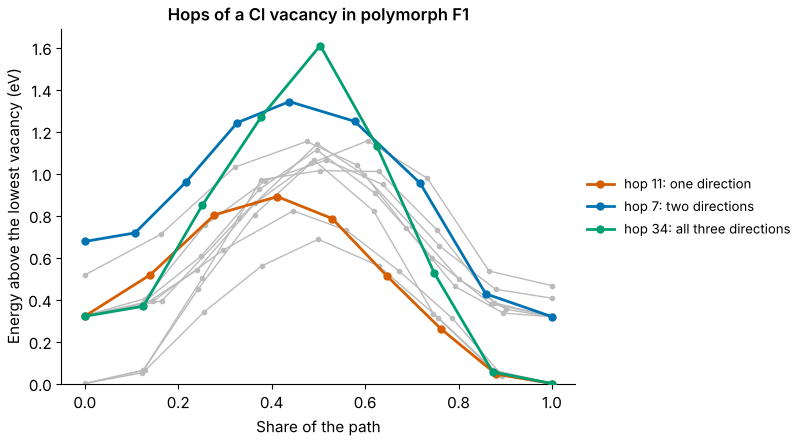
The energy along the ten lowest hops of a Cl vacancy in polymorph F1, and 2 more that open a way across, with a point for each image of the band. The coloured ones are those that first open a way across the crystal.

The ends also give a vacancy's energy on each kind of site. Where the lowest and highest differ, the vacancy can relax in more than one way.

| Atoms | Lowest end (eV) | Highest end (eV) |
| --- | --- | --- |
| 13 and 17 | 0.000 | 0.002 |
| 8 and 20 | 0.318 | 0.319 |
| 5 and 14 | 0.321 | 0.324 |
| 7 and 16 | 0.321 | 0.323 |
| 9 and 19 | 0.406 | 0.411 |
| 12 and 18 | 0.463 | 0.468 |
| 6 and 15 | 0.517 | 0.519 |
| 10 and 11 | 0.676 | 0.677 |

An easy hop may only rattle a vacancy between two sites. So the hops and their copies under the symmetry were added in order of their saddles, until they joined a site to its own image in another cell. That saddle, measured from the lowest vacancy, is the barrier to crossing the crystal.

| Crosses | Barrier (eV) | Set by hop |
| --- | --- | --- |
| along [0 1 0] | 0.890 | 11 |
| within the (1 0 0) planes | 1.343 | 7 |
| in all three directions | 1.609 | 34 |

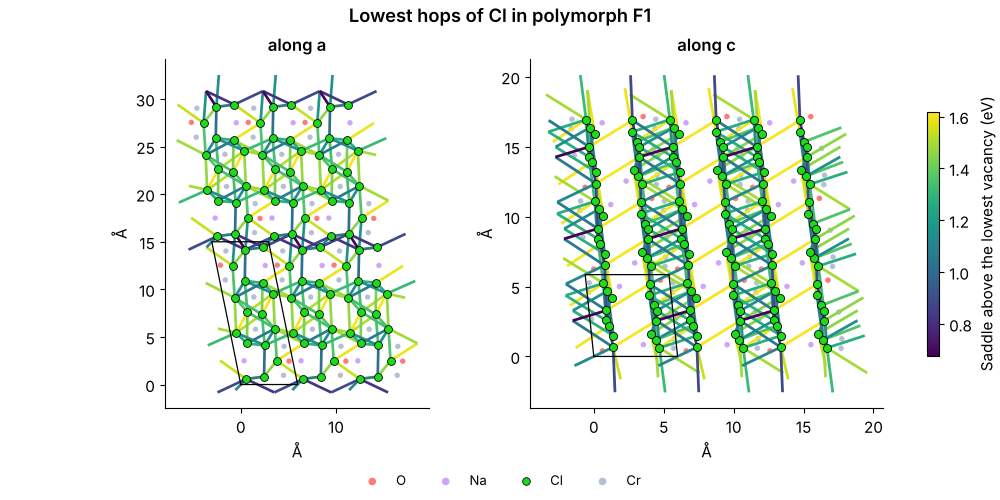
The Cl sites of polymorph F1 (outlined) and the hops between them whose saddles lie at most 1.61 eV above the lowest vacancy, drawn as straight lines and coloured by that height. They cross the crystal in all three directions. The black outline is the smallest cell (a, b, c = 6.00, 6.00, 15.31 Å; α, β, γ = 101°, 92°, 96°), whose axes needn't be the conventional cell's. Hops that overlap in projection may lie at different depths.

A vacancy's strain and charge reach its images, so the limiting hops were found again in 3×3×2 cells (468 sites, 17.6 Å wide). The largest of the changes in a hop's forward barrier, its backward barrier and its saddle's height above the band's lowest point is taken as the error, or 0.01 eV if it's less.

| Hop | The band's energies in the larger box (eV) | Forward and back there (eV) | In the first box (eV) |
| --- | --- | --- | --- |
| 7 | 0.000, 0.063, 0.420, 0.729, 0.819, 0.718, 0.391, -0.118, -0.170 | 0.819, 0.989 | 0.666, 1.024 |
| 11 | 0.000, 0.176, 0.461, 0.550, 0.462, 0.206, -0.052, -0.268, -0.315 | 0.550, 0.865 | 0.569, 0.890 |
| 34 | 0.000, 0.084, 0.578, 0.950, 1.241, 0.748, 0.203, -0.245, -0.315 | 1.241, 1.556 | 1.289, 1.609 |

In hop 7 the difference between the ends, or the band's dip below its start, changes by over 0.1 eV, so the vacancy relaxed differently in the larger box.

A Cl vacancy crosses the crystal along [0 1 0] over 0.89 ± 0.03 eV, within the (1 0 0) planes over 1.34 ± 0.15 eV and in all three directions over 1.61 ± 0.05 eV. The error is the change in the limiting hop's own barrier in a larger box,
  though a way in more directions may need an earlier row's hop too, and share its error. It leaves out any change in that hop's height above the lowest vacancy, and the potential's own error.

With no vacancies put in, no diffusion of Cl through the framework was resolved in 40 ps at up to 1325 K.

### Diffusion of Na with vacancies

A perfect crystal this small has no vacancies, so 1 of its 18 Na ions was taken out, at random, and the cell was given a charge of -1. That stands for a doped sample whose dopants don't trap the vacancies. Each run had the lattice of the perfect crystal at its temperature, settled for 10 ps and was followed for 120 ps. D is a sixth of the slope of the mean squared displacement, between a tenth and four tenths of the run, with an error from resampling the ions. A hop is a move of over 1.8 Å in 2 ps. A run counts if under a tenth of the other atoms ended over 2 Å from where they began, and either D is over three times its error with ten ions beyond 2 Å, or over twice its error with five beyond 6 Å.

| Time (ps) | 950 K (Å²) | 1050 K (Å²) | 1140 K (Å²) | 1230 K (Å²) | 1320 K (Å²) |
| --- | --- | --- | --- | --- | --- |
| 0.1 | 0.612 | 0.680 | 0.738 | 0.838 | 0.876 |
| 0.2 | 0.866 | 0.989 | 1.273 | 1.510 | 1.607 |
| 0.3 | 0.692 | 0.817 | 1.271 | 1.607 | 1.791 |
| 0.6 | 0.768 | 0.904 | 1.321 | 1.652 | 2.055 |
| 1.1 | 0.828 | 0.970 | 1.555 | 1.929 | 2.673 |
| 2.0 | 0.798 | 0.948 | 1.763 | 2.279 | 3.677 |
| 3.6 | 0.746 | 0.971 | 1.981 | 2.766 | 4.896 |
| 6.6 | 0.788 | 1.000 | 2.498 | 3.569 | 6.801 |
| 12.0 | 0.802 | 1.148 | 3.422 | 4.761 | 9.958 |
| 18.0 | 0.802 | 1.307 | 4.816 | 5.574 | 13.880 |
| 24.0 | 0.786 | 1.390 | 6.339 | 6.043 | 18.764 |
| 30.0 | 0.809 | 1.556 | 7.071 | 5.746 | 22.529 |
| 36.0 | 0.816 | 1.573 | 9.176 | 5.847 | 27.532 |
| 42.0 | 0.713 | 1.771 | 9.737 | 5.637 | 31.674 |
| 48.0 | 0.763 | 1.672 | 11.765 | 5.815 | 39.521 |

| T (K) | Hops | Ions beyond 2 Å | Beyond 6 Å | Other atoms moved (%) | D (cm²/s) |
| --- | --- | --- | --- | --- | --- |
| 950 | 0 | 0 | 0 | 0 | not resolved |
| 1050 | 4 | 1 | 1 | 0 | not resolved |
| 1140 | 38 | 7 | 1 | 33 | not given |
| 1230 | 49 | 12 | 2 | 67 | not given |
| 1320 | 130 | 12 | 10 | 67 | not given |

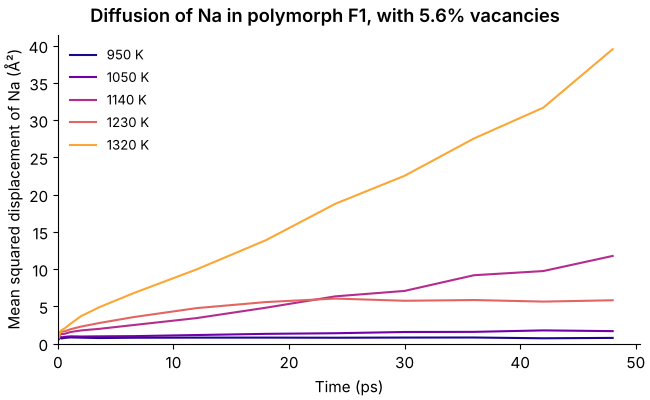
The mean squared displacement of Na in polymorph F1 with 5.6% of its sites empty.

With 1 vacancy on 18 Na sites (5.6%), no run gave a diffusion coefficient. At 950 and 1050 K too little motion was seen in 120 ps. At 1140, 1230 and 1320 K a tenth or more of the other atoms moved too. The number of vacancies was chosen and not calculated, and an undoped crystal would usually have far fewer and conduct less.

## Field gradients and hyperfine fields at the nuclei of NaCr3Cl8O, polymorph F1

A nucleus with a spin above 1/2 isn't spherical, so its energy depends on its direction in the gradient of the electric field at its site. That gradient is a traceless tensor, zero at a cubic site, and comes mostly from the atom's own p and d electrons close to the nucleus. It is therefore a sensitive mark of how a site is bonded. Its principal values are ordered so that |Vxx| ≤ |Vyy| ≤ |Vzz|, and it is described by Vzz and the asymmetry η = |Vxx − Vyy|/|Vzz|. The sign of Vzz means little where η is near 1.

VASP finds the tensor from the all-electron density that the PAW method rebuilds inside each atom. The structures are held as they were relaxed in r²SCAN+rVV10, and the dispersion term, which hardly touches the density, is left out here. Each run is made in r²SCAN+U and again in LAK, a meta-GGA of another design, and the difference is the error bar. Each functional has its own zero of total energy, so the two energies can't be compared. The bar shows how far a value hangs on the functional, and leaves out the error of the structure, vibrations and spin–orbit coupling. Like atoms' values are averaged. A gradient under 0.005×10²¹ V/m² is within the numerical noise, and gets no η or coupling.

The coupling C_Q = eQVzz/h sets the levels of H = h C_Q [3Iz² − I(I + 1) + η(Ix² − Iy²)]/(4I(2I − 1)), whose transitions in no magnetic field are the lines of quadrupole resonance. Nuclear constants, which are inputs: ¹⁷O, spin 5/2, Q = -25.6 mb; ²³Na, spin 3/2, Q = 104 mb; ³⁵Cl, spin 3/2, Q = -81.7 mb; ⁵³Cr, spin 3/2, Q = -150 mb.

In a magnet, the spin density at and around a nucleus gives it a field. The contact part has a share from the valence electrons and one from the core, which their exchange polarises. VASP estimates the core's share afterwards, and in PBE whatever the valence's functional. The field at an ion with a large moment also hangs strongly on how exchange is treated, so it is far less sure than the change between two meta-GGAs says. The core here is only what the PAW file freezes, so a semicore s shell that the file treats as valence counts in the valence share. The two shares have opposite signs at an ion with a large moment. The dipolar part, from the spin density round the nucleus, is a traceless tensor, of which the principal value of largest size is given. The orbital part is left out.

Ordering of polymorph F1: S1, P-1, 26 atoms, standing for orderings with 100% of the polymorph's weight at 300 K.

Spins in S1 are parallel (ferromagnetic), the lowest order found in this cell; in CrCl3 are parallel (ferromagnetic), as relaxed, which need not be the lowest order; in Cr2O3 are parallel (ferromagnetic), as relaxed, which need not be the lowest order. U − J is 2.2 eV on Cr (set by HSE06's moment), in r²SCAN and LAK alike. The orbitals' filling isn't controlled, so a shell that can be filled in several ways need not be in the lowest, or in the same one in every run.

For reference, CrCl3, NaCl and Cr2O3 are relaxed in the same way and put through the same calculation. They made up the lowest mixture of competing phases at 0 K in the learned potential of the structure search. DFT may favour another mixture, so a sample that split could hold other phases, with other spectra.

### NaCr3Cl8O, polymorph F1, ordering S1

Within 0.02 Å its space group is P-1, and its cell of 26 atoms has these vectors in Å, which fix x, y and z: a₁ = (5.9888, -0.0152, -0.0089); a₂ = (-0.5868, 5.9846, -0.0009); a₃ = (-0.4536, -3.0514, 14.9962). Each atom's number in VASP's tables for this cell (a supercell has its own), its site and its fractional coordinates are:

```
  1 O1    0.89116 0.93340 0.16364
  2 O1    0.10884 0.06660 0.83636
  3 Na1   0.39268 0.85806 0.83452
  4 Na1   0.60732 0.14194 0.16548
  5 Cl1   0.24309 0.11540 0.03861
  6 Cl2   0.20648 0.89624 0.63792
  7 Cl3   0.75612 0.19986 0.60751
  8 Cl4   0.19252 0.43993 0.72620
  9 Cl5   0.73942 0.74273 0.71357
 10 Cl6   0.77939 0.62347 0.49143
 11 Cl6   0.22061 0.37653 0.50857
 12 Cl7   0.70340 0.27857 0.83231
 13 Cl8   0.20821 0.56250 0.94369
 14 Cl1   0.75691 0.88460 0.96139
 15 Cl2   0.79352 0.10376 0.36208
 16 Cl3   0.24388 0.80015 0.39249
 17 Cl8   0.79179 0.43750 0.05631
 18 Cl7   0.29660 0.72143 0.16769
 19 Cl5   0.26058 0.25727 0.28643
 20 Cl4   0.80748 0.56007 0.27380
 21 Cr1   0.02086 0.45782 0.38706
 22 Cr2   0.96001 0.10000 0.73313
 23 Cr1   0.97914 0.54218 0.61294
 24 Cr3   0.97958 0.21502 0.93564
 25 Cr2   0.03999 0.90000 0.26687
 26 Cr3   0.02042 0.78498 0.06436
```

| Site | Atoms in the cell | Neighbours (within 1.2 times either atom's nearest, as they are or scaled by covalent radii, with no atom but hydrogen between; a cation among anions lists only those) |
| --- | --- | --- |
| O1 | 2 | 2 Cr at 1.84–1.85 Å; 1 Na at 2.21 Å |
| Na1 | 2 | 1 O at 2.21 Å; 5 Cl at 2.84–2.99 Å |
| Cl1 | 2 | 2 Cr at 2.39–2.40 Å; 1 Na at 2.85 Å |
| Cl2 | 2 | 2 Cr at 2.37 Å |
| Cl3 | 2 | 2 Cr at 2.32–2.45 Å |
| Cl4 | 2 | 2 Cr at 2.34–2.38 Å; 1 Na at 2.86 Å |
| Cl5 | 2 | 2 Cr at 2.37–2.38 Å; 1 Na at 2.87 Å |
| Cl6 | 2 | 2 Cr at 2.33–2.34 Å |
| Cl7 | 2 | 2 Cr at 2.36–2.38 Å; 1 Na at 2.99 Å |
| Cl8 | 2 | 2 Cr at 2.36–2.43 Å; 1 Na at 2.84 Å |
| Cr1 | 2 | 6 Cl at 2.32–2.38 Å |
| Cr2 | 2 | 1 O at 1.85 Å; 5 Cl at 2.37–2.45 Å |
| Cr3 | 2 | 1 O at 1.84 Å; 5 Cl at 2.36–2.43 Å |

The main run is in r²SCAN+U, on a 4×4×2 mesh of k-points. Its settings, its last cycles and its gradients are:

```
ENCUT = 600
LASPH = True
EDIFF = 5.199999999999999e-06
ISMEAR = 0
SIGMA = 0.03
ISPIN = 2
LDAU = True
LDAUL = -1 -1 -1 2
LDAUU = 0.0 0.0 0.0 2.2
METAGGA = R2SCAN
LEFG = True
LHYPERFINE = True
NGYROMAG = 1 1 1 1

       N       E                     dE             d eps       ncg     rms          rms(c)
DAV:  18    -0.252920446254E+03   -0.21611E-04   -0.34813E-05 15060   0.598E-02    0.240E-02
DAV:  19    -0.252920455451E+03   -0.91972E-05   -0.33838E-05 13875   0.459E-02    0.161E-02
DAV:  20    -0.252920457071E+03   -0.16196E-05   -0.62053E-06 10125   0.383E-02
   1 F= -.25292046E+03 E0= -.25292046E+03  d E =-.216691E-17  mag=    18.0000

Electric field gradients (V/A^2)
---------------------------------------------------------------------
 ion       V_xx      V_yy      V_zz      V_xy      V_xz      V_yz
---------------------------------------------------------------------
   1     -12.999   -48.127    61.127   -32.537     0.247     2.626
   2     -12.999   -48.127    61.127   -32.537     0.247     2.626
   3      -8.799    -0.970     9.769     8.955     0.214     0.344
   4      -8.799    -0.970     9.769     8.955     0.214     0.344
   5       0.134    29.137   -29.270    22.613    56.826   -64.340
   6       2.803    41.293   -44.096    24.928   -46.662    67.823
   7     -31.070    65.928   -34.857    51.946    49.916   -42.873
   8     -16.238    37.071   -20.834    28.268    64.737   -57.283
   9       0.080    38.701   -38.781    16.700   -70.827    63.317
  10       6.033   -87.898    81.865   -68.299   -16.298   -15.579
  11       6.033   -87.898    81.865   -68.299   -16.298   -15.579
  12      34.789   -70.660    35.872   -43.021     3.783     1.503
  13     -18.865    49.185   -30.320    43.423   -44.175    44.097
  14       0.134    29.137   -29.270    22.613    56.826   -64.340
  15       2.803    41.293   -44.096    24.928   -46.662    67.823
  16     -31.070    65.928   -34.857    51.946    49.916   -42.873
  17     -18.865    49.185   -30.320    43.423   -44.175    44.097
  18      34.789   -70.660    35.872   -43.021     3.783     1.503
  19       0.080    38.701   -38.781    16.700   -70.827    63.317
  20     -16.238    37.071   -20.834    28.268    64.737   -57.283
  21       4.773    -6.772     1.999    -5.209    -6.805     2.659
  22      12.255    24.671   -36.926    17.077   -43.178    29.306
  23       4.773    -6.772     1.999    -5.209    -6.805     2.659
  24      11.743    20.599   -32.343    14.410    50.408   -33.115
  25      12.255    24.671   -36.926    17.077   -43.178    29.306
  26      11.743    20.599   -32.343    14.410    50.408   -33.115
```

For an error bar it is repeated in LAK+U, on a 4×4×2 mesh of k-points. Its settings, its last cycles and its gradients are:

```
ENCUT = 600
LASPH = True
EDIFF = 5.199999999999999e-06
ISMEAR = 0
SIGMA = 0.03
ISPIN = 2
LDAU = True
LDAUL = -1 -1 -1 2
LDAUU = 0.0 0.0 0.0 2.2
METAGGA = LAK
LEFG = True
LHYPERFINE = True
NGYROMAG = 1 1 1 1

       N       E                     dE             d eps       ncg     rms          rms(c)
DAV:  17    -0.537575123750E+02    0.13678E-03   -0.59441E-04 21990   0.247E-01    0.727E-02
DAV:  18    -0.537575175684E+02   -0.51934E-05   -0.14070E-04 21450   0.793E-02    0.476E-02
DAV:  19    -0.537575214733E+02   -0.39048E-05   -0.24923E-06 10530   0.412E-02
   1 F= -.53757521E+02 E0= -.53757521E+02  d E =-.405365E-15  mag=    18.0000

Electric field gradients (V/A^2)
---------------------------------------------------------------------
 ion       V_xx      V_yy      V_zz      V_xy      V_xz      V_yz
---------------------------------------------------------------------
   1     -12.131   -44.965    57.096   -30.164     0.288     2.354
   2     -12.131   -44.965    57.096   -30.164     0.288     2.354
   3      -8.453    -1.112     9.565     9.170     0.262     0.308
   4      -8.453    -1.112     9.565     9.170     0.262     0.308
   5       0.194    27.030   -27.224    20.823    52.935   -59.827
   6       2.600    38.876   -41.477    23.487   -42.882    63.645
   7     -29.192    61.680   -32.488    48.083    46.649   -40.533
   8     -14.060    34.578   -20.518    25.944    60.466   -53.475
   9      -0.027    35.914   -35.887    14.808   -66.422    58.966
  10       5.370   -82.215    76.845   -63.564   -14.948   -14.571
  11       5.370   -82.215    76.845   -63.564   -14.948   -14.571
  12      32.777   -66.016    33.240   -39.012     3.339     1.604
  13     -16.783    45.789   -29.006    39.902   -41.277    41.050
  14       0.194    27.030   -27.224    20.823    52.935   -59.827
  15       2.600    38.876   -41.477    23.487   -42.882    63.645
  16     -29.192    61.680   -32.488    48.083    46.649   -40.533
  17     -16.783    45.789   -29.006    39.902   -41.277    41.050
  18      32.777   -66.016    33.240   -39.012     3.339     1.604
  19      -0.027    35.914   -35.887    14.808   -66.422    58.966
  20     -14.060    34.578   -20.518    25.944    60.466   -53.475
  21       4.346    -6.543     2.197    -5.090    -6.904     2.827
  22      12.046    25.269   -37.315    16.852   -42.897    28.896
  23       4.346    -6.543     2.197    -5.090    -6.904     2.827
  24      11.610    21.191   -32.801    14.416    50.080   -33.113
  25      12.046    25.269   -37.315    16.852   -42.897    28.896
  26      11.610    21.191   -32.801    14.416    50.080   -33.113
```

In r²SCAN, every nucleus was given a gyromagnetic ratio of 1 MHz/T, so a coupling in MHz, times half of the cell's moment of 18.000 μB, is a field in tesla.

```
Fermi contact (isotropic) hyperfine coupling parameter (MHz)
 -------------------------------------------------------------
  ion      A_pw      A_1PS     A_1AE     A_1c      A_tot
 -------------------------------------------------------------
   1       0.136     0.136     0.313    -0.130     0.314
   2       0.136     0.136     0.313    -0.130     0.314
   3       0.000     0.000     0.058    -0.003     0.058
   4       0.000     0.000     0.058    -0.003     0.058
   5       0.007     0.006     0.021     0.010     0.021
   6       0.008     0.007     0.037     0.012     0.038
   7       0.003     0.003     0.100     0.005     0.101
   8       0.006     0.006     0.049     0.009     0.050
   9       0.006     0.006     0.031     0.009     0.031
  10       0.007     0.007     0.056     0.011     0.057
  11       0.007     0.007     0.056     0.011     0.057
  12       0.005     0.005     0.051     0.008     0.052
  13       0.003     0.003     0.094     0.005     0.094
  14       0.007     0.006     0.021     0.010     0.021
  15       0.008     0.007     0.037     0.012     0.038
  16       0.003     0.003     0.100     0.005     0.101
  17       0.003     0.003     0.094     0.005     0.094
  18       0.005     0.005     0.051     0.008     0.052
  19       0.006     0.006     0.031     0.009     0.031
  20       0.006     0.006     0.049     0.009     0.050
  21       3.960     3.958     4.683    -6.191     4.685
  22       3.919     3.917     4.540    -6.127     4.542
  23       3.960     3.958     4.683    -6.191     4.685
  24       3.914     3.912     4.473    -6.122     4.475
  25       3.919     3.917     4.540    -6.127     4.542
  26       3.914     3.912     4.473    -6.122     4.475

Dipolar hyperfine coupling parameters (MHz)
 ---------------------------------------------------------------------
  ion      A_xx      A_yy      A_zz      A_xy      A_xz      A_yz
 ---------------------------------------------------------------------
   1       0.033     0.313    -0.345     0.206    -0.004    -0.027
   2       0.033     0.313    -0.345     0.206    -0.004    -0.027
   3       0.017    -0.007    -0.010    -0.002     0.001     0.000
   4       0.017    -0.007    -0.010    -0.002     0.001     0.000
   5       0.020    -0.037     0.018    -0.053    -0.062     0.144
   6       0.006    -0.081     0.074    -0.067     0.106    -0.171
   7       0.037    -0.183     0.146    -0.149    -0.086     0.100
   8       0.028    -0.053     0.024    -0.043    -0.156     0.172
   9      -0.003    -0.076     0.079    -0.041     0.101    -0.155
  10      -0.028     0.237    -0.209     0.167     0.052     0.054
  11      -0.028     0.237    -0.209     0.167     0.052     0.054
  12      -0.102     0.195    -0.093     0.133    -0.014    -0.003
  13       0.018    -0.095     0.077    -0.083     0.070    -0.129
  14       0.020    -0.037     0.018    -0.053    -0.062     0.144
  15       0.006    -0.081     0.074    -0.067     0.106    -0.171
  16       0.037    -0.183     0.146    -0.149    -0.086     0.100
  17       0.018    -0.095     0.077    -0.083     0.070    -0.129
  18      -0.102     0.195    -0.093     0.133    -0.014    -0.003
  19      -0.003    -0.076     0.079    -0.041     0.101    -0.155
  20       0.028    -0.053     0.024    -0.043    -0.156     0.172
  21      -0.036     0.019     0.017     0.009     0.002     0.001
  22      -0.009     0.041    -0.032    -0.032     0.021    -0.026
  23      -0.036     0.019     0.017     0.009     0.002     0.001
  24      -0.014     0.035    -0.020    -0.020    -0.023     0.008
  25      -0.009     0.041    -0.032    -0.032     0.021    -0.026
  26      -0.014     0.035    -0.020    -0.020    -0.023     0.008
```

In LAK, every nucleus was given a gyromagnetic ratio of 1 MHz/T, so a coupling in MHz, times half of the cell's moment of 18.000 μB, is a field in tesla.

```
Fermi contact (isotropic) hyperfine coupling parameter (MHz)
 -------------------------------------------------------------
  ion      A_pw      A_1PS     A_1AE     A_1c      A_tot
 -------------------------------------------------------------
   1       0.158     0.158     0.469    -0.147     0.469
   2       0.158     0.158     0.469    -0.147     0.469
   3       0.001     0.001     0.061    -0.005     0.061
   4       0.001     0.001     0.061    -0.005     0.061
   5       0.005     0.004     0.026     0.007     0.026
   6       0.006     0.005     0.036     0.008     0.037
   7       0.001     0.001     0.122     0.001     0.122
   8       0.004     0.004     0.055     0.006     0.055
   9       0.004     0.004     0.043     0.006     0.043
  10       0.005     0.004     0.065     0.007     0.066
  11       0.005     0.004     0.065     0.007     0.066
  12       0.003     0.003     0.063     0.005     0.064
  13       0.001     0.001     0.113     0.002     0.114
  14       0.005     0.004     0.026     0.007     0.026
  15       0.006     0.005     0.036     0.008     0.037
  16       0.001     0.001     0.122     0.001     0.122
  17       0.001     0.001     0.113     0.002     0.114
  18       0.003     0.003     0.063     0.005     0.064
  19       0.004     0.004     0.043     0.006     0.043
  20       0.004     0.004     0.055     0.006     0.055
  21       3.990     3.989     5.288    -6.217     5.290
  22       3.950     3.948     5.154    -6.155     5.155
  23       3.990     3.989     5.288    -6.217     5.290
  24       3.945     3.944     5.093    -6.148     5.095
  25       3.950     3.948     5.154    -6.155     5.155
  26       3.945     3.944     5.093    -6.148     5.095

Dipolar hyperfine coupling parameters (MHz)
 ---------------------------------------------------------------------
  ion      A_xx      A_yy      A_zz      A_xy      A_xz      A_yz
 ---------------------------------------------------------------------
   1       0.032     0.295    -0.327     0.192    -0.003    -0.026
   2       0.032     0.295    -0.327     0.192    -0.003    -0.026
   3       0.018    -0.007    -0.011    -0.002     0.001     0.000
   4       0.018    -0.007    -0.011    -0.002     0.001     0.000
   5       0.019    -0.025     0.006    -0.045    -0.047     0.121
   6       0.009    -0.066     0.056    -0.058     0.086    -0.145
   7       0.028    -0.157     0.129    -0.128    -0.071     0.086
   8       0.023    -0.042     0.019    -0.035    -0.134     0.147
   9      -0.004    -0.060     0.064    -0.034     0.083    -0.133
  10      -0.024     0.203    -0.179     0.142     0.044     0.047
  11      -0.024     0.203    -0.179     0.142     0.044     0.047
  12      -0.092     0.164    -0.072     0.115    -0.012    -0.003
  13       0.013    -0.079     0.066    -0.068     0.058    -0.110
  14       0.019    -0.025     0.006    -0.045    -0.047     0.121
  15       0.009    -0.066     0.056    -0.058     0.086    -0.145
  16       0.028    -0.157     0.129    -0.128    -0.071     0.086
  17       0.013    -0.079     0.066    -0.068     0.058    -0.110
  18      -0.092     0.164    -0.072     0.115    -0.012    -0.003
  19      -0.004    -0.060     0.064    -0.034     0.083    -0.133
  20       0.023    -0.042     0.019    -0.035    -0.134     0.147
  21      -0.034     0.016     0.018     0.006     0.001     0.001
  22      -0.011     0.042    -0.031    -0.025     0.009    -0.017
  23      -0.034     0.016     0.018     0.006     0.001     0.001
  24      -0.016     0.035    -0.019    -0.015    -0.010     0.001
  25      -0.011     0.042    -0.031    -0.025     0.009    -0.017
  26      -0.016     0.035    -0.019    -0.015    -0.010     0.001
```

At Cr3, atom 24 of the table, the tensor's principal values are 31.05, 47.13 and -78.19 V/Å². As 1 V/Å² is 10²⁰ V/m², Vzz = -7.819×10²¹ V/m², and η = |3.105 − (4.713)|/7.819 = 0.21. Its coupling is C_Q = eQVzz/h = 0.02418 × (-150) × (-7.819) = 28.358 MHz.

| Site | Atoms | Vzz (10²¹ V/m²) | η |
| --- | --- | --- | --- |
| O1 | 2 | -6.758 ± 0.465 | 0.81 ± 0.01 |
| Na1 | 2 | -1.466 ± <0.001 | 0.34 ± 0.03 |
| Cl1 | 2 | -10.518 ± 0.740 | 0.40 ± <0.01 |
| Cl2 | 2 | -10.702 ± 0.713 | 0.47 ± 0.01 |
| Cl3 | 2 | -10.863 ± 0.709 | 0.70 ± <0.01 |
| Cl4 | 2 | -10.908 ± 0.730 | 0.36 ± <0.01 |
| Cl5 | 2 | -11.687 ± 0.804 | 0.41 ± 0.01 |
| Cl6 | 2 | -12.602 ± 0.838 | 0.35 ± 0.01 |
| Cl7 | 2 | -8.604 ± 0.642 | 0.18 ± <0.01 |
| Cl8 | 2 | -9.554 ± 0.665 | 0.59 ± 0.01 |
| Cr1 | 2 | +1.207 ± 0.005 | 0.45 ± 0.03 |
| Cr2 | 2 | -7.372 ± 0.026 | 0.01 ± 0.01 |
| Cr3 | 2 | -7.819 ± <0.001 | 0.21 ± 0.01 |

| Site | Nucleus | C_Q (MHz) | Lines with no applied or hyperfine field (MHz) |
| --- | --- | --- | --- |
| O1 | ¹⁷O | +4.18 ± 0.29 | 0.97, 1.14 |
| Na1 | ²³Na | -3.69 ± <0.01 | 1.88 |
| Cl1 | ³⁵Cl | +20.78 ± 1.46 | 10.66 |
| Cl2 | ³⁵Cl | +21.14 ± 1.41 | 10.96 |
| Cl3 | ³⁵Cl | +21.46 ± 1.40 | 11.57 |
| Cl4 | ³⁵Cl | +21.55 ± 1.44 | 11.00 |
| Cl5 | ³⁵Cl | +23.09 ± 1.59 | 11.86 |
| Cl6 | ³⁵Cl | +24.90 ± 1.66 | 12.70 |
| Cl7 | ³⁵Cl | +17.00 ± 1.27 | 8.54 |
| Cl8 | ³⁵Cl | +18.87 ± 1.31 | 9.96 |
| Cr1 | ⁵³Cr | -4.38 ± 0.02 | 2.26 |
| Cr2 | ⁵³Cr | +26.74 ± 0.09 | 13.37 |
| Cr3 | ⁵³Cr | +28.36 ± <0.01 | 14.28 |

A contact field is the valence coupling A_tot and the core's A_1c together. The table's values are r²SCAN's, but for its last column. At Cr1 the field is (4.685 + (-6.191)) × 9.000 = -13.55 T. A negative field opposes the cell's net magnetic moment. Moments are those inside a sphere round each atom.

| Site | Moment (μB) | Valence part (T) | Core part (T) | Contact field (T) | Largest dipolar part (T) | Contact field in LAK (T) |
| --- | --- | --- | --- | --- | --- | --- |
| O1 | +0.078 | +2.83 | -1.17 | +1.66 ± 1.24 | +3.81 | +2.90 |
| Na1 | +0.001 | +0.52 | -0.03 | +0.50 ± 0.01 | +0.15 | +0.50 |
| Cl1 | -0.018 | +0.19 | +0.09 | +0.28 ± 0.02 | +1.61 | +0.30 |
| Cl2 | -0.022 | +0.34 | +0.11 | +0.45 ± 0.05 | +2.24 | +0.40 |
| Cl3 | -0.007 | +0.91 | +0.05 | +0.95 ± 0.15 | -2.39 | +1.11 |
| Cl4 | -0.016 | +0.45 | +0.08 | +0.53 ± 0.02 | +2.35 | +0.55 |
| Cl5 | -0.017 | +0.28 | +0.08 | +0.36 ± 0.08 | +2.03 | +0.44 |
| Cl6 | -0.019 | +0.51 | +0.10 | +0.61 ± 0.04 | +2.94 | +0.66 |
| Cl7 | -0.014 | +0.47 | +0.07 | +0.54 ± 0.08 | +2.21 | +0.62 |
| Cl8 | -0.005 | +0.85 | +0.05 | +0.89 ± 0.15 | +1.82 | +1.04 |
| Cr1 | +2.377 | +42.17 | -55.72 | -13.55 ± 5.21 | -0.34 | -8.34 |
| Cr2 | +2.346 | +40.88 | -55.14 | -14.27 ± 5.27 | +0.61 | -9.00 |
| Cr3 | +2.342 | +40.28 | -55.10 | -14.82 ± 5.35 | +0.41 | -9.48 |

### CrCl3, a competing phase

Within 0.02 Å its space group is R-3, and its cell of 8 atoms has these vectors in Å, which fix x, y and z: a₁ = (2.9796, 5.1608, 0.0000); a₂ = (-2.9796, 5.1608, 0.0000); a₃ = (0.0000, -3.4405, 5.7436). Each atom's number in VASP's tables for this cell (a supercell has its own), its site and its fractional coordinates are:

```
  1 Cl1   0.72476 0.07665 0.23200
  2 Cl1   0.92335 0.56942 0.76800
  3 Cl1   0.07666 0.43058 0.23200
  4 Cl1   0.56942 0.27524 0.76800
  5 Cl1   0.27524 0.92334 0.76800
  6 Cl1   0.43058 0.72476 0.23200
  7 Cr1   0.33350 0.33350 0.00051
  8 Cr1   0.66650 0.66650 0.99949
```

| Site | Atoms in the cell | Neighbours (within 1.2 times either atom's nearest, as they are or scaled by covalent radii, with no atom but hydrogen between; a cation among anions lists only those) |
| --- | --- | --- |
| Cl1 | 6 | 2 Cr at 2.34 Å |
| Cr1 | 2 | 6 Cl at 2.34 Å |

The main run is in r²SCAN+U, on a 5×5×4 mesh of k-points. Its settings, its last cycles and its gradients are:

```
ENCUT = 600
LASPH = True
EDIFF = 1.6e-06
ISMEAR = 0
SIGMA = 0.03
ISPIN = 2
LDAU = True
LDAUL = -1 2
LDAUU = 0.0 2.2
METAGGA = R2SCAN
LEFG = True
LHYPERFINE = True
NGYROMAG = 1 1

       N       E                     dE             d eps       ncg     rms          rms(c)
DAV:  16    -0.797495642198E+02   -0.12438E-05   -0.65381E-05 13302   0.722E-02    0.313E-02
DAV:  17    -0.797495660324E+02   -0.18126E-05   -0.18288E-05 11456   0.619E-02    0.143E-02
DAV:  18    -0.797495672786E+02   -0.12462E-05   -0.11485E-06  5444   0.287E-02
   1 F= -.79749567E+02 E0= -.79749567E+02  d E =-.422540E-34  mag=     6.0000

Electric field gradients (V/A^2)
---------------------------------------------------------------------
 ion       V_xx      V_yy      V_zz      V_xy      V_xz      V_yz
---------------------------------------------------------------------
   1      44.086   -35.613    -8.473   -68.439    35.977    63.132
   2      43.578   -35.104    -8.474    68.733    36.684   -62.724
   3      43.578   -35.104    -8.474    68.733    36.684   -62.724
   4     -74.963    83.437    -8.474    -0.294   -72.662    -0.410
   5      44.086   -35.613    -8.473   -68.439    35.977    63.132
   6     -74.963    83.436    -8.473    -0.294   -72.662    -0.410
   7      -1.236    -1.275     2.512    -0.000     0.001     0.005
   8      -1.236    -1.275     2.512    -0.000     0.001     0.005
```

For an error bar it is repeated in LAK+U, on a 5×5×4 mesh of k-points. Its settings, its last cycles and its gradients are:

```
ENCUT = 600
LASPH = True
EDIFF = 1.6e-06
ISMEAR = 0
SIGMA = 0.03
ISPIN = 2
LDAU = True
LDAUL = -1 2
LDAUU = 0.0 2.2
METAGGA = LAK
LEFG = True
LHYPERFINE = True
NGYROMAG = 1 1

       N       E                     dE             d eps       ncg     rms          rms(c)
DAV:  20    -0.115549705607E+02   -0.27278E-05   -0.75748E-07  5594   0.284E-02    0.301E-03
DAV:  21    -0.115549728932E+02   -0.23325E-05   -0.96325E-07  5472   0.195E-02    0.124E-03
DAV:  22    -0.115549725196E+02    0.37368E-06   -0.52692E-07  5474   0.242E-02
   1 F= -.11554973E+02 E0= -.11554973E+02  d E =-.737152E-61  mag=     6.0000

Electric field gradients (V/A^2)
---------------------------------------------------------------------
 ion       V_xx      V_yy      V_zz      V_xy      V_xz      V_yz
---------------------------------------------------------------------
   1      41.568   -33.450    -8.117   -64.273    33.608    58.792
   2      40.962   -32.844    -8.118    64.623    34.110   -58.503
   3      40.962   -32.844    -8.118    64.623    34.110   -58.502
   4     -70.362    78.480    -8.118    -0.350   -67.719    -0.292
   5      41.568   -33.451    -8.117   -64.273    33.608    58.792
   6     -70.362    78.480    -8.118    -0.350   -67.719    -0.291
   7      -1.109    -1.155     2.265    -0.000     0.001     0.007
   8      -1.110    -1.155     2.265    -0.000     0.001     0.007
```

In r²SCAN, every nucleus was given a gyromagnetic ratio of 1 MHz/T, so a coupling in MHz, times half of the cell's moment of 6.000 μB, is a field in tesla.

```
Fermi contact (isotropic) hyperfine coupling parameter (MHz)
 -------------------------------------------------------------
  ion      A_pw      A_1PS     A_1AE     A_1c      A_tot
 -------------------------------------------------------------
   1       0.021     0.019     0.201     0.031     0.203
   2       0.021     0.019     0.201     0.031     0.203
   3       0.021     0.019     0.201     0.031     0.203
   4       0.021     0.019     0.201     0.031     0.203
   5       0.021     0.019     0.201     0.031     0.203
   6       0.021     0.019     0.201     0.031     0.203
   7      11.879    11.873    14.212   -18.568    14.218
   8      11.879    11.873    14.212   -18.568    14.218

Dipolar hyperfine coupling parameters (MHz)
 ---------------------------------------------------------------------
  ion      A_xx      A_yy      A_zz      A_xy      A_xz      A_yz
 ---------------------------------------------------------------------
   1      -0.320     0.304     0.016     0.545    -0.259    -0.455
   2      -0.324     0.308     0.016    -0.543    -0.265     0.452
   3      -0.324     0.308     0.016    -0.543    -0.265     0.452
   4       0.620    -0.636     0.016    -0.002     0.524     0.003
   5      -0.320     0.304     0.016     0.545    -0.259    -0.455
   6       0.620    -0.636     0.016    -0.002     0.524     0.003
   7       0.041     0.040    -0.081     0.000    -0.000     0.000
   8       0.041     0.040    -0.081     0.000    -0.000     0.000
```

In LAK, every nucleus was given a gyromagnetic ratio of 1 MHz/T, so a coupling in MHz, times half of the cell's moment of 6.000 μB, is a field in tesla.

```
Fermi contact (isotropic) hyperfine coupling parameter (MHz)
 -------------------------------------------------------------
  ion      A_pw      A_1PS     A_1AE     A_1c      A_tot
 -------------------------------------------------------------
   1       0.013     0.011     0.222     0.019     0.224
   2       0.013     0.011     0.222     0.019     0.224
   3       0.013     0.011     0.222     0.019     0.224
   4       0.013     0.011     0.222     0.019     0.224
   5       0.013     0.011     0.222     0.019     0.224
   6       0.013     0.011     0.222     0.019     0.224
   7      11.973    11.968    16.004   -18.652    16.009
   8      11.973    11.968    16.004   -18.652    16.009

Dipolar hyperfine coupling parameters (MHz)
 ---------------------------------------------------------------------
  ion      A_xx      A_yy      A_zz      A_xy      A_xz      A_yz
 ---------------------------------------------------------------------
   1      -0.274     0.262     0.012     0.468    -0.220    -0.385
   2      -0.277     0.265     0.012    -0.466    -0.224     0.383
   3      -0.277     0.265     0.012    -0.466    -0.224     0.383
   4       0.533    -0.545     0.012    -0.002     0.444     0.002
   5      -0.274     0.262     0.012     0.468    -0.220    -0.385
   6       0.533    -0.545     0.012    -0.002     0.444     0.002
   7       0.041     0.041    -0.082     0.000    -0.000     0.000
   8       0.041     0.041    -0.082     0.000    -0.000     0.000
```

At Cl1, atom 1 of the table, the tensor's principal values are 38.19, 83.44 and -121.62 V/Å². As 1 V/Å² is 10²⁰ V/m², Vzz = -12.162×10²¹ V/m², and η = |3.819 − (8.344)|/12.162 = 0.37. Its coupling is C_Q = eQVzz/h = 0.02418 × (-81.7) × (-12.162) = 24.027 MHz.

| Site | Atoms | Vzz (10²¹ V/m²) | η |
| --- | --- | --- | --- |
| Cl1 | 6 | -12.162 ± 0.786 | 0.37 ± 0.01 |
| Cr1 | 2 | +0.251 ± 0.025 | 0.02 ± <0.01 |

| Site | Nucleus | C_Q (MHz) | Lines with no applied or hyperfine field (MHz) |
| --- | --- | --- | --- |
| Cl1 | ³⁵Cl | +24.03 ± 1.55 | 12.29 |
| Cr1 | ⁵³Cr | -0.911 ± 0.090 | 0.456 |

A contact field is the valence coupling A_tot and the core's A_1c together. The table's values are r²SCAN's, but for its last column. At Cr1 the field is (14.218 + (-18.568)) × 3.000 = -13.05 T. A negative field opposes the cell's net magnetic moment. Moments are those inside a sphere round each atom.

| Site | Moment (μB) | Valence part (T) | Core part (T) | Contact field (T) | Largest dipolar part (T) | Contact field in LAK (T) |
| --- | --- | --- | --- | --- | --- | --- |
| Cl1 | -0.018 | +0.61 | +0.09 | +0.70 ± 0.03 | +2.77 | +0.73 |
| Cr1 | +2.756 | +42.65 | -55.70 | -13.05 ± 5.12 | -0.24 | -7.93 |

### NaCl, a competing phase

Within 0.02 Å its space group is Fm-3m, and its cell of 2 atoms has these vectors in Å, which fix x, y and z: a₁ = (0.0000, 2.7758, 2.7758); a₂ = (2.7758, 0.0000, 2.7758); a₃ = (2.7758, 2.7758, 0.0000). Each atom's number in VASP's tables for this cell (a supercell has its own), its site and its fractional coordinates are:

```
  1 Na1   0.00000 0.00000 0.00000
  2 Cl1   0.50000 0.50000 0.50000
```

| Site | Atoms in the cell | Neighbours (within 1.2 times either atom's nearest, as they are or scaled by covalent radii, with no atom but hydrogen between; a cation among anions lists only those) |
| --- | --- | --- |
| Na1 | 1 | 6 Cl at 2.78 Å |
| Cl1 | 1 | 6 Na at 2.78 Å |

The main run is in r²SCAN, on a 7×7×7 mesh of k-points. Its settings, its last cycles and its gradients are:

```
ENCUT = 600
LASPH = True
EDIFF = 4e-07
ISMEAR = 0
SIGMA = 0.03
METAGGA = R2SCAN
LEFG = True

       N       E                     dE             d eps       ncg     rms          rms(c)
DAV:   7    -0.137950142454E+02   -0.16869E-05   -0.25937E-08   640   0.132E-03    0.198E-03
DAV:   8    -0.137950167534E+02   -0.25079E-05   -0.38469E-08   448   0.151E-03    0.479E-04
DAV:   9    -0.137950167008E+02    0.52561E-07   -0.12740E-09   352   0.282E-04
   1 F= -.13795017E+02 E0= -.13795017E+02  d E =-.596191E-26

Electric field gradients (V/A^2)
---------------------------------------------------------------------
 ion       V_xx      V_yy      V_zz      V_xy      V_xz      V_yz
---------------------------------------------------------------------
   1       0.000     0.000    -0.000    -0.001    -0.001    -0.001
   2      -0.000    -0.000     0.000     0.001     0.001     0.001
```

For an error bar it is repeated in LAK, on a 7×7×7 mesh of k-points. Its settings, its last cycles and its gradients are:

```
ENCUT = 600
LASPH = True
EDIFF = 4e-07
ISMEAR = 0
SIGMA = 0.03
METAGGA = LAK
LEFG = True

       N       E                     dE             d eps       ncg     rms          rms(c)
DAV:   8    -0.444564261677E+01    0.13988E-05   -0.34946E-08   528   0.143E-03    0.991E-04
DAV:   9    -0.444564135870E+01    0.12581E-05   -0.40542E-09   352   0.482E-04    0.265E-04
DAV:  10    -0.444564131079E+01    0.47907E-07   -0.39561E-10   416   0.145E-04
   1 F= -.44456413E+01 E0= -.44456413E+01  d E =-.296556E-34

Electric field gradients (V/A^2)
---------------------------------------------------------------------
 ion       V_xx      V_yy      V_zz      V_xy      V_xz      V_yz
---------------------------------------------------------------------
   1       0.000     0.000    -0.000    -0.000    -0.000    -0.000
   2      -0.000    -0.000     0.000     0.001     0.001     0.001
```

Every gradient is under 0.005×10²¹ V/m², which is the numerical noise.

| Site | Atoms | Vzz (10²¹ V/m²) | η |
| --- | --- | --- | --- |
| Na1 | 1 | +0.000 ± <0.001 | none |
| Cl1 | 1 | +0.000 ± <0.001 | none |

### Cr2O3, a competing phase

Within 0.02 Å its space group is R-3c, and its cell of 10 atoms has these vectors in Å, which fix x, y and z: a₁ = (-2.4945, 4.3205, 0.0000); a₂ = (2.4945, 4.3205, 0.0000); a₃ = (-2.4945, -1.4402, -4.4940). Each atom's number in VASP's tables for this cell (a supercell has its own), its site and its fractional coordinates are:

```
  1 O1    0.25000 0.80171 0.25000
  2 O1    0.94829 0.50000 0.25000
  3 O1    0.55171 0.19829 0.25000
  4 O1    0.75000 0.19829 0.75000
  5 O1    0.44829 0.80171 0.75000
  6 O1    0.05171 0.50000 0.75000
  7 Cr1   0.34982 0.30035 0.95053
  8 Cr1   0.15018 0.69965 0.54947
  9 Cr1   0.65018 0.69965 0.04947
 10 Cr1   0.84982 0.30035 0.45053
```

| Site | Atoms in the cell | Neighbours (within 1.2 times either atom's nearest, as they are or scaled by covalent radii, with no atom but hydrogen between; a cation among anions lists only those) |
| --- | --- | --- |
| O1 | 6 | 4 Cr at 1.97–2.02 Å |
| Cr1 | 4 | 6 O at 1.97–2.02 Å |

The main run is in r²SCAN+U, on a 6×6×5 mesh of k-points. Its settings, its last cycles and its gradients are:

```
ENCUT = 600
LASPH = True
EDIFF = 2e-06
ISMEAR = 0
SIGMA = 0.03
ISPIN = 2
LDAU = True
LDAUL = -1 2
LDAUU = 0.0 2.2
METAGGA = R2SCAN
LEFG = True
LHYPERFINE = True
NGYROMAG = 1 1

       N       E                     dE             d eps       ncg     rms          rms(c)
DAV:  18    -0.123150588156E+03   -0.37396E-05   -0.73063E-06 14296   0.430E-02    0.113E-02
DAV:  19    -0.123150591733E+03   -0.35774E-05   -0.64266E-06 14320   0.417E-02    0.548E-03
DAV:  20    -0.123150592388E+03   -0.65463E-06   -0.15913E-06 12152   0.308E-02
   1 F= -.12315059E+03 E0= -.12315059E+03  d E =-.163181E-75  mag=    12.0000

Electric field gradients (V/A^2)
---------------------------------------------------------------------
 ion       V_xx      V_yy      V_zz      V_xy      V_xz      V_yz
---------------------------------------------------------------------
   1      -5.003     6.437    -1.435     9.893   -26.168    15.122
   2      -5.004     6.438    -1.434    -9.885    26.186    15.122
   3      12.125   -10.691    -1.435     0.005     0.010   -30.218
   4      -5.003     6.437    -1.435     9.893   -26.168    15.122
   5      12.125   -10.691    -1.435     0.005     0.010   -30.218
   6      -5.004     6.438    -1.434    -9.885    26.186    15.122
   7      -2.352    -2.355     4.706    -0.001    -0.004    -0.004
   8      -2.352    -2.354     4.705    -0.002    -0.004    -0.004
   9      -2.352    -2.355     4.706    -0.001    -0.004    -0.004
  10      -2.352    -2.354     4.705    -0.002    -0.004    -0.004
```

For an error bar it is repeated in LAK+U, on a 6×6×5 mesh of k-points. Its settings, its last cycles and its gradients are:

```
ENCUT = 600
LASPH = True
EDIFF = 2e-06
ISMEAR = 0
SIGMA = 0.03
ISPIN = 2
LDAU = True
LDAUL = -1 2
LDAUU = 0.0 2.2
METAGGA = LAK
LEFG = True
LHYPERFINE = True
NGYROMAG = 1 1

       N       E                     dE             d eps       ncg     rms          rms(c)
DAV:  19    -0.590595844728E+02   -0.79877E-05   -0.16624E-06 12320   0.342E-02    0.416E-03
DAV:  20    -0.590595899636E+02   -0.54909E-05   -0.11317E-06 12216   0.238E-02    0.230E-03
DAV:  21    -0.590595911991E+02   -0.12354E-05   -0.82890E-07 11616   0.250E-02
   1 F= -.59059591E+02 E0= -.59059591E+02  d E =-.104130E-62  mag=    12.0000

Electric field gradients (V/A^2)
---------------------------------------------------------------------
 ion       V_xx      V_yy      V_zz      V_xy      V_xz      V_yz
---------------------------------------------------------------------
   1      -4.709     6.241    -1.532     9.473   -24.660    14.249
   2      -4.710     6.242    -1.531    -9.466    24.673    14.248
   3      11.691   -10.159    -1.531     0.004     0.008   -28.476
   4      -4.709     6.241    -1.532     9.473   -24.660    14.249
   5      11.691   -10.159    -1.531     0.004     0.008   -28.476
   6      -4.710     6.242    -1.531    -9.466    24.673    14.248
   7      -2.192    -2.198     4.390    -0.001    -0.004    -0.004
   8      -2.192    -2.197     4.390    -0.003    -0.005    -0.004
   9      -2.192    -2.198     4.390    -0.001    -0.004    -0.004
  10      -2.192    -2.197     4.390    -0.003    -0.005    -0.004
```

In r²SCAN, every nucleus was given a gyromagnetic ratio of 1 MHz/T, so a coupling in MHz, times half of the cell's moment of 12.000 μB, is a field in tesla.

```
Fermi contact (isotropic) hyperfine coupling parameter (MHz)
 -------------------------------------------------------------
  ion      A_pw      A_1PS     A_1AE     A_1c      A_tot
 -------------------------------------------------------------
   1       0.016     0.016     0.031    -0.014     0.031
   2       0.016     0.016     0.031    -0.014     0.031
   3       0.016     0.016     0.031    -0.014     0.031
   4       0.016     0.016     0.031    -0.014     0.031
   5       0.016     0.016     0.031    -0.014     0.031
   6       0.016     0.016     0.031    -0.014     0.031
   7       5.967     5.964     6.877    -9.337     6.880
   8       5.967     5.964     6.877    -9.337     6.880
   9       5.967     5.964     6.877    -9.337     6.880
  10       5.967     5.964     6.877    -9.337     6.880

Dipolar hyperfine coupling parameters (MHz)
 ---------------------------------------------------------------------
  ion      A_xx      A_yy      A_zz      A_xy      A_xz      A_yz
 ---------------------------------------------------------------------
   1      -0.038     0.002     0.036     0.035    -0.004     0.002
   2      -0.038     0.002     0.036    -0.035     0.004     0.002
   3       0.022    -0.058     0.036    -0.000     0.000    -0.004
   4      -0.038     0.002     0.036     0.035    -0.004     0.002
   5       0.022    -0.058     0.036    -0.000     0.000    -0.004
   6      -0.038     0.002     0.036    -0.035     0.004     0.002
   7      -0.018    -0.018     0.035    -0.000     0.000    -0.000
   8      -0.018    -0.018     0.035    -0.000     0.000    -0.000
   9      -0.018    -0.018     0.035    -0.000     0.000    -0.000
  10      -0.018    -0.018     0.035    -0.000     0.000    -0.000
```

In LAK, every nucleus was given a gyromagnetic ratio of 1 MHz/T, so a coupling in MHz, times half of the cell's moment of 12.000 μB, is a field in tesla.

```
Fermi contact (isotropic) hyperfine coupling parameter (MHz)
 -------------------------------------------------------------
  ion      A_pw      A_1PS     A_1AE     A_1c      A_tot
 -------------------------------------------------------------
   1       0.050     0.051     0.249    -0.040     0.247
   2       0.050     0.051     0.249    -0.040     0.247
   3       0.050     0.051     0.249    -0.040     0.247
   4       0.050     0.051     0.249    -0.040     0.247
   5       0.050     0.051     0.249    -0.040     0.247
   6       0.050     0.051     0.249    -0.040     0.247
   7       6.023     6.018     8.325    -9.370     8.330
   8       6.023     6.018     8.325    -9.370     8.330
   9       6.023     6.018     8.325    -9.370     8.330
  10       6.023     6.018     8.325    -9.370     8.330

Dipolar hyperfine coupling parameters (MHz)
 ---------------------------------------------------------------------
  ion      A_xx      A_yy      A_zz      A_xy      A_xz      A_yz
 ---------------------------------------------------------------------
   1      -0.036     0.005     0.032     0.036    -0.008     0.004
   2      -0.036     0.005     0.032    -0.036     0.008     0.004
   3       0.025    -0.057     0.032     0.000     0.000    -0.009
   4      -0.036     0.005     0.032     0.036    -0.008     0.004
   5       0.025    -0.057     0.032     0.000     0.000    -0.009
   6      -0.036     0.005     0.032    -0.036     0.008     0.004
   7      -0.016    -0.016     0.032    -0.000     0.000    -0.000
   8      -0.016    -0.016     0.032    -0.000     0.000    -0.000
   9      -0.016    -0.016     0.032    -0.000     0.000    -0.000
  10      -0.016    -0.016     0.032    -0.000     0.000    -0.000
```

At Cr1, atom 7 of the table, the tensor's principal values are -2.35, -2.36 and 4.71 V/Å². As 1 V/Å² is 10²⁰ V/m², Vzz = 0.471×10²¹ V/m², and η = |-0.235 − (-0.236)|/0.471 = 0.00. Its coupling is C_Q = eQVzz/h = 0.02418 × (-150) × (0.471) = -1.707 MHz.

| Site | Atoms | Vzz (10²¹ V/m²) | η |
| --- | --- | --- | --- |
| O1 | 6 | -3.665 ± 0.199 | 0.34 ± 0.01 |
| Cr1 | 4 | +0.471 ± 0.032 | 0.00 ± <0.01 |

| Site | Nucleus | C_Q (MHz) | Lines with no applied or hyperfine field (MHz) |
| --- | --- | --- | --- |
| O1 | ¹⁷O | +2.27 ± 0.12 | 0.38, 0.67 |
| Cr1 | ⁵³Cr | -1.71 ± 0.11 | 0.85 |

A contact field is the valence coupling A_tot and the core's A_1c together. The table's values are r²SCAN's, but for its last column. At Cr1 the field is (6.880 + (-9.337)) × 6.000 = -14.74 T. A negative field opposes the cell's net magnetic moment. Moments are those inside a sphere round each atom.

| Site | Moment (μB) | Valence part (T) | Core part (T) | Contact field (T) | Largest dipolar part (T) | Contact field in LAK (T) |
| --- | --- | --- | --- | --- | --- | --- |
| O1 | +0.009 | +0.19 | -0.08 | +0.10 ± 1.14 | -0.35 | +1.24 |
| Cr1 | +2.488 | +41.28 | -56.02 | -14.74 ± 8.50 | +0.21 | -6.24 |

### Pictures

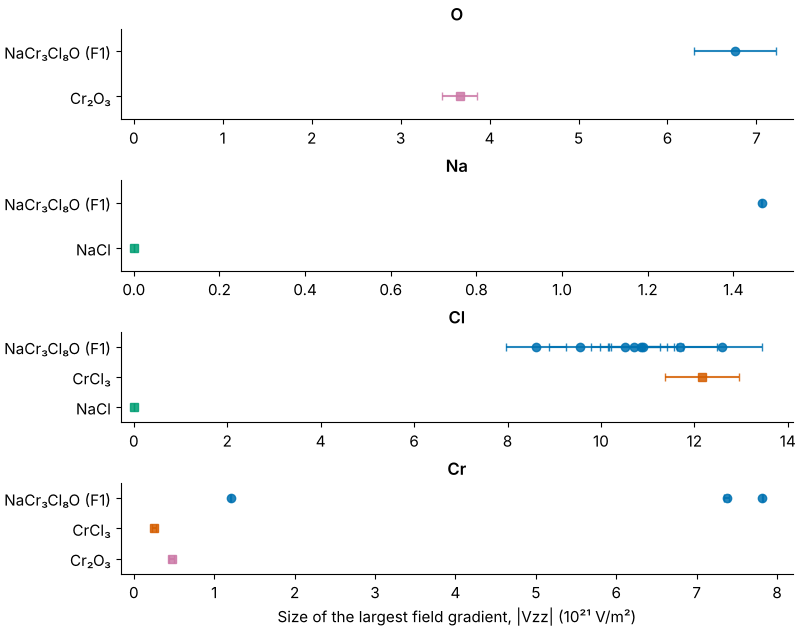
The size of the largest principal field gradient, |Vzz|, at each site of NaCr3Cl8O (F1), as circles, and of its competing phases, as squares, in VASP's r²SCAN+U. A bar is the change to LAK. Each element has its own scale.


Each is the whole time from the start to the converged result. Like runs can differ several times over from one machine to another.

```
```

Further known sources of error: the PAW files or their frozen cores.

## Core-level photoemission of NaCr3Cl8O, polymorph F1

A core electron's binding energy is the cost of taking it out, and has two parts. The first is the depth of its level in the ground state, which follows the electrostatic potential at the atom. The second is the energy that the other electrons gain as they screen the hole. The second's change between crystals can outweigh the first's, so both are calculated. What the hole adds to the depth is E(hole) − E(ground) + the level in that supercell + the images' correction, or in a metal less the Fermi level in place of that correction. Softer PAW files move the zero of all levels, so a supercell's level differs from that in the crystal's own cell.

The depths come from the crystal's own cell, in r²SCAN+U at a cutoff of 500 eV, on the structure that r²SCAN+rVV10 relaxed. They are repeated in LAK, a meta-GGA of another design, for an error bar. A level includes exchange and correlation, and feels the potential over its own shell, so its shifts differ from shell to shell, and from those of the electrostatic potential at the core. The holes are made one at a time in supercells, in the same functional at 450 eV with the atoms held, and with softer PAW files for the atoms that only screen. They are made on sites that are picked to differ in depth and in neighbours, and each other site takes the screening of the one that is most like it in both.

Every energy with a hole holds a constant of that atom's PAW file, so the sums below aren't binding energies, and only their differences between crystals or sites have meaning. Each crystal's energies are counted from its own valence top, or from its Fermi level if it has no gap. A spectrometer counts from the Fermi level, whose place in a gap depends on the sample, so a measurement would shift all of one insulator's lines together, and their spacings are the safer test. Spin–orbit partners, multiplets and satellites aren't calculated.

Ordering of polymorph F1: S1, P-1, 26 atoms, standing for orderings with 100% of the polymorph's weight at 300 K.

Spins in S1 are parallel (ferromagnetic), the lowest order found in this cell; in CrCl3 are parallel (ferromagnetic), as relaxed, which need not be the lowest order; in Cr2O3 are parallel (ferromagnetic), as relaxed, which need not be the lowest order. U − J is 2.2 eV on Cr (set by HSE06's moment), in r²SCAN and LAK alike. The orbitals' filling isn't controlled, so a shell that can be filled in several ways need not be in the lowest, or in the same one in every run.

For reference, CrCl3, NaCl and Cr2O3 are relaxed in the same way and put through the same calculation. They made up the lowest mixture of competing phases at 0 K in the learned potential of the structure search. DFT may favour another mixture, so a sample that split could hold other phases, with other spectra.

### NaCr3Cl8O, polymorph F1, ordering S1

Within 0.02 Å its space group is P-1, and its cell of 26 atoms has these vectors in Å, which fix x, y and z: a₁ = (5.9888, -0.0152, -0.0089); a₂ = (-0.5868, 5.9846, -0.0009); a₃ = (-0.4536, -3.0514, 14.9962). Each atom's number in VASP's tables for this cell (a supercell has its own), its site and its fractional coordinates are:

(This output is printed above, under “Field gradients and hyperfine fields at the nuclei of NaCr3Cl8O, polymorph F1”.)

(This table is printed above, under “Field gradients and hyperfine fields at the nuclei of NaCr3Cl8O, polymorph F1”.)

The ground state in r²SCAN+U, on a 4×4×2 mesh, where the highest filled level is at 2.0313 and the lowest empty one at 3.8968 eV. Its core levels, by atom, are:

```
       N       E                     dE             d eps       ncg     rms          rms(c)
DAV:  20    -0.252702361850E+03    0.26283E-05   -0.53488E-06 10455   0.323E-02
   1 F= -.25270236E+03 E0= -.25270236E+03  d E =-.260631E-60  mag=    18.0000

the core state eigenenergies are
   1-  1s   -515.1723
   2-  1s   -515.1723
   3-  1s  -1044.3417  2s    -53.5017
   4-  1s  -1044.3417  2s    -53.5017
   5-  1s  -2775.7966  2s   -253.8640  2p   -192.7504
   6-  1s  -2775.7130  2s   -253.7637  2p   -192.6517
   7-  1s  -2775.4160  2s   -253.4629  2p   -192.3512
   8-  1s  -2775.8438  2s   -253.9180  2p   -192.8038
   9-  1s  -2775.8566  2s   -253.9218  2p   -192.8084
  10-  1s  -2775.7872  2s   -253.8385  2p   -192.7264
  11-  1s  -2775.7872  2s   -253.8385  2p   -192.7264
  12-  1s  -2775.8377  2s   -253.8871  2p   -192.7752
  13-  1s  -2775.5142  2s   -253.5877  2p   -192.4736
  14-  1s  -2775.7966  2s   -253.8640  2p   -192.7504
  15-  1s  -2775.7130  2s   -253.7637  2p   -192.6517
  16-  1s  -2775.4160  2s   -253.4629  2p   -192.3512
  17-  1s  -2775.5142  2s   -253.5877  2p   -192.4736
  18-  1s  -2775.8377  2s   -253.8871  2p   -192.7752
  19-  1s  -2775.8566  2s   -253.9218  2p   -192.8084
  20-  1s  -2775.8438  2s   -253.9180  2p   -192.8038
  21-  1s  -5926.7687  2s   -679.5590  2p   -573.8446
  22-  1s  -5926.2074  2s   -679.0028  2p   -573.2875
  23-  1s  -5926.7687  2s   -679.5590  2p   -573.8446
  24-  1s  -5926.2237  2s   -679.0185  2p   -573.3032
  25-  1s  -5926.2074  2s   -679.0028  2p   -573.2875
  26-  1s  -5926.2237  2s   -679.0185  2p   -573.3032
```

The ground state in LAK+U, on a 4×4×2 mesh, where the highest filled level is at 1.9916 and the lowest empty one at 4.1040 eV. Its core levels, by atom, are:

```
       N       E                     dE             d eps       ncg     rms          rms(c)
DAV:  20    -0.536138722393E+02   -0.22788E-05   -0.21469E-05 12960   0.476E-02
   1 F= -.53613872E+02 E0= -.53613872E+02  d E =-.966059E-82  mag=    18.0000

the core state eigenenergies are
   1-  1s   -515.7030
   2-  1s   -515.7030
   3-  1s  -1045.8904  2s    -55.0612
   4-  1s  -1045.8904  2s    -55.0612
   5-  1s  -2780.5976  2s   -256.5110  2p   -195.2477
   6-  1s  -2780.5040  2s   -256.4033  2p   -195.1410
   7-  1s  -2780.2190  2s   -256.1128  2p   -194.8510
   8-  1s  -2780.6389  2s   -256.5609  2p   -195.2970
   9-  1s  -2780.6622  2s   -256.5740  2p   -195.3109
  10-  1s  -2780.5813  2s   -256.4819  2p   -195.2195
  11-  1s  -2780.5813  2s   -256.4819  2p   -195.2195
  12-  1s  -2780.6403  2s   -256.5363  2p   -195.2744
  13-  1s  -2780.3178  2s   -256.2369  2p   -194.9732
  14-  1s  -2780.5976  2s   -256.5110  2p   -195.2477
  15-  1s  -2780.5040  2s   -256.4033  2p   -195.1410
  16-  1s  -2780.2190  2s   -256.1128  2p   -194.8510
  17-  1s  -2780.3178  2s   -256.2369  2p   -194.9732
  18-  1s  -2780.6403  2s   -256.5363  2p   -195.2744
  19-  1s  -2780.6622  2s   -256.5740  2p   -195.3109
  20-  1s  -2780.6389  2s   -256.5609  2p   -195.2970
  21-  1s  -5936.0780  2s   -683.9763  2p   -578.7278
  22-  1s  -5935.4585  2s   -683.3595  2p   -578.1103
  23-  1s  -5936.0780  2s   -683.9763  2p   -578.7278
  24-  1s  -5935.4741  2s   -683.3748  2p   -578.1255
  25-  1s  -5935.4585  2s   -683.3595  2p   -578.1103
  26-  1s  -5935.4741  2s   -683.3748  2p   -578.1255
```

A level's depth is the highest filled level less its own energy:

| Site | Shell | Depth in r²SCAN (eV) | Depth in LAK (eV) |
| --- | --- | --- | --- |
| O1 | 1s | 517.204 | 517.695 |
| Na1 | 1s | 1046.373 | 1047.882 |
| Cl1 | 2p | 194.782 | 197.239 |
| Cl2 | 2p | 194.683 | 197.133 |
| Cl3 | 2p | 194.382 | 196.843 |
| Cl4 | 2p | 194.835 | 197.289 |
| Cl5 | 2p | 194.840 | 197.303 |
| Cl6 | 2p | 194.758 | 197.211 |
| Cl7 | 2p | 194.806 | 197.266 |
| Cl8 | 2p | 194.505 | 196.965 |
| Cr1 | 2p | 575.876 | 580.719 |
| Cr2 | 2p | 575.319 | 580.102 |
| Cr3 | 2p | 575.334 | 580.117 |

Its holes are made in a supercell of 78 atoms, in which a hole's images lie at least 8.9 Å away. The electron leaves the cell, whose charge a uniform background cancels.

The charge's images are screened by the electrons' permittivity, which r²SCAN gives, for independent particles and at zero frequency, as:

```
  frequency dependent      REAL DIELECTRIC FUNCTION (independent particle, no local field effects) density-density
     E(ev)        X           Y           Z          XY          YZ          ZX
  --------------------------------------------------------------------------------------------------------------
    0.000000    3.860702    4.177600    4.257223    0.021088   -0.009385   -0.014528
```

With it, Ewald's sum for a point charge in this supercell gives 0.399 eV, which the images have taken off the hole's energy and is added back.

A hole in O1's 1s shell, on a 3×2×2 mesh, with a net moment of 54 μB before it. The net moment is held, since making a hole flips no spin. The settings with the hole are below, and then the last cycles without it and with it.

```
ENCUT = 450
LREAL = Auto
NBANDS = 354
ISMEAR = 0
SIGMA = 0.03
ISPIN = 2
LDAU = True
LDAUL = -1 -1 -1 -1 2
LDAUU = 0.0 0.0 0.0 0.0 2.2
METAGGA = R2SCAN
ICORELEVEL = 2
CLNT = 1
CLN = 1
CLL = 0
CLZ = 1
NELECT = 630.0
NUPDOWN = 54

       N       E                     dE             d eps       ncg     rms          rms(c)
DAV:  22    -0.758257728208E+03   -0.94563E-04   -0.99340E-04  9690   0.116E-01    0.150E-02
DAV:  23    -0.758257794326E+03   -0.66118E-04   -0.73820E-04 10110   0.976E-02
   1 F= -.75825779E+03 E0= -.75825779E+03  d E =-.203891E-60  mag=    54.0000
the core state eigenenergies are
   1-  1s   -515.0877

       N       E                     dE             d eps       ncg     rms          rms(c)
DAV:  20    -0.888805793485E+03   -0.18876E-03   -0.31074E-03 18855   0.169E-01    0.756E-02
DAV:  21    -0.888805797877E+03   -0.43923E-05   -0.23364E-04  9975   0.798E-02
   1 F= -.88880580E+03 E0= -.88880580E+03  d E =-.228302E-24  mag=    54.0000
```

VASP's list of core levels for the supercell without the hole has it at -515.0877 eV. So the hole adds (-888.806) − (-758.258) + (-515.088) + 0.399 = -645.237 eV to the level's depth.

A hole in Na1's 1s shell, on a 3×2×2 mesh, with a net moment of 54 μB before it. The net moment is held, since making a hole flips no spin. The settings with the hole are below, and then the last cycles without it and with it.

```
ENCUT = 450
LREAL = Auto
NBANDS = 357
ISMEAR = 0
SIGMA = 0.03
ISPIN = 2
LDAU = True
LDAUL = -1 -1 -1 -1 2
LDAUU = 0.0 0.0 0.0 0.0 2.2
NELECT = 636.0
METAGGA = R2SCAN
ICORELEVEL = 2
CLNT = 2
CLN = 1
CLL = 0
CLZ = 1
NUPDOWN = 54

       N       E                     dE             d eps       ncg     rms          rms(c)
DAV:  22    -0.758234363160E+03   -0.11423E-03   -0.10242E-03  9780   0.969E-02    0.205E-02
DAV:  23    -0.758234408149E+03   -0.44988E-04   -0.58037E-04  8580   0.102E-01
   1 F= -.75823441E+03 E0= -.75823441E+03  d E =-.869642E-27  mag=    54.0000
the core state eigenenergies are
   7-  1s  -1044.1408  2s    -53.2968

       N       E                     dE             d eps       ncg     rms          rms(c)
DAV:  33    -0.942599255691E+03    0.32953E-03   -0.91035E-04 14085   0.108E-01    0.952E-02
DAV:  34    -0.942599232267E+03    0.23424E-04   -0.10238E-04  9420   0.774E-02
   1 F= -.94259923E+03 E0= -.94259923E+03  d E =-.198243E-11  mag=    54.0000
```

VASP's list of core levels for the supercell without the hole has it at -1044.1408 eV. So the hole adds (-942.599) − (-758.234) + (-1044.141) + 0.399 = -1228.107 eV to the level's depth.

A hole in Cl2's 2p shell, on a 3×2×2 mesh, with a net moment of 54 μB before it. The net moment is held, since making a hole flips no spin. The settings with the hole are below, and then the last cycles without it and with it.

```
ENCUT = 450
LREAL = Auto
NBANDS = 354
ISMEAR = 0
SIGMA = 0.03
ISPIN = 2
LDAU = True
LDAUL = -1 -1 -1 -1 2
LDAUU = 0.0 0.0 0.0 0.0 2.2
METAGGA = R2SCAN
ICORELEVEL = 2
CLNT = 3
CLN = 2
CLL = 1
CLZ = 1
NELECT = 630.0
NUPDOWN = 54

       N       E                     dE             d eps       ncg     rms          rms(c)
DAV:  21    -0.758264947028E+03   -0.11840E-03   -0.12303E-03  9420   0.112E-01    0.284E-02
DAV:  22    -0.758265021445E+03   -0.74418E-04   -0.76224E-04 10035   0.117E-01
   1 F= -.75826502E+03 E0= -.75826502E+03  d E =-.116214E-11  mag=    54.0000
the core state eigenenergies are
  13-  1s  -2775.5068  2s   -253.5577  2p   -192.4456

       N       E                     dE             d eps       ncg     rms          rms(c)
DAV:  20    -0.846450315939E+03    0.37155E-04   -0.20122E-03 16740   0.208E-01    0.456E-02
DAV:  21    -0.846450361842E+03   -0.45904E-04   -0.65064E-04 12600   0.126E-01
   1 F= -.84645036E+03 E0= -.84645036E+03  d E =-.125596E-22  mag=    54.0000
```

VASP's list of core levels for the supercell without the hole has it at -192.4456 eV. So the hole adds (-846.450) − (-758.265) + (-192.446) + 0.399 = -280.232 eV to the level's depth.

A hole in Cl3's 2p shell, on a 3×2×2 mesh, with a net moment of 54 μB before it. The net moment is held, since making a hole flips no spin. The settings with the hole are below, and then the last cycles without it and with it.

```
ENCUT = 450
LREAL = Auto
NBANDS = 354
ISMEAR = 0
SIGMA = 0.03
ISPIN = 2
LDAU = True
LDAUL = -1 -1 -1 -1 2
LDAUU = 0.0 0.0 0.0 0.0 2.2
METAGGA = R2SCAN
ICORELEVEL = 2
CLNT = 3
CLN = 2
CLL = 1
CLZ = 1
NELECT = 630.0
NUPDOWN = 54

       N       E                     dE             d eps       ncg     rms          rms(c)
DAV:  21    -0.758264951653E+03   -0.11652E-03   -0.12103E-03  9315   0.111E-01    0.279E-02
DAV:  22    -0.758265023441E+03   -0.71788E-04   -0.72735E-04  9915   0.117E-01
   1 F= -.75826502E+03 E0= -.75826502E+03  d E =-.524630E-61  mag=    54.0000
the core state eigenenergies are
  13-  1s  -2775.2121  2s   -253.2592  2p   -192.1475

       N       E                     dE             d eps       ncg     rms          rms(c)
DAV:  19    -0.846741279619E+03   -0.55326E-04   -0.11579E-03 16410   0.171E-01    0.307E-01
DAV:  20    -0.846741224723E+03    0.54896E-04   -0.81817E-05  8325   0.876E-02
   1 F= -.84674122E+03 E0= -.84674122E+03  d E =-.331614E-19  mag=    54.0000
```

VASP's list of core levels for the supercell without the hole has it at -192.1475 eV. So the hole adds (-846.741) − (-758.265) + (-192.148) + 0.399 = -280.225 eV to the level's depth.

A hole in Cl5's 2p shell, on a 3×2×2 mesh, with a net moment of 54 μB before it. The net moment is held, since making a hole flips no spin. The settings with the hole are below, and then the last cycles without it and with it.

```
ENCUT = 450
LREAL = Auto
NBANDS = 354
ISMEAR = 0
SIGMA = 0.03
ISPIN = 2
LDAU = True
LDAUL = -1 -1 -1 -1 2
LDAUU = 0.0 0.0 0.0 0.0 2.2
METAGGA = R2SCAN
ICORELEVEL = 2
CLNT = 3
CLN = 2
CLL = 1
CLZ = 1
NELECT = 630.0
NUPDOWN = 54

       N       E                     dE             d eps       ncg     rms          rms(c)
DAV:  21    -0.758266403976E+03   -0.11687E-03   -0.12113E-03  9150   0.115E-01    0.286E-02
DAV:  22    -0.758266476123E+03   -0.72147E-04   -0.73082E-04  9735   0.121E-01
   1 F= -.75826648E+03 E0= -.75826648E+03  d E =-.291943E-60  mag=    54.0000
the core state eigenenergies are
  13-  1s  -2775.6550  2s   -253.7200  2p   -192.6066

       N       E                     dE             d eps       ncg     rms          rms(c)
DAV:  20    -0.846243968541E+03   -0.11506E-03   -0.18271E-03 14835   0.133E-01    0.539E-02
DAV:  21    -0.846243978960E+03   -0.10419E-04   -0.12856E-04  8550   0.987E-02
   1 F= -.84624398E+03 E0= -.84624398E+03  d E =-.681047E-18  mag=    54.0000
```

VASP's list of core levels for the supercell without the hole has it at -192.6066 eV. So the hole adds (-846.244) − (-758.266) + (-192.607) + 0.399 = -280.186 eV to the level's depth.

A hole in Cl6's 2p shell, on a 3×2×2 mesh, with a net moment of 54 μB before it. The net moment is held, since making a hole flips no spin. The settings with the hole are below, and then the last cycles without it and with it.

```
ENCUT = 450
LREAL = Auto
NBANDS = 354
ISMEAR = 0
SIGMA = 0.03
ISPIN = 2
LDAU = True
LDAUL = -1 -1 -1 -1 2
LDAUU = 0.0 0.0 0.0 0.0 2.2
METAGGA = R2SCAN
ICORELEVEL = 2
CLNT = 3
CLN = 2
CLL = 1
CLZ = 1
NELECT = 630.0
NUPDOWN = 54

       N       E                     dE             d eps       ncg     rms          rms(c)
DAV:  22    -0.758263335207E+03   -0.75446E-04   -0.78038E-04 10260   0.118E-01    0.144E-02
DAV:  23    -0.758263373272E+03   -0.38065E-04   -0.51336E-04  9135   0.909E-02
   1 F= -.75826337E+03 E0= -.75826337E+03  d E =-.288689E-59  mag=    54.0000
the core state eigenenergies are
  13-  1s  -2775.5832  2s   -253.6350  2p   -192.5229

       N       E                     dE             d eps       ncg     rms          rms(c)
DAV:  20    -0.846410617342E+03   -0.10071E-03   -0.19440E-03 16755   0.185E-01    0.886E-02
DAV:  21    -0.846410604016E+03    0.13326E-04   -0.14718E-04  9015   0.825E-02
   1 F= -.84641060E+03 E0= -.84641060E+03  d E =-.613440E-15  mag=    54.0000
```

VASP's list of core levels for the supercell without the hole has it at -192.5229 eV. So the hole adds (-846.411) − (-758.263) + (-192.523) + 0.399 = -280.272 eV to the level's depth.

A hole in Cl8's 2p shell, on a 3×2×2 mesh, with a net moment of 54 μB before it. The net moment is held, since making a hole flips no spin. The settings with the hole are below, and then the last cycles without it and with it.

```
ENCUT = 450
LREAL = Auto
NBANDS = 354
ISMEAR = 0
SIGMA = 0.03
ISPIN = 2
LDAU = True
LDAUL = -1 -1 -1 -1 2
LDAUU = 0.0 0.0 0.0 0.0 2.2
METAGGA = R2SCAN
ICORELEVEL = 2
CLNT = 3
CLN = 2
CLL = 1
CLZ = 1
NELECT = 630.0
NUPDOWN = 54

       N       E                     dE             d eps       ncg     rms          rms(c)
DAV:  21    -0.758266890612E+03   -0.11972E-03   -0.12170E-03  9285   0.113E-01    0.283E-02
DAV:  22    -0.758266963456E+03   -0.72844E-04   -0.72295E-04  9840   0.118E-01
   1 F= -.75826696E+03 E0= -.75826696E+03  d E =-.238317E-11  mag=    54.0000
the core state eigenenergies are
  13-  1s  -2775.3081  2s   -253.3814  2p   -192.2673

       N       E                     dE             d eps       ncg     rms          rms(c)
DAV:  17    -0.846559256541E+03   -0.44328E-04   -0.12201E-03 15825   0.158E-01    0.129E-01
DAV:  18    -0.846559278651E+03   -0.22110E-04   -0.14835E-04  8790   0.112E-01
   1 F= -.84655928E+03 E0= -.84655928E+03  d E =-.116464E-13  mag=    54.0000
```

VASP's list of core levels for the supercell without the hole has it at -192.2673 eV. So the hole adds (-846.559) − (-758.267) + (-192.267) + 0.399 = -280.161 eV to the level's depth.

A hole in Cr1's 2p shell, on a 3×2×2 mesh, with a net moment of 54 μB before it. The atom's own moment goes from 2.38 to 3.49 μB. The net moment is held, since making a hole flips no spin. The hole pulls an empty level down to the valence top or below it, and the gap, which is negative if an empty level of one spin lies under a filled one of the other, goes from 1.87 to 0.02 eV. Electrons flow into that level, and the charge may spread. The settings with the hole are below, and then the last cycles without it and with it.

```
ENCUT = 450
LREAL = Auto
NBANDS = 354
ISMEAR = 0
SIGMA = 0.1
ISPIN = 2
LDAU = True
LDAUL = -1 -1 -1 2 2
LDAUU = 0.0 0.0 0.0 2.2 2.2
METAGGA = R2SCAN
ICORELEVEL = 2
CLNT = 4
CLN = 2
CLL = 1
CLZ = 1
NELECT = 630.0
NUPDOWN = 54

       N       E                     dE             d eps       ncg     rms          rms(c)
DAV:  21    -0.758271512282E+03   -0.12019E-03   -0.12182E-03  9375   0.110E-01    0.286E-02
DAV:  22    -0.758271584585E+03   -0.72303E-04   -0.72293E-04  9795   0.116E-01
   1 F= -.75827158E+03 E0= -.75827158E+03  d E =-.169152E-18  mag=    53.9999
the core state eigenenergies are
  61-  1s  -5926.4898  2s   -679.3068  2p   -573.5886

       N       E                     dE             d eps       ncg     rms          rms(c)
DAV:  44    -0.109649861474E+04   -0.22616E-03   -0.46357E-04 10980   0.144E-01    0.211E-01
DAV:  45    -0.109649859652E+04    0.18223E-04   -0.26233E-04  8820   0.115E-01
   1 F= -.10964986E+04 E0= -.10964536E+04  d E =-.900341E-01  mag=    54.0000
```

VASP's list of core levels for the supercell without the hole has it at -573.5886 eV. So the hole adds (-1096.454) − (-758.272) + (-573.589) + 0.399 = -911.372 eV to the level's depth.

A hole in Cr2's 2p shell, on a 3×2×2 mesh, with a net moment of 54 μB before it. The atom's own moment goes from 2.34 to 3.42 μB. The net moment is held, since making a hole flips no spin. The hole pulls an empty level down to the valence top or below it, and the gap, which is negative if an empty level of one spin lies under a filled one of the other, goes from 1.87 to 0.02 eV. Electrons flow into that level, and the charge may spread. The settings with the hole are below, and then the last cycles without it and with it.

```
ENCUT = 450
LREAL = Auto
NBANDS = 354
ISMEAR = 0
SIGMA = 0.1
ISPIN = 2
LDAU = True
LDAUL = -1 -1 -1 2 2
LDAUU = 0.0 0.0 0.0 2.2 2.2
METAGGA = R2SCAN
ICORELEVEL = 2
CLNT = 4
CLN = 2
CLL = 1
CLZ = 1
NELECT = 630.0
NUPDOWN = 54

       N       E                     dE             d eps       ncg     rms          rms(c)
DAV:  21    -0.758271512282E+03   -0.12019E-03   -0.12182E-03  9375   0.110E-01    0.286E-02
DAV:  22    -0.758271584585E+03   -0.72304E-04   -0.72293E-04  9795   0.116E-01
   1 F= -.75827158E+03 E0= -.75827158E+03  d E =-.169152E-18  mag=    53.9999
the core state eigenenergies are
  61-  1s  -5925.9316  2s   -678.7528  2p   -573.0339

       N       E                     dE             d eps       ncg     rms          rms(c)
DAV:  29    -0.109678515696E+04   -0.30077E-03   -0.28473E-03 20190   0.237E-01    0.150E-01
DAV:  30    -0.109678518957E+04   -0.32608E-04   -0.23991E-04 10560   0.124E-01
   1 F= -.10967852E+04 E0= -.10967416E+04  d E =-.872501E-01  mag=    54.0000
```

VASP's list of core levels for the supercell without the hole has it at -573.0339 eV. So the hole adds (-1096.742) − (-758.272) + (-573.034) + 0.399 = -911.105 eV to the level's depth.

A hole in Cr3's 2p shell, on a 3×2×2 mesh, with a net moment of 54 μB before it. The atom's own moment goes from 2.34 to 3.43 μB. The net moment is held, since making a hole flips no spin. The hole pulls an empty level down to the valence top or below it, and the gap, which is negative if an empty level of one spin lies under a filled one of the other, goes from 1.87 to 0.01 eV. Electrons flow into that level, and the charge may spread. The settings with the hole are below, and then the last cycles without it and with it.

```
ENCUT = 450
LREAL = Auto
NBANDS = 354
ISMEAR = 0
SIGMA = 0.1
ISPIN = 2
LDAU = True
LDAUL = -1 -1 -1 2 2
LDAUU = 0.0 0.0 0.0 2.2 2.2
METAGGA = R2SCAN
ICORELEVEL = 2
CLNT = 4
CLN = 2
CLL = 1
CLZ = 1
NELECT = 630.0
NUPDOWN = 54

       N       E                     dE             d eps       ncg     rms          rms(c)
DAV:  21    -0.758271512281E+03   -0.12019E-03   -0.12182E-03  9375   0.110E-01    0.286E-02
DAV:  22    -0.758271584585E+03   -0.72304E-04   -0.72293E-04  9795   0.116E-01
   1 F= -.75827158E+03 E0= -.75827158E+03  d E =-.169152E-18  mag=    53.9999
the core state eigenenergies are
  61-  1s  -5925.9464  2s   -678.7669  2p   -573.0481

       N       E                     dE             d eps       ncg     rms          rms(c)
DAV:  29    -0.109686601324E+04   -0.66472E-06   -0.12154E-03 16365   0.233E-01    0.150E-01
DAV:  30    -0.109686600077E+04    0.12466E-04   -0.18791E-04  9720   0.134E-01
   1 F= -.10968660E+04 E0= -.10968226E+04  d E =-.868332E-01  mag=    54.0000
```

VASP's list of core levels for the supercell without the hole has it at -573.0481 eV. So the hole adds (-1096.823) − (-758.272) + (-573.048) + 0.399 = -911.201 eV to the level's depth.

| Site | Depth (eV) | Hole taken from | What it adds (eV) | Sum (eV) |
| --- | --- | --- | --- | --- |
| O1 | 517.204 | O1 | -645.237 | -128.034 |
| Na1 | 1046.373 | Na1 | -1228.107 | -181.734 |
| Cl1 | 194.782 | Cl5 | -280.186 | -85.404 |
| Cl2 | 194.683 | Cl2 | -280.232 | -85.549 |
| Cl3 | 194.382 | Cl3 | -280.225 | -85.843 |
| Cl4 | 194.835 | Cl5 | -280.186 | -85.350 |
| Cl5 | 194.840 | Cl5 | -280.186 | -85.346 |
| Cl6 | 194.758 | Cl6 | -280.272 | -85.514 |
| Cl7 | 194.806 | Cl5 | -280.186 | -85.379 |
| Cl8 | 194.505 | Cl8 | -280.161 | -85.656 |
| Cr1 | 575.876 | Cr1 | -911.372 | -335.496 |
| Cr2 | 575.319 | Cr2 | -911.105 | -335.787 |
| Cr3 | 575.334 | Cr3 | -911.201 | -335.866 |

### CrCl3, a competing phase

Within 0.02 Å its space group is R-3, and its cell of 8 atoms has these vectors in Å, which fix x, y and z: a₁ = (2.9796, 5.1608, 0.0000); a₂ = (-2.9796, 5.1608, 0.0000); a₃ = (0.0000, -3.4405, 5.7436). Each atom's number in VASP's tables for this cell (a supercell has its own), its site and its fractional coordinates are:

```
  1 Cl1   0.72476 0.07665 0.23200
  2 Cl1   0.92335 0.56942 0.76800
  3 Cl1   0.07666 0.43058 0.23200
  4 Cl1   0.56942 0.27524 0.76800
  5 Cl1   0.27524 0.92334 0.76800
  6 Cl1   0.43058 0.72476 0.23200
  7 Cr1   0.33350 0.33350 0.00051
  8 Cr1   0.66650 0.66650 0.99949
```

| Site | Atoms in the cell | Neighbours (within 1.2 times either atom's nearest, as they are or scaled by covalent radii, with no atom but hydrogen between; a cation among anions lists only those) |
| --- | --- | --- |
| Cl1 | 6 | 2 Cr at 2.34 Å |
| Cr1 | 2 | 6 Cl at 2.34 Å |

The ground state in r²SCAN+U, on a 5×5×4 mesh, where the highest filled level is at 0.7907 and the lowest empty one at 3.9475 eV. Its core levels, by atom, are:

```
       N       E                     dE             d eps       ncg     rms          rms(c)
DAV:  19    -0.796690379977E+02    0.39889E-06   -0.42818E-07  5480   0.204E-02
   1 F= -.79669038E+02 E0= -.79669038E+02  d E =-.391545E-31  mag=     6.0000

the core state eigenenergies are
   1-  1s  -2775.7433  2s   -253.7943  2p   -192.6822
   2-  1s  -2775.7436  2s   -253.7946  2p   -192.6826
   3-  1s  -2775.7432  2s   -253.7942  2p   -192.6821
   4-  1s  -2775.7436  2s   -253.7946  2p   -192.6825
   5-  1s  -2775.7435  2s   -253.7945  2p   -192.6825
   6-  1s  -2775.7432  2s   -253.7943  2p   -192.6822
   7-  1s  -5926.7231  2s   -679.5146  2p   -573.8000
   8-  1s  -5926.7231  2s   -679.5146  2p   -573.8000
```

The ground state in LAK+U, on a 5×5×4 mesh, where the highest filled level is at 0.6726 and the lowest empty one at 4.1477 eV. Its core levels, by atom, are:

```
       N       E                     dE             d eps       ncg     rms          rms(c)
DAV:  18    -0.114986387893E+02   -0.13107E-05   -0.48581E-06  7068   0.234E-02
   1 F= -.11498639E+02 E0= -.11498639E+02  d E =-.125761E-58  mag=     6.0000

the core state eigenenergies are
   1-  1s  -2780.5340  2s   -256.4343  2p   -195.1720
   2-  1s  -2780.5343  2s   -256.4346  2p   -195.1722
   3-  1s  -2780.5339  2s   -256.4342  2p   -195.1718
   4-  1s  -2780.5345  2s   -256.4348  2p   -195.1724
   5-  1s  -2780.5343  2s   -256.4345  2p   -195.1722
   6-  1s  -2780.5342  2s   -256.4344  2p   -195.1721
   7-  1s  -5936.0277  2s   -683.9268  2p   -578.6783
   8-  1s  -5936.0277  2s   -683.9268  2p   -578.6783
```

A level's depth is the highest filled level less its own energy:

| Site | Shell | Depth in r²SCAN (eV) | Depth in LAK (eV) |
| --- | --- | --- | --- |
| Cl1 | 2p | 193.473 | 195.845 |
| Cr1 | 2p | 574.591 | 579.351 |

Its holes are made in a supercell of 32 atoms, in which a hole's images lie at least 9.0 Å away. The electron leaves the cell, whose charge a uniform background cancels.

The charge's images are screened by the electrons' permittivity, which r²SCAN gives, for independent particles and at zero frequency, as:

```
  frequency dependent      REAL DIELECTRIC FUNCTION (independent particle, no local field effects) density-density
     E(ev)        X           Y           Z          XY          YZ          ZX
  --------------------------------------------------------------------------------------------------------------
    0.000000    4.490227    4.490227    4.132204    0.000153   -0.000000    0.000000
```

With it, Ewald's sum for a point charge in this supercell gives 0.531 eV, which the images have taken off the hole's energy and is added back.

A hole in Cl1's 2p shell, on a 2×2×2 mesh, with a net moment of 24 μB before it. The net moment is held, since making a hole flips no spin. The settings with the hole are below, and then the last cycles without it and with it.

```
ENCUT = 450
LREAL = Auto
NBANDS = 160
ISMEAR = 0
SIGMA = 0.03
ISPIN = 2
LDAU = True
LDAUL = -1 -1 2
LDAUU = 0.0 0.0 2.2
METAGGA = R2SCAN
ICORELEVEL = 2
CLNT = 1
CLN = 2
CLL = 1
CLZ = 1
NELECT = 280.0
NUPDOWN = 24

       N       E                     dE             d eps       ncg     rms          rms(c)
DAV:  18    -0.318699158473E+03   -0.39029E-04   -0.17094E-04  5115   0.957E-02    0.363E-02
DAV:  19    -0.318699177338E+03   -0.18865E-04   -0.11274E-04  5145   0.746E-02
   1 F= -.31869918E+03 E0= -.31869918E+03  d E =-.133064E-15  mag=    24.0000
the core state eigenenergies are
   1-  1s  -2775.5008  2s   -253.5532  2p   -192.4410

       N       E                     dE             d eps       ncg     rms          rms(c)
DAV:  12    -0.407110765854E+03   -0.15177E-03   -0.66946E-04  8610   0.146E-01    0.106E-01
DAV:  13    -0.407110787786E+03   -0.21932E-04   -0.42550E-05  4530   0.582E-02
   1 F= -.40711079E+03 E0= -.40711079E+03  d E =-.499162E-12  mag=    24.0000
```

VASP's list of core levels for the supercell without the hole has it at -192.4410 eV. So the hole adds (-407.111) − (-318.699) + (-192.441) + 0.531 = -280.322 eV to the level's depth.

A hole in Cr1's 2p shell, on a 2×2×2 mesh, with a net moment of 24 μB before it. The atom's own moment goes from 2.76 to 3.60 μB. The net moment is held, since making a hole flips no spin. The settings with the hole are below, and then the last cycles without it and with it.

```
ENCUT = 450
LREAL = Auto
NBANDS = 160
ISMEAR = 0
SIGMA = 0.1
ISPIN = 2
LDAU = True
LDAUL = -1 2 2
LDAUU = 0.0 2.2 2.2
METAGGA = R2SCAN
ICORELEVEL = 2
CLNT = 2
CLN = 2
CLL = 1
CLZ = 1
NELECT = 280.0
NUPDOWN = 24

       N       E                     dE             d eps       ncg     rms          rms(c)
DAV:  18    -0.318707000812E+03   -0.44119E-04   -0.15181E-04  4785   0.118E-01    0.361E-02
DAV:  19    -0.318707030063E+03   -0.29251E-04   -0.13067E-04  5265   0.800E-02
   1 F= -.31870703E+03 E0= -.31870703E+03  d E =-.757107E-11  mag=    24.0000
the core state eigenenergies are
  25-  1s  -5926.4080  2s   -679.2256  2p   -573.5074

       N       E                     dE             d eps       ncg     rms          rms(c)
DAV:  19    -0.656193550534E+03   -0.45433E-04   -0.57954E-05  4785   0.978E-02    0.641E-02
DAV:  20    -0.656193534515E+03    0.16019E-04   -0.53360E-05  4890   0.124E-01
   1 F= -.65619353E+03 E0= -.65619261E+03  d E =-.185570E-02  mag=    24.0000
```

VASP's list of core levels for the supercell without the hole has it at -573.5074 eV. So the hole adds (-656.193) − (-318.707) + (-573.507) + 0.531 = -910.462 eV to the level's depth.

| Site | Depth (eV) | Hole taken from | What it adds (eV) | Sum (eV) |
| --- | --- | --- | --- | --- |
| Cl1 | 193.473 | Cl1 | -280.322 | -86.849 |
| Cr1 | 574.591 | Cr1 | -910.462 | -335.871 |

### NaCl, a competing phase

Within 0.02 Å its space group is Fm-3m, and its cell of 2 atoms has these vectors in Å, which fix x, y and z: a₁ = (0.0000, 2.7758, 2.7758); a₂ = (2.7758, 0.0000, 2.7758); a₃ = (2.7758, 2.7758, 0.0000). Each atom's number in VASP's tables for this cell (a supercell has its own), its site and its fractional coordinates are:

```
  1 Na1   0.00000 0.00000 0.00000
  2 Cl1   0.50000 0.50000 0.50000
```

| Site | Atoms in the cell | Neighbours (within 1.2 times either atom's nearest, as they are or scaled by covalent radii, with no atom but hydrogen between; a cation among anions lists only those) |
| --- | --- | --- |
| Na1 | 1 | 6 Cl at 2.78 Å |
| Cl1 | 1 | 6 Na at 2.78 Å |

The ground state in r²SCAN, on a 7×7×7 mesh, where the highest filled level is at -1.0535 and the lowest empty one at 5.0819 eV. Its core levels, by atom, are:

```
       N       E                     dE             d eps       ncg     rms          rms(c)
DAV:   8    -0.137903108977E+02    0.25612E-06   -0.85061E-09   448   0.825E-04
   1 F= -.13790311E+02 E0= -.13790311E+02  d E =-.150093E-22

the core state eigenenergies are
   1-  1s  -1045.6525  2s    -54.8199
   2-  1s  -2776.3074  2s   -254.3676  2p   -193.2545
```

The ground state in LAK, on a 7×7×7 mesh, where the highest filled level is at -1.1450 and the lowest empty one at 5.1224 eV. Its core levels, by atom, are:

```
       N       E                     dE             d eps       ncg     rms          rms(c)
DAV:   9    -0.445222390008E+01    0.19438E-06   -0.21502E-09   416   0.276E-04
   1 F= -.44522239E+01 E0= -.44522239E+01  d E =-.216405E-33

the core state eigenenergies are
   1-  1s  -1047.3195  2s    -56.4705
   2-  1s  -2781.2465  2s   -257.1308  2p   -195.8700
```

A level's depth is the highest filled level less its own energy:

| Site | Shell | Depth in r²SCAN (eV) | Depth in LAK (eV) |
| --- | --- | --- | --- |
| Na1 | 1s | 1044.599 | 1046.175 |
| Cl1 | 2p | 192.201 | 194.725 |

Its holes are made in a supercell of 26 atoms, in which a hole's images lie at least 8.8 Å away. The electron leaves the cell, whose charge a uniform background cancels.

The charge's images are screened by the electrons' permittivity, which r²SCAN gives, for independent particles and at zero frequency, as:

```
  frequency dependent      REAL DIELECTRIC FUNCTION (independent particle, no local field effects) density-density
     E(ev)        X           Y           Z          XY          YZ          ZX
  --------------------------------------------------------------------------------------------------------------
    0.000000    2.571838    2.571838    2.571838    0.000000    0.000000    0.000000
```

With it, Ewald's sum for a point charge in this supercell gives 0.982 eV, which the images have taken off the hole's energy and is added back.

A hole in Na1's 1s shell, on a 3×3×3 mesh. The settings with the hole are below, and then the last cycles without it and with it.

```
ENCUT = 450
LREAL = Auto
NBANDS = 63
ISMEAR = 0
SIGMA = 0.03
NELECT = 110.0
METAGGA = R2SCAN
ICORELEVEL = 2
CLNT = 1
CLN = 1
CLL = 0
CLZ = 1

       N       E                     dE             d eps       ncg     rms          rms(c)
DAV:   5    -0.179694640227E+03    0.16753E-03   -0.94724E-05   736   0.379E-02    0.190E-02
DAV:   6    -0.179694621410E+03    0.18817E-04   -0.77873E-06   528   0.152E-02
   1 F= -.17969462E+03 E0= -.17969462E+03  d E =-.680204E-20
the core state eigenenergies are
   1-  1s  -1045.2796  2s    -54.4420

       N       E                     dE             d eps       ncg     rms          rms(c)
DAV:  15    -0.363232366553E+03    0.26494E-04   -0.50512E-05   648   0.211E-02    0.351E-02
DAV:  16    -0.363232384142E+03   -0.17589E-04   -0.23432E-05   648   0.220E-02
   1 F= -.36323238E+03 E0= -.36323238E+03  d E =-.748977E-33
```

VASP's list of core levels for the supercell without the hole has it at -1045.2796 eV. So the hole adds (-363.232) − (-179.695) + (-1045.280) + 0.982 = -1227.835 eV to the level's depth.

A hole in Cl1's 2p shell, on a 3×3×3 mesh. The settings with the hole are below, and then the last cycles without it and with it.

```
ENCUT = 450
LREAL = Auto
NBANDS = 60
ISMEAR = 0
SIGMA = 0.03
METAGGA = R2SCAN
ICORELEVEL = 2
CLNT = 2
CLN = 2
CLL = 1
CLZ = 1
NELECT = 104.0

       N       E                     dE             d eps       ncg     rms          rms(c)
DAV:   5    -0.179734262873E+03    0.99492E-04   -0.83039E-05   676   0.383E-02    0.284E-02
DAV:   6    -0.179734264776E+03   -0.19031E-05   -0.92024E-06   524   0.135E-02
   1 F= -.17973426E+03 E0= -.17973426E+03  d E =-.251355E-16
the core state eigenenergies are
  14-  1s  -2775.9370  2s   -253.9932  2p   -192.8804

       N       E                     dE             d eps       ncg     rms          rms(c)
DAV:  11    -0.267201953200E+03   -0.18214E-03   -0.29164E-04   872   0.697E-02    0.282E-02
DAV:  12    -0.267201963506E+03   -0.10306E-04   -0.64072E-05   616   0.326E-02
   1 F= -.26720196E+03 E0= -.26720196E+03  d E =-.376639E-18
```

VASP's list of core levels for the supercell without the hole has it at -192.8804 eV. So the hole adds (-267.202) − (-179.734) + (-192.880) + 0.982 = -279.366 eV to the level's depth.

| Site | Depth (eV) | Hole taken from | What it adds (eV) | Sum (eV) |
| --- | --- | --- | --- | --- |
| Na1 | 1044.599 | Na1 | -1227.835 | -183.236 |
| Cl1 | 192.201 | Cl1 | -279.366 | -87.165 |

### Cr2O3, a competing phase

Within 0.02 Å its space group is R-3c, and its cell of 10 atoms has these vectors in Å, which fix x, y and z: a₁ = (-2.4945, 4.3205, 0.0000); a₂ = (2.4945, 4.3205, 0.0000); a₃ = (-2.4945, -1.4402, -4.4940). Each atom's number in VASP's tables for this cell (a supercell has its own), its site and its fractional coordinates are:

(This output is printed above, under “Field gradients and hyperfine fields at the nuclei of NaCr3Cl8O, polymorph F1”.)

| Site | Atoms in the cell | Neighbours (within 1.2 times either atom's nearest, as they are or scaled by covalent radii, with no atom but hydrogen between; a cation among anions lists only those) |
| --- | --- | --- |
| O1 | 6 | 4 Cr at 1.97–2.02 Å |
| Cr1 | 4 | 6 O at 1.97–2.02 Å |

The ground state in r²SCAN+U, on a 6×6×5 mesh, where the highest filled level is at 6.5609 and the lowest empty one at 9.9031 eV. Its core levels, by atom, are:

```
       N       E                     dE             d eps       ncg     rms          rms(c)
DAV:  20    -0.123097040526E+03    0.16113E-05   -0.15172E-06 11552   0.478E-02
   1 F= -.12309704E+03 E0= -.12309704E+03  d E =-.300505E-17  mag=    12.0000

the core state eigenenergies are
   1-  1s   -511.3164
   2-  1s   -511.3164
   3-  1s   -511.3164
   4-  1s   -511.3164
   5-  1s   -511.3164
   6-  1s   -511.3164
   7-  1s  -5920.7453  2s   -673.6601  2p   -567.9332
   8-  1s  -5920.7453  2s   -673.6601  2p   -567.9332
   9-  1s  -5920.7453  2s   -673.6601  2p   -567.9332
  10-  1s  -5920.7453  2s   -673.6601  2p   -567.9332
```

The ground state in LAK+U, on a 6×6×5 mesh, where the highest filled level is at 6.6258 and the lowest empty one at 10.3811 eV. Its core levels, by atom, are:

```
       N       E                     dE             d eps       ncg     rms          rms(c)
DAV:  21    -0.589945274513E+02   -0.23848E-06   -0.14028E-06 10512   0.292E-02
   1 F= -.58994527E+02 E0= -.58994527E+02  d E =-.720234E-66  mag=    12.0000

the core state eigenenergies are
   1-  1s   -511.6502
   2-  1s   -511.6505
   3-  1s   -511.6502
   4-  1s   -511.6502
   5-  1s   -511.6502
   6-  1s   -511.6505
   7-  1s  -5929.7730  2s   -677.7825  2p   -572.5230
   8-  1s  -5929.7730  2s   -677.7825  2p   -572.5230
   9-  1s  -5929.7730  2s   -677.7825  2p   -572.5230
  10-  1s  -5929.7730  2s   -677.7825  2p   -572.5230
```

A level's depth is the highest filled level less its own energy:

| Site | Shell | Depth in r²SCAN (eV) | Depth in LAK (eV) |
| --- | --- | --- | --- |
| O1 | 1s | 517.877 | 518.276 |
| Cr1 | 2p | 574.494 | 579.149 |

Its holes are made in a supercell of 60 atoms, in which a hole's images lie at least 8.8 Å away. The electron leaves the cell, whose charge a uniform background cancels.

The charge's images are screened by the electrons' permittivity, which r²SCAN gives, for independent particles and at zero frequency, as:

```
  frequency dependent      REAL DIELECTRIC FUNCTION (independent particle, no local field effects) density-density
     E(ev)        X           Y           Z          XY          YZ          ZX
  --------------------------------------------------------------------------------------------------------------
    0.000000    5.526965    5.526965    5.615375    0.000000   -0.000000    0.000000
```

With it, Ewald's sum for a point charge in this supercell gives 0.446 eV, which the images have taken off the hole's energy and is added back.

A hole in O1's 1s shell, on a 3×2×2 mesh, with a net moment of 72 μB before it. The net moment is held, since making a hole flips no spin. The settings with the hole are below, and then the last cycles without it and with it.

```
ENCUT = 450
LREAL = Auto
NBANDS = 321
ISMEAR = 0
SIGMA = 0.03
ISPIN = 2
LDAU = True
LDAUL = -1 -1 2
LDAUU = 0.0 0.0 2.2
METAGGA = R2SCAN
ICORELEVEL = 2
CLNT = 1
CLN = 1
CLL = 0
CLZ = 1
NELECT = 552.0
NUPDOWN = 72

       N       E                     dE             d eps       ncg     rms          rms(c)
DAV:  21    -0.738032774176E+03   -0.67970E-04   -0.61561E-04 10662   0.102E-01    0.257E-02
DAV:  22    -0.738032786872E+03   -0.12696E-04   -0.14891E-04  8205   0.107E-01
   1 F= -.73803279E+03 E0= -.73803279E+03  d E =-.671578E-76  mag=    71.9995
the core state eigenenergies are
   1-  1s   -512.1433

       N       E                     dE             d eps       ncg     rms          rms(c)
DAV:  12    -0.871521865832E+03   -0.96560E-04   -0.98490E-04 13884   0.132E-01    0.455E-02
DAV:  13    -0.871521831424E+03    0.34408E-04   -0.11471E-04  8160   0.109E-01
   1 F= -.87152183E+03 E0= -.87152183E+03  d E =-.826726E-12  mag=    72.0000
```

VASP's list of core levels for the supercell without the hole has it at -512.1433 eV. So the hole adds (-871.522) − (-738.033) + (-512.143) + 0.446 = -645.186 eV to the level's depth.

A hole in Cr1's 2p shell, on a 3×2×2 mesh, with a net moment of 72 μB before it. The atom's own moment goes from 2.49 to 3.32 μB. The net moment is held, since making a hole flips no spin. The settings with the hole are below, and then the last cycles without it and with it.

```
ENCUT = 450
LREAL = Auto
NBANDS = 321
ISMEAR = 0
SIGMA = 0.1
ISPIN = 2
LDAU = True
LDAUL = -1 2 2
LDAUU = 0.0 2.2 2.2
METAGGA = R2SCAN
ICORELEVEL = 2
CLNT = 2
CLN = 2
CLL = 1
CLZ = 1
NELECT = 552.0
NUPDOWN = 72

       N       E                     dE             d eps       ncg     rms          rms(c)
DAV:  20    -0.738046129455E+03   -0.68972E-04   -0.37197E-04  8744   0.124E-01    0.179E-02
DAV:  21    -0.738046148787E+03   -0.19332E-04   -0.14838E-04  8086   0.897E-02
   1 F= -.73804615E+03 E0= -.73804615E+03  d E =-.320339E-11  mag=    71.9992
the core state eigenenergies are
  37-  1s  -5921.3984  2s   -674.3388  2p   -568.6083

       N       E                     dE             d eps       ncg     rms          rms(c)
DAV:  19    -0.108010556773E+04   -0.10117E-03   -0.91592E-04 12192   0.158E-01    0.456E-02
DAV:  20    -0.108010555310E+04    0.14626E-04   -0.16564E-04  8112   0.119E-01
   1 F= -.10801056E+04 E0= -.10801056E+04  d E =-.148068E-06  mag=    72.0000
```

VASP's list of core levels for the supercell without the hole has it at -568.6083 eV. So the hole adds (-1080.106) − (-738.046) + (-568.608) + 0.446 = -910.221 eV to the level's depth.

| Site | Depth (eV) | Hole taken from | What it adds (eV) | Sum (eV) |
| --- | --- | --- | --- | --- |
| O1 | 517.877 | O1 | -645.186 | -127.309 |
| Cr1 | 574.494 | Cr1 | -910.221 | -335.727 |

### Shifts

The mean of Cl's sums in CrCl3, weighted by atoms, is -86.849 eV. So Cl1's line lies at -85.404 − (-86.849) = +1.44 eV from it. The column without the hole is the same difference of the depths alone, and the error bar is how much that changes in LAK.

| Element | Reference | Mean of its sums (eV) |
| --- | --- | --- |
| O | Cr2O3 | -127.309 |
| Na | NaCl | -183.236 |
| Cl | CrCl3 | -86.849 |
| Cr | CrCl3 | -335.871 |

| Line | Phase | Site | Atoms | Reference | Shift (eV) | That shell's level, without the hole (eV) | Own hole |
| --- | --- | --- | --- | --- | --- | --- | --- |
| O 1s | S1 | O1 | 2 | Cr2O3 | -0.72 ± 0.09 | -0.67 | yes |
| Na 1s | S1 | Na1 | 2 | NaCl | +1.50 ± 0.07 | +1.77 | yes |
| Cl 2p | S1 | Cl1 | 2 | CrCl3 | +1.44 ± 0.09 | +1.31 | no |
| Cl 2p | S1 | Cl2 | 2 | CrCl3 | +1.30 ± 0.08 | +1.21 | yes |
| Cl 2p | S1 | Cl3 | 2 | CrCl3 | +1.01 ± 0.09 | +0.91 | yes |
| Cl 2p | S1 | Cl4 | 2 | CrCl3 | +1.50 ± 0.08 | +1.36 | no |
| Cl 2p | S1 | Cl5 | 2 | CrCl3 | +1.50 ± 0.09 | +1.37 | yes |
| Cl 2p | S1 | Cl6 | 2 | CrCl3 | +1.33 ± 0.08 | +1.28 | yes |
| Cl 2p | S1 | Cl7 | 2 | CrCl3 | +1.47 ± 0.09 | +1.33 | no |
| Cl 2p | S1 | Cl8 | 2 | CrCl3 | +1.19 ± 0.09 | +1.03 | yes |
| Cl 2p | NaCl | Cl1 | 1 | CrCl3 | -0.32 ± 0.15 | -1.27 | yes |
| Cr 2p | S1 | Cr1 | 2 | CrCl3 | +0.38 ± 0.48 | +1.29 | yes |
| Cr 2p | S1 | Cr2 | 2 | CrCl3 | +0.08 ± 0.42 | +0.73 | yes |
| Cr 2p | S1 | Cr3 | 2 | CrCl3 | +0.01 ± 0.42 | +0.74 | yes |
| Cr 2p | Cr2O3 | Cr1 | 4 | CrCl3 | +0.14 ± 0.11 | -0.10 | yes |

Where a hole closes the gap in one of two crystals that are compared, that crystal's correction for images is added to the ± of that line's shifts and spacings, and where it does in both, the difference between their corrections is.

The spacing of two elements' lines needs no valence top, and no correction for images while both holes stay compact, so its change from a competing phase is the surer mark. Its error bar is how much the same change, taken from the depths alone, differs in LAK.

| Lines | Phase | Competing phase | Difference of the mean sums (eV) | The same in the competing phase (eV) | Change (eV) |
| --- | --- | --- | --- | --- | --- |
| Cr 2p − O 1s | S1 | Cr2O3 | -207.683 | -208.419 | +0.74 ± 0.45 |
| Cl 2p − Na 1s | S1 | NaCl | 96.229 | 96.071 | +0.16 ± <0.01 |
| Cr 2p − Cl 2p | S1 | CrCl3 | -250.211 | -249.023 | -1.19 ± 0.44 |

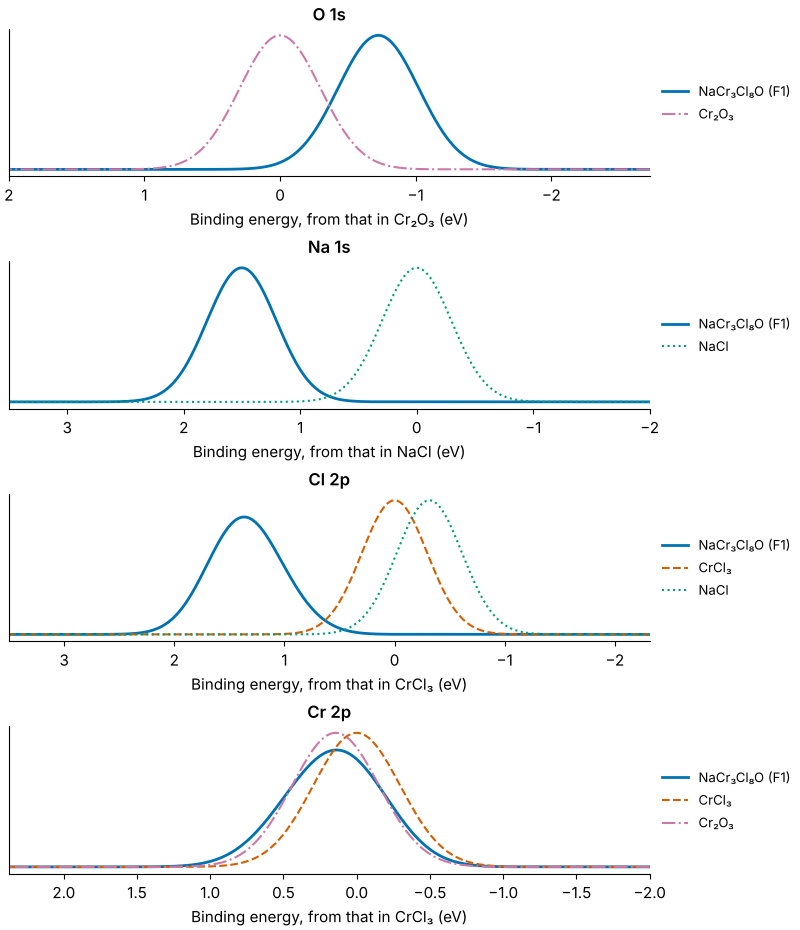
The core-level photoemission lines of NaCr3Cl8O (F1) and of its competing phases, with a core hole, in r²SCAN+U. Each crystal's energies are counted from its own valence top, or Fermi level if it has no gap, so unless both are metals, an offset between two crystals' lines includes the difference between those zeros. Each panel's zero is the mean line of the phase that its axis names. Lines are drawn 0.7 eV wide, without spin–orbit partners or satellites.


Each is the whole time from the start to the converged result. Like runs can differ several times over from one machine to another.

```
```

## Valence photoemission of NaCr3Cl8O, polymorph F1

An X-ray ejects a valence electron from close to a nucleus, where its orbital is much as in the free atom. So the spectrum is the density of filled states, with each element's s, p, d and f parts weighted by that atomic shell's cross-section: I(E) = Σ (σ/s) × D(E), with s the share that is explained below. The weights fall at different rates as the photons harden, so two photon energies tell the orbitals apart.

The states are from r²SCAN+U, at a cutoff of 500 eV, on the structure that r²SCAN+rVV10 relaxed, and are repeated in LAK, a meta-GGA of another design, for an error bar. Their energies are Kohn–Sham levels, which put localised bands at too small a binding energy. Spin–orbit splitting, satellites, lifetimes and the angle of emission are left out. Spectra are broadened to 0.6 eV at half height.

A cross-section is for a whole electron, while D(E) counts only the part of each state that lies inside the atoms' spheres. So each cross-section is divided by the share of the free atom's orbital that lies inside the same sphere. That is rough where the share is small, as for a cation's empty outer shells.

Nothing bound by more than 34 eV is shown.

Ordering of polymorph F1: S1, P-1, 26 atoms, standing for orderings with 100% of the polymorph's weight at 300 K.

Spins in S1 are parallel (ferromagnetic), the lowest order found in this cell; in CrCl3 are parallel (ferromagnetic), as relaxed, which need not be the lowest order; in Cr2O3 are parallel (ferromagnetic), as relaxed, which need not be the lowest order. U − J is 2.2 eV on Cr (set by HSE06's moment), in r²SCAN and LAK alike. The orbitals' filling isn't controlled, so a shell that can be filled in several ways need not be in the lowest, or in the same one in every run.

For reference, CrCl3, NaCl and Cr2O3 are relaxed in the same way and put through the same calculation. They made up the lowest mixture of competing phases at 0 K in the learned potential of the structure search. DFT may favour another mixture, so a sample that split could hold other phases, with other spectra.

The cross-sections are calculated for free atoms in their ground configurations, in the Hartree–Fock–Slater model, without relativity. For each electron of a shell l they are σ = (4π²αω/3)[l R(l − 1)² + (l + 1) R(l + 1)²]/(2l + 1), with R the radial dipole integral to the continuum. Each orbital is given the cross-section of the element's outermost shell of that kind. Where the filled s or p shell beneath is in the valence too, states within 6 eV of that deep band's peak are given the deep shell's cross-section instead. A d or f part with no such shell in the valence is mostly the neighbours' tails, and gets no weight.

| Shell | Level in the free atom (eV) | Barns per electron at 1.5 keV | Barns per electron at 6 keV | Radius set for the sphere (Å) | Share inside it |
| --- | --- | --- | --- | --- | --- |
| O 2s | -29.2 | 934 | 18.3 | 0.85 | 0.85 |
| O 2p | -14.2 | 63.5 | 0.31 | 0.85 | 0.778 |
| Na 3p | -3.0 | 5.25 | 0.0344 | 1.45 | 0.0663 |
| Na 2p | -36.3 | 423 | 2.74 | 1.45 | 0.999 |
| Cl 3s | -24.7 | 1230 | 44.4 | 1.1 | 0.851 |
| Cl 3p | -12.3 | 378 | 3.89 | 1.1 | 0.719 |
| Cr 4s | -5.9 | 211 | 9.93 | 1.39 | 0.279 |
| Cr 4p | -3.2 | 46.3 | 0.737 | 1.39 | 0.0743 |
| Cr 3d | -6.5 | 173 | 0.605 | 1.39 | 0.927 |
| Na 3s | -5.1 | 85.5 | 2.13 | 1.45 | 0.228 |

### NaCr3Cl8O, polymorph F1, ordering S1

In r²SCAN+U, on a 5×5×2 mesh, the highest filled level is at 2.6476 eV. The settings and the last cycles are below, and then, as a sample of VASP's projections, those of the highest filled band of spin up at the first k-point. The atoms are 2 O, 2 Na, 16 Cl, 6 Cr, in that order.

```
ENCUT = 500
ISMEAR = 0
SIGMA = 0.03
ISPIN = 2
LDAU = True
LDAUL = -1 -1 -1 2
LDAUU = 0.0 0.0 0.0 2.2
METAGGA = R2SCAN
LORBIT = 1
RWIGS = 0.85 1.45 1.1 1.39

       N       E                     dE             d eps       ncg     rms          rms(c)
DAV:  17    -0.252784722555E+03   -0.10294E-03   -0.40712E-04 21910   0.196E-01    0.435E-02
DAV:  18    -0.252784737423E+03   -0.14868E-04   -0.60034E-05 14440   0.865E-02
   1 F= -.25278474E+03 E0= -.25278474E+03  d E =-.304389E-14  mag=    18.0000

band   120 # energy    2.64346039 # occ.  1.00000000
ion      s     py     pz     px    dxy    dyz    dz2    dxz  x2-y2  fy3x2   fxyz   fyz2    fz3   fxz2   fzx2    fx3    tot
    1  0.000  0.148  0.000  0.050  0.000  0.000  0.000  0.000  0.000  0.000  0.000  0.000  0.000  0.000  0.000  0.000  0.198
    2  0.000  0.148  0.000  0.050  0.000  0.000  0.000  0.000  0.000  0.000  0.000  0.000  0.000  0.000  0.000  0.000  0.198
    3  0.000  0.000  0.000  0.000  0.000  0.000  0.000  0.000  0.001  0.000  0.000  0.000  0.000  0.000  0.000  0.000  0.002
    4  0.000  0.000  0.000  0.000  0.000  0.000  0.000  0.000  0.001  0.000  0.000  0.000  0.000  0.000  0.000  0.000  0.002
    5  0.000  0.005  0.000  0.002  0.000  0.000  0.000  0.000  0.000  0.000  0.000  0.000  0.000  0.000  0.000  0.000  0.007
    6  0.000  0.000  0.000  0.000  0.000  0.000  0.000  0.000  0.000  0.000  0.000  0.000  0.000  0.000  0.000  0.000  0.000
    7  0.000  0.000  0.000  0.001  0.000  0.000  0.000  0.000  0.000  0.000  0.000  0.000  0.000  0.000  0.000  0.000  0.001
    8  0.000  0.005  0.000  0.001  0.000  0.000  0.000  0.000  0.000  0.000  0.000  0.000  0.000  0.000  0.000  0.000  0.006
    9  0.000  0.004  0.000  0.001  0.000  0.000  0.000  0.000  0.000  0.000  0.000  0.000  0.000  0.000  0.000  0.000  0.005
   10  0.000  0.000  0.000  0.000  0.000  0.000  0.000  0.000  0.000  0.000  0.000  0.000  0.000  0.000  0.000  0.000  0.000
   11  0.000  0.000  0.000  0.000  0.000  0.000  0.000  0.000  0.000  0.000  0.000  0.000  0.000  0.000  0.000  0.000  0.000
   12  0.000  0.001  0.000  0.001  0.000  0.000  0.000  0.000  0.000  0.000  0.000  0.000  0.000  0.000  0.000  0.000  0.002
   13  0.000  0.007  0.000  0.003  0.000  0.000  0.000  0.000  0.000  0.000  0.000  0.000  0.000  0.000  0.000  0.000  0.010
   14  0.000  0.005  0.000  0.002  0.000  0.000  0.000  0.000  0.000  0.000  0.000  0.000  0.000  0.000  0.000  0.000  0.007
   15  0.000  0.000  0.000  0.000  0.000  0.000  0.000  0.000  0.000  0.000  0.000  0.000  0.000  0.000  0.000  0.000  0.000
   16  0.000  0.000  0.000  0.001  0.000  0.000  0.000  0.000  0.000  0.000  0.000  0.000  0.000  0.000  0.000  0.000  0.001
   17  0.000  0.007  0.000  0.003  0.000  0.000  0.000  0.000  0.000  0.000  0.000  0.000  0.000  0.000  0.000  0.000  0.010
   18  0.000  0.001  0.000  0.001  0.000  0.000  0.000  0.000  0.000  0.000  0.000  0.000  0.000  0.000  0.000  0.000  0.002
   19  0.000  0.004  0.000  0.001  0.000  0.000  0.000  0.000  0.000  0.000  0.000  0.000  0.000  0.000  0.000  0.000  0.005
   20  0.000  0.005  0.000  0.001  0.000  0.000  0.000  0.000  0.000  0.000  0.000  0.000  0.000  0.000  0.000  0.000  0.006
   21  0.000  0.000  0.000  0.000  0.000  0.001  0.000  0.000  0.000  0.000  0.000  0.000  0.000  0.000  0.000  0.000  0.001
   22  0.000  0.000  0.000  0.000  0.003  0.042  0.000  0.018  0.015  0.000  0.000  0.001  0.000  0.000  0.001  0.001  0.082
   23  0.000  0.000  0.000  0.000  0.000  0.001  0.000  0.000  0.000  0.000  0.000  0.000  0.000  0.000  0.000  0.000  0.001
   24  0.000  0.000  0.000  0.000  0.006  0.051  0.000  0.021  0.014  0.000  0.000  0.001  0.000  0.000  0.001  0.001  0.097
   25  0.000  0.000  0.000  0.000  0.003  0.042  0.000  0.018  0.015  0.000  0.000  0.001  0.000  0.000  0.001  0.001  0.082
   26  0.000  0.000  0.000  0.000  0.006  0.051  0.000  0.021  0.014  0.000  0.000  0.001  0.000  0.000  0.001  0.001  0.097
tot    0.001  0.339  0.002  0.118  0.020  0.188  0.001  0.078  0.062  0.000  0.001  0.004  0.000  0.002  0.004  0.004  0.823
```

In LAK+U, on a 5×5×2 mesh, the highest filled level is at 2.6064 eV. The settings and the last cycles are below, and then, as a sample of VASP's projections, those of the highest filled band of spin up at the first k-point. The atoms are 2 O, 2 Na, 16 Cl, 6 Cr, in that order.

```
ENCUT = 500
ISMEAR = 0
SIGMA = 0.03
ISPIN = 2
LDAU = True
LDAUL = -1 -1 -1 2
LDAUU = 0.0 0.0 0.0 2.2
METAGGA = LAK
LORBIT = 1
RWIGS = 0.85 1.45 1.1 1.39

       N       E                     dE             d eps       ncg     rms          rms(c)
DAV:  17    -0.535488663548E+02    0.50219E-04   -0.75576E-04 24950   0.284E-01    0.663E-02
DAV:  18    -0.535488619177E+02    0.44370E-05   -0.10350E-04 15770   0.149E-01
   1 F= -.53548862E+02 E0= -.53548862E+02  d E =-.393195E-14  mag=    18.0000

band   120 # energy    2.60245155 # occ.  1.00000000
ion      s     py     pz     px    dxy    dyz    dz2    dxz  x2-y2  fy3x2   fxyz   fyz2    fz3   fxz2   fzx2    fx3    tot
    1  0.000  0.157  0.000  0.055  0.000  0.000  0.000  0.000  0.000  0.000  0.000  0.000  0.000  0.000  0.000  0.000  0.212
    2  0.000  0.157  0.000  0.055  0.000  0.000  0.000  0.000  0.000  0.000  0.000  0.000  0.000  0.000  0.000  0.000  0.212
    3  0.000  0.000  0.000  0.000  0.000  0.000  0.000  0.000  0.001  0.000  0.000  0.000  0.000  0.000  0.000  0.001  0.002
    4  0.000  0.000  0.000  0.000  0.000  0.000  0.000  0.000  0.001  0.000  0.000  0.000  0.000  0.000  0.000  0.001  0.002
    5  0.000  0.004  0.000  0.002  0.000  0.000  0.000  0.000  0.000  0.000  0.000  0.000  0.000  0.000  0.000  0.000  0.007
    6  0.000  0.000  0.000  0.000  0.000  0.000  0.000  0.000  0.000  0.000  0.000  0.000  0.000  0.000  0.000  0.000  0.000
    7  0.000  0.000  0.000  0.001  0.000  0.000  0.000  0.000  0.000  0.000  0.000  0.000  0.000  0.000  0.000  0.000  0.001
    8  0.000  0.005  0.000  0.001  0.000  0.000  0.000  0.000  0.000  0.000  0.000  0.000  0.000  0.000  0.000  0.000  0.006
    9  0.000  0.004  0.000  0.001  0.000  0.000  0.000  0.000  0.000  0.000  0.000  0.000  0.000  0.000  0.000  0.000  0.005
   10  0.000  0.000  0.000  0.000  0.000  0.000  0.000  0.000  0.000  0.000  0.000  0.000  0.000  0.000  0.000  0.000  0.000
   11  0.000  0.000  0.000  0.000  0.000  0.000  0.000  0.000  0.000  0.000  0.000  0.000  0.000  0.000  0.000  0.000  0.000
   12  0.000  0.001  0.000  0.001  0.000  0.000  0.000  0.000  0.000  0.000  0.000  0.000  0.000  0.000  0.000  0.000  0.002
   13  0.000  0.007  0.000  0.002  0.000  0.000  0.000  0.000  0.000  0.000  0.000  0.000  0.000  0.000  0.000  0.000  0.010
   14  0.000  0.004  0.000  0.002  0.000  0.000  0.000  0.000  0.000  0.000  0.000  0.000  0.000  0.000  0.000  0.000  0.007
   15  0.000  0.000  0.000  0.000  0.000  0.000  0.000  0.000  0.000  0.000  0.000  0.000  0.000  0.000  0.000  0.000  0.000
   16  0.000  0.000  0.000  0.001  0.000  0.000  0.000  0.000  0.000  0.000  0.000  0.000  0.000  0.000  0.000  0.000  0.001
   17  0.000  0.007  0.000  0.002  0.000  0.000  0.000  0.000  0.000  0.000  0.000  0.000  0.000  0.000  0.000  0.000  0.010
   18  0.000  0.001  0.000  0.001  0.000  0.000  0.000  0.000  0.000  0.000  0.000  0.000  0.000  0.000  0.000  0.000  0.002
   19  0.000  0.004  0.000  0.001  0.000  0.000  0.000  0.000  0.000  0.000  0.000  0.000  0.000  0.000  0.000  0.000  0.005
   20  0.000  0.005  0.000  0.001  0.000  0.000  0.000  0.000  0.000  0.000  0.000  0.000  0.000  0.000  0.000  0.000  0.006
   21  0.000  0.000  0.000  0.000  0.000  0.000  0.000  0.000  0.000  0.000  0.000  0.000  0.000  0.000  0.000  0.000  0.001
   22  0.000  0.000  0.000  0.000  0.003  0.037  0.000  0.016  0.014  0.000  0.000  0.001  0.000  0.000  0.001  0.001  0.074
   23  0.000  0.000  0.000  0.000  0.000  0.000  0.000  0.000  0.000  0.000  0.000  0.000  0.000  0.000  0.000  0.000  0.001
   24  0.000  0.000  0.000  0.000  0.006  0.045  0.000  0.018  0.013  0.000  0.000  0.001  0.000  0.000  0.001  0.001  0.086
   25  0.000  0.000  0.000  0.000  0.003  0.037  0.000  0.016  0.014  0.000  0.000  0.001  0.000  0.000  0.001  0.001  0.074
   26  0.000  0.000  0.000  0.000  0.006  0.045  0.000  0.018  0.013  0.000  0.000  0.001  0.000  0.000  0.001  0.001  0.086
tot    0.001  0.355  0.002  0.127  0.017  0.166  0.001  0.070  0.057  0.000  0.001  0.004  0.000  0.002  0.005  0.004  0.811
```

The filled states of r²SCAN+U, per eV and atom, summed from VASP's projections with a Gaussian of standard deviation 0.15 eV, and the two spectra in barns per eV and atom, are below. Rows with next to no filled states are left out.

| Binding energy (eV) | O s | O p | Na p | Cl s | Cl p | Cr s | Cr p | Cr d | Cr f | At 1.5 keV | At 6 keV |
| --- | --- | --- | --- | --- | --- | --- | --- | --- | --- | --- | --- |
| -0.4 | 0.000 | 0.001 | 0.000 | 0.000 | 0.000 | 0.000 | 0.000 | 0.001 | 0.000 | 2.54 | 0.0155 |
| -0.2 | 0.000 | 0.014 | 0.000 | 0.000 | 0.002 | 0.000 | 0.000 | 0.012 | 0.000 | 8.12 | 0.0496 |
| 0.0 | 0.000 | 0.068 | 0.000 | 0.000 | 0.008 | 0.000 | 0.000 | 0.059 | 0.002 | 14.3 | 0.0876 |
| 0.2 | 0.000 | 0.061 | 0.000 | 0.000 | 0.007 | 0.000 | 0.000 | 0.053 | 0.002 | 14.5 | 0.0912 |
| 0.4 | 0.000 | 0.011 | 0.000 | 0.000 | 0.001 | 0.000 | 0.000 | 0.010 | 0.000 | 12.1 | 0.0874 |
| 0.6 | 0.000 | 0.011 | 0.000 | 0.000 | 0.007 | 0.000 | 0.001 | 0.021 | 0.000 | 18 | 0.152 |
| 0.8 | 0.000 | 0.041 | 0.002 | 0.000 | 0.030 | 0.001 | 0.003 | 0.081 | 0.001 | 33.8 | 0.298 |
| 1.0 | 0.000 | 0.044 | 0.001 | 0.000 | 0.039 | 0.001 | 0.002 | 0.068 | 0.002 | 62.1 | 0.558 |
| 1.2 | 0.000 | 0.078 | 0.000 | 0.000 | 0.130 | 0.000 | 0.002 | 0.090 | 0.004 | 120 | 1.1 |
| 1.4 | 0.000 | 0.081 | 0.001 | 0.001 | 0.303 | 0.001 | 0.005 | 0.201 | 0.006 | 207 | 1.94 |
| 1.6 | 0.000 | 0.054 | 0.001 | 0.001 | 0.487 | 0.002 | 0.009 | 0.270 | 0.008 | 290 | 2.79 |
| 1.8 | 0.001 | 0.069 | 0.002 | 0.002 | 0.570 | 0.002 | 0.012 | 0.243 | 0.009 | 338 | 3.33 |
| 2.0 | 0.001 | 0.073 | 0.002 | 0.002 | 0.554 | 0.003 | 0.014 | 0.185 | 0.009 | 356 | 3.57 |
| 2.2 | 0.001 | 0.056 | 0.002 | 0.002 | 0.583 | 0.003 | 0.017 | 0.198 | 0.009 | 370 | 3.75 |
| 2.4 | 0.001 | 0.039 | 0.002 | 0.003 | 0.631 | 0.003 | 0.021 | 0.228 | 0.009 | 385 | 3.93 |
| 2.6 | 0.000 | 0.034 | 0.002 | 0.003 | 0.619 | 0.003 | 0.023 | 0.232 | 0.008 | 388 | 3.99 |
| 2.8 | 0.000 | 0.032 | 0.002 | 0.004 | 0.592 | 0.005 | 0.024 | 0.235 | 0.008 | 376 | 3.91 |
| 3.0 | 0.000 | 0.033 | 0.002 | 0.004 | 0.552 | 0.005 | 0.022 | 0.227 | 0.007 | 351 | 3.68 |
| 3.2 | 0.000 | 0.036 | 0.001 | 0.004 | 0.468 | 0.005 | 0.018 | 0.214 | 0.005 | 321 | 3.39 |
| 3.4 | 0.000 | 0.049 | 0.001 | 0.004 | 0.422 | 0.006 | 0.016 | 0.219 | 0.004 | 302 | 3.21 |
| 3.6 | 0.000 | 0.065 | 0.001 | 0.004 | 0.434 | 0.008 | 0.017 | 0.222 | 0.003 | 303 | 3.24 |
| 3.8 | 0.000 | 0.064 | 0.001 | 0.005 | 0.464 | 0.008 | 0.022 | 0.214 | 0.003 | 313 | 3.4 |
| 4.0 | 0.000 | 0.062 | 0.001 | 0.005 | 0.485 | 0.008 | 0.028 | 0.207 | 0.002 | 319 | 3.5 |
| 4.2 | 0.000 | 0.049 | 0.001 | 0.005 | 0.458 | 0.007 | 0.030 | 0.169 | 0.002 | 320 | 3.58 |
| 4.4 | 0.000 | 0.039 | 0.002 | 0.005 | 0.477 | 0.008 | 0.037 | 0.152 | 0.001 | 327 | 3.78 |
| 4.6 | 0.001 | 0.037 | 0.002 | 0.007 | 0.524 | 0.015 | 0.042 | 0.162 | 0.001 | 332 | 4.04 |
| 4.8 | 0.001 | 0.030 | 0.002 | 0.009 | 0.460 | 0.023 | 0.033 | 0.153 | 0.001 | 313 | 4.1 |
| 5.0 | 0.001 | 0.027 | 0.002 | 0.009 | 0.362 | 0.033 | 0.018 | 0.142 | 0.001 | 274 | 3.94 |
| 5.2 | 0.001 | 0.021 | 0.001 | 0.009 | 0.304 | 0.044 | 0.008 | 0.114 | 0.001 | 228 | 3.62 |
| 5.4 | 0.001 | 0.013 | 0.001 | 0.006 | 0.227 | 0.043 | 0.003 | 0.072 | 0.000 | 174 | 3 |
| 5.6 | 0.000 | 0.008 | 0.000 | 0.004 | 0.142 | 0.032 | 0.001 | 0.044 | 0.000 | 116 | 2.1 |
| 5.8 | 0.000 | 0.003 | 0.000 | 0.002 | 0.062 | 0.015 | 0.000 | 0.019 | 0.000 | 61.1 | 1.15 |
| 6.0 | 0.000 | 0.000 | 0.000 | 0.000 | 0.011 | 0.003 | 0.000 | 0.003 | 0.000 | 23.3 | 0.445 |
| 6.2 | 0.000 | 0.000 | 0.000 | 0.000 | 0.000 | 0.000 | 0.000 | 0.000 | 0.000 | 5.85 | 0.112 |
| 14.6 | 0.000 | 0.000 | 0.000 | 0.001 | 0.000 | 0.000 | 0.000 | 0.000 | 0.000 | 53.3 | 1.91 |
| 14.8 | 0.000 | 0.000 | 0.000 | 0.048 | 0.000 | 0.000 | 0.001 | 0.001 | 0.000 | 222 | 7.94 |
| 15.0 | 0.000 | 0.000 | 0.000 | 0.340 | 0.001 | 0.001 | 0.004 | 0.007 | 0.001 | 579 | 20.7 |
| 15.2 | 0.000 | 0.000 | 0.000 | 0.760 | 0.002 | 0.001 | 0.009 | 0.016 | 0.002 | 1020 | 36.7 |
| 15.4 | 0.001 | 0.000 | 0.000 | 1.081 | 0.002 | 0.002 | 0.016 | 0.020 | 0.003 | 1310 | 46.7 |
| 15.6 | 0.002 | 0.000 | 0.001 | 0.964 | 0.003 | 0.004 | 0.019 | 0.012 | 0.003 | 1240 | 44.4 |
| 15.8 | 0.004 | 0.000 | 0.000 | 0.577 | 0.002 | 0.007 | 0.011 | 0.005 | 0.002 | 933 | 33.4 |
| 16.0 | 0.006 | 0.000 | 0.000 | 0.380 | 0.002 | 0.011 | 0.005 | 0.003 | 0.001 | 623 | 22.3 |
| 16.2 | 0.005 | 0.000 | 0.000 | 0.262 | 0.002 | 0.010 | 0.003 | 0.002 | 0.000 | 385 | 13.8 |
| 16.4 | 0.002 | 0.000 | 0.000 | 0.095 | 0.001 | 0.004 | 0.001 | 0.001 | 0.000 | 194 | 6.97 |
| 16.6 | 0.000 | 0.000 | 0.000 | 0.012 | 0.000 | 0.001 | 0.000 | 0.000 | 0.000 | 68.5 | 2.46 |
| 17.2 | 0.000 | 0.000 | 0.000 | 0.000 | 0.000 | 0.000 | 0.000 | 0.000 | 0.000 | 16.2 | 0.337 |
| 17.4 | 0.017 | 0.000 | 0.000 | 0.000 | 0.000 | 0.001 | 0.001 | 0.001 | 0.000 | 63.5 | 1.31 |
| 17.6 | 0.126 | 0.001 | 0.001 | 0.004 | 0.000 | 0.006 | 0.007 | 0.008 | 0.003 | 144 | 2.98 |
| 17.8 | 0.232 | 0.001 | 0.002 | 0.006 | 0.000 | 0.012 | 0.013 | 0.014 | 0.005 | 192 | 3.96 |
| 18.0 | 0.139 | 0.001 | 0.001 | 0.003 | 0.000 | 0.007 | 0.008 | 0.008 | 0.003 | 150 | 3.1 |
| 18.2 | 0.021 | 0.000 | 0.000 | 0.001 | 0.000 | 0.001 | 0.001 | 0.001 | 0.000 | 68.9 | 1.42 |
| 18.4 | 0.001 | 0.000 | 0.000 | 0.000 | 0.000 | 0.000 | 0.000 | 0.000 | 0.000 | 18.2 | 0.374 |
| 22.8 | 0.000 | 0.000 | 0.031 | 0.000 | 0.000 | 0.000 | 0.000 | 0.000 | 0.000 | 83.7 | 0.545 |
| 23.0 | 0.001 | 0.000 | 0.460 | 0.000 | 0.000 | 0.000 | 0.000 | 0.000 | 0.000 | 216 | 1.4 |
| 23.2 | 0.001 | 0.000 | 1.198 | 0.000 | 0.000 | 0.000 | 0.000 | 0.000 | 0.000 | 302 | 1.96 |
| 23.4 | 0.000 | 0.000 | 0.545 | 0.000 | 0.000 | 0.000 | 0.000 | 0.000 | 0.000 | 229 | 1.49 |
| 23.6 | 0.000 | 0.000 | 0.043 | 0.000 | 0.000 | 0.000 | 0.000 | 0.000 | 0.000 | 94.1 | 0.611 |
| 23.8 | 0.000 | 0.000 | 0.001 | 0.000 | 0.000 | 0.000 | 0.000 | 0.000 | 0.000 | 21 | 0.136 |

The peaks at 1.5 keV are below. A peak's place in LAK is the energy that has the same share of the electrons above it.

| Phase | Binding energy (eV) | In LAK (eV) | Height (b/eV per atom) | Made of |
| --- | --- | --- | --- | --- |
| S1 | 2.5 ± <0.1 | 2.5 | 388 | Cl p 83%, Cr d 11% |
| S1 | 4.6 ± <0.1 | 4.6 | 332 | Cl p 76% |
| S1 | 15.5 ± 0.2 | 15.7 | 1320 | Cl s 99% |
| S1 | 17.8 ± 0.4 | 18.2 | 192 | O s 89% |
| S1 | 23.2 ± <0.1 | 23.2 | 302 | Na p 100% |

### CrCl3, a competing phase

In r²SCAN+U, on a 6×6×5 mesh, the highest filled level is at 1.5085 eV. The settings and the last cycles are below, and then, as a sample of VASP's projections, those of the highest filled band of spin up at the first k-point. The atoms are 6 Cl, 2 Cr, in that order.

```
ENCUT = 500
ISMEAR = 0
SIGMA = 0.03
ISPIN = 2
LDAU = True
LDAUL = -1 2
LDAUU = 0.0 2.2
METAGGA = R2SCAN
LORBIT = 1
RWIGS = 1.1 1.39

       N       E                     dE             d eps       ncg     rms          rms(c)
DAV:  15    -0.797048683678E+02    0.50537E-04   -0.38916E-04 24428   0.338E-01    0.635E-02
DAV:  16    -0.797048736088E+02   -0.52411E-05   -0.45116E-05 16728   0.894E-02
   1 F= -.79704874E+02 E0= -.79704874E+02  d E =-.123772E-21  mag=     6.0000

band    38 # energy    1.32801070 # occ.  1.00000000
ion      s     py     pz     px    dxy    dyz    dz2    dxz  x2-y2  fy3x2   fxyz   fyz2    fz3   fxz2   fzx2    fx3    tot
    1  0.000  0.022  0.002  0.080  0.000  0.000  0.000  0.000  0.000  0.000  0.000  0.000  0.000  0.000  0.000  0.000  0.104
    2  0.000  0.001  0.000  0.063  0.000  0.000  0.000  0.000  0.000  0.000  0.000  0.000  0.000  0.000  0.000  0.000  0.065
    3  0.000  0.001  0.000  0.063  0.000  0.000  0.000  0.000  0.000  0.000  0.000  0.000  0.000  0.000  0.000  0.000  0.065
    4  0.000  0.004  0.002  0.131  0.000  0.000  0.000  0.000  0.000  0.000  0.000  0.000  0.000  0.000  0.000  0.000  0.137
    5  0.000  0.022  0.002  0.080  0.000  0.000  0.000  0.000  0.000  0.000  0.000  0.000  0.000  0.000  0.000  0.000  0.104
    6  0.000  0.004  0.002  0.131  0.000  0.000  0.000  0.000  0.000  0.000  0.000  0.000  0.000  0.000  0.000  0.000  0.138
    7  0.000  0.000  0.000  0.003  0.036  0.019  0.000  0.004  0.003  0.000  0.000  0.000  0.000  0.001  0.005  0.000  0.072
    8  0.000  0.000  0.000  0.003  0.036  0.019  0.000  0.004  0.003  0.000  0.000  0.000  0.000  0.001  0.005  0.000  0.072
tot    0.000  0.055  0.008  0.554  0.073  0.038  0.000  0.009  0.006  0.000  0.001  0.000  0.000  0.002  0.011  0.000  0.757
```

In LAK+U, on a 6×6×5 mesh, the highest filled level is at 1.3937 eV. The settings and the last cycles are below, and then, as a sample of VASP's projections, those of the highest filled band of spin up at the first k-point. The atoms are 6 Cl, 2 Cr, in that order.

```
ENCUT = 500
ISMEAR = 0
SIGMA = 0.03
ISPIN = 2
LDAU = True
LDAUL = -1 2
LDAUU = 0.0 2.2
METAGGA = LAK
LORBIT = 1
RWIGS = 1.1 1.39

       N       E                     dE             d eps       ncg     rms          rms(c)
DAV:  16    -0.114831674268E+02    0.51900E-04   -0.19435E-04 20856   0.191E-01    0.731E-02
DAV:  17    -0.114831738587E+02   -0.64319E-05   -0.73365E-05 20440   0.189E-01
   1 F= -.11483174E+02 E0= -.11483174E+02  d E =-.253260E-42  mag=     6.0000

band    38 # energy    1.26515769 # occ.  1.00000000
ion      s     py     pz     px    dxy    dyz    dz2    dxz  x2-y2  fy3x2   fxyz   fyz2    fz3   fxz2   fzx2    fx3    tot
    1  0.000  0.092  0.002  0.050  0.000  0.000  0.000  0.000  0.000  0.000  0.000  0.000  0.000  0.000  0.000  0.000  0.144
    2  0.000  0.055  0.001  0.020  0.000  0.000  0.000  0.000  0.000  0.000  0.000  0.000  0.000  0.000  0.000  0.000  0.076
    3  0.000  0.055  0.001  0.020  0.000  0.000  0.000  0.000  0.000  0.000  0.000  0.000  0.000  0.000  0.000  0.000  0.076
    4  0.000  0.039  0.000  0.058  0.000  0.000  0.000  0.000  0.000  0.000  0.000  0.000  0.000  0.000  0.000  0.000  0.097
    5  0.000  0.092  0.002  0.050  0.000  0.000  0.000  0.000  0.000  0.000  0.000  0.000  0.000  0.000  0.000  0.000  0.144
    6  0.000  0.039  0.000  0.058  0.000  0.000  0.000  0.000  0.000  0.000  0.000  0.000  0.000  0.000  0.000  0.000  0.097
    7  0.000  0.002  0.000  0.002  0.012  0.004  0.000  0.013  0.016  0.000  0.004  0.001  0.000  0.000  0.003  0.000  0.057
    8  0.000  0.002  0.000  0.002  0.012  0.004  0.000  0.013  0.016  0.000  0.004  0.001  0.000  0.000  0.003  0.000  0.057
tot    0.000  0.376  0.007  0.258  0.023  0.009  0.000  0.027  0.033  0.000  0.007  0.001  0.000  0.001  0.005  0.000  0.748
```

The filled states of r²SCAN+U, per eV and atom, summed from VASP's projections with a Gaussian of standard deviation 0.15 eV, and the two spectra in barns per eV and atom, are below. Rows with next to no filled states are left out.

| Binding energy (eV) | Cl s | Cl p | Cl d | Cr s | Cr p | Cr d | Cr f | At 1.5 keV | At 6 keV |
| --- | --- | --- | --- | --- | --- | --- | --- | --- | --- |
| -0.4 | 0.000 | 0.001 | 0.000 | 0.000 | 0.000 | 0.001 | 0.000 | 14.5 | 0.137 |
| -0.2 | 0.000 | 0.031 | 0.000 | 0.000 | 0.000 | 0.017 | 0.000 | 59.2 | 0.561 |
| 0.0 | 0.000 | 0.211 | 0.000 | 0.000 | 0.002 | 0.108 | 0.003 | 155 | 1.48 |
| 0.2 | 0.001 | 0.465 | 0.000 | 0.000 | 0.004 | 0.198 | 0.006 | 287 | 2.8 |
| 0.4 | 0.002 | 0.759 | 0.001 | 0.001 | 0.007 | 0.232 | 0.008 | 410 | 4.07 |
| 0.6 | 0.004 | 0.913 | 0.002 | 0.001 | 0.010 | 0.251 | 0.009 | 468 | 4.71 |
| 0.8 | 0.003 | 0.751 | 0.002 | 0.001 | 0.012 | 0.190 | 0.008 | 453 | 4.6 |
| 1.0 | 0.003 | 0.647 | 0.002 | 0.001 | 0.021 | 0.182 | 0.009 | 427 | 4.37 |
| 1.2 | 0.004 | 0.693 | 0.003 | 0.002 | 0.030 | 0.237 | 0.009 | 426 | 4.39 |
| 1.4 | 0.005 | 0.690 | 0.003 | 0.003 | 0.033 | 0.286 | 0.009 | 425 | 4.41 |
| 1.6 | 0.005 | 0.604 | 0.003 | 0.005 | 0.027 | 0.281 | 0.008 | 411 | 4.28 |
| 1.8 | 0.006 | 0.580 | 0.004 | 0.007 | 0.022 | 0.345 | 0.006 | 396 | 4.15 |
| 2.0 | 0.007 | 0.572 | 0.004 | 0.007 | 0.018 | 0.325 | 0.005 | 383 | 4.05 |
| 2.2 | 0.007 | 0.540 | 0.004 | 0.008 | 0.015 | 0.288 | 0.004 | 367 | 3.94 |
| 2.4 | 0.006 | 0.537 | 0.005 | 0.009 | 0.015 | 0.249 | 0.003 | 355 | 3.85 |
| 2.6 | 0.006 | 0.509 | 0.005 | 0.007 | 0.020 | 0.208 | 0.002 | 352 | 3.84 |
| 2.8 | 0.007 | 0.572 | 0.006 | 0.007 | 0.028 | 0.240 | 0.002 | 358 | 3.92 |
| 3.0 | 0.006 | 0.531 | 0.005 | 0.005 | 0.032 | 0.197 | 0.002 | 365 | 4.02 |
| 3.2 | 0.006 | 0.569 | 0.005 | 0.005 | 0.043 | 0.178 | 0.002 | 379 | 4.31 |
| 3.4 | 0.010 | 0.628 | 0.005 | 0.013 | 0.051 | 0.205 | 0.002 | 389 | 4.69 |
| 3.6 | 0.013 | 0.553 | 0.004 | 0.026 | 0.040 | 0.189 | 0.001 | 363 | 4.73 |
| 3.8 | 0.012 | 0.385 | 0.003 | 0.032 | 0.020 | 0.163 | 0.001 | 308 | 4.45 |
| 4.0 | 0.012 | 0.339 | 0.003 | 0.049 | 0.008 | 0.134 | 0.001 | 255 | 4.11 |
| 4.2 | 0.009 | 0.265 | 0.002 | 0.051 | 0.003 | 0.079 | 0.001 | 202 | 3.55 |
| 4.4 | 0.006 | 0.172 | 0.002 | 0.040 | 0.001 | 0.051 | 0.000 | 142 | 2.65 |
| 4.6 | 0.003 | 0.100 | 0.001 | 0.025 | 0.000 | 0.031 | 0.000 | 82.6 | 1.59 |
| 4.8 | 0.000 | 0.018 | 0.000 | 0.004 | 0.000 | 0.006 | 0.000 | 34.9 | 0.681 |
| 5.0 | 0.000 | 0.001 | 0.000 | 0.000 | 0.000 | 0.000 | 0.000 | 9.35 | 0.183 |
| 13.6 | 0.009 | 0.000 | 0.000 | 0.000 | 0.000 | 0.000 | 0.000 | 212 | 7.57 |
| 13.8 | 0.230 | 0.001 | 0.000 | 0.000 | 0.002 | 0.007 | 0.001 | 751 | 26.9 |
| 14.0 | 1.286 | 0.004 | 0.000 | 0.001 | 0.018 | 0.034 | 0.004 | 1540 | 55 |
| 14.2 | 1.815 | 0.006 | 0.000 | 0.003 | 0.035 | 0.034 | 0.007 | 1880 | 67.2 |
| 14.4 | 0.945 | 0.004 | 0.000 | 0.007 | 0.022 | 0.010 | 0.004 | 1470 | 52.6 |
| 14.6 | 0.403 | 0.003 | 0.000 | 0.010 | 0.008 | 0.002 | 0.001 | 881 | 31.6 |
| 14.8 | 0.328 | 0.003 | 0.000 | 0.015 | 0.004 | 0.001 | 0.001 | 557 | 20.1 |
| 15.0 | 0.307 | 0.003 | 0.000 | 0.017 | 0.002 | 0.001 | 0.000 | 402 | 14.5 |
| 15.2 | 0.163 | 0.001 | 0.000 | 0.010 | 0.001 | 0.000 | 0.000 | 251 | 9.1 |
| 15.4 | 0.036 | 0.000 | 0.000 | 0.002 | 0.000 | 0.000 | 0.000 | 110 | 4 |
| 15.6 | 0.002 | 0.000 | 0.000 | 0.000 | 0.000 | 0.000 | 0.000 | 31.3 | 1.14 |

The peaks at 1.5 keV are below. A peak's place in LAK is the energy that has the same share of the electrons above it.

| Phase | Binding energy (eV) | In LAK (eV) | Height (b/eV per atom) | Made of |
| --- | --- | --- | --- | --- |
| CrCl3 | 0.6 ± <0.1 | 0.6 | 468 | Cl p 89% |
| CrCl3 | 3.4 ± 0.1 | 3.3 | 389 | Cl p 77% |
| CrCl3 | 14.2 ± 0.1 | 14.3 | 1880 | Cl s 99% |

### NaCl, a competing phase

In r²SCAN, on a 9×9×9 mesh, the highest filled level is at -0.5687 eV. The settings and the last cycles are below, and then, as a sample of VASP's projections, those of the highest filled band at the first k-point. The atoms are 1 Na, 1 Cl, in that order.

```
ENCUT = 500
ISMEAR = 0
SIGMA = 0.03
METAGGA = R2SCAN
LORBIT = 1
RWIGS = 1.45 1.1

       N       E                     dE             d eps       ncg     rms          rms(c)
DAV:   6    -0.137932857873E+02    0.87029E-05   -0.96572E-07  1632   0.729E-03    0.323E-03
DAV:   7    -0.137932864531E+02   -0.66578E-06   -0.84789E-09   752   0.707E-04
   1 F= -.13793286E+02 E0= -.13793286E+02  d E =-.117829E-19

band     7 # energy   -0.56865812 # occ.  2.00000000
ion      s     py     pz     px    dxy    dyz    dz2    dxz  x2-y2    tot
    1  0.000  0.005  0.005  0.005  0.000  0.000  0.000  0.000  0.000  0.014
    2  0.000  0.218  0.218  0.218  0.000  0.000  0.000  0.000  0.000  0.653
tot    0.000  0.222  0.222  0.222  0.000  0.000  0.000  0.000  0.000  0.667
```

In LAK, on a 9×9×9 mesh, the highest filled level is at -0.6495 eV. The settings and the last cycles are below, and then, as a sample of VASP's projections, those of the highest filled band at the first k-point. The atoms are 1 Na, 1 Cl, in that order.

```
ENCUT = 500
ISMEAR = 0
SIGMA = 0.03
METAGGA = LAK
LORBIT = 1
RWIGS = 1.45 1.1

       N       E                     dE             d eps       ncg     rms          rms(c)
DAV:   8    -0.444307051715E+01    0.32822E-05   -0.13862E-08   816   0.952E-04    0.511E-04
DAV:   9    -0.444306903890E+01    0.14783E-05   -0.27457E-09   672   0.394E-04
   1 F= -.44430690E+01 E0= -.44430690E+01  d E =-.492862E-19

band     7 # energy   -0.64947159 # occ.  2.00000000
ion      s     py     pz     px    dxy    dyz    dz2    dxz  x2-y2    tot
    1  0.000  0.005  0.005  0.005  0.000  0.000  0.000  0.000  0.000  0.014
    2  0.000  0.218  0.218  0.218  0.000  0.000  0.000  0.000  0.000  0.653
tot    0.000  0.222  0.222  0.222  0.000  0.000  0.000  0.000  0.000  0.667
```

The filled states of r²SCAN, per eV and atom, summed from VASP's projections with a Gaussian of standard deviation 0.15 eV, and the two spectra in barns per eV and atom, are below. Rows with next to no filled states are left out.

| Binding energy (eV) | Na s | Na p | Na d | Cl s | Cl p | At 1.5 keV | At 6 keV |
| --- | --- | --- | --- | --- | --- | --- | --- |
| -0.4 | 0.000 | 0.000 | 0.000 | 0.000 | 0.001 | 18.6 | 0.192 |
| -0.2 | 0.000 | 0.001 | 0.000 | 0.000 | 0.040 | 86.7 | 0.893 |
| 0.0 | 0.000 | 0.005 | 0.006 | 0.000 | 0.326 | 257 | 2.65 |
| 0.2 | 0.001 | 0.015 | 0.024 | 0.000 | 1.032 | 504 | 5.21 |
| 0.4 | 0.004 | 0.032 | 0.038 | 0.001 | 1.589 | 682 | 7.06 |
| 0.6 | 0.008 | 0.042 | 0.027 | 0.001 | 1.431 | 671 | 6.98 |
| 0.8 | 0.010 | 0.035 | 0.014 | 0.002 | 0.934 | 523 | 5.48 |
| 1.0 | 0.011 | 0.027 | 0.007 | 0.002 | 0.587 | 375 | 4 |
| 1.2 | 0.016 | 0.020 | 0.006 | 0.002 | 0.460 | 312 | 3.41 |
| 1.4 | 0.030 | 0.022 | 0.007 | 0.003 | 0.557 | 333 | 3.7 |
| 1.6 | 0.050 | 0.036 | 0.009 | 0.004 | 0.821 | 352 | 3.93 |
| 1.8 | 0.041 | 0.022 | 0.006 | 0.002 | 0.562 | 279 | 3.12 |
| 2.0 | 0.018 | 0.004 | 0.002 | 0.000 | 0.184 | 150 | 1.68 |
| 2.2 | 0.004 | 0.000 | 0.000 | 0.000 | 0.031 | 53.4 | 0.603 |
| 2.4 | 0.000 | 0.000 | 0.000 | 0.000 | 0.002 | 12.6 | 0.143 |
| 12.4 | 0.000 | 0.000 | 0.000 | 0.004 | 0.000 | 169 | 6.07 |
| 12.6 | 0.000 | 0.001 | 0.001 | 0.163 | 0.000 | 629 | 22.7 |
| 12.8 | 0.002 | 0.010 | 0.006 | 1.124 | 0.000 | 1310 | 47.3 |
| 13.0 | 0.006 | 0.016 | 0.007 | 1.623 | 0.000 | 1560 | 56.3 |
| 13.2 | 0.005 | 0.006 | 0.002 | 0.669 | 0.000 | 1080 | 39 |
| 13.4 | 0.002 | 0.001 | 0.000 | 0.122 | 0.000 | 454 | 16.3 |
| 13.6 | 0.000 | 0.000 | 0.000 | 0.009 | 0.000 | 118 | 4.26 |
| 20.8 | 0.000 | 0.001 | 0.000 | 0.000 | 0.000 | 77.6 | 0.504 |
| 21.0 | 0.000 | 0.092 | 0.000 | 0.000 | 0.000 | 419 | 2.73 |
| 21.2 | 0.000 | 2.009 | 0.000 | 0.001 | 0.000 | 1220 | 7.96 |
| 21.4 | 0.000 | 7.473 | 0.000 | 0.002 | 0.001 | 1930 | 12.6 |
| 21.6 | 0.000 | 4.728 | 0.000 | 0.002 | 0.000 | 1650 | 10.7 |
| 21.8 | 0.000 | 0.509 | 0.000 | 0.000 | 0.000 | 760 | 4.94 |
| 22.0 | 0.000 | 0.009 | 0.000 | 0.000 | 0.000 | 189 | 1.23 |

The peaks at 1.5 keV are below. A peak's place in LAK is the energy that has the same share of the electrons above it.

| Phase | Binding energy (eV) | In LAK (eV) | Height (b/eV per atom) | Made of |
| --- | --- | --- | --- | --- |
| NaCl | 0.5 ± <0.1 | 0.5 | 701 | Cl p 99% |
| NaCl | 13.0 ± 0.2 | 13.2 | 1560 | Cl s 100% |
| NaCl | 21.4 ± 0.1 | 21.5 | 1930 | Na p 100% |

### Cr2O3, a competing phase

In r²SCAN+U, on a 7×8×6 mesh, the highest filled level is at 6.5597 eV. The settings and the last cycles are below, and then, as a sample of VASP's projections, those of the highest filled band of spin up at the first k-point. The atoms are 6 O, 4 Cr, in that order.

```
ENCUT = 500
ISMEAR = 0
SIGMA = 0.03
ISPIN = 2
LDAU = True
LDAUL = -1 2
LDAUU = 0.0 2.2
METAGGA = R2SCAN
LORBIT = 1
RWIGS = 0.85 1.39

       N       E                     dE             d eps       ncg     rms          rms(c)
DAV:  17    -0.123096361603E+03   -0.12106E-04   -0.60685E-05 46595   0.892E-02    0.228E-02
DAV:  18    -0.123096367064E+03   -0.54610E-05   -0.39389E-05 49912   0.797E-02
   1 F= -.12309637E+03 E0= -.12309637E+03  d E =-.194754E-14  mag=    12.0001

band    52 # energy    6.51034797 # occ.  1.00000000
ion      s     py     pz     px    dxy    dyz    dz2    dxz  x2-y2  fy3x2   fxyz   fyz2    fz3   fxz2   fzx2    fx3    tot
    1  0.000  0.035  0.007  0.007  0.000  0.000  0.000  0.000  0.000  0.000  0.000  0.000  0.000  0.000  0.000  0.000  0.050
    2  0.000  0.001  0.023  0.001  0.000  0.000  0.000  0.000  0.000  0.000  0.000  0.000  0.000  0.000  0.000  0.000  0.025
    3  0.000  0.000  0.005  0.049  0.000  0.000  0.000  0.000  0.000  0.000  0.000  0.000  0.000  0.000  0.000  0.000  0.054
    4  0.000  0.035  0.007  0.007  0.000  0.000  0.000  0.000  0.000  0.000  0.000  0.000  0.000  0.000  0.000  0.000  0.050
    5  0.000  0.000  0.005  0.049  0.000  0.000  0.000  0.000  0.000  0.000  0.000  0.000  0.000  0.000  0.000  0.000  0.054
    6  0.000  0.001  0.023  0.001  0.000  0.000  0.000  0.000  0.000  0.000  0.000  0.000  0.000  0.000  0.000  0.000  0.025
    7  0.000  0.006  0.000  0.001  0.004  0.002  0.000  0.033  0.122  0.000  0.002  0.001  0.000  0.000  0.000  0.000  0.171
    8  0.000  0.000  0.000  0.007  0.057  0.029  0.000  0.006  0.069  0.000  0.000  0.000  0.000  0.001  0.002  0.000  0.171
    9  0.000  0.006  0.000  0.001  0.004  0.002  0.000  0.033  0.122  0.000  0.002  0.001  0.000  0.000  0.000  0.000  0.171
   10  0.000  0.000  0.000  0.007  0.057  0.029  0.000  0.006  0.069  0.000  0.000  0.000  0.000  0.001  0.002  0.000  0.171
tot    0.000  0.087  0.071  0.130  0.123  0.061  0.000  0.077  0.382  0.000  0.004  0.002  0.000  0.002  0.005  0.000  0.944
```

In LAK+U, on a 7×8×6 mesh, the highest filled level is at 6.6274 eV. The settings and the last cycles are below, and then, as a sample of VASP's projections, those of the highest filled band of spin up at the first k-point. The atoms are 6 O, 4 Cr, in that order.

```
ENCUT = 500
ISMEAR = 0
SIGMA = 0.03
ISPIN = 2
LDAU = True
LDAUL = -1 2
LDAUU = 0.0 2.2
METAGGA = LAK
LORBIT = 1
RWIGS = 0.85 1.39

       N       E                     dE             d eps       ncg     rms          rms(c)
DAV:  17    -0.589938858113E+02    0.25204E-04   -0.89664E-05 62184   0.203E-01    0.132E-02
DAV:  18    -0.589938919476E+02   -0.61363E-05   -0.47919E-06 37048   0.753E-02
   1 F= -.58993892E+02 E0= -.58993892E+02  d E =-.164556E-11  mag=    12.0001

band    52 # energy    6.54760874 # occ.  1.00000000
ion      s     py     pz     px    dxy    dyz    dz2    dxz  x2-y2  fy3x2   fxyz   fyz2    fz3   fxz2   fzx2    fx3    tot
    1  0.000  0.009  0.018  0.008  0.000  0.000  0.000  0.000  0.000  0.000  0.000  0.000  0.000  0.000  0.000  0.000  0.035
    2  0.000  0.050  0.000  0.017  0.000  0.000  0.000  0.000  0.000  0.000  0.000  0.000  0.000  0.000  0.000  0.000  0.068
    3  0.000  0.001  0.018  0.018  0.000  0.000  0.000  0.000  0.000  0.000  0.000  0.000  0.000  0.000  0.000  0.000  0.036
    4  0.000  0.009  0.018  0.008  0.000  0.000  0.000  0.000  0.000  0.000  0.000  0.000  0.000  0.000  0.000  0.000  0.035
    5  0.000  0.001  0.018  0.018  0.000  0.000  0.000  0.000  0.000  0.000  0.000  0.000  0.000  0.000  0.000  0.000  0.036
    6  0.000  0.050  0.000  0.017  0.000  0.000  0.000  0.000  0.000  0.000  0.000  0.000  0.000  0.000  0.000  0.000  0.068
    7  0.000  0.001  0.000  0.007  0.112  0.034  0.000  0.001  0.007  0.000  0.000  0.000  0.000  0.001  0.002  0.000  0.166
    8  0.000  0.008  0.000  0.000  0.056  0.005  0.000  0.030  0.064  0.000  0.002  0.001  0.000  0.000  0.000  0.000  0.166
    9  0.000  0.001  0.000  0.007  0.112  0.034  0.000  0.001  0.007  0.000  0.000  0.000  0.000  0.001  0.002  0.000  0.166
   10  0.000  0.008  0.000  0.000  0.056  0.005  0.000  0.030  0.064  0.000  0.002  0.001  0.000  0.000  0.000  0.000  0.166
tot    0.000  0.139  0.071  0.099  0.336  0.078  0.000  0.061  0.143  0.000  0.006  0.002  0.000  0.002  0.004  0.000  0.940
```

The filled states of r²SCAN+U, per eV and atom, summed from VASP's projections with a Gaussian of standard deviation 0.15 eV, and the two spectra in barns per eV and atom, are below. Rows with next to no filled states are left out.

| Binding energy (eV) | O s | O p | Cr s | Cr p | Cr d | Cr f | At 1.5 keV | At 6 keV |
| --- | --- | --- | --- | --- | --- | --- | --- | --- |
| -0.4 | 0.000 | 0.001 | 0.000 | 0.000 | 0.001 | 0.000 | 6.45 | 0.0407 |
| -0.2 | 0.000 | 0.018 | 0.000 | 0.002 | 0.036 | 0.001 | 24.4 | 0.157 |
| 0.0 | 0.000 | 0.101 | 0.002 | 0.010 | 0.216 | 0.005 | 57.3 | 0.375 |
| 0.2 | 0.001 | 0.169 | 0.005 | 0.016 | 0.404 | 0.008 | 91.5 | 0.61 |
| 0.4 | 0.001 | 0.168 | 0.007 | 0.015 | 0.469 | 0.008 | 114 | 0.762 |
| 0.6 | 0.001 | 0.167 | 0.008 | 0.013 | 0.547 | 0.008 | 124 | 0.815 |
| 0.8 | 0.001 | 0.138 | 0.008 | 0.010 | 0.553 | 0.006 | 125 | 0.793 |
| 1.0 | 0.001 | 0.101 | 0.007 | 0.009 | 0.525 | 0.004 | 118 | 0.719 |
| 1.2 | 0.001 | 0.080 | 0.005 | 0.008 | 0.521 | 0.004 | 107 | 0.628 |
| 1.4 | 0.001 | 0.117 | 0.003 | 0.007 | 0.377 | 0.007 | 94.4 | 0.564 |
| 1.6 | 0.001 | 0.264 | 0.004 | 0.013 | 0.262 | 0.014 | 85.8 | 0.555 |
| 1.8 | 0.001 | 0.309 | 0.003 | 0.017 | 0.244 | 0.016 | 82 | 0.578 |
| 2.0 | 0.001 | 0.289 | 0.003 | 0.019 | 0.182 | 0.014 | 82.5 | 0.658 |
| 2.2 | 0.001 | 0.422 | 0.006 | 0.031 | 0.142 | 0.020 | 92.4 | 0.846 |
| 2.4 | 0.002 | 0.560 | 0.010 | 0.046 | 0.177 | 0.025 | 107 | 1.06 |
| 2.6 | 0.002 | 0.561 | 0.010 | 0.048 | 0.173 | 0.025 | 113 | 1.16 |
| 2.8 | 0.002 | 0.512 | 0.010 | 0.045 | 0.167 | 0.022 | 108 | 1.14 |
| 3.0 | 0.002 | 0.436 | 0.011 | 0.037 | 0.154 | 0.019 | 99.4 | 1.08 |
| 3.2 | 0.002 | 0.379 | 0.011 | 0.030 | 0.143 | 0.016 | 92 | 1.02 |
| 3.4 | 0.002 | 0.381 | 0.012 | 0.027 | 0.149 | 0.015 | 90.4 | 0.995 |
| 3.6 | 0.002 | 0.422 | 0.011 | 0.026 | 0.174 | 0.015 | 94 | 0.999 |
| 3.8 | 0.002 | 0.436 | 0.012 | 0.028 | 0.191 | 0.014 | 99.1 | 1.02 |
| 4.0 | 0.002 | 0.442 | 0.011 | 0.031 | 0.209 | 0.013 | 103 | 1.05 |
| 4.2 | 0.002 | 0.437 | 0.011 | 0.032 | 0.220 | 0.012 | 103 | 1.07 |
| 4.4 | 0.002 | 0.368 | 0.012 | 0.032 | 0.179 | 0.010 | 99.6 | 1.09 |
| 4.6 | 0.003 | 0.351 | 0.013 | 0.037 | 0.170 | 0.008 | 100 | 1.16 |
| 4.8 | 0.003 | 0.374 | 0.014 | 0.046 | 0.187 | 0.008 | 105 | 1.3 |
| 5.0 | 0.003 | 0.366 | 0.018 | 0.050 | 0.173 | 0.007 | 109 | 1.53 |
| 5.2 | 0.003 | 0.332 | 0.029 | 0.043 | 0.147 | 0.006 | 114 | 1.88 |
| 5.4 | 0.004 | 0.359 | 0.047 | 0.043 | 0.150 | 0.006 | 121 | 2.27 |
| 5.6 | 0.004 | 0.380 | 0.056 | 0.047 | 0.157 | 0.005 | 121 | 2.45 |
| 5.8 | 0.003 | 0.293 | 0.048 | 0.036 | 0.128 | 0.004 | 106 | 2.22 |
| 6.0 | 0.002 | 0.195 | 0.035 | 0.022 | 0.103 | 0.003 | 86 | 1.83 |
| 6.2 | 0.002 | 0.167 | 0.032 | 0.017 | 0.102 | 0.002 | 70.6 | 1.54 |
| 6.4 | 0.001 | 0.139 | 0.033 | 0.013 | 0.086 | 0.002 | 57.1 | 1.31 |
| 6.6 | 0.001 | 0.094 | 0.026 | 0.007 | 0.056 | 0.001 | 39.5 | 0.955 |
| 6.8 | 0.000 | 0.031 | 0.010 | 0.001 | 0.017 | 0.000 | 20.2 | 0.513 |
| 7.0 | 0.000 | 0.004 | 0.001 | 0.000 | 0.002 | 0.000 | 6.96 | 0.184 |
| 18.0 | 0.009 | 0.000 | 0.000 | 0.001 | 0.001 | 0.000 | 143 | 2.77 |
| 18.2 | 0.211 | 0.000 | 0.001 | 0.013 | 0.013 | 0.005 | 484 | 9.37 |
| 18.4 | 1.048 | 0.000 | 0.007 | 0.061 | 0.071 | 0.022 | 945 | 18.3 |
| 18.6 | 1.334 | 0.001 | 0.015 | 0.073 | 0.093 | 0.027 | 1100 | 21.4 |
| 18.8 | 0.613 | 0.001 | 0.015 | 0.035 | 0.037 | 0.011 | 829 | 16.3 |
| 19.0 | 0.302 | 0.001 | 0.016 | 0.019 | 0.012 | 0.004 | 507 | 10.1 |
| 19.2 | 0.276 | 0.001 | 0.022 | 0.016 | 0.008 | 0.003 | 345 | 7.1 |
| 19.4 | 0.231 | 0.001 | 0.023 | 0.011 | 0.005 | 0.002 | 267 | 5.6 |
| 19.6 | 0.155 | 0.000 | 0.019 | 0.006 | 0.002 | 0.001 | 195 | 4.15 |
| 19.8 | 0.096 | 0.000 | 0.014 | 0.003 | 0.001 | 0.001 | 125 | 2.71 |
| 20.0 | 0.048 | 0.000 | 0.008 | 0.001 | 0.000 | 0.000 | 68.3 | 1.5 |
| 20.2 | 0.013 | 0.000 | 0.002 | 0.000 | 0.000 | 0.000 | 29 | 0.644 |
| 20.4 | 0.001 | 0.000 | 0.000 | 0.000 | 0.000 | 0.000 | 8.65 | 0.193 |

The peaks at 1.5 keV are below. A peak's place in LAK is the energy that has the same share of the electrons above it.

| Phase | Binding energy (eV) | In LAK (eV) | Height (b/eV per atom) | Made of |
| --- | --- | --- | --- | --- |
| Cr2O3 | 0.7 ± <0.1 | 0.7 | 126 | Cr d 79% |
| Cr2O3 | 2.6 ± 0.1 | 2.5 | 113 | O p 38%, Cr d 28%, Cr p 25% |
| Cr2O3 | 5.5 ± 0.2 | 5.3 | 123 | Cr s 29%, O p 23%, Cr d 23%, Cr p 22% |
| Cr2O3 | 18.6 ± 0.4 | 19.0 | 1100 | O s 95% |

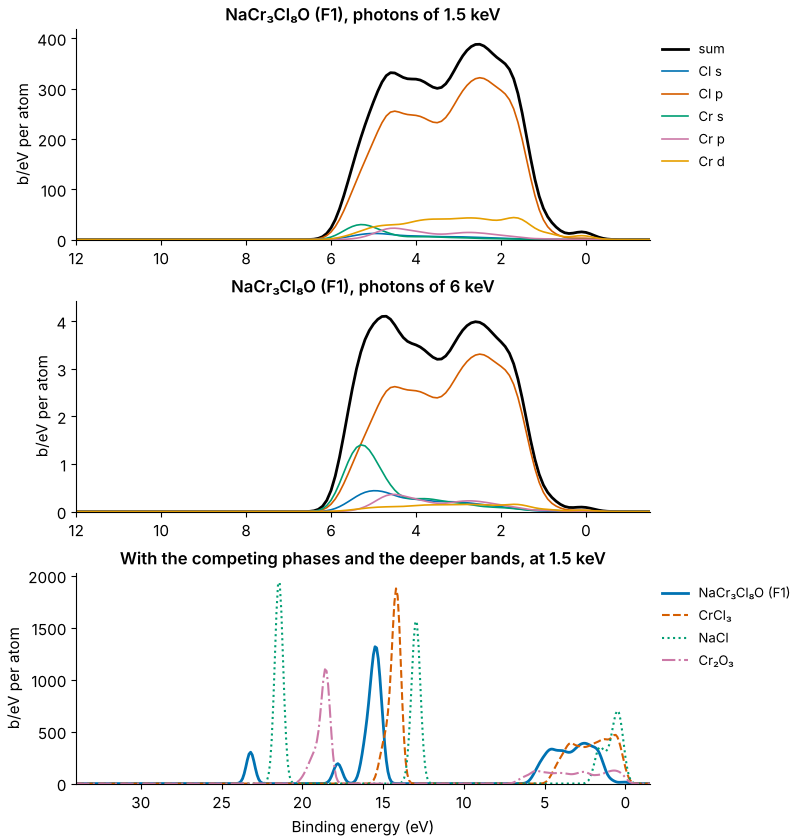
The valence photoemission of NaCr3Cl8O (F1) in r²SCAN+U without spin–orbit coupling, by orbital at two photon energies, and beside its competing phases. Each crystal's energies are counted from its own valence top, or Fermi level if it has no gap, and lines are drawn 0.6 eV wide. The first two panels are scaled to the upper band, so a deeper peak may run off them.


Each is the whole time from the start to the converged result. Like runs can differ several times over from one machine to another.

```
```

## X-ray absorption at the K edges of NaCr3Cl8O, polymorph F1

At a K edge an X-ray lifts a 1s electron into the empty states that have p character at the same atom. The edge's place follows the atom's charge, and its shape the neighbours' arrangement, so it is a fingerprint of the site that needs no long-range order. An electron-loss spectrum at small angles has the same shape.

The hole pulls those states down, so it is put in. For each absorbing site a supercell is converged in r²SCAN+U at a cutoff of 450 eV, with the atoms held and one electron taken from that atom's 1s shell. With that density held, many more bands are found on a mesh at least as fine, and VASP sums the dipole transitions into the imaginary permittivity ε₂. It prints that multiplied by the factor CH_AMPLIFICATION, and the cross-section is σ = ωε₂V/c, with V the supercell's volume.

A transition's energy is the cost of making the hole, plus the empty level's own energy, which in a metal is counted from the Fermi level. That holds a constant of the absorber's PAW file, so only differences between crystals have meaning. The absorbing atom can have a fuller PAW file than the others, with its hole or without, so one supercell's energy and count of electrons can differ from one absorbing element to the next. The holes are made on sites that are picked to differ in the ground state's core levels and in neighbours, and each stands for the sites that are most like it in both. Quadrupole transitions, spin–orbit coupling, vibrations, multiplets and the hole's lifetime are left out.

Ordering of polymorph F1: S1, P-1, 26 atoms, standing for orderings with 100% of the polymorph's weight at 300 K.

Spins in S1 are parallel (ferromagnetic), the lowest order found in this cell; in CrCl3 are parallel (ferromagnetic), as relaxed, which need not be the lowest order; in Cr2O3 are parallel (ferromagnetic), as relaxed, which need not be the lowest order. U − J is 2.2 eV on Cr (set by HSE06's moment), in r²SCAN and LAK alike. The orbitals' filling isn't controlled, so a shell that can be filled in several ways need not be in the lowest, or in the same one in every run.

For reference, CrCl3, NaCl and Cr2O3 are relaxed in the same way and put through the same calculation. They made up the lowest mixture of competing phases at 0 K in the learned potential of the structure search. DFT may favour another mixture, so a sample that split could hold other phases, with other spectra.

### NaCr3Cl8O, polymorph F1, ordering S1

Within 0.02 Å its space group is P-1, and its cell of 26 atoms has these vectors in Å, which fix x, y and z: a₁ = (5.9888, -0.0152, -0.0089); a₂ = (-0.5868, 5.9846, -0.0009); a₃ = (-0.4536, -3.0514, 14.9962). Each atom's number in VASP's tables for this cell (a supercell has its own), its site and its fractional coordinates are:

(This output is printed above, under “Field gradients and hyperfine fields at the nuclei of NaCr3Cl8O, polymorph F1”.)

(This table is printed above, under “Field gradients and hyperfine fields at the nuclei of NaCr3Cl8O, polymorph F1”.)

Its holes are made in a supercell of 78 atoms, in which a hole's images lie at least 8.9 Å away. The electron leaves the cell, whose charge a uniform background cancels.

With this electronic permittivity, from r²SCAN for independent particles, the images' energy is 0.399 eV.

(This output is printed above, under “Core-level photoemission of NaCr3Cl8O, polymorph F1”.)

A hole in O1's 1s shell, on a 3×2×2 mesh, with a net moment of 54 μB before it. The net moment is held, since making a hole flips no spin. The settings with the hole are below, and then the last cycles without it and with it.

(This output is printed above, under “Core-level photoemission of NaCr3Cl8O, polymorph F1”.)

The transitions use 1260 bands on a 3×2×2 mesh, and are amplified 10000 times. These are VASP's rows round the strongest, with the energy in eV on its own scale and ε₂ along xx, yy and zz, cut of the off-diagonal columns, which aren't used:

```
    518.313957928784      1.110397006545      0.340414695137      0.000426503409
    518.345342767644      1.268445346518      0.388887722346      0.000524464367
    518.376727606505      0.659487360360      0.202202902307      0.002149541827
    518.408112445365      0.156057418611      0.047913155131      0.041337135401
    518.439497284226      0.016816826546      0.005784438353      0.409372714760
    518.470882123087      0.000867874620      0.003110014024      1.852074562651
    518.502266961947      0.000110649040      0.005910927966      3.822728052305
    518.533651800808      0.000088367578      0.005568141278      3.599691500666
    518.565036639669      0.000038423585      0.002395300668      1.546444857038
    518.596421478529      0.000007633627      0.000470105157      0.303091405736
    518.627806317390      0.000000813477      0.000042120881      0.027100085788
    518.659191156250      0.000005337743      0.000003029253      0.001112097460
    518.690575995111      0.000105192778      0.000027010638      0.000152896476
```

In the strongest row the mean of xx, yy and zz is 1.28, so before any further broadening σ = 518.5 eV × (1.28/10000) × 1612 Å³/(ħc = 1973.3 eV Å) = 5.41 Mb, as 1 Å² is 100 Mb. The table's scale differs from the bands' by a constant, and on theirs that row is at 3.80 eV.

With the PAW file's arbitrary constant, the hole changes the energy by (-888.806) − (-758.258) = -130.548 eV, and the lowest empty level is at 3.268 eV. So on the scale with that constant, which isn't the photon's energy, the transitions begin at -127.280 eV. This site stands for O1.

A hole in Na1's 1s shell, on a 3×2×2 mesh, with a net moment of 54 μB before it. The net moment is held, since making a hole flips no spin. The settings with the hole are below, and then the last cycles without it and with it.

(This output is printed above, under “Core-level photoemission of NaCr3Cl8O, polymorph F1”.)

The transitions use 1260 bands on a 3×2×2 mesh, and are amplified 40000 times. These are VASP's rows round the strongest, with the energy in eV on its own scale and ε₂ along xx, yy and zz, cut of the off-diagonal columns, which aren't used:

```
   1042.409351468880      0.013368953510      0.515137350906      0.421502773578
   1042.438842500229      0.025523285444      0.449644674270      0.271000148085
   1042.468333531577      0.067825775110      0.782857136476      0.423044087710
   1042.497824562926      0.131562621269      1.030752360488      0.765561399602
   1042.527315594274      0.162871257907      0.985879532737      1.042607257869
   1042.556806625623      0.154471236512      0.935396022108      1.309356348136
   1042.586297656972      0.200525389294      0.969124898227      1.653909708265
   1042.615788688320      0.302015059530      0.917048552764      1.573691428221
   1042.645279719669      0.438194546522      0.620231168554      0.900107318644
   1042.674770751017      0.723339941688      0.290842135916      0.291929832187
   1042.704261782366      0.972208332952      0.141004628798      0.068086721809
   1042.733752813715      0.913937974665      0.096977863378      0.041604772335
   1042.763243845063      0.710524412998      0.095997533816      0.059516078026
```

In the strongest row the mean of xx, yy and zz is 0.941, so before any further broadening σ = 1042.6 eV × (0.941/40000) × 1612 Å³/(ħc = 1973.3 eV Å) = 2 Mb, as 1 Å² is 100 Mb. The table's scale differs from the bands' by a constant, and on theirs that row is at 8.84 eV.

With the PAW file's arbitrary constant, the hole changes the energy by (-942.599) − (-758.234) = -184.365 eV, and the lowest empty level is at 3.949 eV. So on the scale with that constant, which isn't the photon's energy, the transitions begin at -180.416 eV. This site stands for Na1.

A hole in Cl2's 1s shell, on a 3×2×2 mesh, with a net moment of 54 μB before it. The net moment is held, since making a hole flips no spin. The settings with the hole are below, and then the last cycles without it and with it.

```
ENCUT = 450
LREAL = Auto
NBANDS = 354
ISMEAR = 0
SIGMA = 0.03
ISPIN = 2
LDAU = True
LDAUL = -1 -1 -1 -1 2
LDAUU = 0.0 0.0 0.0 0.0 2.2
METAGGA = R2SCAN
ICORELEVEL = 2
CLNT = 3
CLN = 1
CLL = 0
CLZ = 1
NELECT = 630.0
NUPDOWN = 54

       N       E                     dE             d eps       ncg     rms          rms(c)
DAV:  21    -0.758264947024E+03   -0.11839E-03   -0.12303E-03  9420   0.112E-01    0.284E-02
DAV:  22    -0.758265021441E+03   -0.74418E-04   -0.76224E-04 10035   0.117E-01
   1 F= -.75826502E+03 E0= -.75826502E+03  d E =-.116214E-11  mag=    54.0000
the core state eigenenergies are
  13-  1s  -2775.5068  2s   -253.5577  2p   -192.4456

       N       E                     dE             d eps       ncg     rms          rms(c)
DAV:  18    -0.733576313248E+03   -0.38396E-03   -0.60790E-03 19095   0.296E-01    0.180E-01
DAV:  19    -0.733576304748E+03    0.85002E-05   -0.43707E-04 11220   0.114E-01
   1 F= -.73357630E+03 E0= -.73357630E+03  d E =-.212768E-22  mag=    54.0000
```

The transitions use 1260 bands on a 3×2×2 mesh, and are amplified 300000 times. These are VASP's rows round the strongest, with the energy in eV on its own scale and ε₂ along xx, yy and zz, cut of the off-diagonal columns, which aren't used:

```
   2754.379008544116      0.000864268249      0.001844075843      0.000056403167
   2754.406401350723      0.000189616399      0.000211010006      0.000188877718
   2754.433794157330      0.002560843210      0.002156589401      0.003181420542
   2754.461186963938      0.024075320088      0.020260253046      0.029912254297
   2754.488579770545      0.124823093991      0.105032817196      0.155048375882
   2754.515972577152      0.356710788445      0.300131380461      0.442996411550
   2754.543365383759      0.561770080130      0.472634641823      0.697541770257
   2754.570758190366      0.487457237153      0.410091865318      0.605188670886
   2754.598150996973      0.233001372463      0.196013384029      0.289247163686
   2754.625543803581      0.061341698770      0.051599838701      0.076139993001
   2754.652936610188      0.008964675516      0.007491701779      0.011052017962
   2754.680329416795      0.001472068133      0.000720705606      0.001049430502
   2754.707722223402      0.004377088609      0.000698206012      0.001014556138
```

In the strongest row the mean of xx, yy and zz is 0.577, so before any further broadening σ = 2754.5 eV × (0.577/300000) × 1612 Å³/(ħc = 1973.3 eV Å) = 0.433 Mb, as 1 Å² is 100 Mb. The table's scale differs from the bands' by a constant, and on theirs that row is at 3.33 eV.

With the PAW file's arbitrary constant, the hole changes the energy by (-733.576) − (-758.265) = 24.689 eV, and the lowest empty level is at 3.033 eV. So on the scale with that constant, which isn't the photon's energy, the transitions begin at 27.722 eV. This site stands for Cl2.

A hole in Cl3's 1s shell, on a 3×2×2 mesh, with a net moment of 54 μB before it. The net moment is held, since making a hole flips no spin. The settings with the hole are below, and then the last cycles without it and with it.

```
ENCUT = 450
LREAL = Auto
NBANDS = 354
ISMEAR = 0
SIGMA = 0.03
ISPIN = 2
LDAU = True
LDAUL = -1 -1 -1 -1 2
LDAUU = 0.0 0.0 0.0 0.0 2.2
METAGGA = R2SCAN
ICORELEVEL = 2
CLNT = 3
CLN = 1
CLL = 0
CLZ = 1
NELECT = 630.0
NUPDOWN = 54

       N       E                     dE             d eps       ncg     rms          rms(c)
DAV:  21    -0.758264951653E+03   -0.11652E-03   -0.12103E-03  9315   0.111E-01    0.279E-02
DAV:  22    -0.758265023441E+03   -0.71788E-04   -0.72735E-04  9915   0.117E-01
   1 F= -.75826502E+03 E0= -.75826502E+03  d E =-.524630E-61  mag=    54.0000
the core state eigenenergies are
  13-  1s  -2775.2121  2s   -253.2592  2p   -192.1475

       N       E                     dE             d eps       ncg     rms          rms(c)
DAV:  25    -0.733864707902E+03   -0.16104E-03   -0.90227E-04 15015   0.146E-01    0.140E-01
DAV:  26    -0.733864768932E+03   -0.61030E-04   -0.14379E-04  9255   0.103E-01
   1 F= -.73386477E+03 E0= -.73386477E+03  d E =-.460212E-19  mag=    54.0000
```

The transitions use 1260 bands on a 3×2×2 mesh, and are amplified 300000 times. These are VASP's rows round the strongest, with the energy in eV on its own scale and ε₂ along xx, yy and zz, cut of the off-diagonal columns, which aren't used:

```
   2753.984399316750      0.000001879697      0.000005586748      0.000000001042
   2754.011807237955      0.000067077142      0.000199339985      0.000000037152
   2754.039215159160      0.001312746123      0.003900761008      0.000000726393
   2754.066623080364      0.014089859685      0.041862398382      0.000007789060
   2754.094031001569      0.082937797182      0.246387626262      0.000045805406
   2754.121438922774      0.267743141799      0.795305227847      0.000147729403
   2754.148846843978      0.474028356397      1.407890963907      0.000261297742
   2754.176254765183      0.460267621330      1.366861406405      0.000253467825
   2754.203662686388      0.245096235730      0.727780142949      0.000134842999
   2754.231070607593      0.071578550848      0.212518195486      0.000039341619
   2754.258478528798      0.011464340731      0.034033931552      0.000006294977
   2754.285886450002      0.001007012874      0.002989152304      0.000000552400
   2754.313294371207      0.000048511030      0.000143980500      0.000000026585
```

In the strongest row the mean of xx, yy and zz is 0.627, so before any further broadening σ = 2754.1 eV × (0.627/300000) × 1612 Å³/(ħc = 1973.3 eV Å) = 0.47 Mb, as 1 Å² is 100 Mb. The table's scale differs from the bands' by a constant, and on theirs that row is at 2.93 eV.

With the PAW file's arbitrary constant, the hole changes the energy by (-733.865) − (-758.265) = 24.400 eV, and the lowest empty level is at 2.943 eV. So on the scale with that constant, which isn't the photon's energy, the transitions begin at 27.343 eV. This site stands for Cl3.

A hole in Cl5's 1s shell, on a 3×2×2 mesh, with a net moment of 54 μB before it. The net moment is held, since making a hole flips no spin. The settings with the hole are below, and then the last cycles without it and with it.

```
ENCUT = 450
LREAL = Auto
NBANDS = 354
ISMEAR = 0
SIGMA = 0.03
ISPIN = 2
LDAU = True
LDAUL = -1 -1 -1 -1 2
LDAUU = 0.0 0.0 0.0 0.0 2.2
METAGGA = R2SCAN
ICORELEVEL = 2
CLNT = 3
CLN = 1
CLL = 0
CLZ = 1
NELECT = 630.0
NUPDOWN = 54

       N       E                     dE             d eps       ncg     rms          rms(c)
DAV:  21    -0.758266403972E+03   -0.11687E-03   -0.12113E-03  9150   0.115E-01    0.286E-02
DAV:  22    -0.758266476119E+03   -0.72147E-04   -0.73082E-04  9735   0.121E-01
   1 F= -.75826648E+03 E0= -.75826648E+03  d E =-.291943E-60  mag=    54.0000
the core state eigenenergies are
  13-  1s  -2775.6550  2s   -253.7200  2p   -192.6066

       N       E                     dE             d eps       ncg     rms          rms(c)
DAV:  20    -0.733380337677E+03    0.81897E-04   -0.34697E-03 18195   0.222E-01    0.116E-01
DAV:  21    -0.733380374098E+03   -0.36421E-04   -0.72436E-04 13245   0.137E-01
   1 F= -.73338037E+03 E0= -.73338037E+03  d E =-.633053E-19  mag=    54.0000
```

The transitions use 1260 bands on a 3×2×2 mesh, and are amplified 300000 times. These are VASP's rows round the strongest, with the energy in eV on its own scale and ε₂ along xx, yy and zz, cut of the off-diagonal columns, which aren't used:

```
   2755.605847011900      0.003840118178      0.004580837658      0.001513655125
   2755.633241931119      0.012725393191      0.016455789195      0.006678295446
   2755.660636850338      0.049315230115      0.061051432609      0.038339630978
   2755.688031769557      0.133955787852      0.152711832232      0.161583039677
   2755.715426688776      0.262179968393      0.245444371926      0.425304005423
   2755.742821607994      0.461600983200      0.293605497798      0.680812852743
   2755.770216527213      0.724515075638      0.322589258558      0.683923850563
   2755.797611446432      0.785933023898      0.299613031060      0.458129304187
   2755.825006365651      0.504027138859      0.184600433041      0.210735913287
   2755.852401284870      0.182768038098      0.068096905645      0.064161702923
   2755.879796204089      0.038662868834      0.016784060889      0.012858739642
   2755.907191123308      0.007344425815      0.009317321706      0.002998358537
   2755.934586042526      0.010020530552      0.044529962984      0.004357693161
```

In the strongest row the mean of xx, yy and zz is 0.577, so before any further broadening σ = 2755.8 eV × (0.577/300000) × 1612 Å³/(ħc = 1973.3 eV Å) = 0.433 Mb, as 1 Å² is 100 Mb. The table's scale differs from the bands' by a constant, and on theirs that row is at 4.55 eV.

With the PAW file's arbitrary constant, the hole changes the energy by (-733.380) − (-758.266) = 24.886 eV, and the lowest empty level is at 3.011 eV. So on the scale with that constant, which isn't the photon's energy, the transitions begin at 27.897 eV. This site stands for Cl1, Cl4, Cl5, Cl7.

A hole in Cl6's 1s shell, on a 3×2×2 mesh, with a net moment of 54 μB before it. The net moment is held, since making a hole flips no spin. The settings with the hole are below, and then the last cycles without it and with it.

```
ENCUT = 450
LREAL = Auto
NBANDS = 354
ISMEAR = 0
SIGMA = 0.03
ISPIN = 2
LDAU = True
LDAUL = -1 -1 -1 -1 2
LDAUU = 0.0 0.0 0.0 0.0 2.2
METAGGA = R2SCAN
ICORELEVEL = 2
CLNT = 3
CLN = 1
CLL = 0
CLZ = 1
NELECT = 630.0
NUPDOWN = 54

       N       E                     dE             d eps       ncg     rms          rms(c)
DAV:  22    -0.758263335207E+03   -0.75446E-04   -0.78038E-04 10260   0.118E-01    0.144E-02
DAV:  23    -0.758263373272E+03   -0.38065E-04   -0.51336E-04  9135   0.909E-02
   1 F= -.75826337E+03 E0= -.75826337E+03  d E =-.288689E-59  mag=    54.0000
the core state eigenenergies are
  13-  1s  -2775.5832  2s   -253.6350  2p   -192.5229

       N       E                     dE             d eps       ncg     rms          rms(c)
DAV:  21    -0.733534014475E+03   -0.35066E-03   -0.34969E-03 18255   0.265E-01    0.172E-01
DAV:  22    -0.733533990766E+03    0.23709E-04   -0.17589E-04  9360   0.128E-01
   1 F= -.73353399E+03 E0= -.73353399E+03  d E =-.924663E-13  mag=    54.0000
```

The transitions use 1260 bands on a 3×2×2 mesh, and are amplified 300000 times. These are VASP's rows round the strongest, with the energy in eV on its own scale and ε₂ along xx, yy and zz, cut of the off-diagonal columns, which aren't used:

```
   2754.072095765641      0.245238055737      0.037795496124      0.171038050680
   2754.099506929189      0.693994177555      0.107004179535      0.484344295567
   2754.126918092738      1.078729778179      0.167245685711      0.760020531149
   2754.154329256286      0.934519286158      0.152954004253      0.721764108711
   2754.181740419835      0.514735315985      0.121740669452      0.692370302570
   2754.209151583383      0.335465549005      0.161622733538      1.098720463601
   2754.236562746931      0.336375537395      0.207956270026      1.463485027455
   2754.263973910480      0.251112951298      0.160264802996      1.132594485653
   2754.291385074028      0.106741502316      0.068354047709      0.483482354176
   2754.318796237576      0.024974217750      0.016000213118      0.113235309785
   2754.346207401125      0.003205159121      0.002053826083      0.014542836088
   2754.373618564673      0.000225558752      0.000144558601      0.001024144485
   2754.401029728222      0.000008703805      0.000005579108      0.000039547377
```

In the strongest row the mean of xx, yy and zz is 0.669, so before any further broadening σ = 2754.2 eV × (0.669/300000) × 1612 Å³/(ħc = 1973.3 eV Å) = 0.502 Mb, as 1 Å² is 100 Mb. The table's scale differs from the bands' by a constant, and on theirs that row is at 3.02 eV.

With the PAW file's arbitrary constant, the hole changes the energy by (-733.534) − (-758.263) = 24.729 eV, and the lowest empty level is at 2.915 eV. So on the scale with that constant, which isn't the photon's energy, the transitions begin at 27.644 eV. This site stands for Cl6.

A hole in Cl8's 1s shell, on a 3×2×2 mesh, with a net moment of 54 μB before it. The net moment is held, since making a hole flips no spin. The settings with the hole are below, and then the last cycles without it and with it.

```
ENCUT = 450
LREAL = Auto
NBANDS = 354
ISMEAR = 0
SIGMA = 0.03
ISPIN = 2
LDAU = True
LDAUL = -1 -1 -1 -1 2
LDAUU = 0.0 0.0 0.0 0.0 2.2
METAGGA = R2SCAN
ICORELEVEL = 2
CLNT = 3
CLN = 1
CLL = 0
CLZ = 1
NELECT = 630.0
NUPDOWN = 54

       N       E                     dE             d eps       ncg     rms          rms(c)
DAV:  21    -0.758266890608E+03   -0.11972E-03   -0.12170E-03  9285   0.113E-01    0.283E-02
DAV:  22    -0.758266963452E+03   -0.72845E-04   -0.72295E-04  9840   0.118E-01
   1 F= -.75826696E+03 E0= -.75826696E+03  d E =-.238317E-11  mag=    54.0000
the core state eigenenergies are
  13-  1s  -2775.3081  2s   -253.3814  2p   -192.2673

       N       E                     dE             d eps       ncg     rms          rms(c)
DAV:  16    -0.733702359167E+03   -0.23037E-03   -0.35754E-03 19020   0.240E-01    0.115E-01
DAV:  17    -0.733702380454E+03   -0.21287E-04   -0.27835E-04  9630   0.102E-01
   1 F= -.73370238E+03 E0= -.73370238E+03  d E =-.381072E-11  mag=    54.0000
```

The transitions use 1260 bands on a 3×2×2 mesh, and are amplified 300000 times. These are VASP's rows round the strongest, with the energy in eV on its own scale and ε₂ along xx, yy and zz, cut of the off-diagonal columns, which aren't used:

```
   2754.417047517325      0.000035615222      0.000107623944      0.000004954777
   2754.444398299685      0.000715279341      0.002161254383      0.000099491163
   2754.471749082045      0.007899462313      0.023866286954      0.001098567504
   2754.499099864405      0.047973542882      0.144926036199      0.006670393529
   2754.526450646765      0.160209733133      0.483939420368      0.022271993519
   2754.553801429125      0.294211144924      0.888625768776      0.040893092881
   2754.581152211485      0.297106791766      0.897284680399      0.041288034266
   2754.608502993845      0.164986813929      0.498224433130      0.022923547341
   2754.635853776205      0.050381244452      0.152125851676      0.006998784858
   2754.663204558565      0.008460016085      0.025542529979      0.001175022924
   2754.690555340925      0.000781188100      0.002358344190      0.000108480688
   2754.717906123285      0.000039666284      0.000119738055      0.000005507320
   2754.745256905645      0.000001107562      0.000003343014      0.000000153748
```

In the strongest row the mean of xx, yy and zz is 0.412, so before any further broadening σ = 2754.6 eV × (0.412/300000) × 1612 Å³/(ħc = 1973.3 eV Å) = 0.309 Mb, as 1 Å² is 100 Mb. The table's scale differs from the bands' by a constant, and on theirs that row is at 3.36 eV.

With the PAW file's arbitrary constant, the hole changes the energy by (-733.702) − (-758.267) = 24.565 eV, and the lowest empty level is at 3.349 eV. So on the scale with that constant, which isn't the photon's energy, the transitions begin at 27.914 eV. This site stands for Cl8.

A hole in Cr1's 1s shell, on a 3×2×2 mesh, with a net moment of 54 μB before it. The atom's own moment goes from 2.38 to 3.43 μB. The net moment is held, since making a hole flips no spin. The hole pulls an empty level down to the valence top or below it, and the gap, which is negative if an empty level of one spin lies under a filled one of the other, goes from 1.87 to 0.02 eV. Electrons flow into that level, and the charge may spread. The settings with the hole are below, and then the last cycles without it and with it.

```
ENCUT = 450
LREAL = Auto
NBANDS = 354
ISMEAR = 0
SIGMA = 0.1
ISPIN = 2
LDAU = True
LDAUL = -1 -1 -1 2 2
LDAUU = 0.0 0.0 0.0 2.2 2.2
METAGGA = R2SCAN
ICORELEVEL = 2
CLNT = 4
CLN = 1
CLL = 0
CLZ = 1
NELECT = 630.0
NUPDOWN = 54

       N       E                     dE             d eps       ncg     rms          rms(c)
DAV:  21    -0.758271512279E+03   -0.12019E-03   -0.12182E-03  9375   0.110E-01    0.286E-02
DAV:  22    -0.758271584582E+03   -0.72303E-04   -0.72293E-04  9795   0.116E-01
   1 F= -.75827158E+03 E0= -.75827158E+03  d E =-.169152E-18  mag=    53.9999
the core state eigenenergies are
  61-  1s  -5926.4898  2s   -679.3068  2p   -573.5886

       N       E                     dE             d eps       ncg     rms          rms(c)
DAV:  35    -0.950918069243E+03   -0.31045E-03   -0.23948E-03 19065   0.151E-01    0.351E-01
DAV:  36    -0.950918009557E+03    0.59685E-04   -0.29024E-04 10500   0.111E-01
   1 F= -.95091801E+03 E0= -.95087311E+03  d E =-.897927E-01  mag=    54.0000
```

The transitions use 1260 bands on a 3×2×2 mesh, and are amplified 1e+06 times. These are VASP's rows round the strongest, with the energy in eV on its own scale and ε₂ along xx, yy and zz, cut of the off-diagonal columns, which aren't used:

```
   5892.218386694154      0.134841513995      0.197383261245      0.181870123714
   5892.244877431703      0.118772517687      0.192691894354      0.173406306796
   5892.271368169251      0.118318315768      0.189937393863      0.167211908939
   5892.297858906800      0.125033758828      0.193960526003      0.159453538011
   5892.324349644348      0.144519005031      0.207719177556      0.160726661348
   5892.350840381897      0.176045902521      0.216424532839      0.174000647625
   5892.377331119445      0.197552972197      0.209673399252      0.188385259918
   5892.403821856994      0.187815870459      0.190721509304      0.188120214720
   5892.430312594543      0.159604075286      0.175640040747      0.174111701258
   5892.456803332091      0.147112594425      0.179888826138      0.165205960199
   5892.483294069640      0.154033283515      0.191052635654      0.164090807481
   5892.509784807188      0.157323493577      0.189020338988      0.168753753682
   5892.536275544737      0.146041233475      0.176899492128      0.183079188114
```

In the strongest row the mean of xx, yy and zz is 0.199, so before any further broadening σ = 5892.4 eV × (0.199/1e+06) × 1612 Å³/(ħc = 1973.3 eV Å) = 0.0956 Mb, as 1 Å² is 100 Mb. The table's scale differs from the bands' by a constant, and on theirs that row is at 13.59 eV.

With the PAW file's arbitrary constant, the hole changes the energy by (-950.873) − (-758.272) = -192.602 eV, and the lowest empty level is at 2.096 eV. So on the scale with that constant, which isn't the photon's energy, the transitions begin at -190.505 eV. This site stands for Cr1.

A hole in Cr2's 1s shell, on a 3×2×2 mesh, with a net moment of 54 μB before it. The atom's own moment goes from 2.34 to 3.36 μB. The net moment is held, since making a hole flips no spin. The hole pulls an empty level down to the valence top or below it, and the gap, which is negative if an empty level of one spin lies under a filled one of the other, goes from 1.87 to 0.02 eV. Electrons flow into that level, and the charge may spread. The settings with the hole are below, and then the last cycles without it and with it.

```
ENCUT = 450
LREAL = Auto
NBANDS = 354
ISMEAR = 0
SIGMA = 0.1
ISPIN = 2
LDAU = True
LDAUL = -1 -1 -1 2 2
LDAUU = 0.0 0.0 0.0 2.2 2.2
METAGGA = R2SCAN
ICORELEVEL = 2
CLNT = 4
CLN = 1
CLL = 0
CLZ = 1
NELECT = 630.0
NUPDOWN = 54

       N       E                     dE             d eps       ncg     rms          rms(c)
DAV:  21    -0.758271512282E+03   -0.12019E-03   -0.12182E-03  9375   0.110E-01    0.286E-02
DAV:  22    -0.758271584585E+03   -0.72304E-04   -0.72293E-04  9795   0.116E-01
   1 F= -.75827158E+03 E0= -.75827158E+03  d E =-.169152E-18  mag=    53.9999
the core state eigenenergies are
  61-  1s  -5925.9316  2s   -678.7528  2p   -573.0339

       N       E                     dE             d eps       ncg     rms          rms(c)
DAV:  32    -0.951232995968E+03    0.15423E-03   -0.46620E-04  9675   0.162E-01    0.135E-01
DAV:  33    -0.951232955230E+03    0.40738E-04   -0.27204E-04  9345   0.201E-01
   1 F= -.95123296E+03 E0= -.95118904E+03  d E =-.878270E-01  mag=    54.0000
```

The transitions use 1260 bands on a 3×2×2 mesh, and are amplified 1e+06 times. These are VASP's rows round the strongest, with the energy in eV on its own scale and ε₂ along xx, yy and zz, cut of the off-diagonal columns, which aren't used:

```
   5892.982612822552      0.134491624879      0.163768134406      0.118819009492
   5893.009087076257      0.136799114720      0.174435034522      0.110109879479
   5893.035561329961      0.137840982209      0.176300172178      0.106493080304
   5893.062035583665      0.141787458256      0.160797440313      0.110891200026
   5893.088509837369      0.153654802355      0.150037842543      0.118847732112
   5893.114984091074      0.173699159375      0.158271256108      0.125116008063
   5893.141458344779      0.186184943965      0.170730207630      0.128589190617
   5893.167932598482      0.170698286065      0.170203705722      0.126793065974
   5893.194406852187      0.138317305122      0.161851174414      0.120700577835
   5893.220881105891      0.113103488694      0.159227558812      0.116320606475
   5893.247355359596      0.101665777082      0.167078356366      0.117602114685
   5893.273829613299      0.099891812566      0.180876418389      0.119643268922
   5893.300303867004      0.106407738693      0.191838405779      0.116360169143
```

In the strongest row the mean of xx, yy and zz is 0.162, so before any further broadening σ = 5893.1 eV × (0.162/1e+06) × 1612 Å³/(ħc = 1973.3 eV Å) = 0.0779 Mb, as 1 Å² is 100 Mb. The table's scale differs from the bands' by a constant, and on theirs that row is at 14.36 eV.

With the PAW file's arbitrary constant, the hole changes the energy by (-951.189) − (-758.272) = -192.917 eV, and the lowest empty level is at 2.050 eV. So on the scale with that constant, which isn't the photon's energy, the transitions begin at -190.868 eV. This site stands for Cr2.

A hole in Cr3's 1s shell, on a 3×2×2 mesh, with a net moment of 54 μB before it. The atom's own moment goes from 2.34 to 3.37 μB. The net moment is held, since making a hole flips no spin. The hole pulls an empty level down to the valence top or below it, and the gap, which is negative if an empty level of one spin lies under a filled one of the other, goes from 1.87 to 0.01 eV. Electrons flow into that level, and the charge may spread. The settings with the hole are below, and then the last cycles without it and with it.

```
ENCUT = 450
LREAL = Auto
NBANDS = 354
ISMEAR = 0
SIGMA = 0.1
ISPIN = 2
LDAU = True
LDAUL = -1 -1 -1 2 2
LDAUU = 0.0 0.0 0.0 2.2 2.2
METAGGA = R2SCAN
ICORELEVEL = 2
CLNT = 4
CLN = 1
CLL = 0
CLZ = 1
NELECT = 630.0
NUPDOWN = 54

       N       E                     dE             d eps       ncg     rms          rms(c)
DAV:  21    -0.758271512282E+03   -0.12019E-03   -0.12182E-03  9375   0.110E-01    0.286E-02
DAV:  22    -0.758271584585E+03   -0.72304E-04   -0.72293E-04  9795   0.116E-01
   1 F= -.75827158E+03 E0= -.75827158E+03  d E =-.169152E-18  mag=    53.9999
the core state eigenenergies are
  61-  1s  -5925.9464  2s   -678.7669  2p   -573.0481

       N       E                     dE             d eps       ncg     rms          rms(c)
DAV:  35    -0.951305772564E+03   -0.91335E-04   -0.10253E-03 14130   0.135E-01    0.147E-01
DAV:  36    -0.951305729661E+03    0.42903E-04   -0.18279E-04  8760   0.103E-01
   1 F= -.95130573E+03 E0= -.95126225E+03  d E =-.869650E-01  mag=    54.0000
```

The transitions use 1260 bands on a 3×2×2 mesh, and are amplified 1e+06 times. These are VASP's rows round the strongest, with the energy in eV on its own scale and ε₂ along xx, yy and zz, cut of the off-diagonal columns, which aren't used:

```
   5891.831829005596      0.145939490563      0.186737273148      0.105025709738
   5891.858310879998      0.139430927277      0.197451154327      0.108783108170
   5891.884792754400      0.114584882853      0.189308077301      0.101125389266
   5891.911274628802      0.093577960259      0.180022083883      0.092350273456
   5891.937756503204      0.099407980063      0.194972272773      0.097482919137
   5891.964238377605      0.130291543165      0.221753832331      0.119007453970
   5891.990720252007      0.154874006911      0.220708612229      0.136497988779
   5892.017202126409      0.149706257458      0.189153790232      0.135554303962
   5892.043684000811      0.128739150392      0.169555641274      0.124418557406
   5892.070165875213      0.115519599637      0.188886410343      0.112660004780
   5892.096647749615      0.111165571216      0.223940154937      0.101548275393
   5892.123129624017      0.105964924558      0.235873949720      0.093283652479
   5892.149611498418      0.100853024105      0.220792064139      0.091528663312
```

In the strongest row the mean of xx, yy and zz is 0.171, so before any further broadening σ = 5892.0 eV × (0.171/1e+06) × 1612 Å³/(ħc = 1973.3 eV Å) = 0.0822 Mb, as 1 Å² is 100 Mb. The table's scale differs from the bands' by a constant, and on theirs that row is at 13.21 eV.

With the PAW file's arbitrary constant, the hole changes the energy by (-951.262) − (-758.272) = -192.991 eV, and the lowest empty level is at 2.077 eV. So on the scale with that constant, which isn't the photon's energy, the transitions begin at -190.914 eV. This site stands for Cr3.

### CrCl3, a competing phase

Within 0.02 Å its space group is R-3, and its cell of 8 atoms has these vectors in Å, which fix x, y and z: a₁ = (2.9796, 5.1608, 0.0000); a₂ = (-2.9796, 5.1608, 0.0000); a₃ = (0.0000, -3.4405, 5.7436). Each atom's number in VASP's tables for this cell (a supercell has its own), its site and its fractional coordinates are:

```
  1 Cl1   0.72476 0.07665 0.23200
  2 Cl1   0.92335 0.56942 0.76800
  3 Cl1   0.07666 0.43058 0.23200
  4 Cl1   0.56942 0.27524 0.76800
  5 Cl1   0.27524 0.92334 0.76800
  6 Cl1   0.43058 0.72476 0.23200
  7 Cr1   0.33350 0.33350 0.00051
  8 Cr1   0.66650 0.66650 0.99949
```

| Site | Atoms in the cell | Neighbours (within 1.2 times either atom's nearest, as they are or scaled by covalent radii, with no atom but hydrogen between; a cation among anions lists only those) |
| --- | --- | --- |
| Cl1 | 6 | 2 Cr at 2.34 Å |
| Cr1 | 2 | 6 Cl at 2.34 Å |

Its holes are made in a supercell of 32 atoms, in which a hole's images lie at least 9.0 Å away. The electron leaves the cell, whose charge a uniform background cancels.

With this electronic permittivity, from r²SCAN for independent particles, the images' energy is 0.531 eV.

(This output is printed above, under “Core-level photoemission of NaCr3Cl8O, polymorph F1”.)

A hole in Cl1's 1s shell, on a 2×2×2 mesh, with a net moment of 24 μB before it. The net moment is held, since making a hole flips no spin. The settings with the hole are below, and then the last cycles without it and with it.

```
ENCUT = 450
LREAL = Auto
NBANDS = 160
ISMEAR = 0
SIGMA = 0.03
ISPIN = 2
LDAU = True
LDAUL = -1 -1 2
LDAUU = 0.0 0.0 2.2
METAGGA = R2SCAN
ICORELEVEL = 2
CLNT = 1
CLN = 1
CLL = 0
CLZ = 1
NELECT = 280.0
NUPDOWN = 24

       N       E                     dE             d eps       ncg     rms          rms(c)
DAV:  18    -0.318699158473E+03   -0.39029E-04   -0.17094E-04  5115   0.957E-02    0.363E-02
DAV:  19    -0.318699177337E+03   -0.18865E-04   -0.11274E-04  5145   0.746E-02
   1 F= -.31869918E+03 E0= -.31869918E+03  d E =-.133064E-15  mag=    24.0000
the core state eigenenergies are
   1-  1s  -2775.5008  2s   -253.5532  2p   -192.4410

       N       E                     dE             d eps       ncg     rms          rms(c)
DAV:  14    -0.294224563665E+03   -0.75950E-04   -0.15481E-04  5370   0.737E-02    0.379E-02
DAV:  15    -0.294224590016E+03   -0.26351E-04   -0.40769E-05  4530   0.736E-02
   1 F= -.29422459E+03 E0= -.29422459E+03  d E =-.181020E-11  mag=    24.0000
```

The transitions use 600 bands on a 3×3×3 mesh, and are amplified 300000 times. These are VASP's rows round the strongest, with the energy in eV on its own scale and ε₂ along xx, yy and zz, cut of the off-diagonal columns, which aren't used:

```
   2754.440879010491      0.000329028243      0.000574543606      0.001179822705
   2754.468533793679      0.005534675688      0.008637814594      0.016758536490
   2754.496188576867      0.051307068978      0.072174879648      0.131712154409
   2754.523843360055      0.263603757131      0.335918597210      0.575104859091
   2754.551498143243      0.768670355177      0.876488799055      1.408999194902
   2754.579152926432      1.386280670868      1.316215762514      2.004387695690
   2754.606807709620      1.921463516298      1.260754522879      1.856395227249
   2754.634462492808      2.504773536453      1.009786840102      1.410724541900
   2754.662117275996      2.748909687271      0.835517424135      0.956682903768
   2754.689772059184      2.106493788907      0.589603821635      0.467570970116
   2754.717426842372      1.036013898995      0.284408800488      0.138143133083
   2754.745081625560      0.313197084078      0.085479583653      0.023368646503
   2754.772736408749      0.056167307236      0.015294697999      0.002265455563
```

In the strongest row the mean of xx, yy and zz is 1.68, so before any further broadening σ = 2754.6 eV × (1.68/300000) × 707 Å³/(ħc = 1973.3 eV Å) = 0.552 Mb, as 1 Å² is 100 Mb. The table's scale differs from the bands' by a constant, and on theirs that row is at 3.39 eV.

With the PAW file's arbitrary constant, the hole changes the energy by (-294.225) − (-318.699) = 24.475 eV, and the lowest empty level is at 3.351 eV. So on the scale with that constant, which isn't the photon's energy, the transitions begin at 27.826 eV. This site stands for Cl1.

A hole in Cr1's 1s shell, on a 2×2×2 mesh, with a net moment of 24 μB before it. The atom's own moment goes from 2.76 to 3.52 μB. The net moment is held, since making a hole flips no spin. The settings with the hole are below, and then the last cycles without it and with it.

```
ENCUT = 450
LREAL = Auto
NBANDS = 160
ISMEAR = 0
SIGMA = 0.1
ISPIN = 2
LDAU = True
LDAUL = -1 2 2
LDAUU = 0.0 2.2 2.2
METAGGA = R2SCAN
ICORELEVEL = 2
CLNT = 2
CLN = 1
CLL = 0
CLZ = 1
NELECT = 280.0
NUPDOWN = 24

       N       E                     dE             d eps       ncg     rms          rms(c)
DAV:  18    -0.318707000812E+03   -0.44119E-04   -0.15181E-04  4785   0.118E-01    0.361E-02
DAV:  19    -0.318707030063E+03   -0.29251E-04   -0.13067E-04  5265   0.800E-02
   1 F= -.31870703E+03 E0= -.31870703E+03  d E =-.757107E-11  mag=    24.0000
the core state eigenenergies are
  25-  1s  -5926.4080  2s   -679.2256  2p   -573.5074

       N       E                     dE             d eps       ncg     rms          rms(c)
DAV:  17    -0.510734695726E+03   -0.50871E-03   -0.89208E-04  9135   0.299E-01    0.148E-01
DAV:  18    -0.510734727594E+03   -0.31868E-04   -0.28200E-04  6780   0.215E-01
   1 F= -.51073473E+03 E0= -.51073456E+03  d E =-.338261E-03  mag=    24.0000
```

The transitions use 600 bands on a 3×3×3 mesh, and are amplified 1e+06 times. These are VASP's rows round the strongest, with the energy in eV on its own scale and ε₂ along xx, yy and zz, cut of the off-diagonal columns, which aren't used:

```
   5891.208652909289      0.343276357129      0.318641477359      0.257171953493
   5891.235347302647      0.314881936101      0.365090558863      0.289329872685
   5891.262041696005      0.311440409781      0.383235928070      0.299346357817
   5891.288736089363      0.358565291467      0.405445226292      0.284022818723
   5891.315430482720      0.475664571093      0.502986612253      0.268207539321
   5891.342124876079      0.598449640897      0.640075784227      0.265597874586
   5891.368819269436      0.619842293783      0.675669667272      0.266756702266
   5891.395513662794      0.548819291378      0.574859621132      0.264524046118
   5891.422208056152      0.498634698094      0.481907955971      0.269520118438
   5891.448902449510      0.500656283174      0.478280077272      0.278104278574
   5891.475596842867      0.526782172846      0.514121712863      0.273006607547
   5891.502291236226      0.572323211139      0.534283603962      0.250992680727
   5891.528985629583      0.601869603161      0.509508357625      0.223007872414
```

In the strongest row the mean of xx, yy and zz is 0.521, so before any further broadening σ = 5891.4 eV × (0.521/1e+06) × 707 Å³/(ħc = 1973.3 eV Å) = 0.11 Mb, as 1 Å² is 100 Mb. The table's scale differs from the bands' by a constant, and on theirs that row is at 12.59 eV.

With the PAW file's arbitrary constant, the hole changes the energy by (-510.735) − (-318.707) = -192.028 eV, and the lowest empty level is at 1.531 eV. So on the scale with that constant, which isn't the photon's energy, the transitions begin at -190.496 eV. This site stands for Cr1.

### NaCl, a competing phase

Within 0.02 Å its space group is Fm-3m, and its cell of 2 atoms has these vectors in Å, which fix x, y and z: a₁ = (0.0000, 2.7758, 2.7758); a₂ = (2.7758, 0.0000, 2.7758); a₃ = (2.7758, 2.7758, 0.0000). Each atom's number in VASP's tables for this cell (a supercell has its own), its site and its fractional coordinates are:

```
  1 Na1   0.00000 0.00000 0.00000
  2 Cl1   0.50000 0.50000 0.50000
```

| Site | Atoms in the cell | Neighbours (within 1.2 times either atom's nearest, as they are or scaled by covalent radii, with no atom but hydrogen between; a cation among anions lists only those) |
| --- | --- | --- |
| Na1 | 1 | 6 Cl at 2.78 Å |
| Cl1 | 1 | 6 Na at 2.78 Å |

Its holes are made in a supercell of 26 atoms, in which a hole's images lie at least 8.8 Å away. The electron leaves the cell, whose charge a uniform background cancels.

With this electronic permittivity, from r²SCAN for independent particles, the images' energy is 0.982 eV.

(This output is printed above, under “Core-level photoemission of NaCr3Cl8O, polymorph F1”.)

A hole in Na1's 1s shell, on a 3×3×3 mesh. The settings with the hole are below, and then the last cycles without it and with it.

(This output is printed above, under “Core-level photoemission of NaCr3Cl8O, polymorph F1”.)

The transitions use 384 bands on a 4×4×4 mesh, and are amplified 40000 times. These are VASP's rows round the strongest, with the energy in eV on its own scale and ε₂ along xx, yy and zz, cut of the off-diagonal columns, which aren't used:

```
   1041.106528747930      0.840177121410      0.840177121410      0.840177121410
   1041.131833502357      0.529174374477      0.529174374477      0.529174374477
   1041.157138256784      0.506020636195      0.506020636195      0.506020636195
   1041.182443011211      0.784274292909      0.784274292909      0.784274292909
   1041.207747765638      1.141422339567      1.141422339567      1.141422339567
   1041.233052520065      1.394254403267      1.394254403267      1.394254403267
   1041.258357274492      1.462695832903      1.462695832903      1.462695832903
   1041.283662028919      1.297448169993      1.297448169993      1.297448169993
   1041.308966783346      0.973107719498      0.973107719498      0.973107719498
   1041.334271537773      0.718936393244      0.718936393244      0.718936393244
   1041.359576292200      0.597758874958      0.597758874958      0.597758874958
   1041.384881046627      0.449161763975      0.449161763975      0.449161763975
   1041.410185801054      0.248741564035      0.248741564035      0.248741564035
```

In the strongest row the mean of xx, yy and zz is 1.46, so before any further broadening σ = 1041.3 eV × (1.46/40000) × 556 Å³/(ħc = 1973.3 eV Å) = 1.07 Mb, as 1 Å² is 100 Mb. The table's scale differs from the bands' by a constant, and on theirs that row is at 7.51 eV.

With the PAW file's arbitrary constant, the hole changes the energy by (-363.232) − (-179.695) = -183.538 eV, and the lowest empty level is at 4.192 eV. So on the scale with that constant, which isn't the photon's energy, the transitions begin at -179.346 eV. This site stands for Na1.

A hole in Cl1's 1s shell, on a 3×3×3 mesh. The settings with the hole are below, and then the last cycles without it and with it.

```
ENCUT = 450
LREAL = Auto
NBANDS = 60
ISMEAR = 0
SIGMA = 0.03
METAGGA = R2SCAN
ICORELEVEL = 2
CLNT = 2
CLN = 1
CLL = 0
CLZ = 1
NELECT = 104.0

       N       E                     dE             d eps       ncg     rms          rms(c)
DAV:   5    -0.179734262873E+03    0.99492E-04   -0.83039E-05   676   0.383E-02    0.284E-02
DAV:   6    -0.179734264777E+03   -0.19036E-05   -0.92024E-06   524   0.135E-02
   1 F= -.17973426E+03 E0= -.17973426E+03  d E =-.251355E-16
the core state eigenenergies are
  14-  1s  -2775.9370  2s   -253.9932  2p   -192.8804

       N       E                     dE             d eps       ncg     rms          rms(c)
DAV:  11    -0.154331591179E+03    0.30800E-04   -0.57358E-04   864   0.874E-02    0.217E-02
DAV:  12    -0.154331587342E+03    0.38369E-05   -0.70506E-05   648   0.334E-02
   1 F= -.15433159E+03 E0= -.15433159E+03  d E =-.437587E-15
```

The transitions use 368 bands on a 4×4×4 mesh, and are amplified 300000 times. These are VASP's rows round the strongest, with the energy in eV on its own scale and ε₂ along xx, yy and zz, cut of the off-diagonal columns, which aren't used:

```
   2758.863964634663      0.847716721701      0.847716721701      0.847716721701
   2758.886807229252      0.869189518509      0.869189518509      0.869189518509
   2758.909649823841      1.185384502550      1.185384502550      1.185384502550
   2758.932492418429      1.783697272687      1.783697272687      1.783697272687
   2758.955335013018      2.307102853734      2.307102853734      2.307102853734
   2758.978177607607      2.554413444201      2.554413444201      2.554413444201
   2759.001020202195      2.649317175959      2.649317175959      2.649317175959
   2759.023862796784      2.639715813068      2.639715813068      2.639715813068
   2759.046705391373      2.403866045451      2.403866045451      2.403866045451
   2759.069547985961      1.943143843444      1.943143843444      1.943143843444
   2759.092390580550      1.477621117934      1.477621117934      1.477621117934
   2759.115233175139      1.248947003115      1.248947003115      1.248947003115
   2759.138075769727      1.282729902777      1.282729902777      1.282729902777
```

In the strongest row the mean of xx, yy and zz is 2.65, so before any further broadening σ = 2759.0 eV × (2.65/300000) × 556 Å³/(ħc = 1973.3 eV Å) = 0.687 Mb, as 1 Å² is 100 Mb. The table's scale differs from the bands' by a constant, and on theirs that row is at 7.78 eV.

With the PAW file's arbitrary constant, the hole changes the energy by (-154.332) − (-179.734) = 25.403 eV, and the lowest empty level is at 5.141 eV. So on the scale with that constant, which isn't the photon's energy, the transitions begin at 30.544 eV. This site stands for Cl1.

### Cr2O3, a competing phase

Within 0.02 Å its space group is R-3c, and its cell of 10 atoms has these vectors in Å, which fix x, y and z: a₁ = (-2.4945, 4.3205, 0.0000); a₂ = (2.4945, 4.3205, 0.0000); a₃ = (-2.4945, -1.4402, -4.4940). Each atom's number in VASP's tables for this cell (a supercell has its own), its site and its fractional coordinates are:

(This output is printed above, under “Field gradients and hyperfine fields at the nuclei of NaCr3Cl8O, polymorph F1”.)

| Site | Atoms in the cell | Neighbours (within 1.2 times either atom's nearest, as they are or scaled by covalent radii, with no atom but hydrogen between; a cation among anions lists only those) |
| --- | --- | --- |
| O1 | 6 | 4 Cr at 1.97–2.02 Å |
| Cr1 | 4 | 6 O at 1.97–2.02 Å |

Its holes are made in a supercell of 60 atoms, in which a hole's images lie at least 8.8 Å away. The electron leaves the cell, whose charge a uniform background cancels.

With this electronic permittivity, from r²SCAN for independent particles, the images' energy is 0.446 eV.

(This output is printed above, under “Core-level photoemission of NaCr3Cl8O, polymorph F1”.)

A hole in O1's 1s shell, on a 3×2×2 mesh, with a net moment of 72 μB before it. The net moment is held, since making a hole flips no spin. The settings with the hole are below, and then the last cycles without it and with it.

(This output is printed above, under “Core-level photoemission of NaCr3Cl8O, polymorph F1”.)

The transitions use 660 bands on a 4×3×3 mesh, and are amplified 10000 times. These are VASP's rows round the strongest, with the energy in eV on its own scale and ε₂ along xx, yy and zz, cut of the off-diagonal columns, which aren't used:

```
    523.699041059156      1.171781907512      0.528944192871      0.730025404704
    523.730354096613      0.591831246012      0.840277568754      0.235627118035
    523.761667134071      0.857762321399      2.351521403243      0.086275081955
    523.792980171529      1.397933781952      3.909682865244      0.159462070992
    523.824293208986      1.422099209327      3.484206788322      0.520817589850
    523.855606246444      1.361771276432      1.877448041362      1.588167928325
    523.886919283902      1.625446727253      1.003633043072      2.900840594331
    523.918232321359      1.491979524906      0.823559087454      2.908154238897
    523.949545358817      0.996740375434      0.741163229927      1.918792646394
    523.980858396275      0.684411094158      0.641219806891      1.219149375056
    524.012171433732      0.506972676030      0.534084898391      0.882914687373
    524.043484471190      0.422627825332      0.438267461391      0.786377026751
    524.074797508648      0.417335599151      0.345649671108      0.839555256818
```

In the strongest row the mean of xx, yy and zz is 1.84, so before any further broadening σ = 523.9 eV × (1.84/10000) × 581 Å³/(ħc = 1973.3 eV Å) = 2.84 Mb, as 1 Å² is 100 Mb. The table's scale differs from the bands' by a constant, and on theirs that row is at 9.18 eV.

With the PAW file's arbitrary constant, the hole changes the energy by (-871.522) − (-738.033) = -133.489 eV, and the lowest empty level is at 8.781 eV. So on the scale with that constant, which isn't the photon's energy, the transitions begin at -124.708 eV. This site stands for O1.

A hole in Cr1's 1s shell, on a 3×2×2 mesh, with a net moment of 72 μB before it. The atom's own moment goes from 2.49 to 3.23 μB. The net moment is held, since making a hole flips no spin. The settings with the hole are below, and then the last cycles without it and with it.

```
ENCUT = 450
LREAL = Auto
NBANDS = 321
ISMEAR = 0
SIGMA = 0.1
ISPIN = 2
LDAU = True
LDAUL = -1 2 2
LDAUU = 0.0 2.2 2.2
METAGGA = R2SCAN
ICORELEVEL = 2
CLNT = 2
CLN = 1
CLL = 0
CLZ = 1
NELECT = 552.0
NUPDOWN = 72

       N       E                     dE             d eps       ncg     rms          rms(c)
DAV:  20    -0.738046135706E+03   -0.88670E-04   -0.52433E-04  9150   0.133E-01    0.216E-02
DAV:  21    -0.738046151985E+03   -0.16279E-04   -0.18257E-04  8295   0.113E-01
   1 F= -.73804615E+03 E0= -.73804615E+03  d E =-.290084E-22  mag=    71.9991
the core state eigenenergies are
  37-  1s  -5921.3991  2s   -674.3395  2p   -568.6090

       N       E                     dE             d eps       ncg     rms          rms(c)
DAV:  19    -0.934779805065E+03   -0.13844E-03   -0.68463E-04 13731   0.170E-01    0.767E-02
DAV:  20    -0.934779778374E+03    0.26691E-04   -0.24328E-04  9879   0.214E-01
   1 F= -.93477978E+03 E0= -.93477978E+03  d E =-.216388E-08  mag=    72.0000
```

The transitions use 660 bands on a 4×3×3 mesh, and are amplified 1e+06 times. These are VASP's rows round the strongest, with the energy in eV on its own scale and ε₂ along xx, yy and zz, cut of the off-diagonal columns, which aren't used:

```
   5902.079836668723      0.451152944488      0.445569467643      1.148537522115
   5902.106412948307      0.407346271873      0.403356720934      1.099913558323
   5902.132989227891      0.375275015888      0.353678140366      1.006429121875
   5902.159565507475      0.373224549275      0.346136962852      0.944066811399
   5902.186141787059      0.401482312762      0.388236521259      0.914067715126
   5902.212718066642      0.456820708013      0.464469796112      0.954610355606
   5902.239294346226      0.517315863139      0.527816937607      1.049298310957
   5902.265870625810      0.535622871336      0.515705266325      1.035492239741
   5902.292446905394      0.494802899108      0.449717584722      0.877436371274
   5902.319023184978      0.443038872958      0.409981843456      0.733316567514
   5902.345599464562      0.424720260079      0.422566649021      0.682144465464
   5902.372175744145      0.433041553678      0.460115899143      0.670462673301
   5902.398752023730      0.441350046488      0.485994270826      0.640801028778
```

In the strongest row the mean of xx, yy and zz is 0.698, so before any further broadening σ = 5902.2 eV × (0.698/1e+06) × 581 Å³/(ħc = 1973.3 eV Å) = 0.121 Mb, as 1 Å² is 100 Mb. The table's scale differs from the bands' by a constant, and on theirs that row is at 23.46 eV.

With the PAW file's arbitrary constant, the hole changes the energy by (-934.780) − (-738.046) = -196.734 eV, and the lowest empty level is at 6.658 eV. So on the scale with that constant, which isn't the photon's energy, the transitions begin at -190.076 eV. This site stands for Cr1.

### The spectra

Each is the mean over directions and sites, broadened by a Gaussian of 0.7 eV and a Lorentzian of 0.4 eV. Energies are counted from where the reference's curve first reaches half its greatest height. Two crystals' maxima need not be the same features. So the reference's whole curve is moved, in steps of 0.01 eV up to 4 either way, and scaled, until it fits the other best by least squares, leaving out the last 4 eV. The misfit is the root mean square of what is left, as a share of the curve's own, and the shift is given only where that is under 15%. Transitions are kept up to 20 eV above the lowest empty level, or until bands run out, so an edge with weak low states ends soon after its main peak. A charged cell's images would raise a tightly bound final state by their energy and lower a free one by as much, so they aren't corrected for. The error bar is the largest of the difference between two crystals' image energies, the fit's own uncertainty, taken as half the range of shifts whose misfit is within a tenth of the best, and the spectra's step of 0.05 eV. In S1 these sites' edges stand in for their element's other sites: Cl2, Cl3, Cl5, Cl6 and Cl8 (of 8 sites). A hole on Cr closes or all but closes the gap in NaCr3Cl8O, so its charge may spread there.

#### O

The curves' zero, the half height of Cr2O3's, lies at -124.72 eV on the scale with the file's constant. The cross-sections are in Mb per atom.

| Energy (eV) | NaCr3Cl8O (F1) | Cr2O3 |
| --- | --- | --- |
| -5.55 | 0.00799 | 0 |
| -5.30 | 0.00914 | 0.00164 |
| -5.05 | 0.0105 | 0.00221 |
| -4.80 | 0.0123 | 0.00279 |
| -4.55 | 0.0146 | 0.00355 |
| -4.30 | 0.0176 | 0.00452 |
| -4.05 | 0.0219 | 0.00556 |
| -3.80 | 0.0281 | 0.00668 |
| -3.55 | 0.0379 | 0.00786 |
| -3.30 | 0.056 | 0.00914 |
| -3.05 | 0.0945 | 0.0106 |
| -2.80 | 0.183 | 0.0124 |
| -2.55 | 0.357 | 0.0144 |
| -2.30 | 0.582 | 0.017 |
| -2.05 | 0.701 | 0.0203 |
| -1.80 | 0.639 | 0.0246 |
| -1.55 | 0.547 | 0.0306 |
| -1.30 | 0.586 | 0.0395 |
| -1.05 | 0.744 | 0.0539 |
| -0.80 | 0.897 | 0.0807 |
| -0.55 | 0.907 | 0.14 |
| -0.30 | 0.75 | 0.273 |
| -0.05 | 0.524 | 0.517 |
| +0.20 | 0.326 | 0.801 |
| +0.45 | 0.191 | 0.956 |
| +0.70 | 0.116 | 0.938 |
| +0.95 | 0.0797 | 0.887 |
| +1.20 | 0.0632 | 0.904 |
| +1.45 | 0.0559 | 0.948 |
| +1.70 | 0.0551 | 0.943 |
| +1.95 | 0.0626 | 0.867 |
| +2.20 | 0.0826 | 0.749 |
| +2.45 | 0.12 | 0.63 |
| +2.70 | 0.178 | 0.528 |
| +2.95 | 0.255 | 0.435 |
| +3.20 | 0.35 | 0.346 |
| +3.45 | 0.458 | 0.268 |
| +3.70 | 0.564 | 0.204 |
| +3.95 | 0.653 | 0.156 |
| +4.20 | 0.718 | 0.123 |
| +4.45 | 0.753 | 0.108 |
| +4.70 | 0.758 | 0.113 |
| +4.95 | 0.741 | 0.136 |
| +5.20 | 0.717 | 0.173 |
| +5.45 | 0.704 | 0.214 |
| +5.70 | 0.709 | 0.26 |
| +5.95 | 0.721 | 0.329 |
| +6.20 | 0.724 | 0.415 |
| +6.45 | 0.712 | 0.479 |
| +6.70 | 0.696 | 0.515 |
| +6.95 | 0.683 | 0.551 |
| +7.20 | 0.67 | 0.585 |
| +7.45 | 0.65 | 0.596 |
| +7.70 | 0.624 | 0.6 |
| +7.95 | 0.599 | 0.624 |
| +8.20 | 0.579 | 0.668 |
| +8.45 | 0.567 | 0.708 |
| +8.70 | 0.563 | 0.736 |
| +8.95 | 0.559 | 0.767 |
| +9.20 | 0.549 | 0.806 |
| +9.45 | 0.529 | 0.837 |
| +9.70 | 0.502 | 0.851 |
| +9.95 | 0.472 | 0.86 |
| +10.20 | 0.441 | 0.89 |
| +10.45 | 0.41 | 0.96 |
| +10.70 | 0.385 | 1.05 |
| +10.95 | 0.369 | 1.09 |
| +11.20 | 0.356 | 1.08 |
| +11.45 | 0.34 | 1.05 |
| +11.70 | 0.325 | 1.03 |
| +11.95 | 0.318 | 1.02 |
| +12.20 | 0.322 | 0.968 |
| +12.45 | 0.334 | 0.876 |
| +12.70 | 0.355 | 0.79 |
| +12.95 | 0.382 | 0.752 |
| +13.20 | 0.408 | 0.748 |
| +13.45 | 0.427 | 0.727 |
| +13.70 | 0.443 | 0.678 |
| +13.95 | 0.46 | 0.629 |
| +14.20 | 0.481 | 0.595 |
| +14.45 | 0.506 | 0.553 |
| +14.70 | 0.53 | 0.494 |
| +14.95 | 0.541 | 0.431 |
| +15.20 | 0.534 | 0.38 |
| +15.45 | 0.516 | 0.34 |
| +15.70 | 0.501 | 0.306 |
| +15.95 | 0.493 | 0.277 |
| +16.20 | 0.497 | 0.253 |
| +16.45 |  | 0.234 |
| +16.70 |  | 0.221 |
| +16.95 |  | 0.214 |
| +17.20 |  | 0.21 |
| +17.45 |  | 0.212 |
| +17.70 |  | 0.222 |
| +17.95 |  | 0.24 |
| +18.20 |  | 0.268 |
| +18.45 |  | 0.306 |
| +18.70 |  | 0.341 |

#### Na

The curves' zero, the half height of NaCl's, lies at -176.84 eV on the scale with the file's constant. The cross-sections are in Mb per atom.

| Energy (eV) | NaCr3Cl8O (F1) | NaCl |
| --- | --- | --- |
| -6.60 | 0 | 0 |
| -6.35 | 0 | 0 |
| -6.10 | 0 | 0 |
| -5.85 | 0 | 0 |
| -5.60 | 0 | 0 |
| -5.35 | 0 | 0.000597 |
| -5.10 | 0.000787 | 0.000994 |
| -4.85 | 0.00144 | 0.00127 |
| -4.60 | 0.00245 | 0.00153 |
| -4.35 | 0.00373 | 0.00181 |
| -4.10 | 0.00579 | 0.00209 |
| -3.85 | 0.00906 | 0.00242 |
| -3.60 | 0.0132 | 0.00281 |
| -3.35 | 0.017 | 0.0033 |
| -3.10 | 0.02 | 0.00393 |
| -2.85 | 0.0222 | 0.00475 |
| -2.60 | 0.0247 | 0.00575 |
| -2.35 | 0.0295 | 0.00699 |
| -2.10 | 0.0361 | 0.00841 |
| -1.85 | 0.0408 | 0.0102 |
| -1.60 | 0.0408 | 0.0126 |
| -1.35 | 0.0386 | 0.0162 |
| -1.10 | 0.0379 | 0.0221 |
| -0.85 | 0.0388 | 0.0334 |
| -0.60 | 0.0399 | 0.0569 |
| -0.35 | 0.0426 | 0.105 |
| -0.10 | 0.0518 | 0.189 |
| +0.15 | 0.0789 | 0.304 |
| +0.40 | 0.149 | 0.406 |
| +0.65 | 0.295 | 0.441 |
| +0.90 | 0.5 | 0.397 |
| +1.15 | 0.656 | 0.321 |
| +1.40 | 0.654 | 0.259 |
| +1.65 | 0.514 | 0.224 |
| +1.90 | 0.345 | 0.212 |
| +2.15 | 0.224 | 0.223 |
| +2.40 | 0.165 | 0.255 |
| +2.65 | 0.148 | 0.299 |
| +2.90 | 0.147 | 0.337 |
| +3.15 | 0.149 | 0.353 |
| +3.40 | 0.149 | 0.341 |
| +3.65 | 0.146 | 0.304 |
| +3.90 | 0.141 | 0.25 |
| +4.15 | 0.135 | 0.2 |
| +4.40 | 0.133 | 0.167 |
| +4.65 | 0.134 | 0.156 |
| +4.90 | 0.138 | 0.154 |
| +5.15 | 0.141 | 0.151 |
| +5.40 | 0.141 | 0.14 |
| +5.65 | 0.137 | 0.122 |
| +5.90 | 0.132 | 0.103 |
| +6.15 | 0.127 | 0.0879 |
| +6.40 | 0.125 | 0.082 |
| +6.65 | 0.125 | 0.0841 |
| +6.90 | 0.127 | 0.0926 |
| +7.15 | 0.128 | 0.107 |
| +7.40 | 0.13 | 0.122 |
| +7.65 | 0.133 | 0.132 |
| +7.90 | 0.135 | 0.13 |
| +8.15 | 0.134 | 0.119 |
| +8.40 | 0.13 | 0.109 |
| +8.65 | 0.126 | 0.106 |
| +8.90 | 0.123 | 0.11 |
| +9.15 | 0.124 | 0.12 |
| +9.40 | 0.129 | 0.13 |
| +9.65 | 0.137 | 0.14 |
| +9.90 | 0.145 | 0.154 |
| +10.15 | 0.152 | 0.176 |
| +10.40 | 0.157 | 0.199 |
| +10.65 | 0.158 | 0.216 |
| +10.90 | 0.158 | 0.224 |
| +11.15 | 0.162 | 0.222 |
| +11.40 | 0.169 | 0.208 |
| +11.65 | 0.176 | 0.184 |
| +11.90 | 0.177 | 0.16 |
| +12.15 | 0.174 | 0.141 |
| +12.40 | 0.169 | 0.126 |
| +12.65 | 0.164 | 0.114 |
| +12.90 | 0.162 | 0.108 |
| +13.15 | 0.162 | 0.105 |
| +13.40 | 0.162 | 0.103 |
| +13.65 | 0.163 | 0.0994 |
| +13.90 | 0.163 | 0.0966 |
| +14.15 | 0.162 | 0.0975 |
| +14.40 | 0.161 | 0.101 |
| +14.65 | 0.161 | 0.104 |
| +14.90 | 0.16 | 0.103 |
| +15.15 | 0.156 | 0.102 |
| +15.40 |  | 0.101 |
| +15.65 |  | 0.0999 |
| +15.90 |  | 0.0951 |
| +16.15 |  | 0.0877 |

#### Cl

The curves' zero, the half height of CrCl3's, lies at 29.33 eV on the scale with the file's constant. The cross-sections are in Mb per atom.

| Energy (eV) | NaCr3Cl8O (F1) | CrCl3 | NaCl |
| --- | --- | --- | --- |
| -5.00 | 0.00061 | 0.000745 | 0 |
| -4.75 | 0.000706 | 0.000859 | 0 |
| -4.50 | 0.000819 | 0.000994 | 0 |
| -4.25 | 0.00096 | 0.00116 | 0 |
| -4.00 | 0.00114 | 0.00137 | 0 |
| -3.75 | 0.00138 | 0.00165 | 0 |
| -3.50 | 0.00171 | 0.00204 | 0 |
| -3.25 | 0.0022 | 0.0026 | 0 |
| -3.00 | 0.003 | 0.00347 | 0 |
| -2.75 | 0.00453 | 0.00496 | 0 |
| -2.50 | 0.00777 | 0.008 | 0 |
| -2.25 | 0.0143 | 0.0153 | 0.000282 |
| -2.00 | 0.0253 | 0.0318 | 0.000508 |
| -1.75 | 0.0394 | 0.058 | 0.000702 |
| -1.50 | 0.0504 | 0.0774 | 0.000861 |
| -1.25 | 0.0518 | 0.0713 | 0.00103 |
| -1.00 | 0.0457 | 0.05 | 0.00125 |
| -0.75 | 0.0417 | 0.0384 | 0.0015 |
| -0.50 | 0.0466 | 0.0473 | 0.00182 |
| -0.25 | 0.0588 | 0.0716 | 0.00218 |
| +0.00 | 0.0697 | 0.0906 | 0.00257 |
| +0.25 | 0.0696 | 0.0838 | 0.00301 |
| +0.50 | 0.0578 | 0.0585 | 0.00357 |
| +0.75 | 0.0426 | 0.0364 | 0.00431 |
| +1.00 | 0.0306 | 0.0241 | 0.00535 |
| +1.25 | 0.023 | 0.017 | 0.00687 |
| +1.50 | 0.0185 | 0.0119 | 0.00903 |
| +1.75 | 0.0157 | 0.00837 | 0.0119 |
| +2.00 | 0.0136 | 0.00642 | 0.0163 |
| +2.25 | 0.0118 | 0.00565 | 0.0246 |
| +2.50 | 0.0104 | 0.00557 | 0.0416 |
| +2.75 | 0.0101 | 0.00598 | 0.0705 |
| +3.00 | 0.0116 | 0.0069 | 0.108 |
| +3.25 | 0.0155 | 0.00871 | 0.15 |
| +3.50 | 0.0227 | 0.0123 | 0.195 |
| +3.75 | 0.0336 | 0.0195 | 0.231 |
| +4.00 | 0.0475 | 0.0316 | 0.238 |
| +4.25 | 0.0643 | 0.0472 | 0.216 |
| +4.50 | 0.0848 | 0.062 | 0.196 |
| +4.75 | 0.109 | 0.0757 | 0.195 |
| +5.00 | 0.134 | 0.094 | 0.206 |
| +5.25 | 0.157 | 0.119 | 0.211 |
| +5.50 | 0.175 | 0.144 | 0.199 |
| +5.75 | 0.183 | 0.165 | 0.172 |
| +6.00 | 0.182 | 0.177 | 0.142 |
| +6.25 | 0.178 | 0.18 | 0.119 |
| +6.50 | 0.176 | 0.178 | 0.101 |
| +6.75 | 0.175 | 0.176 | 0.0854 |
| +7.00 | 0.173 | 0.175 | 0.0691 |
| +7.25 | 0.167 | 0.173 | 0.0559 |
| +7.50 | 0.159 | 0.167 | 0.0472 |
| +7.75 | 0.151 | 0.161 | 0.0424 |
| +8.00 | 0.143 | 0.156 | 0.0418 |
| +8.25 | 0.137 | 0.153 | 0.0444 |
| +8.50 | 0.131 | 0.15 | 0.0473 |
| +8.75 | 0.125 | 0.145 | 0.0485 |
| +9.00 | 0.118 | 0.138 | 0.049 |
| +9.25 | 0.11 | 0.132 | 0.0516 |
| +9.50 | 0.101 | 0.125 | 0.057 |
| +9.75 | 0.0925 | 0.115 | 0.0647 |
| +10.00 | 0.085 | 0.103 | 0.0736 |
| +10.25 | 0.0783 | 0.0904 | 0.0832 |
| +10.50 | 0.0725 | 0.0785 | 0.0909 |
| +10.75 | 0.068 | 0.0676 | 0.0931 |
| +11.00 | 0.0649 | 0.0588 | 0.0901 |
| +11.25 | 0.0624 | 0.0528 | 0.0851 |
| +11.50 | 0.0603 | 0.0492 | 0.0813 |
| +11.75 | 0.0584 | 0.0468 | 0.0813 |
| +12.00 | 0.057 | 0.0452 | 0.0859 |
| +12.25 | 0.0563 | 0.0448 | 0.0902 |
| +12.50 | 0.0564 | 0.0459 | 0.0901 |
| +12.75 | 0.057 | 0.0484 | 0.09 |
| +13.00 | 0.0579 | 0.0528 | 0.0961 |
| +13.25 | 0.0591 | 0.0582 | 0.109 |
| +13.50 | 0.0611 | 0.0625 | 0.126 |
| +13.75 | 0.0645 | 0.0639 | 0.142 |
| +14.00 | 0.0695 | 0.0629 | 0.152 |
| +14.25 | 0.075 | 0.0619 | 0.156 |
| +14.50 | 0.0797 | 0.0619 | 0.155 |
| +14.75 | 0.0828 | 0.0625 | 0.155 |
| +15.00 | 0.0852 | 0.0642 | 0.154 |
| +15.25 | 0.0875 | 0.0671 | 0.149 |
| +15.50 | 0.0899 | 0.0704 | 0.146 |
| +15.75 | 0.0923 | 0.073 | 0.143 |
| +16.00 | 0.094 | 0.0753 | 0.14 |
| +16.25 | 0.095 | 0.0779 | 0.133 |
| +16.50 | 0.0949 | 0.0812 | 0.122 |
| +16.75 | 0.0944 | 0.0852 | 0.109 |
| +17.00 |  | 0.0898 | 0.0966 |
| +17.25 |  | 0.0938 | 0.0877 |
| +17.50 |  |  | 0.082 |
| +17.75 |  |  | 0.0782 |
| +18.00 |  |  | 0.0756 |
| +18.25 |  |  | 0.0729 |
| +18.50 |  |  | 0.0682 |
| +18.75 |  |  | 0.0625 |
| +19.00 |  |  | 0.0593 |
| +19.25 |  |  | 0.0605 |
| +19.50 |  |  | 0.0651 |
| +19.75 |  |  | 0.0688 |
| +20.00 |  |  | 0.0675 |

#### Cr

The curves' zero, the half height of CrCl3's, lies at -182.17 eV on the scale with the file's constant. The cross-sections are in Mb per atom.

| Energy (eV) | NaCr3Cl8O (F1) | CrCl3 | Cr2O3 |
| --- | --- | --- | --- |
| -11.75 | 0 | 0 | 0 |
| -11.50 | 0 | 0 | 0 |
| -11.25 | 0 | 0 | 0 |
| -11.00 | 0 | 0 | 0 |
| -10.75 | 0 | 0 | 0 |
| -10.50 | 0 | 0 | 0 |
| -10.25 | 0 | 0 | 0 |
| -10.00 | 0 | 0 | 0 |
| -9.75 | 0.0000692 | 0 | 0 |
| -9.50 | 0.0000887 | 0 | 0 |
| -9.25 | 0.000119 | 0 | 0 |
| -9.00 | 0.000167 | 0 | 0.000106 |
| -8.75 | 0.000254 | 0 | 0.000146 |
| -8.50 | 0.000438 | 0 | 0.000204 |
| -8.25 | 0.000871 | 0 | 0.000305 |
| -8.00 | 0.00173 | 0 | 0.000404 |
| -7.75 | 0.00281 | 0 | 0.000402 |
| -7.50 | 0.00325 | 0 | 0.000309 |
| -7.25 | 0.00261 | 0 | 0.000231 |
| -7.00 | 0.00158 | 0 | 0.00022 |
| -6.75 | 0.000919 | 0 | 0.000282 |
| -6.50 | 0.000696 | 0.0000915 | 0.000433 |
| -6.25 | 0.000716 | 0.000175 | 0.000668 |
| -6.00 | 0.000892 | 0.000307 | 0.000942 |
| -5.75 | 0.00121 | 0.000434 | 0.00132 |
| -5.50 | 0.0016 | 0.000493 | 0.00201 |
| -5.25 | 0.00198 | 0.000489 | 0.00296 |
| -5.00 | 0.00225 | 0.000526 | 0.00382 |
| -4.75 | 0.00248 | 0.000702 | 0.00432 |
| -4.50 | 0.00271 | 0.000968 | 0.00449 |
| -4.25 | 0.00275 | 0.00116 | 0.00447 |
| -4.00 | 0.00244 | 0.00117 | 0.00433 |
| -3.75 | 0.00194 | 0.00106 | 0.00408 |
| -3.50 | 0.00151 | 0.00095 | 0.00377 |
| -3.25 | 0.00133 | 0.000919 | 0.00352 |
| -3.00 | 0.00139 | 0.000979 | 0.00334 |
| -2.75 | 0.00168 | 0.00111 | 0.00315 |
| -2.50 | 0.00224 | 0.0013 | 0.00284 |
| -2.25 | 0.00325 | 0.00155 | 0.00241 |
| -2.00 | 0.00497 | 0.00186 | 0.00194 |
| -1.75 | 0.00755 | 0.00229 | 0.00157 |
| -1.50 | 0.011 | 0.00291 | 0.00142 |
| -1.25 | 0.0151 | 0.00389 | 0.0015 |
| -1.00 | 0.0198 | 0.00567 | 0.0018 |
| -0.75 | 0.0248 | 0.0092 | 0.00234 |
| -0.50 | 0.0298 | 0.016 | 0.00305 |
| -0.25 | 0.0342 | 0.0272 | 0.00387 |
| +0.00 | 0.0378 | 0.0423 | 0.00494 |
| +0.25 | 0.0406 | 0.058 | 0.00652 |
| +0.50 | 0.0431 | 0.0693 | 0.00861 |
| +0.75 | 0.0455 | 0.0736 | 0.0109 |
| +1.00 | 0.0479 | 0.0726 | 0.0131 |
| +1.25 | 0.0505 | 0.0697 | 0.0153 |
| +1.50 | 0.053 | 0.068 | 0.0172 |
| +1.75 | 0.0555 | 0.0694 | 0.0191 |
| +2.00 | 0.0579 | 0.0731 | 0.0214 |
| +2.25 | 0.0604 | 0.0766 | 0.0244 |
| +2.50 | 0.0626 | 0.0783 | 0.0275 |
| +2.75 | 0.0641 | 0.0783 | 0.0296 |
| +3.00 | 0.0649 | 0.0774 | 0.0308 |
| +3.25 | 0.0644 | 0.0759 | 0.0317 |
| +3.50 | 0.0625 | 0.0734 | 0.0322 |
| +3.75 | 0.059 | 0.0691 | 0.0317 |
| +4.00 | 0.0546 | 0.0635 | 0.0308 |
| +4.25 | 0.05 | 0.0582 | 0.03 |
| +4.50 | 0.0458 | 0.0537 | 0.0303 |
| +4.75 | 0.0422 | 0.049 | 0.0326 |
| +5.00 | 0.0397 | 0.0436 | 0.0368 |
| +5.25 | 0.0382 | 0.0379 | 0.041 |
| +5.50 | 0.0373 | 0.0323 | 0.0432 |
| +5.75 | 0.0363 | 0.0276 | 0.0434 |
| +6.00 | 0.0351 | 0.0243 | 0.0434 |
| +6.25 | 0.0341 | 0.0227 | 0.0444 |
| +6.50 | 0.0331 | 0.0226 | 0.0459 |
| +6.75 | 0.0322 | 0.0235 | 0.0471 |
| +7.00 | 0.0314 | 0.0247 | 0.0498 |
| +7.25 | 0.0309 | 0.0262 | 0.0555 |
| +7.50 | 0.0308 | 0.0284 | 0.063 |
| +7.75 | 0.0309 | 0.0316 | 0.069 |
| +8.00 | 0.0309 | 0.0353 | 0.0724 |
| +8.25 | 0.0307 | 0.0383 | 0.0756 |
| +8.50 | 0.0302 | 0.0398 | 0.08 |
| +8.75 | 0.0299 | 0.0396 | 0.083 |
| +9.00 | 0.0297 | 0.0385 | 0.0816 |
| +9.25 | 0.0296 | 0.0365 | 0.0763 |
| +9.50 | 0.0298 | 0.0338 | 0.0704 |
| +9.75 | 0.0301 | 0.0307 | 0.0659 |
| +10.00 | 0.0305 | 0.0281 | 0.0629 |
| +10.25 |  | 0.0264 | 0.06 |
| +10.50 |  | 0.0255 | 0.057 |
| +10.75 |  |  | 0.0546 |
| +11.00 |  |  | 0.0537 |

| Element | Phase | Fitted shift (eV) | The fit's uncertainty (eV) | Difference of image energies (eV) |
| --- | --- | --- | --- | --- |
| Cl | NaCr3Cl8O (F1) | -0.22 | 0.14 | 0.13 |

| Element | Phase | Reference | Up to five most prominent maxima, in eV (height in Mb) | Misfit to the reference (%) | Shift that aligns them (eV) |
| --- | --- | --- | --- | --- | --- |
| O | NaCr3Cl8O (F1) | Cr2O3 | -2.0 (0.701), -0.7 (0.925), +4.6 (0.76), +14.9 (0.541) | 34.5 | shapes differ |
| O | Cr2O3 | Cr2O3 | +0.5 (0.964), +1.5 (0.955), +11.0 (1.1) | the reference |  |
| Na | NaCr3Cl8O (F1) | NaCl | +1.2 (0.676), +11.8 (0.177) | 39.3 | shapes differ |
| Na | NaCl | NaCl | +0.7 (0.441), +3.2 (0.353), +7.7 (0.133), +11.0 (0.224) | the reference |  |
| Cl | NaCr3Cl8O (F1) | CrCl3 | -1.3 (0.0525), +0.1 (0.0713), +5.8 (0.183) | 13.0 | -0.22 ± 0.14 |
| Cl | CrCl3 | CrCl3 | -1.4 (0.0784), +0.1 (0.0916), +6.2 (0.18) | the reference |  |
| Cl | NaCl | CrCl3 | +3.9 (0.239), +5.2 (0.211), +10.7 (0.0932), +14.2 (0.156) | 39.5 | shapes differ |
| Cr | NaCr3Cl8O (F1) | CrCl3 | -7.5 (0.00325), +3.1 (0.0649) | 20.6 | shapes differ |
| Cr | CrCl3 | CrCl3 | +0.8 (0.0737), +2.6 (0.0785), +8.6 (0.0399) | the reference |  |
| Cr | Cr2O3 | CrCl3 | -4.4 (0.0045), +8.8 (0.0831) | 27.3 | shapes differ |

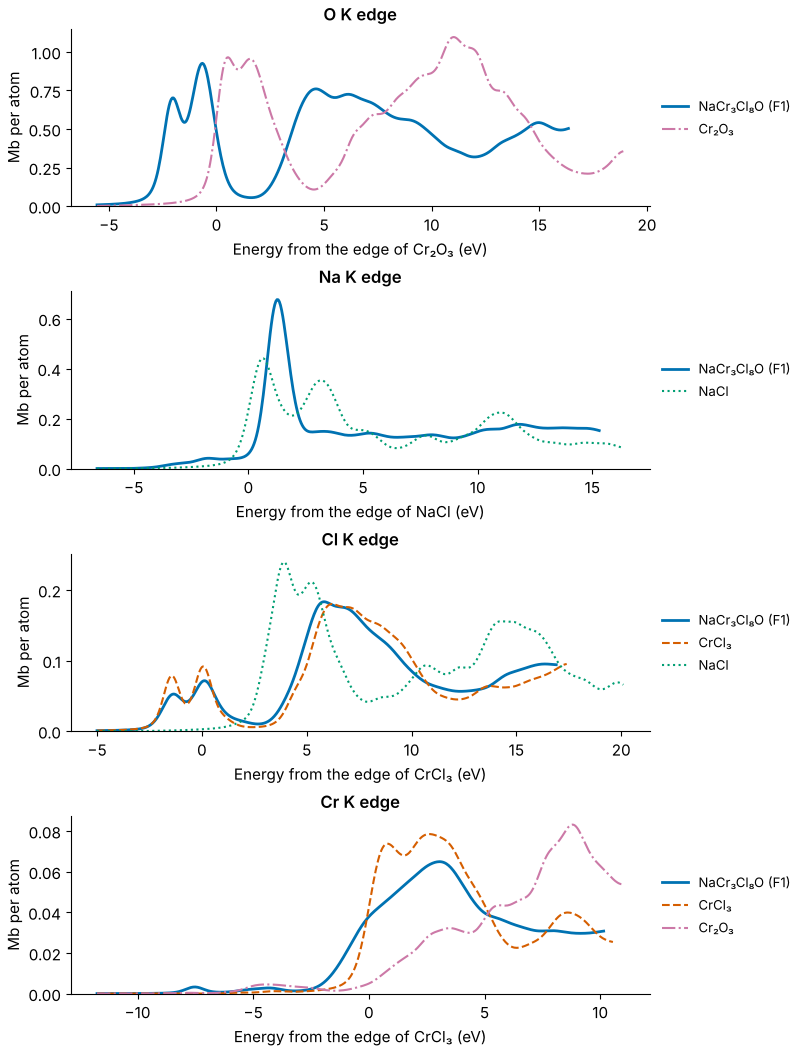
The K edges of a powder of NaCr3Cl8O (F1) and of its competing phases, with a whole core hole, in r²SCAN+U. Lines are broadened by a Gaussian of 0.7 eV and a Lorentzian of 0.4 eV. The hole's lifetime isn't included, and would blur a heavy element's edge much more.

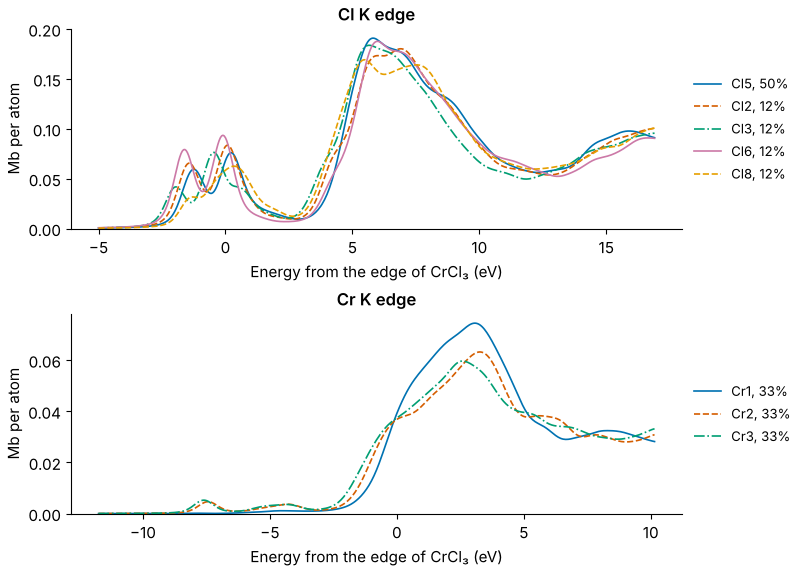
The K edges of single sites of NaCr3Cl8O (S1), each with the share of the element's atoms that it stands for.


Each is the whole time from the start to the converged result. Like runs can differ several times over from one machine to another.

```
```

